# Simulated properties of Rb2Sr2AsN, polymorph F1

The nominal charges in Rb2Sr2AsN are Rb +1, Sr +2, As -3 and N -3. A structure search gave the polymorphs and their orderings their names. “The learned potential” is the interatomic potential of that search. PET-MAD and PET-OMat are open learned potentials, and are named wherever they're used. Our DFT code, like VASP, is a plane-wave DFT code. These logs supplement a report on the compound, whose other calculations supply the inputs that aren't derived here.

F1-1, one ordering of polymorph F1, as relaxed in r²SCAN+rVV10 with no U, in fractional coordinates:
P-1; a 7.657, b 15.335, c 16.750, α 84.1, β 82.8, γ 88.7
Rb 2i 0.278 0.775 0.399
Rb 2i 0.175 0.231 0.734
Rb 2i 0.766 0.503 0.395
Rb 2i 0.718 0.454 0.735
Rb 2i 0.301 0.270 0.396
Rb 2i 0.147 0.746 0.733
Rb 2i 0.773 0.002 0.400
Rb 2i 0.695 0.961 0.749
Sr 2i 0.375 0.313 0.899
Sr 2i 0.079 0.911 0.102
Sr 2i 0.389 0.080 0.900
Sr 2i 0.087 0.686 0.079
Sr 2i 0.362 0.820 0.901
Sr 2i 0.086 0.407 0.100
Sr 2i 0.376 0.589 0.892
Sr 2i 0.116 0.174 0.077
As 2i 0.679 0.218 0.806
As 2i 0.157 0.459 0.811
As 2i 0.670 0.718 0.809
As 2i 0.159 0.961 0.804
N 2i 0.152 0.198 0.925
N 2i 0.322 0.017 0.057
N 2i 0.137 0.695 0.928
N 2i 0.566 0.927 0.941
Rb has 1 to 6 As/N at 3.18–4.35 Å; Sr has 3 to 7 As/N at 2.45–3.32 Å; N–N contacts of 1.23 Å.
By those neighbours, the Rb polyhedra share corners and edges with one another and form sheets; the Sr polyhedra share corners, edges and faces with one another and form sheets. All the bonds between cations and anions together form sheets.

A calculation below may use another cell or other axes, or relax the structure again.

## Vibrations at the zone centre, in DFT: polymorph F1 of Rb2Sr2AsN

The state of this polymorph that was run is F1-1.

### The relaxed cell

Frequencies are curvatures of the energy at its minimum, and a low one moves a lot with a small error in the structure. So the cell and the atoms were relaxed again with the settings that give the forces: r²SCAN+rVV10 in our DFT code, with projector-augmented waves up to 500 eV and a mesh of 5×3×2 k-points through Γ. All the runs here are without spin polarisation or spin–orbit coupling, so what follows holds for the unpolarised crystal only. Our DFT code's steps follow, between which the energy can also shift slightly as the basis follows the cell. The aim was forces under 0.004 eV/Å and stresses under 0.01 GPa.

| Step | Energy above the lowest (meV/atom) | Largest force component (eV/Å) | Pressure (GPa) |
| --- | --- | --- | --- |
| 1 | 0.189 | 0.0474 | -0.044 |
| 2 | 0.034 | 0.0285 | 0.016 |
| 3 | 0.005 | 0.0196 | -0.003 |
| 4 | 0.001 | 0.0053 | 0.000 |
| 5 | 0.000 | 0.0012 | 0.000 |

The volume went from 40.433 to 40.332 Å³ per atom. The total energy at rest is -3152.0095 eV per atom, which compares only with runs of the same build and settings. The space group is P-1 and the point group -1. The primitive cell that it returned, averaged over that symmetry, has these vectors, as rows in Å. They fix the Cartesian axes x, y and z of every tensor below:

```
 7.6573  -0.0206   0.0030
 0.3180  15.3314   0.0348
 2.0983   1.7067  16.4944
```

| Atom | Fractional coordinates in the primitive cell |
| --- | --- |
| N1 | 0.15230 0.19783 0.92573 |
| N2 | 0.84770 0.80217 0.07427 |
| N3 | 0.32060 0.01713 0.05850 |
| N4 | 0.67940 0.98287 0.94150 |
| N5 | 0.13741 0.69501 0.92770 |
| N6 | 0.86259 0.30499 0.07230 |
| N7 | 0.56634 0.92729 0.94063 |
| N8 | 0.43366 0.07271 0.05937 |
| As1 | 0.67862 0.21978 0.80593 |
| As2 | 0.32138 0.78022 0.19407 |
| As3 | 0.15940 0.45889 0.81142 |
| As4 | 0.84060 0.54111 0.18858 |
| As5 | 0.67107 0.71854 0.81005 |
| As6 | 0.32893 0.28146 0.18995 |
| As7 | 0.16262 0.96224 0.80231 |
| As8 | 0.83738 0.03776 0.19769 |
| Rb1 | 0.27374 0.77336 0.39934 |
| Rb2 | 0.18151 0.23202 0.73330 |
| Rb3 | 0.76503 0.50212 0.39543 |
| Rb4 | 0.71784 0.45400 0.73489 |
| Rb5 | 0.28216 0.54600 0.26511 |
| Rb6 | 0.23497 0.49788 0.60457 |
| Rb7 | 0.81849 0.76798 0.26670 |
| Rb8 | 0.72626 0.22664 0.60066 |
| Rb9 | 0.30182 0.27059 0.39487 |
| Rb10 | 0.14745 0.74632 0.73248 |
| Rb11 | 0.77051 -0.00034 0.40169 |
| Rb12 | 0.69442 0.96288 0.74871 |
| Rb13 | 0.30558 0.03712 0.25129 |
| Rb14 | 0.22949 1.00034 0.59831 |
| Rb15 | 0.85255 0.25368 0.26752 |
| Rb16 | 0.69818 0.72941 0.60513 |
| Sr1 | 0.37594 0.31310 0.90127 |
| Sr2 | 0.07674 0.91009 0.10379 |
| Sr3 | 0.92326 0.08991 0.89621 |
| Sr4 | 0.62406 0.68690 0.09873 |
| Sr5 | 0.38988 0.08071 0.90084 |
| Sr6 | 0.08572 0.68632 0.07912 |
| Sr7 | 0.91428 0.31368 0.92088 |
| Sr8 | 0.61012 0.91929 0.09916 |
| Sr9 | 0.36166 0.82017 0.90008 |
| Sr10 | 0.08437 0.40748 0.10036 |
| Sr11 | 0.91563 0.59252 0.89964 |
| Sr12 | 0.63834 0.17983 0.09992 |
| Sr13 | 0.37580 0.58941 0.89147 |
| Sr14 | 0.11463 0.17308 0.07786 |
| Sr15 | 0.88537 0.82692 0.92214 |
| Sr16 | 0.62420 0.41059 0.10853 |

On the 5×3×2 k-mesh, r²SCAN+rVV10 gives this structure no gap. The levels are filled as a metal's, with a Gaussian smearing of 0.1 eV, and the frequencies can depend on both that width and the mesh. The response to an electric field wasn't calculated, as that is done here only for gaps above 0.3 eV.

### Displaced cells and force constants

Each atom that symmetry doesn't relate to an earlier one was moved by 0.015 Å, in as many directions as its site's symmetry needs, and in both senses unless symmetry turns one into the other. That takes 144 cells, where there would be 288 without symmetry. Our DFT code returned these energies in eV (at zero smearing) and forces along x, y and z in eV/Å, with the shifts in Å:

```
at rest; energy -151296.457264
N1 0.00021 -0.00029 -0.00004
N2 -0.00021 0.00029 0.00004
N3 -0.00041 0.00028 -0.00066
N4 0.00041 -0.00028 0.00066
N5 -0.00005 -0.00020 -0.00014
N6 0.00005 0.00020 0.00014
N7 -0.00003 -0.00121 -0.00039
N8 0.00003 0.00121 0.00039
As1 0.00022 -0.00024 0.00038
As2 -0.00022 0.00024 -0.00038
As3 -0.00028 0.00014 0.00002
As4 0.00028 -0.00014 -0.00002
As5 -0.00010 0.00013 0.00017
As6 0.00010 -0.00013 -0.00017
As7 -0.00013 0.00016 0.00027
As8 0.00013 -0.00016 -0.00027
Rb1 0.00000 0.00007 0.00007
Rb2 -0.00021 -0.00005 -0.00007
Rb3 -0.00007 0.00005 0.00027
Rb4 0.00026 -0.00014 -0.00014
Rb5 -0.00026 0.00014 0.00014
Rb6 0.00007 -0.00005 -0.00027
Rb7 0.00021 0.00005 0.00007
Rb8 0.00000 -0.00007 -0.00007
Rb9 0.00002 -0.00009 0.00015
Rb10 -0.00041 0.00032 -0.00061
Rb11 -0.00005 0.00002 0.00020
Rb12 0.00008 0.00012 0.00008
Rb13 -0.00008 -0.00012 -0.00008
Rb14 0.00005 -0.00002 -0.00020
Rb15 0.00041 -0.00032 0.00061
Rb16 -0.00002 0.00009 -0.00015
Sr1 0.00044 -0.00006 0.00005
Sr2 0.00033 -0.00008 0.00041
Sr3 -0.00033 0.00008 -0.00041
Sr4 -0.00044 0.00006 -0.00005
Sr5 0.00038 -0.00039 -0.00053
Sr6 0.00058 -0.00007 0.00040
Sr7 -0.00058 0.00007 -0.00040
Sr8 -0.00038 0.00039 0.00053
Sr9 0.00053 0.00083 -0.00001
Sr10 0.00039 0.00003 -0.00007
Sr11 -0.00039 -0.00003 0.00007
Sr12 -0.00053 -0.00083 0.00001
Sr13 0.00029 -0.00022 0.00064
Sr14 0.00013 -0.00048 0.00090
Sr15 -0.00013 0.00048 -0.00090
Sr16 -0.00029 0.00022 -0.00064

N1 moved by 0.01500 -0.00004 0.00001; energy -151296.456657
N1 -0.09988 -0.00091 0.00389
N2 -0.00021 0.00070 0.00040
N3 0.00884 0.00744 0.00059
N4 0.00594 0.00333 -0.00132
N5 0.00020 0.00016 -0.00007
N6 0.00060 -0.00691 -0.01056
N7 0.00143 -0.00239 0.00113
N8 -0.00725 -0.00905 0.00449
As1 0.01498 -0.00138 0.00123
As2 -0.00037 0.00072 -0.00034
As3 -0.00574 0.00028 0.00059
As4 0.00041 -0.00111 -0.00020
As5 -0.00033 0.00038 0.00020
As6 -0.00001 -0.00040 -0.00044
As7 -0.00500 0.00177 0.00118
As8 -0.00018 0.00047 -0.00125
Rb1 0.00001 0.00007 0.00022
Rb2 0.00312 0.00014 -0.00045
Rb3 -0.00007 0.00006 0.00048
Rb4 -0.00016 -0.00016 -0.00014
Rb5 -0.00026 0.00026 0.00027
Rb6 -0.00003 -0.00002 -0.00036
Rb7 0.00020 0.00001 0.00020
Rb8 0.00013 -0.00009 -0.00024
Rb9 0.00002 -0.00007 0.00046
Rb10 -0.00052 0.00027 -0.00069
Rb11 -0.00006 -0.00002 0.00044
Rb12 -0.00049 0.00021 0.00036
Rb13 -0.00014 -0.00011 0.00035
Rb14 -0.00004 -0.00003 -0.00043
Rb15 0.00049 -0.00035 0.00127
Rb16 0.00002 0.00008 -0.00027
Sr1 0.02757 0.01755 -0.00205
Sr2 -0.00042 -0.00125 0.00058
Sr3 0.01221 0.00399 0.00348
Sr4 -0.00069 -0.00017 -0.00028
Sr5 0.01559 -0.00726 -0.00696
Sr6 0.00083 -0.00022 0.00018
Sr7 0.01879 -0.00862 -0.00102
Sr8 0.00132 -0.00142 -0.00024
Sr9 0.00088 0.00122 0.00014
Sr10 0.00224 0.00145 0.00013
Sr11 -0.00067 0.00036 -0.00029
Sr12 -0.00464 -0.00126 0.00241
Sr13 0.00067 -0.00058 0.00103
Sr14 0.01182 0.00086 0.00269
Sr15 0.00000 -0.00002 -0.00098
Sr16 -0.00116 0.00201 0.00015

N1 moved by -0.01500 0.00004 -0.00001; energy -151296.456371
N1 0.10025 -0.00021 -0.00300
N2 -0.00021 -0.00012 -0.00033
N3 -0.00973 -0.00687 -0.00192
N4 -0.00525 -0.00398 0.00268
N5 -0.00029 -0.00056 -0.00022
N6 -0.00042 0.00727 0.01089
N7 -0.00140 0.00002 -0.00191
N8 0.00734 0.01149 -0.00371
As1 -0.01456 0.00090 -0.00048
As2 -0.00006 -0.00024 -0.00042
As3 0.00517 -0.00004 -0.00056
As4 0.00016 0.00082 0.00016
As5 0.00012 -0.00013 0.00014
As6 0.00019 0.00012 0.00009
As7 0.00475 -0.00141 -0.00066
As8 0.00047 -0.00078 0.00071
Rb1 -0.00001 0.00006 -0.00008
Rb2 -0.00354 -0.00025 0.00029
Rb3 -0.00006 0.00004 0.00006
Rb4 0.00067 -0.00013 -0.00013
Rb5 -0.00026 0.00002 0.00002
Rb6 0.00016 -0.00007 -0.00018
Rb7 0.00022 0.00010 -0.00006
Rb8 -0.00013 -0.00005 0.00010
Rb9 0.00001 -0.00010 -0.00015
Rb10 -0.00029 0.00038 -0.00054
Rb11 -0.00004 0.00007 -0.00005
Rb12 0.00065 0.00005 -0.00020
Rb13 -0.00002 -0.00014 -0.00050
Rb14 0.00014 -0.00002 0.00004
Rb15 0.00031 -0.00029 -0.00003
Rb16 -0.00005 0.00010 -0.00004
Sr1 -0.02550 -0.01622 0.00186
Sr2 0.00109 0.00110 0.00024
Sr3 -0.01380 -0.00490 -0.00462
Sr4 -0.00019 0.00029 0.00018
Sr5 -0.01403 0.00548 0.00569
Sr6 0.00033 0.00008 0.00062
Sr7 -0.02094 0.00995 0.00014
Sr8 -0.00210 0.00221 0.00130
Sr9 0.00018 0.00043 -0.00016
Sr10 -0.00145 -0.00137 -0.00027
Sr11 -0.00011 -0.00043 0.00045
Sr12 0.00357 -0.00039 -0.00247
Sr13 -0.00008 0.00013 0.00026
Sr14 -0.01158 -0.00183 -0.00095
Sr15 -0.00026 0.00099 -0.00081
Sr16 0.00058 -0.00157 -0.00144

N1 moved by 0.00031 0.01500 0.00003; energy -151296.456189
N1 -0.00270 -0.10114 -0.00170
N2 0.00020 0.00008 -0.00033
N3 -0.01164 -0.00660 -0.00469
N4 0.00979 0.01151 -0.00400
N5 0.00022 0.00138 -0.00070
N6 -0.00623 0.00124 0.01024
N7 -0.00807 -0.00669 -0.00164
N8 0.00764 0.01008 -0.00157
As1 0.00201 -0.01153 -0.00149
As2 -0.00024 0.00017 0.00006
As3 -0.00094 0.00817 -0.00460
As4 0.00004 0.00026 0.00070
As5 -0.00029 0.00093 -0.00041
As6 -0.00029 -0.00062 0.00091
As7 0.00005 0.00696 0.00331
As8 0.00062 -0.00039 -0.00003
Rb1 -0.00001 0.00007 -0.00023
Rb2 -0.00003 0.00410 0.00075
Rb3 -0.00006 0.00003 -0.00016
Rb4 0.00017 -0.00065 0.00081
Rb5 -0.00021 0.00002 -0.00030
Rb6 0.00006 0.00000 0.00065
Rb7 0.00023 -0.00004 -0.00024
Rb8 0.00002 -0.00010 0.00024
Rb9 0.00001 -0.00008 -0.00021
Rb10 -0.00040 -0.00055 -0.00037
Rb11 -0.00004 0.00003 -0.00003
Rb12 0.00014 -0.00029 -0.00047
Rb13 0.00013 -0.00017 -0.00035
Rb14 0.00003 0.00010 -0.00051
Rb15 0.00032 -0.00009 0.00004
Rb16 -0.00003 -0.00007 0.00006
Sr1 0.01805 0.02816 -0.00173
Sr2 0.00094 -0.00018 0.00069
Sr3 0.00340 0.01346 0.00416
Sr4 -0.00060 -0.00021 0.00017
Sr5 -0.00343 0.01413 0.00674
Sr6 0.00075 -0.00055 0.00057
Sr7 -0.00912 0.01938 -0.00127
Sr8 -0.00183 0.00203 -0.00013
Sr9 0.00172 0.00017 0.00128
Sr10 -0.00085 -0.00367 -0.00328
Sr11 0.00101 -0.00080 -0.00046
Sr12 -0.00068 0.00029 0.00011
Sr13 -0.00121 -0.00037 0.00018
Sr14 0.00151 0.01167 -0.00120
Sr15 -0.00109 0.00052 0.00068
Sr16 0.00092 -0.00014 -0.00026

N1 moved by -0.00031 -0.01500 -0.00003; energy -151296.456828
N1 0.00268 0.10009 0.00260
N2 -0.00062 0.00047 0.00041
N3 0.01076 0.00713 0.00338
N4 -0.00900 -0.01213 0.00535
N5 -0.00030 -0.00181 0.00043
N6 0.00635 -0.00089 -0.00993
N7 0.00804 0.00432 0.00085
N8 -0.00755 -0.00756 0.00235
As1 -0.00159 0.01105 0.00224
As2 -0.00019 0.00029 -0.00082
As3 0.00037 -0.00790 0.00465
As4 0.00052 -0.00056 -0.00076
As5 0.00009 -0.00069 0.00077
As6 0.00047 0.00035 -0.00128
As7 -0.00031 -0.00663 -0.00279
As8 -0.00033 0.00010 -0.00051
Rb1 0.00001 0.00007 0.00038
Rb2 -0.00039 -0.00421 -0.00091
Rb3 -0.00007 0.00007 0.00071
Rb4 0.00034 0.00036 -0.00109
Rb5 -0.00030 0.00027 0.00060
Rb6 0.00007 -0.00009 -0.00120
Rb7 0.00019 0.00015 0.00038
Rb8 -0.00002 -0.00004 -0.00040
Rb9 0.00002 -0.00010 0.00052
Rb10 -0.00041 0.00120 -0.00087
Rb11 -0.00006 0.00001 0.00042
Rb12 0.00002 0.00055 0.00064
Rb13 -0.00029 -0.00008 0.00020
Rb14 0.00007 -0.00015 0.00011
Rb15 0.00049 -0.00056 0.00120
Rb16 0.00000 0.00024 -0.00037
Sr1 -0.01558 -0.02702 0.00153
Sr2 -0.00027 0.00006 0.00010
Sr3 -0.00505 -0.01406 -0.00522
Sr4 -0.00027 0.00037 -0.00028
Sr5 0.00525 -0.01583 -0.00802
Sr6 0.00039 0.00044 0.00023
Sr7 0.00679 -0.01834 0.00040
Sr8 0.00106 -0.00123 0.00117
Sr9 -0.00066 0.00150 -0.00130
Sr10 0.00164 0.00371 0.00311
Sr11 -0.00178 0.00074 0.00060
Sr12 -0.00041 -0.00196 -0.00011
Sr13 0.00178 -0.00006 0.00108
Sr14 -0.00125 -0.01266 0.00295
Sr15 0.00083 0.00046 -0.00248
Sr16 -0.00150 0.00056 -0.00103

N1 moved by 0.00188 0.00153 0.01480; energy -151296.456633
N1 -0.00884 -0.01237 -0.08356
N2 0.00020 -0.00006 -0.00042
N3 0.01413 0.00882 -0.00084
N4 0.00882 0.01062 -0.00262
N5 -0.00004 -0.00026 -0.00110
N6 -0.00940 0.00853 0.00130
N7 -0.00764 -0.00662 -0.00064
N8 -0.00938 -0.01357 0.00047
As1 0.00148 -0.00162 0.00104
As2 -0.00047 0.00036 -0.00056
As3 -0.00033 -0.00356 -0.00042
As4 0.00042 0.00107 0.00009
As5 -0.00009 0.00021 0.00008
As6 0.00277 0.00278 0.00277
As7 -0.00079 0.00563 0.00133
As8 -0.00317 -0.00359 0.00177
Rb1 0.00002 0.00014 0.00004
Rb2 -0.00023 0.00085 -0.00364
Rb3 -0.00008 -0.00001 0.00018
Rb4 0.00017 0.00034 -0.00038
Rb5 -0.00024 -0.00019 0.00007
Rb6 0.00008 0.00018 -0.00086
Rb7 0.00014 0.00023 0.00002
Rb8 -0.00003 -0.00013 -0.00106
Rb9 0.00003 -0.00008 -0.00011
Rb10 -0.00044 0.00041 -0.00089
Rb11 -0.00008 0.00000 -0.00004
Rb12 -0.00011 -0.00019 0.00021
Rb13 -0.00070 0.00081 -0.00044
Rb14 0.00004 -0.00025 -0.00084
Rb15 0.00078 -0.00072 -0.00081
Rb16 0.00000 0.00008 -0.00040
Sr1 0.00127 0.00226 0.01029
Sr2 -0.00148 -0.00046 0.00134
Sr3 0.00222 0.00234 0.01331
Sr4 -0.00019 0.00032 0.00006
Sr5 0.00221 -0.00062 0.01001
Sr6 0.00026 0.00009 0.00093
Sr7 0.00304 -0.00049 0.01584
Sr8 0.00198 -0.00165 0.00028
Sr9 0.00212 0.00137 0.00099
Sr10 -0.00025 -0.00444 -0.00134
Sr11 -0.00116 -0.00007 0.00065
Sr12 0.00305 0.00166 0.00049
Sr13 0.00097 -0.00007 0.00062
Sr14 0.00006 0.00206 0.03662
Sr15 -0.00109 0.00052 0.00042
Sr16 -0.00003 -0.00068 -0.00024

N1 moved by -0.00188 -0.00153 -0.01480; energy -151296.456644
N1 0.00955 0.01234 0.08033
N2 -0.00061 0.00062 0.00049
N3 -0.01486 -0.00821 -0.00050
N4 -0.00796 -0.01110 0.00393
N5 -0.00005 -0.00014 0.00082
N6 0.00942 -0.00809 -0.00110
N7 0.00751 0.00416 -0.00017
N8 0.00938 0.01591 0.00029
As1 -0.00108 0.00116 -0.00021
As2 0.00004 0.00011 -0.00019
As3 -0.00023 0.00382 0.00050
As4 0.00015 -0.00135 -0.00013
As5 -0.00012 0.00004 0.00026
As6 -0.00252 -0.00298 -0.00307
As7 0.00052 -0.00530 -0.00076
As8 0.00337 0.00321 -0.00227
Rb1 -0.00002 0.00000 0.00010
Rb2 -0.00020 -0.00094 0.00321
Rb3 -0.00005 0.00010 0.00036
Rb4 0.00035 -0.00061 0.00009
Rb5 -0.00028 0.00047 0.00022
Rb6 0.00005 -0.00028 0.00032
Rb7 0.00027 -0.00012 0.00011
Rb8 0.00003 -0.00001 0.00093
Rb9 0.00000 -0.00010 0.00040
Rb10 -0.00037 0.00024 -0.00034
Rb11 -0.00002 0.00004 0.00042
Rb12 0.00027 0.00042 -0.00006
Rb13 0.00052 -0.00103 0.00026
Rb14 0.00006 0.00021 0.00045
Rb15 0.00005 0.00005 0.00201
Rb16 -0.00003 0.00009 0.00010
Sr1 -0.00052 -0.00253 -0.01019
Sr2 0.00213 0.00031 -0.00051
Sr3 -0.00305 -0.00237 -0.01409
Sr4 -0.00068 -0.00020 -0.00017
Sr5 -0.00146 -0.00012 -0.01100
Sr6 0.00089 -0.00022 -0.00013
Sr7 -0.00410 0.00053 -0.01667
Sr8 -0.00274 0.00243 0.00077
Sr9 -0.00105 0.00028 -0.00099
Sr10 0.00105 0.00446 0.00120
Sr11 0.00037 0.00001 -0.00049
Sr12 -0.00411 -0.00330 -0.00046
Sr13 -0.00038 -0.00037 0.00066
Sr14 0.00024 -0.00323 -0.03148
Sr15 0.00083 0.00045 -0.00221
Sr16 -0.00057 0.00112 -0.00104

N3 moved by 0.01500 -0.00004 0.00001; energy -151296.453928
N1 0.00949 -0.01167 0.01464
N2 0.00536 0.00952 0.00687
N3 -0.50358 -0.40601 0.01230
N4 0.04041 0.02892 -0.01027
N5 -0.00079 0.00035 0.00153
N6 0.00234 -0.00902 0.00238
N7 -0.03396 -0.01242 0.01782
N8 0.43518 0.38218 0.00033
As1 -0.00166 -0.00089 0.00341
As2 -0.00201 0.00846 -0.00354
As3 -0.00072 -0.00201 0.00130
As4 0.00045 -0.00022 -0.00069
As5 0.00010 -0.00026 0.00042
As6 -0.00035 -0.00893 -0.00429
As7 0.00279 0.00314 0.00439
As8 0.00324 -0.00082 -0.00785
Rb1 -0.00002 -0.00010 0.00179
Rb2 -0.00022 0.00008 -0.00156
Rb3 -0.00005 0.00008 0.00145
Rb4 0.00027 0.00039 -0.00065
Rb5 -0.00033 0.00038 0.00085
Rb6 0.00007 0.00001 -0.00115
Rb7 0.00001 -0.00098 0.00185
Rb8 -0.00003 -0.00011 -0.00125
Rb9 0.00000 0.00004 0.00199
Rb10 -0.00041 0.00021 -0.00098
Rb11 -0.00005 -0.00005 0.00262
Rb12 0.00043 -0.00039 0.00119
Rb13 -0.00006 0.00073 0.01168
Rb14 0.00008 -0.00006 -0.00123
Rb15 0.00037 0.00063 0.00241
Rb16 0.00000 0.00008 -0.00085
Sr1 0.00246 0.00602 -0.00319
Sr2 0.01133 0.00286 -0.01156
Sr3 -0.01172 -0.00602 -0.00217
Sr4 -0.00057 -0.00156 -0.00168
Sr5 0.00597 -0.00194 -0.03547
Sr6 0.00114 -0.00212 -0.00138
Sr7 -0.00288 0.00220 -0.00171
Sr8 0.03676 -0.02903 0.00210
Sr9 0.00438 0.00010 -0.00202
Sr10 0.00113 0.00239 -0.00085
Sr11 -0.00116 0.00003 -0.00044
Sr12 0.01813 0.01979 0.00154
Sr13 0.00114 -0.00041 0.00121
Sr14 -0.01801 0.02014 0.00308
Sr15 -0.00367 0.00419 -0.00269
Sr16 -0.00077 0.00213 -0.00164

N3 moved by -0.01500 0.00004 -0.00001; energy -151296.453267
N1 -0.00896 0.01115 -0.01470
N2 -0.00585 -0.00895 -0.00673
N3 0.47760 0.37192 -0.01478
N4 -0.03889 -0.02912 0.01113
N5 0.00069 -0.00079 -0.00179
N6 -0.00229 0.00940 -0.00207
N7 0.03362 0.00972 -0.01837
N8 -0.40999 -0.34354 0.00080
As1 0.00205 0.00046 -0.00264
As2 0.00162 -0.00792 0.00271
As3 0.00015 0.00229 -0.00122
As4 0.00012 -0.00006 0.00061
As5 -0.00030 0.00049 -0.00005
As6 0.00057 0.00863 0.00389
As7 -0.00304 -0.00282 -0.00389
As8 -0.00307 0.00051 0.00736
Rb1 0.00002 0.00024 -0.00164
Rb2 -0.00020 -0.00019 0.00140
Rb3 -0.00008 0.00001 -0.00089
Rb4 0.00025 -0.00067 0.00035
Rb5 -0.00018 -0.00009 -0.00054
Rb6 0.00006 -0.00011 0.00060
Rb7 0.00041 0.00110 -0.00170
Rb8 0.00002 -0.00003 0.00110
Rb9 0.00004 -0.00022 -0.00167
Rb10 -0.00040 0.00044 -0.00026
Rb11 -0.00006 0.00009 -0.00220
Rb12 -0.00027 0.00064 -0.00099
Rb13 -0.00015 -0.00096 -0.01173
Rb14 0.00002 0.00002 0.00082
Rb15 0.00044 -0.00129 -0.00116
Rb16 -0.00003 0.00009 0.00054
Sr1 -0.00157 -0.00614 0.00327
Sr2 -0.01207 -0.00431 0.01304
Sr3 0.01104 0.00606 0.00144
Sr4 -0.00032 0.00170 0.00156
Sr5 -0.00523 0.00104 0.03428
Sr6 0.00002 0.00200 0.00218
Sr7 0.00171 -0.00207 0.00088
Sr8 -0.03631 0.02887 -0.00086
Sr9 -0.00329 0.00156 0.00196
Sr10 -0.00036 -0.00233 0.00070
Sr11 0.00038 -0.00008 0.00058
Sr12 -0.01893 -0.02105 -0.00144
Sr13 -0.00057 -0.00002 0.00006
Sr14 0.01793 -0.02087 -0.00121
Sr15 0.00341 -0.00313 0.00089
Sr16 0.00020 -0.00169 0.00039

N3 moved by 0.00031 0.01500 0.00003; energy -151296.454026
N1 0.00758 -0.00765 0.00882
N2 0.00358 0.01215 0.00951
N3 -0.41801 -0.45652 0.01643
N4 0.03035 0.03426 0.01022
N5 -0.00153 0.00010 0.00210
N6 -0.00083 -0.00634 0.00181
N7 -0.03777 -0.03200 -0.00048
N8 0.40019 0.41354 0.00940
As1 -0.00137 -0.00070 0.00363
As2 -0.00149 0.01067 -0.00481
As3 -0.00063 -0.00144 0.00109
As4 0.00056 0.00034 -0.00060
As5 0.00038 -0.00055 0.00029
As6 0.00066 -0.00783 -0.00332
As7 0.00144 0.00315 0.00357
As8 -0.00132 -0.00217 -0.00629
Rb1 0.00002 -0.00002 0.00185
Rb2 -0.00035 -0.00001 -0.00121
Rb3 -0.00007 0.00003 0.00139
Rb4 0.00030 0.00035 -0.00059
Rb5 -0.00030 0.00019 0.00074
Rb6 0.00007 0.00002 -0.00102
Rb7 0.00001 -0.00087 0.00205
Rb8 -0.00002 -0.00010 -0.00099
Rb9 0.00002 0.00001 0.00177
Rb10 -0.00040 0.00026 -0.00092
Rb11 -0.00008 -0.00004 0.00235
Rb12 -0.00007 -0.00020 0.00135
Rb13 -0.00122 0.00173 0.01149
Rb14 0.00005 -0.00005 -0.00109
Rb15 0.00043 0.00038 0.00200
Rb16 0.00000 0.00008 -0.00077
Sr1 0.00159 0.00504 -0.00265
Sr2 0.00340 0.00798 -0.01138
Sr3 -0.00654 -0.00348 -0.00283
Sr4 -0.00087 -0.00129 -0.00205
Sr5 0.00534 -0.00180 -0.03791
Sr6 0.00166 -0.00250 -0.00204
Sr7 -0.00217 0.00156 -0.00123
Sr8 0.01666 -0.02023 -0.00949
Sr9 0.00556 0.00110 -0.00207
Sr10 0.00083 0.00138 -0.00088
Sr11 -0.00105 -0.00018 -0.00061
Sr12 0.02052 0.01828 0.00203
Sr13 0.00099 -0.00030 0.00115
Sr14 -0.02176 0.02775 0.00450
Sr15 -0.00352 0.00394 -0.00284
Sr16 -0.00079 0.00199 -0.00148

N3 moved by -0.00031 -0.01500 -0.00003; energy -151296.453706
N1 -0.00707 0.00691 -0.00868
N2 -0.00400 -0.01165 -0.00940
N3 0.38239 0.43497 -0.01951
N4 -0.02946 -0.03458 -0.00892
N5 0.00143 -0.00055 -0.00237
N6 0.00092 0.00667 -0.00152
N7 0.03761 0.02932 -0.00032
N8 -0.36417 -0.38864 -0.00776
As1 0.00177 0.00024 -0.00280
As2 0.00105 -0.01023 0.00413
As3 0.00007 0.00169 -0.00101
As4 0.00001 -0.00065 0.00052
As5 -0.00057 0.00077 0.00007
As6 -0.00045 0.00747 0.00289
As7 -0.00171 -0.00278 -0.00306
As8 0.00162 0.00195 0.00569
Rb1 -0.00002 0.00016 -0.00170
Rb2 -0.00007 -0.00010 0.00104
Rb3 -0.00006 0.00007 -0.00083
Rb4 0.00022 -0.00062 0.00029
Rb5 -0.00022 0.00010 -0.00043
Rb6 0.00006 -0.00012 0.00047
Rb7 0.00041 0.00099 -0.00191
Rb8 0.00001 -0.00004 0.00083
Rb9 0.00002 -0.00018 -0.00144
Rb10 -0.00041 0.00040 -0.00032
Rb11 -0.00002 0.00008 -0.00195
Rb12 0.00022 0.00044 -0.00117
Rb13 0.00106 -0.00200 -0.01147
Rb14 0.00005 0.00001 0.00068
Rb15 0.00038 -0.00103 -0.00074
Rb16 -0.00004 0.00009 0.00045
Sr1 -0.00070 -0.00507 0.00268
Sr2 -0.00397 -0.00902 0.01275
Sr3 0.00577 0.00355 0.00193
Sr4 -0.00001 0.00145 0.00194
Sr5 -0.00446 0.00061 0.03659
Sr6 -0.00050 0.00239 0.00284
Sr7 0.00099 -0.00140 0.00041
Sr8 -0.01715 0.02076 0.01047
Sr9 -0.00448 0.00071 0.00215
Sr10 -0.00006 -0.00129 0.00073
Sr11 0.00027 0.00014 0.00075
Sr12 -0.02116 -0.01972 -0.00190
Sr13 -0.00041 -0.00012 0.00012
Sr14 0.02129 -0.02770 -0.00248
Sr15 0.00327 -0.00295 0.00104
Sr16 0.00022 -0.00152 0.00021

N3 moved by 0.00188 0.00153 0.01480; energy -151296.456428
N1 0.00324 -0.00635 0.00271
N2 -0.00106 -0.00197 -0.00072
N3 -0.08642 -0.07391 -0.06600
N4 -0.00225 0.01624 0.00247
N5 0.00011 -0.00080 -0.00063
N6 -0.00014 -0.00187 0.00025
N7 -0.00844 -0.02230 -0.00108
N8 0.09573 0.09904 0.03009
As1 -0.00153 -0.00132 0.00274
As2 0.00015 -0.00096 -0.00018
As3 -0.00028 -0.00083 0.00029
As4 0.00038 -0.00086 -0.00004
As5 0.00006 -0.00018 -0.00017
As6 0.00034 -0.00172 -0.00140
As7 0.00037 0.00182 0.00066
As8 -0.00285 0.00132 -0.00064
Rb1 0.00003 0.00005 0.00002
Rb2 -0.00029 0.00004 -0.00070
Rb3 -0.00007 0.00009 0.00034
Rb4 0.00025 0.00015 -0.00024
Rb5 -0.00025 0.00032 0.00025
Rb6 0.00007 -0.00001 -0.00045
Rb7 0.00024 0.00004 -0.00012
Rb8 -0.00001 -0.00008 -0.00034
Rb9 0.00004 -0.00014 0.00039
Rb10 -0.00039 0.00027 -0.00055
Rb11 -0.00012 0.00001 0.00038
Rb12 0.00004 -0.00022 0.00031
Rb13 -0.00046 -0.00043 0.00372
Rb14 0.00008 -0.00002 -0.00049
Rb15 0.00038 -0.00027 0.00091
Rb16 -0.00001 0.00009 -0.00020
Sr1 0.00090 0.00232 -0.00066
Sr2 -0.00432 -0.00546 0.00943
Sr3 -0.00134 -0.00157 -0.00174
Sr4 -0.00017 0.00042 -0.00035
Sr5 0.00055 -0.00894 0.01270
Sr6 0.00005 0.00075 0.00041
Sr7 -0.00108 0.00122 -0.00053
Sr8 0.00736 -0.00741 0.00277
Sr9 0.00167 0.00124 0.00033
Sr10 0.00044 0.00071 -0.00004
Sr11 -0.00049 0.00030 0.00023
Sr12 0.00569 0.00519 -0.00036
Sr13 0.00039 -0.00012 0.00072
Sr14 -0.00517 0.00426 0.00550
Sr15 -0.00092 0.00109 0.00070
Sr16 -0.00049 0.00077 -0.00069

N3 moved by -0.00188 -0.00153 -0.01480; energy -151296.456813
N1 -0.00299 0.00597 -0.00288
N2 0.00074 0.00244 0.00075
N3 0.08959 0.07796 0.06851
N4 0.00290 -0.01728 -0.00119
N5 -0.00018 0.00041 0.00033
N6 0.00020 0.00233 0.00002
N7 0.00875 0.02024 0.00009
N8 -0.10003 -0.10053 -0.03221
As1 0.00202 0.00087 -0.00201
As2 -0.00059 0.00134 -0.00056
As3 -0.00028 0.00113 -0.00026
As4 0.00018 0.00058 0.00001
As5 -0.00028 0.00045 0.00052
As6 -0.00014 0.00156 0.00109
As7 -0.00068 -0.00153 -0.00009
As8 0.00313 -0.00168 0.00012
Rb1 -0.00002 0.00009 0.00010
Rb2 -0.00011 -0.00015 0.00058
Rb3 -0.00006 0.00000 0.00018
Rb4 0.00026 -0.00043 -0.00004
Rb5 -0.00026 -0.00005 0.00004
Rb6 0.00006 -0.00008 -0.00008
Rb7 0.00017 0.00007 0.00025
Rb8 0.00000 -0.00005 0.00021
Rb9 -0.00001 -0.00004 -0.00010
Rb10 -0.00042 0.00037 -0.00068
Rb11 0.00002 0.00004 -0.00001
Rb12 0.00011 0.00047 -0.00017
Rb13 0.00035 0.00026 -0.00362
Rb14 0.00002 -0.00002 0.00011
Rb15 0.00044 -0.00039 0.00030
Rb16 -0.00002 0.00009 -0.00010
Sr1 -0.00005 -0.00252 0.00080
Sr2 0.00505 0.00546 -0.00852
Sr3 0.00075 0.00176 0.00093
Sr4 -0.00071 -0.00028 0.00025
Sr5 0.00045 0.00861 -0.01462
Sr6 0.00108 -0.00088 0.00041
Sr7 -0.00004 -0.00111 -0.00027
Sr8 -0.00835 0.00843 -0.00175
Sr9 -0.00063 0.00038 -0.00035
Sr10 0.00035 -0.00066 -0.00010
Sr11 -0.00029 -0.00037 -0.00008
Sr12 -0.00693 -0.00697 0.00034
Sr13 0.00018 -0.00033 0.00055
Sr14 0.00571 -0.00546 -0.00378
Sr15 0.00066 -0.00018 -0.00244
Sr16 -0.00010 -0.00033 -0.00057

N5 moved by 0.01500 -0.00004 0.00001; energy -151296.456544
N1 0.00045 -0.00003 -0.00009
N2 0.00035 -0.00599 -0.00892
N3 -0.00117 -0.00120 -0.00027
N4 0.00272 -0.00121 0.00029
N5 -0.08968 -0.01104 0.00959
N6 0.00030 0.00035 0.00103
N7 0.00437 0.00091 0.00237
N8 0.00110 0.00240 0.00058
As1 -0.00002 -0.00020 0.00033
As2 -0.00022 -0.00041 -0.00027
As3 -0.00651 0.00128 0.00047
As4 0.00029 0.00036 -0.00103
As5 0.01518 -0.00081 0.00108
As6 0.00000 0.00021 -0.00029
As7 -0.00360 0.00073 -0.00019
As8 0.00009 -0.00088 -0.00043
Rb1 0.00000 0.00007 0.00029
Rb2 -0.00030 -0.00018 -0.00007
Rb3 -0.00007 0.00002 0.00047
Rb4 -0.00026 -0.00017 -0.00011
Rb5 -0.00022 0.00009 0.00068
Rb6 -0.00003 -0.00005 -0.00042
Rb7 0.00027 0.00010 0.00056
Rb8 0.00002 -0.00009 -0.00008
Rb9 0.00001 -0.00009 0.00024
Rb10 0.00260 0.00062 -0.00135
Rb11 -0.00004 0.00006 0.00030
Rb12 -0.00019 0.00006 -0.00005
Rb13 -0.00008 -0.00008 0.00000
Rb14 0.00000 0.00003 -0.00015
Rb15 0.00041 -0.00041 0.00067
Rb16 0.00009 0.00007 -0.00023
Sr1 0.00078 -0.00007 0.00008
Sr2 0.00171 0.00106 -0.00002
Sr3 -0.00025 0.00013 -0.00059
Sr4 -0.00588 -0.00032 0.00115
Sr5 0.00035 -0.00067 -0.00026
Sr6 0.01245 0.00051 0.00136
Sr7 -0.00107 0.00007 -0.00028
Sr8 -0.00166 0.00205 0.00068
Sr9 0.01390 0.00695 -0.00362
Sr10 -0.00040 -0.00081 -0.00029
Sr11 0.02670 0.01527 0.00264
Sr12 -0.00070 -0.00093 -0.00023
Sr13 0.02634 -0.01625 -0.00331
Sr14 0.00039 -0.00074 0.00051
Sr15 0.00064 0.00983 -0.00191
Sr16 0.00084 -0.00063 -0.00092

N5 moved by -0.01500 0.00004 -0.00001; energy -151296.456642
N1 -0.00003 -0.00054 0.00001
N2 -0.00068 0.00656 0.00904
N3 0.00032 0.00174 -0.00106
N4 -0.00196 0.00060 0.00103
N5 0.08952 0.01196 -0.00867
N6 -0.00022 0.00006 -0.00075
N7 -0.00436 -0.00328 -0.00311
N8 -0.00101 0.00004 0.00020
As1 0.00046 -0.00028 0.00042
As2 -0.00024 0.00088 -0.00048
As3 0.00595 -0.00097 -0.00043
As4 0.00030 -0.00063 0.00098
As5 -0.01540 0.00107 -0.00076
As6 0.00021 -0.00046 -0.00006
As7 0.00333 -0.00042 0.00072
As8 0.00017 0.00055 -0.00010
Rb1 0.00000 0.00007 -0.00015
Rb2 -0.00011 0.00008 -0.00007
Rb3 -0.00006 0.00008 0.00008
Rb4 0.00077 -0.00009 -0.00016
Rb5 -0.00030 0.00018 -0.00039
Rb6 0.00017 -0.00005 -0.00011
Rb7 0.00015 0.00002 -0.00041
Rb8 -0.00002 -0.00005 -0.00006
Rb9 0.00002 -0.00009 0.00006
Rb10 -0.00342 0.00003 0.00010
Rb11 -0.00006 -0.00001 0.00009
Rb12 0.00035 0.00017 0.00021
Rb13 -0.00008 -0.00016 -0.00016
Rb14 0.00010 -0.00007 -0.00025
Rb15 0.00040 -0.00024 0.00056
Rb16 -0.00012 0.00010 -0.00007
Sr1 0.00010 -0.00004 0.00003
Sr2 -0.00104 -0.00121 0.00084
Sr3 -0.00040 0.00003 -0.00024
Sr4 0.00499 0.00042 -0.00132
Sr5 0.00041 -0.00010 -0.00079
Sr6 -0.01129 -0.00065 -0.00065
Sr7 -0.00008 0.00007 -0.00053
Sr8 0.00088 -0.00126 0.00036
Sr9 -0.01214 -0.00434 0.00337
Sr10 0.00118 0.00088 0.00015
Sr11 -0.02886 -0.01681 -0.00287
Sr12 -0.00036 -0.00073 0.00024
Sr13 -0.02465 0.01449 0.00415
Sr14 -0.00013 -0.00023 0.00128
Sr15 -0.00130 -0.00846 0.00008
Sr16 -0.00143 0.00108 -0.00035

N5 moved by 0.00031 0.01500 0.00003; energy -151296.456771
N1 0.00058 0.00133 -0.00031
N2 -0.00730 0.00131 0.00908
N3 0.00012 0.00054 -0.00137
N4 -0.00879 -0.00663 0.00035
N5 -0.01388 -0.09145 -0.01104
N6 0.00019 0.00000 -0.00073
N7 0.01205 0.01288 0.00369
N8 -0.00006 0.00180 0.00060
As1 0.00008 0.00066 0.00058
As2 -0.00022 0.00025 0.00082
As3 -0.00040 0.00763 0.00364
As4 0.00031 -0.00127 -0.00058
As5 0.00150 -0.01054 0.00057
As6 -0.00001 -0.00001 -0.00036
As7 -0.00056 0.00713 -0.00369
As8 -0.00010 0.00047 -0.00026
Rb1 0.00000 0.00007 -0.00007
Rb2 -0.00020 -0.00103 -0.00023
Rb3 -0.00006 0.00008 0.00030
Rb4 0.00026 -0.00064 -0.00100
Rb5 -0.00033 0.00037 -0.00008
Rb6 0.00005 0.00006 -0.00102
Rb7 0.00016 0.00015 -0.00033
Rb8 0.00000 -0.00022 -0.00012
Rb9 0.00001 -0.00009 0.00017
Rb10 -0.00015 0.00414 0.00009
Rb11 -0.00005 -0.00001 0.00006
Rb12 0.00007 -0.00030 0.00039
Rb13 -0.00012 -0.00022 -0.00020
Rb14 0.00004 -0.00003 0.00032
Rb15 0.00041 -0.00037 0.00059
Rb16 0.00005 0.00009 -0.00021
Sr1 0.00142 -0.00073 0.00119
Sr2 -0.00021 -0.00409 -0.00199
Sr3 0.00116 -0.00015 -0.00149
Sr4 -0.00001 0.00137 -0.00010
Sr5 -0.00140 -0.00018 -0.00133
Sr6 0.00099 0.01234 -0.00044
Sr7 -0.00147 -0.00048 0.00106
Sr8 0.00069 -0.00082 0.00204
Sr9 0.00389 0.01564 -0.00644
Sr10 0.00049 -0.00149 0.00161
Sr11 0.01542 0.02679 0.00306
Sr12 -0.00046 -0.00117 0.00024
Sr13 -0.01361 0.02516 0.00444
Sr14 0.00016 -0.00061 0.00133
Sr15 0.00993 0.00132 -0.00131
Sr16 -0.00067 0.00092 -0.00152

N5 moved by -0.00031 -0.01500 -0.00003; energy -151296.456377
N1 -0.00017 -0.00186 0.00024
N2 0.00690 -0.00086 -0.00894
N3 -0.00099 -0.00003 0.00005
N4 0.00957 0.00603 0.00097
N5 0.01328 0.09148 0.01199
N6 -0.00012 0.00044 0.00101
N7 -0.01204 -0.01523 -0.00441
N8 0.00018 0.00068 0.00019
As1 0.00035 -0.00112 0.00018
As2 -0.00023 0.00018 -0.00158
As3 -0.00016 -0.00733 -0.00359
As4 0.00027 0.00101 0.00050
As5 -0.00170 0.01079 -0.00023
As6 0.00022 -0.00021 0.00000
As7 0.00029 -0.00679 0.00420
As8 0.00036 -0.00079 -0.00027
Rb1 0.00000 0.00007 0.00022
Rb2 -0.00021 0.00092 0.00009
Rb3 -0.00007 0.00001 0.00025
Rb4 0.00026 0.00037 0.00071
Rb5 -0.00018 -0.00010 0.00038
Rb6 0.00008 -0.00016 0.00047
Rb7 0.00025 -0.00004 0.00049
Rb8 0.00000 0.00008 -0.00002
Rb9 0.00002 -0.00008 0.00014
Rb10 -0.00067 -0.00347 -0.00135
Rb11 -0.00005 0.00005 0.00034
Rb12 0.00008 0.00054 -0.00023
Rb13 -0.00004 -0.00002 0.00004
Rb14 0.00006 -0.00001 -0.00072
Rb15 0.00040 -0.00029 0.00064
Rb16 -0.00008 0.00008 -0.00010
Sr1 -0.00056 0.00057 -0.00109
Sr2 0.00088 0.00393 0.00276
Sr3 -0.00182 0.00030 0.00066
Sr4 -0.00087 -0.00122 -0.00001
Sr5 0.00216 -0.00061 0.00029
Sr6 0.00015 -0.01245 0.00114
Sr7 0.00033 0.00059 -0.00188
Sr8 -0.00147 0.00163 -0.00101
Sr9 -0.00174 -0.01296 0.00611
Sr10 0.00029 0.00157 -0.00177
Sr11 -0.01765 -0.02787 -0.00324
Sr12 -0.00061 -0.00051 -0.00024
Sr13 0.01544 -0.02657 -0.00358
Sr14 0.00011 -0.00038 0.00046
Sr15 -0.01060 0.00011 -0.00052
Sr16 0.00009 -0.00049 0.00026

N5 moved by 0.00188 0.00153 0.01480; energy -151296.456648
N1 0.00035 -0.00065 -0.00099
N2 -0.01147 0.00982 0.00127
N3 0.00121 0.00231 -0.00160
N4 0.00199 0.00058 0.00025
N5 -0.00323 -0.02230 -0.08522
N6 0.00096 -0.00068 -0.00021
N7 -0.00251 -0.00345 -0.00227
N8 -0.00169 -0.00024 0.00010
As1 0.00021 -0.00063 0.00015
As2 0.00295 0.00292 0.00300
As3 -0.00074 0.00594 0.00106
As4 -0.00247 -0.00436 0.00313
As5 0.00213 -0.00201 0.00119
As6 -0.00016 -0.00022 -0.00026
As7 -0.00054 -0.00343 0.00005
As8 0.00014 0.00092 -0.00005
Rb1 0.00001 0.00007 -0.00029
Rb2 -0.00023 -0.00018 -0.00033
Rb3 -0.00009 0.00005 -0.00018
Rb4 0.00012 -0.00065 -0.00022
Rb5 -0.00062 0.00085 -0.00013
Rb6 0.00005 -0.00019 -0.00091
Rb7 0.00056 -0.00049 -0.00141
Rb8 -0.00001 -0.00007 -0.00022
Rb9 0.00003 -0.00004 0.00001
Rb10 -0.00078 0.00198 -0.00545
Rb11 -0.00005 -0.00004 0.00004
Rb12 0.00004 0.00056 0.00002
Rb13 -0.00004 -0.00046 -0.00011
Rb14 0.00007 0.00022 -0.00070
Rb15 0.00036 -0.00007 0.00044
Rb16 -0.00006 0.00001 -0.00119
Sr1 0.00217 0.00011 0.00065
Sr2 -0.00047 -0.00507 -0.00008
Sr3 -0.00100 0.00006 0.00019
Sr4 0.00250 0.00166 -0.00114
Sr5 0.00095 -0.00035 -0.00019
Sr6 0.00119 0.00259 0.04159
Sr7 -0.00228 0.00080 0.00107
Sr8 0.00105 -0.00165 0.00182
Sr9 0.00145 0.00210 0.01099
Sr10 -0.00120 0.00081 -0.00016
Sr11 0.00895 0.00768 0.01146
Sr12 -0.00008 -0.00049 0.00041
Sr13 -0.00182 0.00354 0.01143
Sr14 -0.00026 -0.00014 0.00146
Sr15 0.00120 0.00214 0.01308
Sr16 0.00117 0.00012 -0.00157

N5 moved by -0.00188 -0.00153 -0.01480; energy -151296.456605
N1 0.00007 0.00008 0.00091
N2 0.01097 -0.00919 -0.00134
N3 -0.00201 -0.00173 0.00027
N4 -0.00110 -0.00110 0.00107
N5 0.00362 0.02198 0.08135
N6 -0.00088 0.00108 0.00048
N7 0.00238 0.00094 0.00146
N8 0.00174 0.00264 0.00067
As1 0.00022 0.00015 0.00060
As2 -0.00333 -0.00239 -0.00371
As3 0.00017 -0.00564 -0.00098
As4 0.00299 0.00402 -0.00315
As5 -0.00237 0.00225 -0.00078
As6 0.00036 -0.00003 -0.00008
As7 0.00030 0.00375 0.00052
As8 0.00012 -0.00124 -0.00048
Rb1 -0.00001 0.00007 0.00042
Rb2 -0.00019 0.00008 0.00019
Rb3 -0.00004 0.00005 0.00071
Rb4 0.00039 0.00037 -0.00007
Rb5 0.00009 -0.00056 0.00039
Rb6 0.00008 0.00009 0.00037
Rb7 -0.00012 0.00058 0.00153
Rb8 0.00000 -0.00007 0.00008
Rb9 0.00000 -0.00013 0.00030
Rb10 -0.00004 -0.00133 0.00404
Rb11 -0.00005 0.00008 0.00034
Rb12 0.00012 -0.00031 0.00013
Rb13 -0.00012 0.00022 -0.00005
Rb14 0.00003 -0.00027 0.00031
Rb15 0.00045 -0.00058 0.00079
Rb16 0.00003 0.00016 0.00089
Sr1 -0.00130 -0.00024 -0.00054
Sr2 0.00114 0.00487 0.00091
Sr3 0.00033 0.00010 -0.00100
Sr4 -0.00340 -0.00154 0.00106
Sr5 -0.00018 -0.00043 -0.00086
Sr6 -0.00011 -0.00263 -0.03714
Sr7 0.00113 -0.00066 -0.00187
Sr8 -0.00181 0.00242 -0.00077
Sr9 -0.00044 -0.00053 -0.01093
Sr10 0.00198 -0.00073 0.00003
Sr11 -0.00990 -0.00791 -0.01125
Sr12 -0.00097 -0.00116 -0.00040
Sr13 0.00239 -0.00395 -0.01013
Sr14 0.00052 -0.00082 0.00034
Sr15 -0.00151 -0.00111 -0.01491
Sr16 -0.00174 0.00033 0.00029

N7 moved by 0.01500 -0.00004 0.00001; energy -151296.453909
N1 0.00157 -0.00834 -0.00707
N2 -0.00756 0.00808 -0.00942
N3 -0.03442 -0.03670 -0.00114
N4 0.43553 0.39025 0.00768
N5 0.00431 0.01173 -0.00440
N6 0.00110 0.00008 -0.00172
N7 -0.48290 -0.40659 -0.03123
N8 0.03723 0.02772 -0.00924
As1 -0.00004 -0.00903 0.00313
As2 0.00180 0.00088 -0.00531
As3 -0.00073 0.00047 0.00067
As4 0.00068 0.00183 -0.00119
As5 -0.00147 0.00802 0.00430
As6 -0.00024 0.00044 -0.00024
As7 0.00323 -0.00111 0.00776
As8 -0.00146 -0.00287 -0.00215
Rb1 0.00000 0.00012 0.00113
Rb2 -0.00026 0.00083 -0.00153
Rb3 -0.00007 0.00000 0.00109
Rb4 0.00026 -0.00041 -0.00081
Rb5 -0.00028 -0.00045 0.00059
Rb6 0.00007 -0.00006 -0.00142
Rb7 0.00022 0.00002 0.00138
Rb8 -0.00004 0.00008 -0.00174
Rb9 0.00000 -0.00011 0.00076
Rb10 -0.00063 -0.00072 -0.00268
Rb11 -0.00004 0.00005 0.00115
Rb12 0.00201 -0.00090 -0.01197
Rb13 -0.00016 0.00024 -0.00127
Rb14 0.00009 0.00003 -0.00252
Rb15 0.00040 -0.00037 0.00089
Rb16 -0.00004 -0.00004 -0.00198
Sr1 0.00073 0.00112 0.00193
Sr2 0.00666 0.00535 0.00325
Sr3 0.02025 0.02212 -0.00250
Sr4 -0.00102 -0.00556 0.00303
Sr5 -0.02090 0.01808 0.00935
Sr6 0.00209 -0.00205 0.00208
Sr7 -0.00107 0.00120 0.00169
Sr8 -0.00108 0.00578 0.03854
Sr9 0.01081 0.00369 0.01085
Sr10 0.00105 -0.00014 0.00051
Sr11 -0.00118 -0.00222 0.00087
Sr12 -0.00453 -0.00174 0.00112
Sr13 0.00122 -0.00298 0.00133
Sr14 0.00313 -0.00413 0.00195
Sr15 0.02666 -0.02198 -0.00429
Sr16 -0.00099 0.00029 -0.00121

N7 moved by -0.01500 0.00004 -0.00001; energy -151296.453585
N1 -0.00123 0.00777 0.00694
N2 0.00692 -0.00741 0.00927
N3 0.03329 0.03712 -0.00008
N4 -0.40968 -0.35461 -0.00582
N5 -0.00447 -0.01212 0.00414
N6 -0.00101 0.00035 0.00199
N7 0.45850 0.36927 0.03089
N8 -0.03693 -0.02525 0.00993
As1 0.00050 0.00851 -0.00236
As2 -0.00220 -0.00045 0.00456
As3 0.00017 -0.00017 -0.00059
As4 -0.00012 -0.00209 0.00111
As5 0.00130 -0.00768 -0.00384
As6 0.00044 -0.00067 -0.00013
As7 -0.00362 0.00142 -0.00726
As8 0.00170 0.00251 0.00157
Rb1 0.00000 0.00001 -0.00097
Rb2 -0.00016 -0.00094 0.00138
Rb3 -0.00006 0.00009 -0.00053
Rb4 0.00026 0.00013 0.00050
Rb5 -0.00024 0.00073 -0.00028
Rb6 0.00006 -0.00003 0.00086
Rb7 0.00019 0.00009 -0.00121
Rb8 0.00004 -0.00022 0.00158
Rb9 0.00003 -0.00007 -0.00044
Rb10 -0.00017 0.00138 0.00143
Rb11 -0.00006 0.00000 -0.00074
Rb12 -0.00187 0.00115 0.01194
Rb13 0.00000 -0.00048 0.00109
Rb14 0.00001 -0.00007 0.00210
Rb15 0.00041 -0.00028 0.00035
Rb16 0.00001 0.00022 0.00165
Sr1 0.00015 -0.00129 -0.00181
Sr2 -0.00576 -0.00547 -0.00246
Sr3 -0.02058 -0.02151 0.00153
Sr4 0.00012 0.00559 -0.00304
Sr5 0.02138 -0.01854 -0.01033
Sr6 -0.00090 0.00191 -0.00126
Sr7 -0.00008 -0.00108 -0.00248
Sr8 -0.00006 -0.00485 -0.03722
Sr9 -0.01089 -0.00334 -0.01148
Sr10 -0.00028 0.00019 -0.00065
Sr11 0.00040 0.00212 -0.00072
Sr12 0.00343 0.00007 -0.00109
Sr13 -0.00064 0.00254 -0.00006
Sr14 -0.00286 0.00313 -0.00016
Sr15 -0.02586 0.02223 0.00226
Sr16 0.00042 0.00013 -0.00006

N7 moved by 0.00031 0.01500 0.00003; energy -151296.454053
N1 -0.00097 -0.00593 -0.00497
N2 -0.01058 0.00953 -0.01472
N3 -0.01242 -0.03101 -0.01774
N4 0.39103 0.41229 0.01560
N5 0.00217 0.01403 -0.00418
N6 0.00126 0.00076 -0.00158
N7 -0.41609 -0.48505 -0.02867
N8 0.02757 0.03906 0.01192
As1 0.00110 -0.00770 0.00181
As2 0.00148 0.00139 -0.00596
As3 -0.00074 0.00127 0.00075
As4 0.00074 0.00253 -0.00148
As5 -0.00137 0.01141 0.00623
As6 -0.00057 0.00137 0.00001
As7 -0.00008 -0.00327 0.00728
As8 -0.00143 -0.00410 -0.00236
Rb1 0.00000 0.00012 0.00132
Rb2 -0.00008 0.00066 -0.00133
Rb3 -0.00007 -0.00003 0.00120
Rb4 0.00028 -0.00082 -0.00082
Rb5 -0.00027 -0.00068 0.00066
Rb6 0.00007 -0.00012 -0.00151
Rb7 0.00030 0.00010 0.00172
Rb8 -0.00003 0.00007 -0.00166
Rb9 -0.00001 -0.00009 0.00070
Rb10 -0.00058 -0.00055 -0.00301
Rb11 -0.00006 0.00006 0.00130
Rb12 0.00094 0.00042 -0.01166
Rb13 -0.00012 0.00087 -0.00115
Rb14 0.00006 0.00004 -0.00243
Rb15 0.00043 -0.00034 0.00084
Rb16 -0.00002 -0.00001 -0.00229
Sr1 0.00066 0.00045 0.00166
Sr2 0.00510 0.00552 0.00367
Sr3 0.02007 0.01971 -0.00174
Sr4 -0.00181 -0.00816 0.00473
Sr5 -0.02784 0.03954 -0.00204
Sr6 0.00264 -0.00261 0.00208
Sr7 -0.00140 0.00105 0.00176
Sr8 -0.00225 0.00657 0.03388
Sr9 0.00622 0.01339 0.01093
Sr10 0.00123 -0.00048 0.00055
Sr11 -0.00119 -0.00283 0.00113
Sr12 -0.00558 -0.00393 -0.00027
Sr13 0.00094 -0.00341 0.00172
Sr14 0.00403 -0.00363 0.00275
Sr15 0.01843 -0.01766 -0.00343
Sr16 -0.00115 0.00021 -0.00121

N7 moved by -0.00031 -0.01500 -0.00003; energy -151296.453263
N1 0.00139 0.00535 0.00479
N2 0.01018 -0.00891 0.01481
N3 0.01120 0.03130 0.01628
N4 -0.35416 -0.39027 -0.01326
N5 -0.00229 -0.01451 0.00391
N6 -0.00115 -0.00030 0.00183
N7 0.38174 0.46002 0.02754
N8 -0.02708 -0.03600 -0.01072
As1 -0.00067 0.00714 -0.00101
As2 -0.00190 -0.00095 0.00522
As3 0.00018 -0.00098 -0.00067
As4 -0.00017 -0.00281 0.00140
As5 0.00116 -0.01116 -0.00588
As6 0.00077 -0.00158 -0.00038
As7 -0.00015 0.00365 -0.00669
As8 0.00171 0.00374 0.00183
Rb1 0.00000 0.00002 -0.00117
Rb2 -0.00033 -0.00077 0.00117
Rb3 -0.00006 0.00012 -0.00065
Rb4 0.00024 0.00054 0.00051
Rb5 -0.00025 0.00096 -0.00035
Rb6 0.00006 0.00003 0.00096
Rb7 0.00012 0.00002 -0.00157
Rb8 0.00003 -0.00021 0.00150
Rb9 0.00004 -0.00009 -0.00039
Rb10 -0.00022 0.00120 0.00177
Rb11 -0.00004 -0.00001 -0.00090
Rb12 -0.00076 -0.00023 0.01173
Rb13 -0.00003 -0.00112 0.00095
Rb14 0.00004 -0.00008 0.00203
Rb15 0.00038 -0.00031 0.00040
Rb16 -0.00001 0.00019 0.00197
Sr1 0.00023 -0.00061 -0.00153
Sr2 -0.00439 -0.00563 -0.00279
Sr3 -0.02034 -0.01938 0.00084
Sr4 0.00089 0.00838 -0.00491
Sr5 0.02762 -0.03913 0.00083
Sr6 -0.00146 0.00249 -0.00126
Sr7 0.00024 -0.00093 -0.00254
Sr8 0.00137 -0.00577 -0.03273
Sr9 -0.00656 -0.01298 -0.01156
Sr10 -0.00047 0.00054 -0.00069
Sr11 0.00042 0.00275 -0.00099
Sr12 0.00444 0.00219 0.00028
Sr13 -0.00037 0.00298 -0.00046
Sr14 -0.00375 0.00262 -0.00094
Sr15 -0.01841 0.01832 0.00155
Sr16 0.00058 0.00020 -0.00004

N7 moved by 0.00188 0.00153 0.01480; energy -151296.456756
N1 0.00173 -0.00305 -0.00168
N2 0.00195 0.00008 -0.00280
N3 0.01227 -0.00777 -0.00513
N4 0.08829 0.09305 0.03163
N5 0.00345 0.00665 -0.00368
N6 0.00048 0.00044 -0.00058
N7 -0.12739 -0.12230 -0.07784
N8 -0.00229 0.01975 0.00363
As1 -0.00010 -0.00241 0.00068
As2 -0.00007 0.00002 -0.00207
As3 -0.00049 0.00087 0.00025
As4 0.00038 0.00035 -0.00041
As5 -0.00114 0.00573 0.00254
As6 -0.00021 0.00055 -0.00009
As7 0.00353 -0.00164 0.00268
As8 0.00094 0.00033 0.00071
Rb1 -0.00004 0.00005 0.00026
Rb2 -0.00021 0.00028 -0.00050
Rb3 -0.00005 0.00004 0.00049
Rb4 0.00025 -0.00047 -0.00043
Rb5 -0.00029 0.00003 0.00023
Rb6 0.00007 -0.00009 -0.00074
Rb7 0.00016 0.00019 0.00018
Rb8 -0.00003 0.00006 -0.00059
Rb9 0.00001 -0.00010 0.00026
Rb10 -0.00051 -0.00009 -0.00172
Rb11 -0.00005 0.00003 0.00056
Rb12 0.00075 0.00046 -0.00111
Rb13 -0.00005 0.00013 -0.00039
Rb14 0.00014 0.00000 -0.00109
Rb15 0.00040 -0.00040 0.00062
Rb16 -0.00005 0.00005 -0.00104
Sr1 0.00061 0.00043 0.00059
Sr2 -0.00061 0.00071 0.00200
Sr3 0.00192 0.00356 -0.00180
Sr4 -0.00025 -0.00028 0.00082
Sr5 -0.00361 0.00596 0.00299
Sr6 0.00031 -0.00039 0.00215
Sr7 -0.00071 0.00015 0.00033
Sr8 0.00776 0.00192 0.03171
Sr9 0.00848 0.00752 0.01317
Sr10 0.00052 -0.00014 0.00024
Sr11 -0.00050 -0.00107 0.00078
Sr12 -0.00155 -0.00324 -0.00059
Sr13 0.00068 -0.00187 0.00099
Sr14 0.00090 -0.00105 0.00171
Sr15 0.00466 -0.00327 0.00292
Sr16 -0.00044 0.00022 -0.00085

N7 moved by -0.00188 -0.00153 -0.01480; energy -151296.456169
N1 -0.00138 0.00261 0.00165
N2 -0.00222 0.00032 0.00296
N3 -0.01266 0.00860 0.00410
N4 -0.09167 -0.09765 -0.03360
N5 -0.00351 -0.00711 0.00343
N6 -0.00041 -0.00003 0.00088
N7 0.13165 0.12388 0.07919
N8 0.00181 -0.01720 -0.00280
As1 0.00052 0.00206 0.00005
As2 -0.00038 0.00045 0.00122
As3 -0.00008 -0.00058 -0.00021
As4 0.00018 -0.00064 0.00038
As5 0.00092 -0.00558 -0.00220
As6 0.00042 -0.00081 -0.00025
As7 -0.00378 0.00195 -0.00220
As8 -0.00063 -0.00064 -0.00123
Rb1 0.00005 0.00008 -0.00013
Rb2 -0.00021 -0.00039 0.00038
Rb3 -0.00008 0.00005 0.00005
Rb4 0.00027 0.00019 0.00014
Rb5 -0.00023 0.00024 0.00005
Rb6 0.00006 0.00000 0.00021
Rb7 0.00025 -0.00007 -0.00005
Rb8 0.00003 -0.00021 0.00047
Rb9 0.00002 -0.00008 0.00004
Rb10 -0.00031 0.00075 0.00050
Rb11 -0.00006 0.00001 -0.00017
Rb12 -0.00053 -0.00018 0.00105
Rb13 -0.00010 -0.00038 0.00025
Rb14 -0.00004 -0.00004 0.00072
Rb15 0.00041 -0.00024 0.00061
Rb16 0.00002 0.00013 0.00075
Sr1 0.00026 -0.00059 -0.00050
Sr2 0.00108 -0.00085 -0.00114
Sr3 -0.00276 -0.00362 0.00093
Sr4 -0.00056 0.00039 -0.00091
Sr5 0.00473 -0.00704 -0.00401
Sr6 0.00078 0.00024 -0.00136
Sr7 -0.00043 -0.00004 -0.00115
Sr8 -0.00804 -0.00089 -0.02940
Sr9 -0.00778 -0.00626 -0.01338
Sr10 0.00026 0.00020 -0.00040
Sr11 -0.00029 0.00102 -0.00064
Sr12 0.00050 0.00161 0.00058
Sr13 -0.00010 0.00144 0.00026
Sr14 -0.00065 0.00010 0.00002
Sr15 -0.00521 0.00458 -0.00470
Sr16 -0.00014 0.00022 -0.00042

As1 moved by 0.01500 -0.00004 0.00001; energy -151296.456831
N1 0.01499 0.00125 -0.00074
N2 -0.00037 0.00026 -0.00020
N3 -0.00226 -0.00125 -0.00207
N4 -0.00143 -0.00153 0.00141
N5 -0.00028 -0.00033 -0.00010
N6 0.00005 0.00020 0.00332
N7 -0.00028 -0.00030 -0.00075
N8 0.00204 0.00286 0.00012
As1 -0.05993 0.01073 0.00233
As2 -0.00019 0.00009 -0.00040
As3 0.00306 -0.00017 0.00023
As4 0.00025 0.00007 -0.00005
As5 0.00015 0.00007 0.00024
As6 0.00004 -0.00014 -0.00021
As7 0.00290 -0.00056 -0.00011
As8 0.00017 -0.00042 -0.00018
Rb1 0.00000 0.00007 0.00005
Rb2 -0.00300 -0.00009 -0.00057
Rb3 -0.00009 0.00005 0.00025
Rb4 0.00162 0.00008 -0.00023
Rb5 -0.00026 0.00013 0.00016
Rb6 -0.00021 -0.00002 -0.00034
Rb7 0.00021 0.00008 0.00007
Rb8 0.00058 -0.00007 0.00031
Rb9 0.00006 -0.00010 0.00012
Rb10 -0.00033 0.00039 -0.00062
Rb11 -0.00007 0.00004 0.00015
Rb12 0.00114 0.00007 0.00003
Rb13 -0.00005 -0.00016 -0.00022
Rb14 -0.00026 0.00001 -0.00013
Rb15 0.00037 -0.00035 0.00055
Rb16 -0.00004 0.00009 -0.00013
Sr1 0.01507 -0.01116 -0.01122
Sr2 0.00056 0.00017 0.00035
Sr3 0.01223 -0.00871 0.00864
Sr4 -0.00039 0.00013 0.00003
Sr5 0.00711 0.00314 -0.00303
Sr6 0.00052 0.00001 0.00045
Sr7 0.00670 0.00522 0.00201
Sr8 -0.00060 0.00061 0.00092
Sr9 0.00048 0.00061 -0.00009
Sr10 -0.00012 -0.00023 0.00003
Sr11 -0.00013 -0.00010 0.00012
Sr12 -0.00008 -0.00064 -0.00049
Sr13 0.00040 -0.00018 0.00062
Sr14 -0.00036 -0.00023 0.00111
Sr15 0.00013 0.00063 -0.00101
Sr16 -0.00008 -0.00031 -0.00073

As1 moved by -0.01500 0.00004 -0.00001; energy -151296.456794
N1 -0.01457 -0.00181 0.00073
N2 -0.00005 0.00031 0.00028
N3 0.00145 0.00181 0.00073
N4 0.00225 0.00100 -0.00009
N5 0.00020 -0.00007 -0.00017
N6 0.00003 0.00019 -0.00304
N7 0.00020 -0.00213 -0.00002
N8 -0.00196 -0.00043 0.00066
As1 0.06039 -0.01122 -0.00298
As2 -0.00024 0.00039 -0.00035
As3 -0.00363 0.00046 -0.00019
As4 0.00032 -0.00036 0.00001
As5 -0.00035 0.00019 0.00009
As6 0.00017 -0.00011 -0.00013
As7 -0.00316 0.00087 0.00064
As8 0.00008 0.00010 -0.00035
Rb1 0.00001 0.00007 0.00009
Rb2 0.00268 -0.00002 0.00038
Rb3 -0.00004 0.00005 0.00029
Rb4 -0.00110 -0.00037 -0.00006
Rb5 -0.00026 0.00015 0.00013
Rb6 0.00034 -0.00008 -0.00020
Rb7 0.00021 0.00003 0.00007
Rb8 -0.00057 -0.00007 -0.00040
Rb9 -0.00002 -0.00008 0.00019
Rb10 -0.00048 0.00026 -0.00060
Rb11 -0.00003 0.00001 0.00024
Rb12 -0.00098 0.00016 0.00012
Rb13 -0.00011 -0.00009 0.00006
Rb14 0.00037 -0.00005 -0.00026
Rb15 0.00044 -0.00031 0.00067
Rb16 0.00000 0.00009 -0.00017
Sr1 -0.01467 0.01152 0.01183
Sr2 0.00009 -0.00033 0.00046
Sr3 -0.01253 0.00842 -0.00910
Sr4 -0.00049 -0.00001 -0.00014
Sr5 -0.00661 -0.00421 0.00218
Sr6 0.00064 -0.00014 0.00035
Sr7 -0.00759 -0.00483 -0.00255
Sr8 -0.00015 0.00017 0.00013
Sr9 0.00058 0.00105 0.00008
Sr10 0.00090 0.00028 -0.00019
Sr11 -0.00065 0.00004 0.00002
Sr12 -0.00097 -0.00102 0.00054
Sr13 0.00019 -0.00027 0.00066
Sr14 0.00062 -0.00073 0.00068
Sr15 -0.00039 0.00034 -0.00078
Sr16 -0.00050 0.00076 -0.00054

As1 moved by 0.00031 0.01500 0.00003; energy -151296.456751
N1 -0.00066 -0.01152 -0.00017
N2 0.00026 0.00021 0.00010
N3 -0.00113 -0.00021 -0.00167
N4 0.00857 0.00995 -0.00260
N5 -0.00001 0.00069 -0.00063
N6 -0.00060 0.00024 0.00297
N7 -0.00879 -0.00839 -0.00079
N8 0.00075 0.00241 -0.00003
As1 0.00984 -0.04760 0.00055
As2 -0.00036 0.00059 0.00003
As3 0.00005 0.00319 0.00014
As4 0.00018 -0.00018 0.00038
As5 -0.00019 0.00170 -0.00035
As6 0.00021 -0.00029 0.00009
As7 -0.00076 0.00344 0.00020
As8 0.00019 -0.00015 0.00004
Rb1 -0.00001 0.00001 -0.00011
Rb2 -0.00016 0.00285 0.00005
Rb3 -0.00007 0.00003 -0.00014
Rb4 0.00044 0.00363 -0.00112
Rb5 -0.00022 0.00011 -0.00013
Rb6 0.00006 -0.00032 0.00065
Rb7 0.00022 -0.00001 -0.00012
Rb8 0.00003 0.00085 0.00119
Rb9 0.00002 -0.00005 -0.00006
Rb10 -0.00040 -0.00021 -0.00052
Rb11 -0.00005 0.00003 0.00024
Rb12 -0.00011 -0.00221 0.00023
Rb13 -0.00007 -0.00013 -0.00027
Rb14 0.00008 -0.00029 -0.00079
Rb15 0.00038 -0.00022 0.00043
Rb16 -0.00001 -0.00014 0.00004
Sr1 -0.00983 0.01389 0.00885
Sr2 0.00004 -0.00026 0.00062
Sr3 -0.00962 0.01248 -0.00701
Sr4 -0.00069 -0.00008 -0.00007
Sr5 0.00602 0.00705 -0.00338
Sr6 0.00081 -0.00044 0.00039
Sr7 0.00506 0.00847 0.00124
Sr8 0.00013 -0.00007 -0.00072
Sr9 0.00160 0.00074 0.00086
Sr10 0.00011 -0.00003 -0.00054
Sr11 0.00034 -0.00036 -0.00020
Sr12 -0.00022 -0.00009 0.00009
Sr13 -0.00043 -0.00034 0.00063
Sr14 -0.00022 0.00021 0.00100
Sr15 -0.00083 0.00040 0.00051
Sr16 0.00005 0.00043 -0.00008

As1 moved by -0.00031 -0.01500 -0.00003; energy -151296.457068
N1 0.00106 0.01096 0.00004
N2 -0.00068 0.00035 -0.00003
N3 0.00028 0.00075 0.00034
N4 -0.00778 -0.01054 0.00392
N5 -0.00008 -0.00109 0.00035
N6 0.00068 0.00016 -0.00271
N7 0.00877 0.00603 0.00002
N8 -0.00065 0.00005 0.00082
As1 -0.00937 0.04709 -0.00060
As2 -0.00007 -0.00012 -0.00079
As3 -0.00061 -0.00292 -0.00008
As4 0.00039 -0.00011 -0.00043
As5 -0.00001 -0.00145 0.00071
As6 -0.00001 0.00004 -0.00044
As7 0.00051 -0.00311 0.00034
As8 0.00007 -0.00018 -0.00057
Rb1 0.00001 0.00013 0.00025
Rb2 -0.00026 -0.00295 -0.00020
Rb3 -0.00006 0.00006 0.00068
Rb4 0.00010 -0.00358 0.00070
Rb5 -0.00030 0.00017 0.00042
Rb6 0.00007 0.00022 -0.00118
Rb7 0.00020 0.00012 0.00026
Rb8 -0.00003 -0.00097 -0.00130
Rb9 0.00001 -0.00013 0.00037
Rb10 -0.00041 0.00086 -0.00071
Rb11 -0.00006 0.00001 0.00016
Rb12 0.00027 0.00238 -0.00009
Rb13 -0.00009 -0.00011 0.00011
Rb14 0.00002 0.00025 0.00040
Rb15 0.00043 -0.00043 0.00080
Rb16 -0.00002 0.00031 -0.00034
Sr1 0.01035 -0.01388 -0.00849
Sr2 0.00062 0.00011 0.00020
Sr3 0.00936 -0.01257 0.00648
Sr4 -0.00018 0.00021 -0.00004
Sr5 -0.00557 -0.00807 0.00257
Sr6 0.00034 0.00031 0.00041
Sr7 -0.00600 -0.00823 -0.00186
Sr8 -0.00091 0.00087 0.00178
Sr9 -0.00055 0.00091 -0.00087
Sr10 0.00068 0.00009 0.00039
Sr11 -0.00112 0.00029 0.00034
Sr12 -0.00085 -0.00157 -0.00005
Sr13 0.00101 -0.00011 0.00063
Sr14 0.00048 -0.00118 0.00079
Sr15 0.00058 0.00056 -0.00231
Sr16 -0.00064 0.00001 -0.00119

As1 moved by 0.00188 0.00153 0.01480; energy -151296.456853
N1 0.00280 -0.00313 0.00055
N2 -0.00014 0.00071 -0.00022
N3 0.00229 0.00317 0.00073
N4 -0.00206 -0.00372 0.00144
N5 -0.00012 0.00007 -0.00043
N6 0.00010 0.00139 0.00406
N7 0.00173 -0.00051 -0.00065
N8 -0.00455 -0.00391 -0.00015
As1 -0.00371 -0.00316 -0.04997
As2 -0.00025 0.00066 -0.00047
As3 0.00002 0.00156 -0.00273
As4 0.00017 0.00015 0.00028
As5 -0.00012 0.00036 0.00003
As6 0.00017 -0.00001 0.00026
As7 0.00035 -0.00018 -0.00230
As8 0.00002 -0.00068 -0.00013
Rb1 -0.00001 0.00006 0.00001
Rb2 -0.00120 0.00037 0.00237
Rb3 -0.00008 -0.00004 0.00041
Rb4 0.00050 -0.00015 0.00119
Rb5 -0.00025 0.00010 -0.00008
Rb6 0.00000 0.00017 -0.00051
Rb7 0.00021 0.00005 0.00008
Rb8 0.00046 0.00117 0.01454
Rb9 0.00000 -0.00007 0.00052
Rb10 -0.00037 0.00017 -0.00071
Rb11 -0.00006 0.00004 0.00040
Rb12 0.00018 -0.00133 0.00079
Rb13 -0.00020 -0.00004 0.00009
Rb14 0.00006 -0.00037 -0.00076
Rb15 0.00042 -0.00025 0.00051
Rb16 -0.00004 0.00011 -0.00021
Sr1 -0.01026 0.00912 0.01204
Sr2 -0.00015 -0.00047 0.00067
Sr3 0.00923 -0.00583 0.01026
Sr4 -0.00049 -0.00026 0.00009
Sr5 -0.00217 -0.00202 0.00573
Sr6 0.00072 -0.00036 0.00045
Sr7 0.00613 0.00546 0.00713
Sr8 0.00015 -0.00006 0.00037
Sr9 0.00032 0.00062 -0.00006
Sr10 -0.00019 -0.00058 -0.00040
Sr11 0.00008 -0.00010 0.00006
Sr12 0.00062 0.00093 -0.00426
Sr13 -0.00013 0.00000 0.00071
Sr14 -0.00061 0.00043 -0.00047
Sr15 0.00006 0.00045 -0.00069
Sr16 0.00036 -0.00010 -0.00058

As1 moved by -0.00188 -0.00153 -0.01480; energy -151296.456913
N1 -0.00235 0.00252 -0.00066
N2 -0.00027 -0.00014 0.00029
N3 -0.00309 -0.00257 -0.00207
N4 0.00291 0.00319 -0.00014
N5 0.00002 -0.00047 0.00014
N6 0.00002 -0.00097 -0.00375
N7 -0.00183 -0.00193 -0.00014
N8 0.00458 0.00628 0.00094
As1 0.00389 0.00258 0.05124
As2 -0.00018 -0.00018 -0.00028
As3 -0.00059 -0.00128 0.00275
As4 0.00039 -0.00043 -0.00032
As5 -0.00008 -0.00011 0.00031
As6 0.00003 -0.00024 -0.00058
As7 -0.00062 0.00051 0.00284
As8 0.00025 0.00034 -0.00040
Rb1 0.00001 0.00008 0.00012
Rb2 0.00077 -0.00048 -0.00253
Rb3 -0.00005 0.00013 0.00013
Rb4 0.00002 -0.00012 -0.00148
Rb5 -0.00027 0.00018 0.00037
Rb6 0.00013 -0.00026 -0.00003
Rb7 0.00021 0.00005 0.00006
Rb8 -0.00047 -0.00137 -0.01555
Rb9 0.00003 -0.00011 -0.00021
Rb10 -0.00044 0.00048 -0.00052
Rb11 -0.00004 0.00000 -0.00001
Rb12 -0.00002 0.00155 -0.00065
Rb13 0.00004 -0.00020 -0.00024
Rb14 0.00005 0.00033 0.00037
Rb15 0.00039 -0.00040 0.00071
Rb16 0.00000 0.00007 -0.00009
Sr1 0.01081 -0.00904 -0.01184
Sr2 0.00081 0.00030 0.00016
Sr3 -0.00964 0.00574 -0.01098
Sr4 -0.00038 0.00039 -0.00020
Sr5 0.00287 0.00117 -0.00678
Sr6 0.00044 0.00022 0.00035
Sr7 -0.00693 -0.00502 -0.00763
Sr8 -0.00091 0.00084 0.00067
Sr9 0.00074 0.00103 0.00005
Sr10 0.00097 0.00064 0.00025
Sr11 -0.00086 0.00004 0.00009
Sr12 -0.00168 -0.00257 0.00421
Sr13 0.00071 -0.00044 0.00056
Sr14 0.00087 -0.00139 0.00226
Sr15 -0.00032 0.00051 -0.00110
Sr16 -0.00094 0.00053 -0.00070

As3 moved by 0.01500 -0.00004 0.00001; energy -151296.456886
N1 -0.00526 -0.00084 0.00067
N2 -0.00008 0.00004 0.00019
N3 -0.00084 -0.00006 -0.00057
N4 0.00058 -0.00001 0.00072
N5 -0.00628 -0.00023 0.00017
N6 0.00004 0.00023 -0.00262
N7 -0.00049 -0.00166 -0.00049
N8 0.00043 0.00165 0.00039
As1 0.00356 0.00001 0.00023
As2 -0.00025 0.00013 -0.00047
As3 -0.04564 0.00206 -0.00204
As4 0.00052 -0.00049 -0.00013
As5 0.00308 -0.00034 0.00022
As6 0.00000 0.00022 -0.00056
As7 0.00017 -0.00008 0.00027
As8 0.00011 0.00004 -0.00030
Rb1 -0.00002 0.00007 0.00011
Rb2 0.00096 -0.00014 -0.00006
Rb3 -0.00003 0.00005 0.00038
Rb4 -0.00120 -0.00011 0.00098
Rb5 -0.00025 0.00019 0.00031
Rb6 0.00077 -0.00002 -0.00091
Rb7 0.00022 0.00009 0.00012
Rb8 -0.00016 -0.00010 -0.00010
Rb9 -0.00001 -0.00008 0.00021
Rb10 0.00030 0.00063 -0.00076
Rb11 -0.00006 0.00001 0.00025
Rb12 0.00017 0.00019 0.00007
Rb13 -0.00008 -0.00015 -0.00007
Rb14 0.00003 -0.00001 -0.00023
Rb15 0.00042 -0.00038 0.00078
Rb16 -0.00031 0.00007 -0.00021
Sr1 0.01366 -0.00718 0.00674
Sr2 0.00037 0.00005 0.00036
Sr3 -0.00023 -0.00053 -0.00055
Sr4 -0.00034 0.00009 0.00008
Sr5 0.00051 0.00005 -0.00036
Sr6 0.00037 0.00032 0.00067
Sr7 0.00892 0.00530 -0.00388
Sr8 -0.00045 0.00045 0.00039
Sr9 0.00069 0.00053 0.00004
Sr10 0.00062 0.00016 0.00022
Sr11 0.01153 -0.00734 -0.00683
Sr12 -0.00095 -0.00148 0.00002
Sr13 0.01424 0.00776 0.00709
Sr14 0.00058 -0.00099 0.00059
Sr15 -0.00019 0.00112 -0.00094
Sr16 0.00027 0.00071 -0.00014

As3 moved by -0.01500 0.00004 -0.00001; energy -151296.456960
N1 0.00566 0.00030 -0.00076
N2 -0.00034 0.00053 -0.00011
N3 0.00001 0.00061 -0.00076
N4 0.00025 -0.00055 0.00061
N5 0.00618 -0.00020 -0.00046
N6 0.00005 0.00017 0.00289
N7 0.00042 -0.00075 -0.00028
N8 -0.00036 0.00078 0.00039
As1 -0.00313 -0.00050 0.00053
As2 -0.00018 0.00034 -0.00028
As3 0.04508 -0.00191 0.00120
As4 0.00005 0.00020 0.00010
As5 -0.00328 0.00060 0.00013
As6 0.00021 -0.00047 0.00022
As7 -0.00043 0.00040 0.00026
As8 0.00015 -0.00036 -0.00023
Rb1 0.00002 0.00006 0.00003
Rb2 -0.00138 0.00002 -0.00008
Rb3 -0.00010 0.00005 0.00016
Rb4 0.00152 -0.00017 -0.00135
Rb5 -0.00026 0.00009 -0.00002
Rb6 -0.00065 -0.00007 0.00041
Rb7 0.00020 0.00002 0.00002
Rb8 0.00016 -0.00004 -0.00003
Rb9 0.00004 -0.00009 0.00009
Rb10 -0.00112 0.00003 -0.00047
Rb11 -0.00005 0.00003 0.00015
Rb12 0.00000 0.00005 0.00009
Rb13 -0.00008 -0.00009 -0.00008
Rb14 0.00007 -0.00003 -0.00016
Rb15 0.00039 -0.00028 0.00045
Rb16 0.00028 0.00010 -0.00009
Sr1 -0.01255 0.00666 -0.00638
Sr2 0.00029 -0.00021 0.00047
Sr3 -0.00043 0.00069 -0.00027
Sr4 -0.00054 0.00004 -0.00020
Sr5 0.00026 -0.00083 -0.00069
Sr6 0.00078 -0.00046 0.00012
Sr7 -0.01020 -0.00542 0.00327
Sr8 -0.00032 0.00033 0.00066
Sr9 0.00037 0.00112 -0.00005
Sr10 0.00017 -0.00009 -0.00033
Sr11 -0.01248 0.00764 0.00720
Sr12 -0.00011 -0.00018 -0.00001
Sr13 -0.01338 -0.00776 -0.00556
Sr14 -0.00032 0.00002 0.00120
Sr15 -0.00007 -0.00016 -0.00086
Sr16 -0.00086 -0.00026 -0.00114

As3 moved by 0.00031 0.01500 0.00003; energy -151296.456680
N1 0.00028 0.00773 -0.00460
N2 -0.00117 0.00071 0.00135
N3 -0.00257 -0.00125 -0.00123
N4 0.00034 0.00022 -0.00011
N5 0.00097 0.00726 0.00483
N6 0.00054 -0.00093 -0.00410
N7 0.00029 -0.00010 0.00019
N8 0.00200 0.00384 0.00037
As1 -0.00002 0.00282 0.00153
As2 0.00000 0.00019 -0.00011
As3 0.00049 -0.06892 -0.00317
As4 -0.00006 -0.00082 0.00013
As5 -0.00054 0.00342 -0.00093
As6 -0.00005 -0.00026 -0.00049
As7 -0.00026 0.00304 0.00014
As8 0.00034 0.00044 -0.00041
Rb1 0.00001 0.00006 -0.00015
Rb2 -0.00025 0.00025 -0.00101
Rb3 -0.00007 0.00007 0.00028
Rb4 0.00042 0.00288 -0.00024
Rb5 -0.00028 0.00031 0.00027
Rb6 0.00010 0.00089 -0.00108
Rb7 0.00022 0.00002 0.00000
Rb8 -0.00001 -0.00032 -0.00089
Rb9 0.00002 -0.00005 0.00043
Rb10 -0.00028 -0.00281 0.00094
Rb11 -0.00005 -0.00005 0.00021
Rb12 0.00006 -0.00072 0.00008
Rb13 -0.00002 -0.00032 -0.00015
Rb14 0.00006 -0.00028 -0.00028
Rb15 0.00037 -0.00032 0.00077
Rb16 -0.00003 -0.00018 0.00078
Sr1 -0.00714 0.01204 -0.00751
Sr2 0.00048 -0.00058 0.00015
Sr3 -0.00103 -0.00235 0.00019
Sr4 0.00013 0.00080 -0.00094
Sr5 0.00122 -0.00272 0.00052
Sr6 0.00024 0.00013 -0.00137
Sr7 0.00525 0.01144 -0.00341
Sr8 -0.00054 0.00047 0.00057
Sr9 -0.00015 -0.00148 -0.00053
Sr10 0.00079 0.00138 0.00045
Sr11 -0.00941 0.01522 0.00917
Sr12 -0.00147 -0.00175 0.00061
Sr13 0.01011 0.01368 0.00820
Sr14 0.00072 -0.00145 0.00244
Sr15 0.00068 -0.00160 -0.00145
Sr16 -0.00072 -0.00011 -0.00042

As3 moved by -0.00031 -0.01500 -0.00003; energy -151296.456813
N1 0.00013 -0.00831 0.00456
N2 0.00075 -0.00014 -0.00126
N3 0.00175 0.00181 -0.00010
N4 0.00049 -0.00078 0.00143
N5 -0.00106 -0.00765 -0.00509
N6 -0.00044 0.00135 0.00438
N7 -0.00035 -0.00232 -0.00096
N8 -0.00194 -0.00143 0.00041
As1 0.00046 -0.00330 -0.00078
As2 -0.00043 0.00028 -0.00064
As3 -0.00121 0.06910 0.00173
As4 0.00062 0.00054 -0.00017
As5 0.00034 -0.00316 0.00126
As6 0.00025 0.00001 0.00016
As7 0.00000 -0.00272 0.00040
As8 -0.00008 -0.00076 -0.00012
Rb1 -0.00001 0.00008 0.00029
Rb2 -0.00017 -0.00054 0.00081
Rb3 -0.00006 0.00002 0.00026
Rb4 0.00010 -0.00316 -0.00006
Rb5 -0.00024 -0.00003 0.00002
Rb6 0.00003 -0.00100 0.00058
Rb7 0.00019 0.00009 0.00014
Rb8 0.00001 0.00018 0.00076
Rb9 0.00001 -0.00012 -0.00013
Rb10 -0.00053 0.00347 -0.00216
Rb11 -0.00005 0.00009 0.00018
Rb12 0.00010 0.00096 0.00008
Rb13 -0.00014 0.00007 -0.00001
Rb14 0.00004 0.00023 -0.00011
Rb15 0.00045 -0.00033 0.00046
Rb16 -0.00001 0.00035 -0.00107
Sr1 0.00844 -0.01251 0.00796
Sr2 0.00018 0.00042 0.00067
Sr3 0.00037 0.00251 -0.00101
Sr4 -0.00100 -0.00067 0.00082
Sr5 -0.00046 0.00194 -0.00157
Sr6 0.00091 -0.00026 0.00217
Sr7 -0.00673 -0.01159 0.00292
Sr8 -0.00023 0.00031 0.00048
Sr9 0.00120 0.00313 0.00051
Sr10 0.00000 -0.00132 -0.00055
Sr11 0.00814 -0.01482 -0.00859
Sr12 0.00041 0.00010 -0.00061
Sr13 -0.00901 -0.01370 -0.00656
Sr14 -0.00045 0.00048 -0.00065
Sr15 -0.00094 0.00256 -0.00034
Sr16 0.00013 0.00054 -0.00086

As3 moved by 0.00188 0.00153 0.01480; energy -151296.456797
N1 0.00010 -0.00409 -0.00049
N2 -0.00046 0.00102 0.00025
N3 0.00055 0.00108 -0.00070
N4 -0.00020 -0.00072 0.00070
N5 -0.00026 0.00411 0.00099
N6 -0.00092 -0.00043 0.00269
N7 0.00055 -0.00048 -0.00026
N8 -0.00084 0.00015 0.00028
As1 0.00082 0.00022 -0.00230
As2 -0.00022 0.00061 -0.00010
As3 -0.00746 -0.00909 -0.04671
As4 0.00016 -0.00011 0.00070
As5 0.00000 0.00063 -0.00274
As6 0.00034 -0.00007 -0.00002
As7 -0.00018 0.00056 -0.00004
As8 0.00009 -0.00032 -0.00019
Rb1 0.00000 0.00006 0.00016
Rb2 -0.00003 -0.00055 0.00144
Rb3 -0.00003 0.00003 0.00064
Rb4 0.00147 -0.00004 0.00177
Rb5 -0.00020 0.00015 0.00015
Rb6 -0.00052 -0.00086 0.01232
Rb7 0.00021 0.00005 -0.00013
Rb8 -0.00003 -0.00028 -0.00045
Rb9 0.00003 -0.00004 0.00027
Rb10 -0.00029 0.00156 0.00010
Rb11 -0.00004 0.00004 0.00007
Rb12 0.00007 0.00003 0.00003
Rb13 -0.00010 -0.00011 -0.00006
Rb14 0.00005 -0.00008 -0.00021
Rb15 0.00038 -0.00034 0.00033
Rb16 -0.00001 0.00038 -0.00040
Sr1 0.00768 -0.00750 0.00998
Sr2 0.00016 -0.00038 0.00049
Sr3 0.00003 0.00076 -0.00029
Sr4 -0.00036 -0.00016 -0.00002
Sr5 -0.00003 0.00021 -0.00073
Sr6 0.00057 -0.00026 -0.00056
Sr7 -0.00442 -0.00382 0.00700
Sr8 -0.00009 0.00012 0.00079
Sr9 0.00015 -0.00050 -0.00010
Sr10 -0.00066 0.00022 -0.00494
Sr11 -0.00700 0.00913 0.01014
Sr12 0.00002 -0.00022 -0.00006
Sr13 0.00987 0.00976 0.01107
Sr14 -0.00041 0.00011 0.00030
Sr15 0.00042 -0.00049 -0.00085
Sr16 0.00102 -0.00003 -0.00029

As3 moved by -0.00188 -0.00153 -0.01480; energy -151296.457005
N1 0.00032 0.00355 0.00039
N2 0.00005 -0.00047 -0.00017
N3 -0.00140 -0.00054 -0.00063
N4 0.00106 0.00019 0.00062
N5 0.00016 -0.00453 -0.00129
N6 0.00097 0.00084 -0.00241
N7 -0.00065 -0.00197 -0.00052
N8 0.00093 0.00230 0.00049
As1 -0.00038 -0.00068 0.00305
As2 -0.00021 -0.00015 -0.00065
As3 0.00673 0.00912 0.04735
As4 0.00040 -0.00018 -0.00074
As5 -0.00020 -0.00039 0.00308
As6 -0.00013 -0.00017 -0.00033
As7 -0.00009 -0.00023 0.00057
As8 0.00017 -0.00001 -0.00034
Rb1 0.00000 0.00008 -0.00002
Rb2 -0.00039 0.00040 -0.00160
Rb3 -0.00010 0.00007 -0.00009
Rb4 -0.00100 -0.00024 -0.00209
Rb5 -0.00032 0.00013 0.00014
Rb6 0.00071 0.00084 -0.01363
Rb7 0.00021 0.00006 0.00027
Rb8 0.00003 0.00015 0.00031
Rb9 0.00000 -0.00013 0.00004
Rb10 -0.00053 -0.00089 -0.00134
Rb11 -0.00006 0.00001 0.00032
Rb12 0.00009 0.00021 0.00013
Rb13 -0.00006 -0.00013 -0.00010
Rb14 0.00005 0.00004 -0.00018
Rb15 0.00043 -0.00031 0.00090
Rb16 -0.00002 -0.00020 0.00010
Sr1 -0.00663 0.00710 -0.00980
Sr2 0.00051 0.00023 0.00033
Sr3 -0.00069 -0.00060 -0.00053
Sr4 -0.00051 0.00031 -0.00008
Sr5 0.00080 -0.00100 -0.00031
Sr6 0.00057 0.00013 0.00136
Sr7 0.00315 0.00380 -0.00771
Sr8 -0.00068 0.00067 0.00026
Sr9 0.00091 0.00216 0.00009
Sr10 0.00144 -0.00016 0.00475
Sr11 0.00603 -0.00894 -0.00993
Sr12 -0.00108 -0.00145 0.00007
Sr13 -0.00899 -0.00984 -0.00971
Sr14 0.00067 -0.00108 0.00149
Sr15 -0.00069 0.00147 -0.00094
Sr16 -0.00159 0.00046 -0.00098

As5 moved by 0.01500 -0.00004 0.00001; energy -151296.456773
N1 -0.00002 -0.00047 0.00003
N2 -0.00032 -0.00010 0.00276
N3 -0.00021 0.00075 -0.00057
N4 -0.00002 0.00031 0.00091
N5 0.01526 0.00111 0.00009
N6 -0.00006 0.00008 -0.00010
N7 -0.00144 -0.00248 -0.00114
N8 -0.00031 0.00054 0.00018
As1 0.00047 -0.00034 0.00033
As2 -0.00028 0.00035 -0.00031
As3 0.00289 -0.00038 -0.00023
As4 0.00018 -0.00029 0.00025
As5 -0.06688 0.00524 0.00138
As6 0.00014 -0.00027 -0.00008
As7 0.00295 -0.00022 0.00066
As8 0.00016 -0.00003 -0.00026
Rb1 0.00004 0.00007 0.00000
Rb2 -0.00013 0.00001 -0.00004
Rb3 -0.00009 0.00007 0.00019
Rb4 0.00112 0.00003 -0.00011
Rb5 -0.00025 0.00014 0.00002
Rb6 -0.00030 -0.00004 -0.00021
Rb7 0.00019 0.00001 0.00001
Rb8 -0.00002 -0.00005 -0.00004
Rb9 0.00001 -0.00009 0.00012
Rb10 -0.00111 0.00047 -0.00192
Rb11 -0.00007 0.00001 0.00016
Rb12 0.00131 0.00004 0.00019
Rb13 -0.00007 -0.00014 -0.00008
Rb14 -0.00013 -0.00004 -0.00020
Rb15 0.00041 -0.00029 0.00058
Rb16 0.00059 0.00013 0.00080
Sr1 0.00047 0.00012 0.00006
Sr2 -0.00007 -0.00039 0.00045
Sr3 -0.00023 -0.00007 -0.00040
Sr4 0.00018 0.00018 -0.00033
Sr5 0.00048 -0.00013 -0.00060
Sr6 0.00019 -0.00016 0.00048
Sr7 -0.00030 0.00017 -0.00041
Sr8 -0.00002 -0.00010 0.00048
Sr9 0.01364 -0.00678 -0.00826
Sr10 0.00061 0.00034 -0.00022
Sr11 0.01256 -0.01162 0.01052
Sr12 -0.00044 -0.00071 0.00006
Sr13 0.01228 0.00980 -0.00702
Sr14 -0.00002 -0.00031 0.00095
Sr15 0.00726 0.00515 0.00152
Sr16 -0.00060 0.00038 -0.00067

As5 moved by -0.01500 0.00004 -0.00001; energy -151296.456753
N1 0.00044 -0.00010 -0.00010
N2 -0.00011 0.00066 -0.00269
N3 -0.00061 -0.00019 -0.00076
N4 0.00086 -0.00085 0.00042
N5 -0.01535 -0.00152 -0.00031
N6 0.00016 0.00032 0.00038
N7 0.00138 0.00004 0.00036
N8 0.00037 0.00187 0.00060
As1 -0.00003 -0.00014 0.00041
As2 -0.00015 0.00013 -0.00044
As3 -0.00346 0.00065 0.00027
As4 0.00039 0.00001 -0.00028
As5 0.06672 -0.00466 -0.00247
As6 0.00006 0.00002 -0.00026
As7 -0.00321 0.00056 -0.00012
As8 0.00010 -0.00030 -0.00027
Rb1 -0.00004 0.00007 0.00013
Rb2 -0.00029 -0.00012 -0.00010
Rb3 -0.00004 0.00003 0.00035
Rb4 -0.00060 -0.00031 -0.00018
Rb5 -0.00026 0.00014 0.00027
Rb6 0.00043 -0.00005 -0.00032
Rb7 0.00023 0.00010 0.00013
Rb8 0.00002 -0.00008 -0.00010
Rb9 0.00002 -0.00008 0.00019
Rb10 0.00052 0.00019 0.00061
Rb11 -0.00003 0.00003 0.00023
Rb12 -0.00115 0.00020 -0.00004
Rb13 -0.00009 -0.00011 -0.00007
Rb14 0.00024 -0.00001 -0.00019
Rb15 0.00040 -0.00036 0.00065
Rb16 -0.00062 0.00005 -0.00106
Sr1 0.00040 -0.00024 0.00004
Sr2 0.00072 0.00022 0.00037
Sr3 -0.00043 0.00024 -0.00042
Sr4 -0.00105 -0.00007 0.00026
Sr5 0.00028 -0.00066 -0.00046
Sr6 0.00096 0.00003 0.00031
Sr7 -0.00085 -0.00003 -0.00039
Sr8 -0.00075 0.00088 0.00057
Sr9 -0.01303 0.00888 0.00864
Sr10 0.00016 -0.00027 0.00006
Sr11 -0.01293 0.01106 -0.00995
Sr12 -0.00062 -0.00094 -0.00005
Sr13 -0.01214 -0.01075 0.00867
Sr14 0.00028 -0.00066 0.00084
Sr15 -0.00733 -0.00394 -0.00310
Sr16 0.00002 0.00007 -0.00061

As5 moved by 0.00031 0.01500 0.00003; energy -151296.457036
N1 0.00046 0.00052 -0.00007
N2 -0.00048 -0.00022 0.00311
N3 -0.00080 -0.00037 -0.00086
N4 -0.00842 -0.00776 0.00090
N5 -0.00070 -0.01080 -0.00108
N6 0.00038 0.00030 -0.00001
N7 0.00783 0.00991 0.00317
N8 0.00060 0.00268 0.00085
As1 0.00016 0.00134 0.00046
As2 -0.00023 0.00007 -0.00024
As3 -0.00068 0.00343 0.00025
As4 0.00063 -0.00029 0.00000
As5 0.00337 -0.05112 0.00369
As6 -0.00004 0.00020 -0.00031
As7 0.00019 0.00324 0.00006
As8 -0.00003 -0.00006 -0.00031
Rb1 0.00001 0.00010 0.00007
Rb2 -0.00020 -0.00063 -0.00012
Rb3 -0.00006 0.00006 0.00049
Rb4 0.00033 -0.00312 -0.00095
Rb5 -0.00028 0.00018 0.00019
Rb6 0.00006 -0.00029 -0.00104
Rb7 0.00019 0.00011 0.00005
Rb8 0.00000 -0.00029 0.00000
Rb9 0.00001 -0.00015 0.00018
Rb10 -0.00027 0.00304 -0.00046
Rb11 -0.00006 0.00003 0.00002
Rb12 0.00008 0.00164 -0.00077
Rb13 -0.00014 -0.00009 -0.00019
Rb14 0.00008 -0.00025 0.00046
Rb15 0.00042 -0.00038 0.00061
Rb16 0.00005 0.00094 0.00080
Sr1 0.00114 -0.00035 0.00050
Sr2 0.00023 -0.00043 0.00000
Sr3 0.00049 -0.00016 -0.00128
Sr4 -0.00012 0.00075 -0.00033
Sr5 -0.00050 -0.00056 -0.00137
Sr6 0.00024 0.00074 0.00072
Sr7 -0.00133 -0.00005 0.00036
Sr8 -0.00008 -0.00013 0.00111
Sr9 -0.00792 0.01163 0.00597
Sr10 0.00017 -0.00022 0.00013
Sr11 -0.01112 0.01552 -0.00822
Sr12 -0.00060 -0.00109 0.00002
Sr13 0.01064 0.01406 -0.00646
Sr14 0.00030 -0.00073 0.00112
Sr15 0.00615 0.00848 0.00034
Sr16 -0.00015 0.00057 -0.00158

As5 moved by -0.00031 -0.01500 -0.00003; energy -151296.456723
N1 -0.00005 -0.00108 -0.00001
N2 0.00005 0.00076 -0.00303
N3 -0.00005 0.00091 -0.00046
N4 0.00922 0.00717 0.00043
N5 0.00061 0.01043 0.00078
N6 -0.00029 0.00012 0.00029
N7 -0.00789 -0.01231 -0.00396
N8 -0.00051 -0.00022 -0.00007
As1 0.00027 -0.00181 0.00030
As2 -0.00020 0.00040 -0.00051
As3 0.00011 -0.00314 -0.00019
As4 -0.00006 0.00000 -0.00005
As5 -0.00348 0.05126 -0.00435
As6 0.00024 -0.00044 -0.00004
As7 -0.00045 -0.00292 0.00048
As8 0.00029 -0.00026 -0.00022
Rb1 -0.00001 0.00004 0.00007
Rb2 -0.00021 0.00053 -0.00002
Rb3 -0.00007 0.00004 0.00005
Rb4 0.00018 0.00281 0.00065
Rb5 -0.00024 0.00010 0.00011
Rb6 0.00007 0.00020 0.00051
Rb7 0.00023 -0.00001 0.00009
Rb8 0.00000 0.00015 -0.00013
Rb9 0.00003 -0.00002 0.00013
Rb10 -0.00055 -0.00239 -0.00078
Rb11 -0.00004 0.00001 0.00037
Rb12 0.00008 -0.00115 0.00085
Rb13 -0.00002 -0.00015 0.00003
Rb14 0.00002 0.00021 -0.00085
Rb15 0.00039 -0.00028 0.00062
Rb16 -0.00008 -0.00075 -0.00107
Sr1 -0.00028 0.00021 -0.00040
Sr2 0.00044 0.00028 0.00082
Sr3 -0.00115 0.00032 0.00046
Sr4 -0.00075 -0.00062 0.00025
Sr5 0.00128 -0.00023 0.00032
Sr6 0.00091 -0.00086 0.00008
Sr7 0.00019 0.00017 -0.00117
Sr8 -0.00069 0.00091 -0.00007
Sr9 0.00867 -0.00979 -0.00576
Sr10 0.00061 0.00028 -0.00028
Sr11 0.01078 -0.01582 0.00865
Sr12 -0.00047 -0.00058 -0.00001
Sr13 -0.01053 -0.01478 0.00800
Sr14 -0.00004 -0.00025 0.00067
Sr15 -0.00615 -0.00732 -0.00191
Sr16 -0.00043 -0.00012 0.00031

As5 moved by 0.00188 0.00153 0.01480; energy -151296.456840
N1 0.00023 -0.00080 -0.00007
N2 -0.00049 0.00127 0.00355
N3 -0.00020 0.00037 -0.00106
N4 -0.00459 -0.00396 0.00029
N5 0.00270 -0.00077 0.00060
N6 -0.00005 0.00003 0.00003
N7 0.00463 0.00567 0.00112
N8 0.00000 0.00148 0.00048
As1 0.00031 -0.00062 0.00028
As2 -0.00027 0.00050 0.00006
As3 0.00011 -0.00066 -0.00279
As4 -0.00008 -0.00049 0.00025
As5 -0.00624 -0.00054 -0.04784
As6 0.00018 -0.00024 -0.00001
As7 0.00024 0.00095 -0.00233
As8 0.00006 0.00001 -0.00025
Rb1 -0.00004 0.00008 0.00045
Rb2 -0.00020 -0.00008 -0.00014
Rb3 -0.00007 0.00011 0.00036
Rb4 0.00038 -0.00198 0.00031
Rb5 -0.00028 0.00012 0.00001
Rb6 0.00000 -0.00040 -0.00069
Rb7 0.00021 0.00004 -0.00001
Rb8 0.00001 -0.00013 -0.00009
Rb9 0.00002 -0.00011 0.00003
Rb10 -0.00218 0.00068 0.00177
Rb11 -0.00005 -0.00002 0.00038
Rb12 0.00035 0.00051 0.00119
Rb13 -0.00010 -0.00009 -0.00022
Rb14 0.00000 0.00013 -0.00049
Rb15 0.00040 -0.00030 0.00056
Rb16 0.00110 0.00095 0.01451
Sr1 0.00036 0.00036 -0.00004
Sr2 -0.00006 -0.00090 0.00032
Sr3 0.00037 0.00030 -0.00073
Sr4 0.00001 0.00084 -0.00505
Sr5 -0.00047 0.00021 -0.00061
Sr6 -0.00002 0.00029 -0.00110
Sr7 -0.00058 0.00038 -0.00027
Sr8 0.00028 -0.00022 0.00111
Sr9 -0.00770 0.00641 0.00932
Sr10 0.00058 0.00023 -0.00005
Sr11 0.01049 -0.00824 0.01156
Sr12 -0.00056 -0.00070 0.00011
Sr13 -0.00530 -0.00472 0.00804
Sr14 0.00009 -0.00038 0.00114
Sr15 0.00688 0.00500 0.00639
Sr16 -0.00046 -0.00057 -0.00037

As5 moved by -0.00188 -0.00153 -0.01480; energy -151296.456959
N1 0.00018 0.00024 -0.00001
N2 0.00011 -0.00069 -0.00344
N3 -0.00063 0.00018 -0.00027
N4 0.00541 0.00339 0.00103
N5 -0.00276 0.00033 -0.00092
N6 0.00014 0.00038 0.00024
N7 -0.00470 -0.00808 -0.00192
N8 0.00007 0.00095 0.00030
As1 0.00012 0.00014 0.00047
As2 -0.00017 -0.00002 -0.00079
As3 -0.00068 0.00094 0.00283
As4 0.00065 0.00020 -0.00029
As5 0.00569 0.00066 0.04879
As6 0.00003 -0.00001 -0.00034
As7 -0.00050 -0.00063 0.00284
As8 0.00020 -0.00033 -0.00028
Rb1 0.00005 0.00006 -0.00031
Rb2 -0.00022 -0.00003 0.00000
Rb3 -0.00006 -0.00001 0.00018
Rb4 0.00013 0.00169 -0.00061
Rb5 -0.00024 0.00016 0.00028
Rb6 0.00013 0.00031 0.00015
Rb7 0.00020 0.00007 0.00014
Rb8 -0.00001 -0.00001 -0.00005
Rb9 0.00001 -0.00006 0.00028
Rb10 0.00136 -0.00003 -0.00301
Rb11 -0.00005 0.00006 0.00001
Rb12 -0.00020 -0.00026 -0.00103
Rb13 -0.00006 -0.00016 0.00007
Rb14 0.00010 -0.00018 0.00010
Rb15 0.00041 -0.00035 0.00067
Rb16 -0.00119 -0.00082 -0.01570
Sr1 0.00051 -0.00049 0.00015
Sr2 0.00071 0.00074 0.00051
Sr3 -0.00103 -0.00014 -0.00009
Sr4 -0.00089 -0.00070 0.00488
Sr5 0.00124 -0.00099 -0.00044
Sr6 0.00117 -0.00041 0.00190
Sr7 -0.00057 -0.00026 -0.00053
Sr8 -0.00104 0.00099 -0.00007
Sr9 0.00855 -0.00461 -0.00927
Sr10 0.00019 -0.00017 -0.00009
Sr11 -0.01098 0.00791 -0.01132
Sr12 -0.00050 -0.00095 -0.00010
Sr13 0.00583 0.00426 -0.00684
Sr14 0.00017 -0.00059 0.00066
Sr15 -0.00681 -0.00370 -0.00788
Sr16 -0.00012 0.00101 -0.00090

As7 moved by 0.01500 -0.00004 0.00001; energy -151296.456967
N1 -0.00468 -0.00003 -0.00014
N2 -0.00053 0.00078 -0.00328
N3 0.00248 0.00177 -0.00066
N4 0.00351 -0.00185 -0.00261
N5 -0.00352 -0.00056 -0.00009
N6 0.00001 -0.00003 0.00017
N7 0.00344 -0.00120 0.00289
N8 -0.00154 -0.00032 0.00154
As1 0.00325 -0.00095 0.00056
As2 -0.00017 0.00030 -0.00050
As3 0.00002 -0.00001 -0.00005
As4 0.00026 0.00007 -0.00008
As5 0.00298 0.00038 0.00014
As6 0.00013 -0.00029 -0.00023
As7 -0.04516 0.01342 -0.00255
As8 0.00027 -0.00040 -0.00054
Rb1 -0.00002 0.00007 0.00016
Rb2 0.00086 -0.00006 -0.00016
Rb3 -0.00007 0.00003 0.00034
Rb4 0.00033 -0.00006 -0.00017
Rb5 -0.00027 0.00012 0.00018
Rb6 0.00004 -0.00006 -0.00033
Rb7 0.00021 0.00001 0.00018
Rb8 -0.00037 -0.00001 -0.00023
Rb9 0.00001 -0.00009 0.00022
Rb10 0.00105 0.00047 -0.00054
Rb11 -0.00004 0.00003 0.00029
Rb12 -0.00107 -0.00006 0.00042
Rb13 -0.00003 -0.00014 0.00013
Rb14 0.00064 0.00001 -0.00099
Rb15 0.00040 -0.00030 0.00068
Rb16 -0.00027 0.00017 -0.00013
Sr1 0.00038 -0.00059 0.00028
Sr2 0.00094 -0.00013 0.00075
Sr3 0.01166 -0.00895 -0.00894
Sr4 -0.00095 -0.00048 0.00006
Sr5 0.00769 0.00407 0.00367
Sr6 0.00108 -0.00049 0.00004
Sr7 -0.00038 0.00102 -0.00038
Sr8 -0.00114 0.00108 0.00127
Sr9 0.01316 -0.00910 0.00901
Sr10 0.00047 0.00009 -0.00010
Sr11 -0.00033 -0.00048 0.00006
Sr12 -0.00065 -0.00058 0.00018
Sr13 0.00033 0.00048 0.00077
Sr14 0.00019 -0.00025 0.00072
Sr15 0.00578 0.00281 -0.00130
Sr16 -0.00039 0.00025 -0.00070

As7 moved by -0.01500 0.00004 -0.00001; energy -151296.456885
N1 0.00508 -0.00057 0.00003
N2 0.00012 -0.00020 0.00335
N3 -0.00335 -0.00125 -0.00066
N4 -0.00279 0.00120 0.00394
N5 0.00342 0.00020 -0.00021
N6 0.00008 0.00043 0.00011
N7 -0.00342 -0.00114 -0.00366
N8 0.00163 0.00275 -0.00077
As1 -0.00281 0.00047 0.00020
As2 -0.00026 0.00017 -0.00025
As3 -0.00059 0.00029 0.00009
As4 0.00031 -0.00035 0.00004
As5 -0.00319 -0.00013 0.00022
As6 0.00007 0.00004 -0.00011
As7 0.04495 -0.01316 0.00212
As8 -0.00001 0.00007 0.00001
Rb1 0.00002 0.00007 -0.00002
Rb2 -0.00127 -0.00003 0.00001
Rb3 -0.00006 0.00007 0.00020
Rb4 0.00018 -0.00022 -0.00011
Rb5 -0.00025 0.00015 0.00010
Rb6 0.00009 -0.00004 -0.00021
Rb7 0.00021 0.00009 -0.00004
Rb8 0.00037 -0.00014 0.00009
Rb9 0.00002 -0.00009 0.00009
Rb10 -0.00186 0.00018 -0.00070
Rb11 -0.00006 0.00001 0.00010
Rb12 0.00110 0.00030 -0.00033
Rb13 -0.00013 -0.00010 -0.00029
Rb14 -0.00054 -0.00006 0.00064
Rb15 0.00041 -0.00035 0.00055
Rb16 0.00023 0.00001 -0.00017
Sr1 0.00050 0.00046 -0.00016
Sr2 -0.00027 -0.00003 0.00011
Sr3 -0.01247 0.00947 0.00837
Sr4 0.00008 0.00060 -0.00017
Sr5 -0.00668 -0.00455 -0.00449
Sr6 0.00008 0.00035 0.00076
Sr7 -0.00078 -0.00089 -0.00042
Sr8 0.00037 -0.00028 -0.00020
Sr9 -0.01189 0.01037 -0.00872
Sr10 0.00031 -0.00003 -0.00005
Sr11 -0.00046 0.00041 0.00008
Sr12 -0.00041 -0.00108 -0.00017
Sr13 0.00026 -0.00092 0.00051
Sr14 0.00007 -0.00072 0.00107
Sr15 -0.00620 -0.00204 -0.00032
Sr16 -0.00019 0.00019 -0.00057

As7 moved by 0.00031 0.01500 0.00003; energy -151296.456817
N1 0.00172 0.00648 0.00461
N2 0.00041 0.00005 -0.00352
N3 0.00264 0.00322 0.00035
N4 -0.00019 -0.00237 0.00241
N5 0.00048 0.00673 -0.00455
N6 -0.00067 0.00084 0.00126
N7 -0.00124 -0.00464 -0.00163
N8 -0.00271 -0.00270 0.00164
As1 -0.00043 0.00304 -0.00023
As2 -0.00047 0.00026 -0.00086
As3 -0.00051 0.00302 0.00015
As4 0.00048 0.00046 -0.00027
As5 -0.00042 0.00322 0.00070
As6 0.00024 -0.00003 -0.00003
As7 0.01203 -0.06356 -0.00364
As8 -0.00011 -0.00075 -0.00022
Rb1 -0.00001 0.00010 0.00042
Rb2 -0.00021 -0.00273 0.00132
Rb3 -0.00007 -0.00002 0.00034
Rb4 0.00024 -0.00096 -0.00015
Rb5 -0.00024 -0.00004 0.00013
Rb6 0.00008 -0.00032 -0.00036
Rb7 0.00020 0.00008 0.00021
Rb8 0.00004 -0.00043 0.00089
Rb9 0.00002 -0.00009 -0.00003
Rb10 -0.00019 0.00449 -0.00029
Rb11 -0.00004 0.00005 0.00028
Rb12 0.00025 0.00344 -0.00001
Rb13 -0.00017 0.00009 0.00015
Rb14 0.00007 0.00079 -0.00123
Rb15 0.00043 -0.00033 0.00058
Rb16 0.00000 -0.00027 -0.00114
Sr1 -0.00016 -0.00171 -0.00027
Sr2 0.00038 0.00077 0.00086
Sr3 -0.00949 0.01856 0.01019
Sr4 -0.00096 -0.00074 0.00080
Sr5 0.00367 0.00856 0.00097
Sr6 0.00099 -0.00071 0.00183
Sr7 0.00018 -0.00201 -0.00096
Sr8 -0.00047 0.00040 0.00019
Sr9 -0.00763 0.01676 -0.00975
Sr10 0.00036 -0.00067 -0.00022
Sr11 -0.00101 -0.00171 0.00054
Sr12 0.00028 -0.00033 -0.00058
Sr13 0.00075 -0.00210 0.00099
Sr14 -0.00014 -0.00011 -0.00072
Sr15 0.00189 0.00758 -0.00047
Sr16 -0.00027 0.00032 -0.00072

As7 moved by -0.00031 -0.01500 -0.00003; energy -151296.456757
N1 -0.00130 -0.00704 -0.00466
N2 -0.00082 0.00053 0.00360
N3 -0.00347 -0.00266 -0.00168
N4 0.00106 0.00182 -0.00109
N5 -0.00056 -0.00715 0.00430
N6 0.00076 -0.00044 -0.00098
N7 0.00112 0.00219 0.00083
N8 0.00276 0.00510 -0.00088
As1 0.00086 -0.00351 0.00098
As2 0.00004 0.00021 0.00012
As3 -0.00006 -0.00274 -0.00011
As4 0.00008 -0.00074 0.00023
As5 0.00021 -0.00296 -0.00035
As6 -0.00003 -0.00022 -0.00031
As7 -0.01233 0.06398 0.00289
As8 0.00037 0.00042 -0.00031
Rb1 0.00002 0.00004 -0.00028
Rb2 -0.00021 0.00268 -0.00147
Rb3 -0.00006 0.00011 0.00020
Rb4 0.00027 0.00069 -0.00014
Rb5 -0.00027 0.00031 0.00016
Rb6 0.00005 0.00023 -0.00018
Rb7 0.00022 0.00003 -0.00007
Rb8 -0.00004 0.00029 -0.00103
Rb9 0.00002 -0.00008 0.00034
Rb10 -0.00065 -0.00418 -0.00107
Rb11 -0.00006 -0.00001 0.00011
Rb12 -0.00008 -0.00320 0.00016
Rb13 0.00000 -0.00033 -0.00030
Rb14 0.00003 -0.00085 0.00089
Rb15 0.00038 -0.00032 0.00065
Rb16 -0.00004 0.00045 0.00085
Sr1 0.00103 0.00158 0.00037
Sr2 0.00028 -0.00094 -0.00001
Sr3 0.00834 -0.01790 -0.01053
Sr4 0.00008 0.00087 -0.00092
Sr5 -0.00260 -0.00909 -0.00180
Sr6 0.00017 0.00058 -0.00104
Sr7 -0.00133 0.00214 0.00016
Sr8 -0.00029 0.00038 0.00086
Sr9 0.00914 -0.01549 0.01017
Sr10 0.00042 0.00073 0.00007
Sr11 0.00023 0.00164 -0.00040
Sr12 -0.00133 -0.00133 0.00058
Sr13 -0.00017 0.00166 0.00028
Sr14 0.00040 -0.00086 0.00251
Sr15 -0.00235 -0.00675 -0.00115
Sr16 -0.00031 0.00012 -0.00055

As7 moved by 0.00188 0.00153 0.01480; energy -151296.456828
N1 0.00067 0.00343 0.00104
N2 -0.00116 0.00057 0.00138
N3 0.00439 0.00398 -0.00103
N4 -0.00678 -0.00643 0.00160
N5 -0.00088 -0.00341 -0.00037
N6 -0.00019 0.00024 0.00049
N7 0.00770 0.00517 0.00067
N8 -0.00231 -0.00143 0.00208
As1 0.00016 -0.00005 -0.00218
As2 -0.00015 0.00055 -0.00034
As3 -0.00027 0.00029 -0.00027
As4 0.00027 -0.00020 0.00004
As5 0.00063 0.00027 -0.00239
As6 0.00013 -0.00018 -0.00015
As7 -0.00683 -0.00788 -0.05320
As8 -0.00015 -0.00019 -0.00044
Rb1 -0.00001 0.00011 0.00037
Rb2 -0.00011 0.00098 0.00091
Rb3 -0.00006 0.00006 0.00023
Rb4 0.00025 -0.00015 -0.00017
Rb5 -0.00025 0.00014 0.00016
Rb6 0.00007 -0.00009 -0.00035
Rb7 0.00019 -0.00004 -0.00001
Rb8 -0.00010 0.00026 -0.00053
Rb9 0.00001 -0.00011 0.00037
Rb10 -0.00014 0.00165 0.00147
Rb11 -0.00001 0.00000 0.00070
Rb12 0.00070 0.00027 0.00213
Rb13 -0.00011 -0.00001 0.00027
Rb14 -0.00044 -0.00108 0.01543
Rb15 0.00043 -0.00027 0.00057
Rb16 0.00005 -0.00018 -0.00064
Sr1 0.00017 -0.00065 -0.00005
Sr2 -0.00028 -0.00075 -0.00280
Sr3 -0.00745 0.01191 0.01095
Sr4 -0.00021 0.00006 -0.00014
Sr5 0.00432 0.00493 0.00729
Sr6 0.00043 0.00014 -0.00027
Sr7 -0.00025 -0.00072 -0.00035
Sr8 -0.00001 -0.00037 0.00137
Sr9 0.00851 -0.00946 0.01202
Sr10 0.00034 -0.00001 -0.00019
Sr11 -0.00016 0.00019 0.00029
Sr12 -0.00012 -0.00047 -0.00015
Sr13 0.00011 0.00024 0.00084
Sr14 0.00005 -0.00011 0.00025
Sr15 -0.00090 -0.00146 0.00378
Sr16 -0.00023 0.00025 -0.00064

As7 moved by -0.00188 -0.00153 -0.01480; energy -151296.456878
N1 -0.00026 -0.00400 -0.00114
N2 0.00073 -0.00001 -0.00130
N3 -0.00514 -0.00338 -0.00028
N4 0.00760 0.00589 -0.00030
N5 0.00079 0.00302 0.00007
N6 0.00028 0.00015 -0.00021
N7 -0.00776 -0.00760 -0.00147
N8 0.00233 0.00382 -0.00130
As1 0.00027 -0.00044 0.00293
As2 -0.00028 -0.00007 -0.00040
As3 -0.00030 -0.00001 0.00031
As4 0.00030 -0.00009 -0.00008
As5 -0.00083 0.00000 0.00273
As6 0.00008 -0.00008 -0.00019
As7 0.00637 0.00801 0.05424
As8 0.00040 -0.00012 -0.00008
Rb1 0.00001 0.00003 -0.00023
Rb2 -0.00031 -0.00107 -0.00106
Rb3 -0.00007 0.00003 0.00030
Rb4 0.00027 -0.00013 -0.00012
Rb5 -0.00026 0.00013 0.00013
Rb6 0.00006 -0.00001 -0.00019
Rb7 0.00022 0.00015 0.00015
Rb8 0.00010 -0.00040 0.00039
Rb9 0.00002 -0.00007 -0.00006
Rb10 -0.00068 -0.00107 -0.00271
Rb11 -0.00009 0.00004 -0.00030
Rb12 -0.00055 -0.00003 -0.00198
Rb13 -0.00005 -0.00023 -0.00042
Rb14 0.00059 0.00112 -0.01670
Rb15 0.00038 -0.00038 0.00066
Rb16 -0.00008 0.00036 0.00034
Sr1 0.00070 0.00053 0.00016
Sr2 0.00093 0.00058 0.00357
Sr3 0.00652 -0.01144 -0.01166
Sr4 -0.00066 0.00007 0.00003
Sr5 -0.00326 -0.00543 -0.00817
Sr6 0.00072 -0.00027 0.00107
Sr7 -0.00090 0.00085 -0.00044
Sr8 -0.00076 0.00115 -0.00033
Sr9 -0.00720 0.01076 -0.01188
Sr10 0.00045 0.00007 0.00005
Sr11 -0.00062 -0.00026 -0.00015
Sr12 -0.00093 -0.00117 0.00017
Sr13 0.00048 -0.00069 0.00043
Sr14 0.00020 -0.00087 0.00153
Sr15 0.00055 0.00232 -0.00547
Sr16 -0.00035 0.00020 -0.00063

Rb1 moved by 0.01500 -0.00004 0.00001; energy -151296.457210
N1 0.00022 -0.00030 -0.00002
N2 -0.00007 0.00030 0.00000
N3 -0.00043 0.00030 -0.00064
N4 0.00039 -0.00030 0.00066
N5 -0.00004 -0.00020 -0.00013
N6 0.00007 0.00020 0.00013
N7 -0.00003 -0.00121 -0.00043
N8 0.00000 0.00118 0.00036
As1 0.00021 -0.00025 0.00037
As2 0.00036 0.00026 0.00006
As3 -0.00031 0.00015 0.00002
As4 0.00013 -0.00014 -0.00002
As5 -0.00007 0.00014 0.00012
As6 0.00008 -0.00013 -0.00016
As7 -0.00015 0.00015 0.00026
As8 -0.00024 -0.00012 -0.00032
Rb1 -0.00703 -0.00008 -0.00091
Rb2 -0.00022 -0.00005 -0.00007
Rb3 0.00045 -0.00011 0.00027
Rb4 0.00023 -0.00015 -0.00014
Rb5 -0.00082 0.00040 0.00030
Rb6 0.00002 -0.00007 -0.00027
Rb7 0.00470 0.00007 0.00032
Rb8 -0.00001 -0.00006 -0.00007
Rb9 0.00003 -0.00009 0.00015
Rb10 -0.00039 0.00032 -0.00062
Rb11 0.00145 -0.00004 0.00018
Rb12 0.00002 0.00013 0.00010
Rb13 -0.00053 -0.00012 -0.00006
Rb14 -0.00003 0.00003 -0.00017
Rb15 0.00040 -0.00032 0.00061
Rb16 0.00161 0.00006 0.00020
Sr1 0.00044 -0.00005 0.00005
Sr2 0.00034 -0.00013 0.00063
Sr3 -0.00034 0.00009 -0.00041
Sr4 -0.00038 0.00001 -0.00016
Sr5 0.00039 -0.00038 -0.00053
Sr6 0.00059 -0.00003 0.00040
Sr7 -0.00058 0.00007 -0.00039
Sr8 -0.00029 0.00047 0.00032
Sr9 0.00054 0.00083 -0.00001
Sr10 0.00037 0.00005 -0.00005
Sr11 -0.00040 -0.00005 0.00008
Sr12 -0.00056 -0.00080 -0.00003
Sr13 0.00029 -0.00024 0.00064
Sr14 0.00008 -0.00049 0.00090
Sr15 -0.00013 0.00049 -0.00089
Sr16 -0.00031 0.00021 -0.00065

Rb1 moved by -0.01500 0.00004 -0.00001; energy -151296.457212
N1 0.00020 -0.00027 -0.00006
N2 -0.00034 0.00027 0.00009
N3 -0.00040 0.00026 -0.00069
N4 0.00044 -0.00026 0.00067
N5 -0.00005 -0.00020 -0.00015
N6 0.00002 0.00020 0.00015
N7 -0.00003 -0.00121 -0.00034
N8 0.00007 0.00124 0.00041
As1 0.00022 -0.00023 0.00038
As2 -0.00079 0.00022 -0.00074
As3 -0.00026 0.00013 0.00002
As4 0.00044 -0.00013 -0.00001
As5 -0.00014 0.00012 0.00022
As6 0.00012 -0.00013 -0.00018
As7 -0.00011 0.00018 0.00027
As8 0.00050 -0.00021 -0.00020
Rb1 0.00703 0.00021 0.00099
Rb2 -0.00020 -0.00006 -0.00007
Rb3 -0.00058 0.00019 0.00027
Rb4 0.00029 -0.00013 -0.00015
Rb5 0.00031 -0.00010 -0.00001
Rb6 0.00011 -0.00002 -0.00027
Rb7 -0.00428 0.00003 -0.00024
Rb8 0.00001 -0.00008 -0.00007
Rb9 0.00000 -0.00009 0.00016
Rb10 -0.00042 0.00033 -0.00061
Rb11 -0.00155 0.00011 0.00021
Rb12 0.00015 0.00011 0.00006
Rb13 0.00037 -0.00013 -0.00009
Rb14 0.00013 -0.00008 -0.00023
Rb15 0.00041 -0.00033 0.00062
Rb16 -0.00164 0.00012 -0.00047
Sr1 0.00044 -0.00008 0.00005
Sr2 0.00033 -0.00003 0.00018
Sr3 -0.00032 0.00008 -0.00042
Sr4 -0.00050 0.00011 0.00005
Sr5 0.00037 -0.00040 -0.00052
Sr6 0.00056 -0.00011 0.00040
Sr7 -0.00057 0.00006 -0.00040
Sr8 -0.00048 0.00031 0.00073
Sr9 0.00052 0.00082 0.00000
Sr10 0.00041 0.00002 -0.00009
Sr11 -0.00039 -0.00002 0.00006
Sr12 -0.00050 -0.00085 0.00004
Sr13 0.00029 -0.00021 0.00063
Sr14 0.00018 -0.00047 0.00089
Sr15 -0.00013 0.00047 -0.00091
Sr16 -0.00028 0.00023 -0.00063

Rb1 moved by 0.00031 0.01500 0.00003; energy -151296.457193
N1 0.00021 -0.00029 0.00003
N2 -0.00022 0.00026 -0.00002
N3 -0.00058 0.00020 -0.00066
N4 0.00037 -0.00032 0.00066
N5 -0.00005 -0.00020 -0.00014
N6 0.00003 0.00005 0.00016
N7 0.00002 -0.00115 -0.00042
N8 0.00018 0.00135 0.00049
As1 0.00022 -0.00030 0.00037
As2 -0.00020 0.00115 0.00089
As3 -0.00028 0.00013 0.00001
As4 0.00025 -0.00039 -0.00021
As5 -0.00010 0.00016 0.00018
As6 0.00012 -0.00035 -0.00021
As7 -0.00013 0.00020 0.00030
As8 0.00019 -0.00052 0.00010
Rb1 -0.00031 -0.00692 -0.00191
Rb2 -0.00021 -0.00002 -0.00008
Rb3 -0.00019 0.00068 0.00010
Rb4 0.00025 -0.00018 -0.00010
Rb5 0.00002 0.00279 0.00196
Rb6 0.00005 0.00077 -0.00089
Rb7 0.00032 -0.00087 0.00034
Rb8 0.00001 -0.00002 -0.00010
Rb9 0.00000 -0.00040 0.00017
Rb10 -0.00041 0.00028 -0.00061
Rb11 -0.00010 0.00122 0.00044
Rb12 0.00008 0.00007 0.00002
Rb13 -0.00006 0.00195 -0.00152
Rb14 0.00009 0.00092 0.00060
Rb15 0.00042 -0.00033 0.00068
Rb16 0.00000 -0.00008 -0.00024
Sr1 0.00044 -0.00003 0.00003
Sr2 0.00030 -0.00016 0.00017
Sr3 -0.00033 0.00007 -0.00043
Sr4 -0.00044 0.00009 0.00011
Sr5 0.00039 -0.00041 -0.00048
Sr6 0.00059 -0.00004 0.00049
Sr7 -0.00059 0.00008 -0.00043
Sr8 -0.00033 0.00032 0.00029
Sr9 0.00052 0.00081 -0.00001
Sr10 0.00037 0.00009 -0.00006
Sr11 -0.00040 -0.00003 0.00008
Sr12 -0.00058 -0.00075 -0.00004
Sr13 0.00030 -0.00023 0.00062
Sr14 0.00016 -0.00043 0.00078
Sr15 -0.00011 0.00047 -0.00089
Sr16 -0.00027 0.00029 -0.00061

Rb1 moved by -0.00031 -0.01500 -0.00003; energy -151296.457229
N1 0.00020 -0.00028 -0.00011
N2 -0.00019 0.00031 0.00010
N3 -0.00025 0.00036 -0.00067
N4 0.00045 -0.00024 0.00067
N5 -0.00004 -0.00020 -0.00014
N6 0.00006 0.00035 0.00012
N7 -0.00009 -0.00126 -0.00036
N8 -0.00011 0.00108 0.00029
As1 0.00022 -0.00018 0.00038
As2 -0.00023 -0.00066 -0.00158
As3 -0.00029 0.00015 0.00003
As4 0.00032 0.00011 0.00017
As5 -0.00010 0.00010 0.00016
As6 0.00009 0.00009 -0.00013
As7 -0.00013 0.00013 0.00023
As8 0.00007 0.00019 -0.00062
Rb1 0.00031 0.00706 0.00199
Rb2 -0.00020 -0.00009 -0.00006
Rb3 0.00007 -0.00060 0.00044
Rb4 0.00027 -0.00009 -0.00019
Rb5 -0.00054 -0.00254 -0.00170
Rb6 0.00008 -0.00088 0.00037
Rb7 0.00010 0.00098 -0.00019
Rb8 -0.00001 -0.00012 -0.00003
Rb9 0.00003 0.00022 0.00014
Rb10 -0.00040 0.00037 -0.00062
Rb11 0.00000 -0.00117 -0.00005
Rb12 0.00008 0.00017 0.00013
Rb13 -0.00010 -0.00216 0.00134
Rb14 0.00001 -0.00096 -0.00097
Rb15 0.00040 -0.00032 0.00055
Rb16 -0.00003 0.00025 -0.00007
Sr1 0.00043 -0.00009 0.00008
Sr2 0.00036 -0.00001 0.00065
Sr3 -0.00033 0.00009 -0.00039
Sr4 -0.00043 0.00004 -0.00022
Sr5 0.00038 -0.00037 -0.00057
Sr6 0.00057 -0.00010 0.00031
Sr7 -0.00057 0.00006 -0.00037
Sr8 -0.00043 0.00045 0.00076
Sr9 0.00054 0.00084 0.00000
Sr10 0.00041 -0.00003 -0.00009
Sr11 -0.00038 -0.00003 0.00006
Sr12 -0.00048 -0.00090 0.00006
Sr13 0.00029 -0.00022 0.00065
Sr14 0.00010 -0.00054 0.00102
Sr15 -0.00015 0.00049 -0.00090
Sr16 -0.00032 0.00015 -0.00066

Rb1 moved by 0.00188 0.00153 0.01480; energy -151296.457089
N1 0.00036 -0.00059 -0.00005
N2 -0.00036 0.00061 -0.00097
N3 0.00126 0.00198 -0.00109
N4 -0.00075 -0.00116 0.00063
N5 0.00017 -0.00035 -0.00051
N6 0.00003 0.00014 -0.00001
N7 0.00102 0.00000 -0.00046
N8 -0.00159 -0.00030 0.00023
As1 0.00019 -0.00042 0.00034
As2 0.00021 0.00149 0.01423
As3 -0.00025 -0.00007 0.00013
As4 0.00022 -0.00098 -0.00033
As5 -0.00016 0.00014 0.00055
As6 0.00013 -0.00009 -0.00020
As7 -0.00005 0.00051 0.00052
As8 -0.00006 0.00075 -0.00077
Rb1 -0.00184 -0.00248 -0.02119
Rb2 -0.00021 -0.00004 -0.00004
Rb3 -0.00002 0.00031 0.00001
Rb4 0.00026 0.00002 -0.00019
Rb5 -0.00014 0.00249 0.00090
Rb6 0.00006 -0.00061 0.00045
Rb7 0.00097 0.00021 0.00106
Rb8 0.00000 -0.00010 -0.00003
Rb9 0.00002 -0.00012 0.00001
Rb10 -0.00043 0.00030 -0.00011
Rb11 0.00014 -0.00008 -0.00021
Rb12 0.00011 -0.00009 -0.00015
Rb13 -0.00016 -0.00163 0.00048
Rb14 0.00008 0.00084 0.00072
Rb15 0.00039 -0.00034 0.00050
Rb16 0.00054 -0.00002 0.00141
Sr1 0.00038 0.00012 0.00003
Sr2 0.00013 -0.00081 0.00134
Sr3 -0.00015 0.00020 -0.00045
Sr4 -0.00052 0.00034 0.00056
Sr5 0.00015 -0.00023 -0.00089
Sr6 0.00045 0.00023 0.00130
Sr7 -0.00057 0.00019 -0.00035
Sr8 0.00006 -0.00037 0.00169
Sr9 0.00027 0.00043 0.00003
Sr10 0.00023 0.00012 0.00003
Sr11 -0.00035 0.00015 0.00014
Sr12 -0.00021 -0.00064 0.00025
Sr13 0.00022 -0.00012 0.00047
Sr14 -0.00016 -0.00029 0.00129
Sr15 0.00006 0.00011 -0.00074
Sr16 -0.00013 0.00023 -0.00054

Rb1 moved by -0.00188 -0.00153 -0.01480; energy -151296.457110
N1 0.00006 0.00002 -0.00003
N2 -0.00006 -0.00003 0.00106
N3 -0.00209 -0.00143 -0.00023
N4 0.00158 0.00060 0.00070
N5 -0.00026 -0.00006 0.00023
N6 0.00006 0.00027 0.00029
N7 -0.00108 -0.00242 -0.00032
N8 0.00167 0.00273 0.00055
As1 0.00024 -0.00006 0.00041
As2 -0.00064 -0.00107 -0.01586
As3 -0.00032 0.00036 -0.00009
As4 0.00035 0.00070 0.00030
As5 -0.00004 0.00012 -0.00021
As6 0.00007 -0.00017 -0.00014
As7 -0.00022 -0.00018 0.00001
As8 0.00032 -0.00109 0.00025
Rb1 0.00184 0.00270 0.02216
Rb2 -0.00021 -0.00007 -0.00010
Rb3 -0.00011 -0.00022 0.00053
Rb4 0.00026 -0.00030 -0.00009
Rb5 -0.00037 -0.00223 -0.00061
Rb6 0.00007 0.00050 -0.00099
Rb7 -0.00057 -0.00011 -0.00091
Rb8 0.00000 -0.00004 -0.00011
Rb9 0.00001 -0.00005 0.00030
Rb10 -0.00039 0.00035 -0.00109
Rb11 -0.00024 0.00013 0.00060
Rb12 0.00005 0.00033 0.00031
Rb13 0.00000 0.00140 -0.00064
Rb14 0.00003 -0.00087 -0.00110
Rb15 0.00042 -0.00031 0.00073
Rb16 -0.00056 0.00019 -0.00170
Sr1 0.00049 -0.00024 0.00008
Sr2 0.00054 0.00064 -0.00053
Sr3 -0.00051 -0.00004 -0.00037
Sr4 -0.00036 -0.00022 -0.00068
Sr5 0.00062 -0.00055 -0.00016
Sr6 0.00071 -0.00036 -0.00052
Sr7 -0.00058 -0.00005 -0.00045
Sr8 -0.00083 0.00115 -0.00066
Sr9 0.00079 0.00122 -0.00003
Sr10 0.00055 -0.00006 -0.00017
Sr11 -0.00043 -0.00021 0.00000
Sr12 -0.00085 -0.00102 -0.00024
Sr13 0.00036 -0.00032 0.00081
Sr14 0.00042 -0.00068 0.00050
Sr15 -0.00032 0.00085 -0.00105
Sr16 -0.00046 0.00021 -0.00073

Rb2 moved by 0.01500 -0.00004 0.00001; energy -151296.457173
N1 0.00354 -0.00019 -0.00047
N2 -0.00022 0.00031 -0.00003
N3 -0.00042 0.00014 -0.00074
N4 0.00022 -0.00047 0.00074
N5 -0.00014 -0.00019 -0.00015
N6 0.00010 0.00015 0.00048
N7 -0.00009 -0.00108 -0.00039
N8 0.00005 0.00130 0.00034
As1 -0.00267 -0.00014 -0.00024
As2 -0.00022 0.00025 -0.00037
As3 0.00089 0.00008 0.00006
As4 0.00029 -0.00013 -0.00002
As5 -0.00002 0.00013 0.00017
As6 0.00008 -0.00015 -0.00016
As7 0.00094 0.00014 0.00023
As8 0.00013 -0.00018 -0.00028
Rb1 -0.00001 0.00006 0.00007
Rb2 -0.01208 -0.00154 -0.00022
Rb3 -0.00013 0.00005 0.00027
Rb4 0.00147 -0.00073 -0.00015
Rb5 -0.00026 0.00014 0.00014
Rb6 -0.00041 0.00010 -0.00035
Rb7 0.00022 0.00005 0.00007
Rb8 0.00449 -0.00005 0.00012
Rb9 0.00004 -0.00008 0.00014
Rb10 -0.00038 0.00032 -0.00062
Rb11 -0.00010 0.00002 0.00020
Rb12 0.00044 0.00014 0.00005
Rb13 -0.00007 -0.00012 -0.00009
Rb14 -0.00046 -0.00003 -0.00021
Rb15 0.00039 -0.00032 0.00059
Rb16 -0.00002 0.00009 -0.00015
Sr1 0.00203 0.00306 0.00588
Sr2 0.00037 -0.00009 0.00043
Sr3 0.00062 0.00344 -0.00513
Sr4 -0.00045 0.00004 -0.00004
Sr5 0.00144 -0.00307 0.00337
Sr6 0.00058 -0.00007 0.00040
Sr7 -0.00020 -0.00173 -0.00467
Sr8 -0.00041 0.00038 0.00056
Sr9 0.00062 0.00076 0.00008
Sr10 0.00041 0.00001 -0.00007
Sr11 -0.00027 -0.00011 -0.00001
Sr12 -0.00059 -0.00078 0.00001
Sr13 0.00042 -0.00018 0.00070
Sr14 0.00017 -0.00044 0.00100
Sr15 -0.00007 0.00049 -0.00088
Sr16 -0.00027 0.00019 -0.00066

Rb2 moved by -0.01500 0.00004 -0.00001; energy -151296.457175
N1 -0.00312 -0.00039 0.00043
N2 -0.00020 0.00026 0.00011
N3 -0.00040 0.00042 -0.00059
N4 0.00061 -0.00008 0.00059
N5 0.00005 -0.00021 -0.00013
N6 -0.00002 0.00025 -0.00020
N7 0.00002 -0.00133 -0.00038
N8 0.00001 0.00112 0.00044
As1 0.00300 -0.00034 0.00107
As2 -0.00022 0.00023 -0.00038
As3 -0.00146 0.00020 -0.00002
As4 0.00028 -0.00015 -0.00002
As5 -0.00018 0.00012 0.00017
As6 0.00012 -0.00011 -0.00018
As7 -0.00120 0.00017 0.00030
As8 0.00013 -0.00015 -0.00025
Rb1 0.00001 0.00007 0.00007
Rb2 0.01177 0.00144 -0.00005
Rb3 0.00000 0.00004 0.00027
Rb4 -0.00095 0.00048 -0.00014
Rb5 -0.00025 0.00014 0.00015
Rb6 0.00054 -0.00021 -0.00019
Rb7 0.00020 0.00006 0.00007
Rb8 -0.00449 -0.00009 -0.00030
Rb9 -0.00001 -0.00009 0.00017
Rb10 -0.00043 0.00032 -0.00061
Rb11 -0.00001 0.00002 0.00019
Rb12 -0.00028 0.00009 0.00011
Rb13 -0.00009 -0.00012 -0.00007
Rb14 0.00056 0.00000 -0.00018
Rb15 0.00043 -0.00033 0.00064
Rb16 -0.00002 0.00009 -0.00015
Sr1 -0.00120 -0.00318 -0.00574
Sr2 0.00029 -0.00008 0.00039
Sr3 -0.00124 -0.00328 0.00432
Sr4 -0.00042 0.00008 -0.00007
Sr5 -0.00071 0.00228 -0.00441
Sr6 0.00057 -0.00006 0.00039
Sr7 -0.00092 0.00186 0.00388
Sr8 -0.00035 0.00040 0.00050
Sr9 0.00043 0.00089 -0.00009
Sr10 0.00037 0.00005 -0.00008
Sr11 -0.00051 0.00004 0.00015
Sr12 -0.00047 -0.00087 0.00001
Sr13 0.00016 -0.00027 0.00057
Sr14 0.00008 -0.00052 0.00079
Sr15 -0.00018 0.00047 -0.00092
Sr16 -0.00031 0.00026 -0.00062

Rb2 moved by 0.00031 0.01500 0.00003; energy -151296.457192
N1 0.00049 0.00387 0.00041
N2 -0.00025 0.00019 0.00023
N3 -0.00028 0.00031 -0.00059
N4 -0.00062 -0.00119 0.00087
N5 -0.00018 -0.00117 -0.00015
N6 0.00009 0.00029 -0.00042
N7 0.00085 -0.00051 -0.00024
N8 0.00000 0.00125 0.00052
As1 0.00013 0.00266 0.00050
As2 -0.00019 0.00017 -0.00037
As3 -0.00034 0.00064 -0.00045
As4 0.00032 -0.00017 -0.00003
As5 -0.00004 -0.00045 0.00020
As6 0.00006 -0.00007 -0.00019
As7 -0.00013 -0.00257 0.00160
As8 0.00009 -0.00014 -0.00036
Rb1 0.00000 0.00010 0.00008
Rb2 -0.00199 -0.01284 -0.00117
Rb3 -0.00006 -0.00001 0.00047
Rb4 -0.00033 0.00085 -0.00017
Rb5 -0.00026 0.00014 0.00018
Rb6 0.00022 0.00233 -0.00205
Rb7 0.00021 0.00009 0.00007
Rb8 0.00011 -0.00099 0.00020
Rb9 0.00002 -0.00012 0.00017
Rb10 -0.00039 0.00066 -0.00061
Rb11 -0.00005 -0.00002 0.00006
Rb12 0.00014 0.00054 0.00002
Rb13 -0.00009 -0.00012 -0.00007
Rb14 0.00003 0.00223 0.00165
Rb15 0.00040 -0.00036 0.00063
Rb16 -0.00001 0.00008 -0.00017
Sr1 0.00364 -0.00001 0.00518
Sr2 0.00033 -0.00010 0.00026
Sr3 0.00343 0.00174 -0.00616
Sr4 -0.00043 0.00013 -0.00008
Sr5 -0.00252 0.00084 -0.00484
Sr6 0.00056 0.00003 0.00041
Sr7 -0.00249 0.00008 0.00402
Sr8 -0.00039 0.00038 0.00064
Sr9 0.00020 0.00114 -0.00023
Sr10 0.00051 -0.00002 0.00017
Sr11 -0.00058 0.00040 0.00028
Sr12 -0.00059 -0.00088 -0.00002
Sr13 0.00052 0.00017 0.00081
Sr14 0.00021 -0.00052 0.00079
Sr15 0.00009 0.00068 -0.00131
Sr16 -0.00042 0.00023 -0.00072

Rb2 moved by -0.00031 -0.01500 -0.00003; energy -151296.457144
N1 -0.00007 -0.00444 -0.00046
N2 -0.00016 0.00038 -0.00015
N3 -0.00054 0.00025 -0.00074
N4 0.00145 0.00063 0.00046
N5 0.00009 0.00078 -0.00012
N6 0.00000 0.00011 0.00070
N7 -0.00092 -0.00191 -0.00054
N8 0.00006 0.00116 0.00026
As1 0.00031 -0.00314 0.00025
As2 -0.00024 0.00031 -0.00038
As3 -0.00023 -0.00016 0.00056
As4 0.00025 -0.00011 -0.00001
As5 -0.00016 0.00071 0.00014
As6 0.00014 -0.00019 -0.00015
As7 -0.00014 0.00283 -0.00105
As8 0.00017 -0.00019 -0.00017
Rb1 0.00000 0.00004 0.00006
Rb2 0.00156 0.01260 0.00089
Rb3 -0.00007 0.00010 0.00007
Rb4 0.00084 -0.00112 -0.00012
Rb5 -0.00025 0.00013 0.00011
Rb6 -0.00009 -0.00240 0.00149
Rb7 0.00021 0.00002 0.00007
Rb8 -0.00011 0.00086 -0.00033
Rb9 0.00001 -0.00006 0.00014
Rb10 -0.00042 -0.00001 -0.00062
Rb11 -0.00005 0.00006 0.00033
Rb12 0.00002 -0.00031 0.00014
Rb13 -0.00007 -0.00012 -0.00008
Rb14 0.00008 -0.00230 -0.00206
Rb15 0.00041 -0.00029 0.00060
Rb16 -0.00002 0.00009 -0.00013
Sr1 -0.00276 -0.00016 -0.00507
Sr2 0.00033 -0.00006 0.00056
Sr3 -0.00411 -0.00155 0.00537
Sr4 -0.00044 0.00000 -0.00003
Sr5 0.00330 -0.00159 0.00380
Sr6 0.00059 -0.00016 0.00039
Sr7 0.00134 0.00002 -0.00482
Sr8 -0.00038 0.00040 0.00041
Sr9 0.00085 0.00051 0.00022
Sr10 0.00027 0.00009 -0.00031
Sr11 -0.00019 -0.00046 -0.00013
Sr12 -0.00046 -0.00078 0.00003
Sr13 0.00006 -0.00061 0.00047
Sr14 0.00004 -0.00044 0.00100
Sr15 -0.00034 0.00028 -0.00049
Sr16 -0.00016 0.00021 -0.00055

Rb2 moved by 0.00188 0.00153 0.01480; energy -151296.457071
N1 0.00030 0.00098 -0.00334
N2 -0.00008 -0.00003 0.00002
N3 -0.00187 -0.00082 -0.00101
N4 0.00204 0.00152 0.00009
N5 -0.00008 -0.00045 -0.00038
N6 0.00053 -0.00021 -0.00137
N7 -0.00139 -0.00232 -0.00050
N8 0.00132 0.00283 0.00018
As1 -0.00061 0.00020 0.00282
As2 -0.00022 0.00004 -0.00035
As3 -0.00014 -0.00071 0.00159
As4 0.00034 -0.00021 -0.00022
As5 -0.00006 0.00002 0.00011
As6 0.00004 -0.00014 -0.00023
As7 -0.00008 0.00126 0.00126
As8 0.00023 -0.00002 -0.00039
Rb1 0.00000 0.00006 0.00010
Rb2 -0.00197 -0.00252 -0.02703
Rb3 -0.00007 0.00013 0.00016
Rb4 0.00036 0.00002 -0.00044
Rb5 -0.00027 0.00018 0.00018
Rb6 -0.00008 -0.00139 -0.00015
Rb7 0.00021 0.00006 0.00007
Rb8 0.00083 0.00010 0.00091
Rb9 0.00001 -0.00010 0.00050
Rb10 -0.00041 0.00047 -0.00067
Rb11 -0.00005 -0.00004 0.00008
Rb12 0.00013 0.00001 0.00006
Rb13 -0.00005 -0.00019 -0.00014
Rb14 -0.00004 0.00184 0.00052
Rb15 0.00037 -0.00035 0.00064
Rb16 -0.00001 0.00010 -0.00026
Sr1 0.00692 0.00531 0.00802
Sr2 0.00049 0.00006 0.00035
Sr3 -0.00536 -0.00575 0.00414
Sr4 -0.00043 0.00021 -0.00005
Sr5 0.00439 -0.00517 0.00435
Sr6 0.00053 0.00005 0.00049
Sr7 -0.00506 0.00414 0.00647
Sr8 -0.00064 0.00065 0.00031
Sr9 0.00080 0.00101 0.00027
Sr10 0.00055 0.00035 0.00018
Sr11 -0.00060 0.00013 0.00033
Sr12 -0.00096 -0.00124 0.00021
Sr13 0.00055 -0.00018 0.00083
Sr14 0.00038 -0.00091 0.00264
Sr15 -0.00036 0.00072 -0.00057
Sr16 -0.00044 0.00030 -0.00076

Rb2 moved by -0.00188 -0.00153 -0.01480; energy -151296.457054
N1 0.00015 -0.00156 0.00361
N2 -0.00034 0.00060 0.00006
N3 0.00104 0.00137 -0.00032
N4 -0.00122 -0.00208 0.00124
N5 -0.00002 0.00006 0.00010
N6 -0.00044 0.00061 0.00164
N7 0.00132 -0.00009 -0.00027
N8 -0.00125 -0.00040 0.00059
As1 0.00104 -0.00067 -0.00204
As2 -0.00021 0.00043 -0.00040
As3 -0.00043 0.00103 -0.00153
As4 0.00023 -0.00007 0.00018
As5 -0.00015 0.00024 0.00023
As6 0.00017 -0.00011 -0.00011
As7 -0.00018 -0.00094 -0.00072
As8 0.00003 -0.00031 -0.00014
Rb1 0.00000 0.00008 0.00004
Rb2 0.00149 0.00237 0.02628
Rb3 -0.00006 -0.00004 0.00038
Rb4 0.00016 -0.00030 0.00015
Rb5 -0.00025 0.00010 0.00011
Rb6 0.00022 0.00130 -0.00038
Rb7 0.00020 0.00005 0.00007
Rb8 -0.00085 -0.00023 -0.00104
Rb9 0.00002 -0.00008 -0.00021
Rb10 -0.00040 0.00018 -0.00056
Rb11 -0.00005 0.00008 0.00031
Rb12 0.00004 0.00023 0.00010
Rb13 -0.00011 -0.00005 -0.00002
Rb14 0.00014 -0.00191 -0.00090
Rb15 0.00044 -0.00030 0.00059
Rb16 -0.00003 0.00008 -0.00004
Sr1 -0.00593 -0.00535 -0.00783
Sr2 0.00017 -0.00022 0.00047
Sr3 0.00465 0.00585 -0.00497
Sr4 -0.00044 -0.00008 -0.00006
Sr5 -0.00359 0.00433 -0.00537
Sr6 0.00063 -0.00018 0.00030
Sr7 0.00383 -0.00395 -0.00719
Sr8 -0.00013 0.00013 0.00075
Sr9 0.00025 0.00064 -0.00029
Sr10 0.00024 -0.00029 -0.00033
Sr11 -0.00018 -0.00020 -0.00019
Sr12 -0.00010 -0.00041 -0.00020
Sr13 0.00003 -0.00027 0.00044
Sr14 -0.00012 -0.00006 -0.00079
Sr15 0.00011 0.00024 -0.00123
Sr16 -0.00015 0.00014 -0.00051

Rb3 moved by 0.01500 -0.00004 0.00001; energy -151296.457204
N1 0.00020 -0.00028 -0.00006
N2 -0.00030 0.00029 0.00007
N3 -0.00040 0.00027 -0.00067
N4 0.00042 -0.00028 0.00066
N5 -0.00005 -0.00019 -0.00017
N6 -0.00005 0.00019 0.00014
N7 -0.00004 -0.00121 -0.00038
N8 0.00004 0.00121 0.00040
As1 0.00019 -0.00024 0.00037
As2 -0.00049 0.00023 -0.00040
As3 -0.00025 0.00013 0.00005
As4 0.00099 -0.00012 -0.00070
As5 -0.00013 0.00013 0.00016
As6 -0.00026 -0.00012 -0.00019
As7 -0.00014 0.00016 0.00027
As8 0.00011 -0.00015 -0.00026
Rb1 0.00052 -0.00007 0.00006
Rb2 -0.00027 -0.00005 -0.00007
Rb3 -0.00746 -0.00031 0.00186
Rb4 0.00029 -0.00014 -0.00013
Rb5 0.00461 0.00031 -0.00041
Rb6 0.00160 -0.00007 -0.00068
Rb7 -0.00027 0.00021 -0.00003
Rb8 -0.00005 -0.00008 -0.00006
Rb9 0.00137 0.00027 0.00015
Rb10 -0.00044 0.00032 -0.00062
Rb11 -0.00004 0.00002 0.00020
Rb12 0.00007 0.00012 0.00008
Rb13 -0.00008 -0.00012 -0.00008
Rb14 0.00004 -0.00002 -0.00019
Rb15 0.00005 -0.00053 0.00049
Rb16 -0.00006 0.00008 -0.00015
Sr1 0.00043 -0.00007 0.00006
Sr2 0.00033 -0.00008 0.00038
Sr3 -0.00032 0.00008 -0.00041
Sr4 -0.00035 -0.00002 0.00006
Sr5 0.00038 -0.00038 -0.00053
Sr6 0.00065 -0.00005 0.00039
Sr7 -0.00057 0.00007 -0.00040
Sr8 -0.00040 0.00040 0.00053
Sr9 0.00052 0.00082 -0.00001
Sr10 0.00046 -0.00001 -0.00027
Sr11 -0.00038 -0.00003 0.00008
Sr12 -0.00055 -0.00082 0.00004
Sr13 0.00030 -0.00021 0.00064
Sr14 0.00011 -0.00049 0.00091
Sr15 -0.00012 0.00048 -0.00090
Sr16 -0.00021 0.00034 -0.00029

Rb3 moved by -0.01500 0.00004 -0.00001; energy -151296.457212
N1 0.00021 -0.00029 -0.00002
N2 -0.00012 0.00029 0.00001
N3 -0.00043 0.00028 -0.00066
N4 0.00041 -0.00028 0.00067
N5 -0.00004 -0.00021 -0.00011
N6 0.00015 0.00021 0.00014
N7 -0.00003 -0.00120 -0.00040
N8 0.00003 0.00121 0.00038
As1 0.00024 -0.00024 0.00039
As2 0.00006 0.00024 -0.00034
As3 -0.00032 0.00015 -0.00001
As4 -0.00043 -0.00017 0.00072
As5 -0.00008 0.00012 0.00018
As6 0.00046 -0.00013 -0.00014
As7 -0.00012 0.00016 0.00026
As8 0.00015 -0.00018 -0.00027
Rb1 -0.00052 0.00022 0.00008
Rb2 -0.00015 -0.00006 -0.00007
Rb3 0.00733 0.00041 -0.00137
Rb4 0.00023 -0.00014 -0.00016
Rb5 -0.00513 -0.00002 0.00064
Rb6 -0.00146 -0.00002 0.00017
Rb7 0.00068 -0.00011 0.00018
Rb8 0.00005 -0.00005 -0.00008
Rb9 -0.00134 -0.00047 0.00015
Rb10 -0.00037 0.00033 -0.00061
Rb11 -0.00006 0.00003 0.00019
Rb12 0.00009 0.00012 0.00008
Rb13 -0.00008 -0.00013 -0.00008
Rb14 0.00006 -0.00002 -0.00020
Rb15 0.00076 -0.00011 0.00074
Rb16 0.00002 0.00009 -0.00016
Sr1 0.00044 -0.00006 0.00005
Sr2 0.00033 -0.00008 0.00045
Sr3 -0.00033 0.00008 -0.00041
Sr4 -0.00052 0.00014 -0.00017
Sr5 0.00039 -0.00040 -0.00052
Sr6 0.00050 -0.00009 0.00041
Sr7 -0.00059 0.00007 -0.00039
Sr8 -0.00036 0.00038 0.00052
Sr9 0.00054 0.00083 -0.00001
Sr10 0.00032 0.00007 0.00012
Sr11 -0.00041 -0.00004 0.00006
Sr12 -0.00050 -0.00084 -0.00002
Sr13 0.00029 -0.00023 0.00063
Sr14 0.00015 -0.00048 0.00089
Sr15 -0.00014 0.00049 -0.00089
Sr16 -0.00037 0.00011 -0.00099

Rb3 moved by 0.00031 0.01500 0.00003; energy -151296.457216
N1 0.00022 -0.00031 -0.00009
N2 -0.00018 0.00033 0.00027
N3 -0.00038 0.00026 -0.00062
N4 0.00047 -0.00022 0.00069
N5 -0.00008 -0.00016 -0.00014
N6 0.00004 0.00030 -0.00001
N7 -0.00007 -0.00128 -0.00038
N8 0.00002 0.00113 0.00035
As1 0.00021 -0.00026 0.00029
As2 -0.00019 -0.00003 -0.00013
As3 -0.00028 0.00017 0.00000
As4 0.00032 0.00080 -0.00094
As5 -0.00008 0.00014 0.00023
As6 0.00010 -0.00038 -0.00050
As7 -0.00015 0.00010 0.00029
As8 0.00012 -0.00044 -0.00028
Rb1 -0.00014 0.00071 0.00029
Rb2 -0.00021 -0.00011 0.00002
Rb3 -0.00059 -0.00654 0.00162
Rb4 0.00026 -0.00015 -0.00015
Rb5 -0.00007 -0.00084 -0.00024
Rb6 0.00007 -0.00017 -0.00020
Rb7 0.00036 0.00243 -0.00158
Rb8 -0.00002 0.00075 -0.00071
Rb9 0.00041 0.00107 -0.00008
Rb10 -0.00041 0.00027 -0.00066
Rb11 -0.00006 -0.00026 0.00019
Rb12 0.00008 0.00015 0.00009
Rb13 -0.00008 -0.00011 -0.00009
Rb14 0.00006 0.00002 -0.00018
Rb15 0.00024 0.00167 0.00181
Rb16 -0.00001 0.00083 0.00045
Sr1 0.00042 -0.00008 0.00010
Sr2 0.00034 0.00002 0.00035
Sr3 -0.00030 0.00009 -0.00041
Sr4 -0.00046 -0.00003 -0.00029
Sr5 0.00034 -0.00038 -0.00055
Sr6 0.00062 -0.00012 0.00029
Sr7 -0.00056 0.00007 -0.00037
Sr8 -0.00039 0.00050 0.00047
Sr9 0.00056 0.00083 -0.00001
Sr10 0.00038 -0.00005 0.00020
Sr11 -0.00041 -0.00004 0.00007
Sr12 -0.00056 -0.00075 0.00005
Sr13 0.00031 -0.00022 0.00065
Sr14 0.00014 -0.00043 0.00098
Sr15 -0.00015 0.00049 -0.00092
Sr16 -0.00025 0.00018 -0.00022

Rb3 moved by -0.00031 -0.01500 -0.00003; energy -151296.457212
N1 0.00020 -0.00027 0.00002
N2 -0.00023 0.00024 -0.00018
N3 -0.00045 0.00029 -0.00071
N4 0.00035 -0.00035 0.00064
N5 -0.00001 -0.00023 -0.00014
N6 0.00005 0.00009 0.00030
N7 0.00001 -0.00114 -0.00040
N8 0.00005 0.00129 0.00043
As1 0.00022 -0.00022 0.00046
As2 -0.00024 0.00051 -0.00061
As3 -0.00028 0.00012 0.00004
As4 0.00024 -0.00109 0.00095
As5 -0.00012 0.00012 0.00011
As6 0.00011 0.00012 0.00017
As7 -0.00011 0.00023 0.00024
As8 0.00014 0.00011 -0.00025
Rb1 0.00013 -0.00056 -0.00015
Rb2 -0.00021 0.00000 -0.00016
Rb3 0.00046 0.00665 -0.00113
Rb4 0.00026 -0.00012 -0.00014
Rb5 -0.00045 0.00111 0.00054
Rb6 0.00006 0.00008 -0.00034
Rb7 0.00006 -0.00230 0.00168
Rb8 0.00002 -0.00090 0.00059
Rb9 -0.00039 -0.00126 0.00038
Rb10 -0.00040 0.00038 -0.00057
Rb11 -0.00004 0.00030 0.00020
Rb12 0.00009 0.00009 0.00007
Rb13 -0.00008 -0.00013 -0.00006
Rb14 0.00004 -0.00006 -0.00021
Rb15 0.00057 -0.00235 -0.00060
Rb16 -0.00002 -0.00065 -0.00074
Sr1 0.00045 -0.00005 0.00001
Sr2 0.00032 -0.00018 0.00047
Sr3 -0.00036 0.00008 -0.00041
Sr4 -0.00041 0.00015 0.00018
Sr5 0.00042 -0.00040 -0.00050
Sr6 0.00053 -0.00002 0.00050
Sr7 -0.00059 0.00007 -0.00043
Sr8 -0.00038 0.00028 0.00058
Sr9 0.00050 0.00082 0.00000
Sr10 0.00040 0.00012 -0.00035
Sr11 -0.00037 -0.00003 0.00007
Sr12 -0.00050 -0.00090 -0.00004
Sr13 0.00027 -0.00022 0.00063
Sr14 0.00012 -0.00054 0.00082
Sr15 -0.00010 0.00048 -0.00087
Sr16 -0.00033 0.00027 -0.00105

Rb3 moved by 0.00188 0.00153 0.01480; energy -151296.457115
N1 0.00042 -0.00072 -0.00012
N2 -0.00030 0.00120 -0.00061
N3 0.00075 0.00135 -0.00084
N4 -0.00045 -0.00099 0.00067
N5 0.00014 -0.00017 -0.00062
N6 -0.00012 -0.00052 -0.00041
N7 0.00076 -0.00032 -0.00036
N8 -0.00109 0.00001 0.00018
As1 0.00019 -0.00065 0.00055
As2 -0.00031 0.00111 -0.00068
As3 -0.00017 0.00015 0.00037
As4 -0.00026 -0.00084 0.01256
As5 -0.00018 0.00034 0.00025
As6 0.00011 -0.00091 -0.00055
As7 -0.00007 0.00022 0.00022
As8 0.00007 -0.00028 -0.00033
Rb1 0.00005 -0.00005 -0.00015
Rb2 -0.00022 0.00014 -0.00019
Rb3 0.00055 0.00065 -0.01813
Rb4 0.00027 -0.00012 0.00025
Rb5 -0.00012 -0.00036 0.00091
Rb6 -0.00016 0.00001 0.00122
Rb7 0.00008 -0.00143 0.00020
Rb8 -0.00001 -0.00062 0.00065
Rb9 0.00024 0.00028 -0.00029
Rb10 -0.00042 0.00015 -0.00065
Rb11 -0.00005 -0.00002 0.00003
Rb12 0.00010 0.00010 0.00006
Rb13 -0.00010 -0.00009 -0.00006
Rb14 0.00005 0.00000 -0.00014
Rb15 0.00026 0.00133 0.00097
Rb16 -0.00002 0.00076 0.00067
Sr1 0.00035 0.00006 0.00006
Sr2 0.00011 -0.00055 0.00069
Sr3 -0.00021 0.00037 -0.00046
Sr4 -0.00009 -0.00033 0.00064
Sr5 0.00019 -0.00010 -0.00081
Sr6 0.00030 -0.00018 0.00131
Sr7 -0.00055 0.00022 -0.00028
Sr8 -0.00008 -0.00010 0.00097
Sr9 0.00036 0.00048 0.00007
Sr10 0.00000 0.00031 0.00059
Sr11 -0.00031 -0.00009 0.00016
Sr12 -0.00031 -0.00030 0.00019
Sr13 0.00017 -0.00022 0.00042
Sr14 -0.00012 -0.00001 0.00121
Sr15 0.00002 0.00019 -0.00079
Sr16 0.00017 0.00050 0.00039

Rb3 moved by -0.00188 -0.00153 -0.01480; energy -151296.457137
N1 0.00000 0.00015 0.00004
N2 -0.00011 -0.00063 0.00069
N3 -0.00158 -0.00080 -0.00049
N4 0.00128 0.00043 0.00066
N5 -0.00023 -0.00023 0.00034
N6 0.00021 0.00092 0.00070
N7 -0.00083 -0.00210 -0.00042
N8 0.00117 0.00242 0.00060
As1 0.00024 0.00017 0.00020
As2 -0.00012 -0.00064 -0.00007
As3 -0.00039 0.00014 -0.00033
As4 0.00088 0.00063 -0.01336
As5 -0.00003 -0.00009 0.00009
As6 0.00009 0.00067 0.00022
As7 -0.00019 0.00010 0.00032
As8 0.00019 -0.00005 -0.00020
Rb1 -0.00005 0.00019 0.00029
Rb2 -0.00020 -0.00025 0.00005
Rb3 -0.00073 -0.00064 0.01938
Rb4 0.00025 -0.00016 -0.00052
Rb5 -0.00041 0.00064 -0.00061
Rb6 0.00030 -0.00011 -0.00175
Rb7 0.00033 0.00154 -0.00005
Rb8 0.00001 0.00047 -0.00078
Rb9 -0.00020 -0.00045 0.00060
Rb10 -0.00040 0.00050 -0.00058
Rb11 -0.00005 0.00006 0.00036
Rb12 0.00006 0.00014 0.00009
Rb13 -0.00006 -0.00015 -0.00009
Rb14 0.00005 -0.00004 -0.00025
Rb15 0.00055 -0.00200 0.00026
Rb16 -0.00001 -0.00056 -0.00097
Sr1 0.00052 -0.00019 0.00004
Sr2 0.00055 0.00038 0.00013
Sr3 -0.00045 -0.00021 -0.00036
Sr4 -0.00078 0.00046 -0.00076
Sr5 0.00058 -0.00068 -0.00024
Sr6 0.00085 0.00004 -0.00053
Sr7 -0.00061 -0.00008 -0.00052
Sr8 -0.00069 0.00088 0.00008
Sr9 0.00070 0.00117 -0.00008
Sr10 0.00078 -0.00024 -0.00075
Sr11 -0.00047 0.00002 0.00000
Sr12 -0.00075 -0.00136 -0.00018
Sr13 0.00041 -0.00022 0.00085
Sr14 0.00038 -0.00096 0.00058
Sr15 -0.00028 0.00078 -0.00101
Sr16 -0.00075 -0.00005 -0.00168

Rb4 moved by 0.01500 -0.00004 0.00001; energy -151296.457189
N1 -0.00020 -0.00035 -0.00007
N2 -0.00021 0.00033 0.00006
N3 -0.00040 0.00032 -0.00068
N4 0.00034 -0.00032 0.00068
N5 -0.00056 -0.00019 -0.00021
N6 0.00009 0.00013 -0.00022
N7 -0.00003 -0.00118 -0.00040
N8 0.00002 0.00120 0.00036
As1 0.00158 -0.00010 0.00043
As2 -0.00022 0.00028 -0.00037
As3 -0.00153 0.00032 0.00147
As4 0.00029 -0.00016 0.00004
As5 0.00076 0.00019 0.00019
As6 0.00011 -0.00015 -0.00019
As7 -0.00006 0.00015 0.00025
As8 0.00012 -0.00015 -0.00026
Rb1 -0.00003 0.00006 0.00007
Rb2 0.00101 -0.00068 -0.00006
Rb3 -0.00004 0.00005 0.00027
Rb4 -0.01072 -0.00077 -0.00130
Rb5 -0.00026 0.00014 0.00015
Rb6 0.00494 0.00005 -0.00078
Rb7 0.00020 0.00005 0.00006
Rb8 -0.00056 0.00022 0.00009
Rb9 -0.00005 -0.00008 0.00016
Rb10 -0.00023 0.00057 -0.00059
Rb11 -0.00006 0.00002 0.00019
Rb12 0.00010 0.00012 0.00008
Rb13 -0.00008 -0.00013 -0.00008
Rb14 0.00005 -0.00002 -0.00019
Rb15 0.00040 -0.00032 0.00062
Rb16 -0.00041 -0.00011 -0.00005
Sr1 0.00260 0.00260 -0.00317
Sr2 0.00031 -0.00011 0.00042
Sr3 -0.00027 0.00005 -0.00033
Sr4 -0.00045 0.00000 -0.00005
Sr5 0.00047 -0.00035 -0.00058
Sr6 0.00060 -0.00011 0.00041
Sr7 0.00016 -0.00189 0.00283
Sr8 -0.00037 0.00036 0.00053
Sr9 0.00057 0.00077 -0.00006
Sr10 0.00037 0.00010 0.00005
Sr11 0.00052 0.00236 0.00251
Sr12 -0.00053 -0.00084 0.00000
Sr13 0.00194 -0.00272 -0.00170
Sr14 0.00012 -0.00051 0.00088
Sr15 -0.00009 0.00049 -0.00088
Sr16 -0.00029 0.00032 -0.00057

Rb4 moved by -0.01500 0.00004 -0.00001; energy -151296.457175
N1 0.00062 -0.00020 -0.00001
N2 -0.00020 0.00024 0.00002
N3 -0.00042 0.00024 -0.00065
N4 0.00049 -0.00024 0.00065
N5 0.00047 -0.00022 -0.00007
N6 0.00000 0.00027 0.00049
N7 -0.00003 -0.00123 -0.00038
N8 0.00005 0.00122 0.00041
As1 -0.00114 -0.00036 0.00032
As2 -0.00021 0.00020 -0.00038
As3 0.00118 -0.00003 -0.00134
As4 0.00028 -0.00012 -0.00008
As5 -0.00096 0.00006 0.00015
As6 0.00010 -0.00010 -0.00015
As7 -0.00020 0.00018 0.00028
As8 0.00014 -0.00018 -0.00027
Rb1 0.00003 0.00008 0.00007
Rb2 -0.00142 0.00055 -0.00008
Rb3 -0.00009 0.00005 0.00026
Rb4 0.01100 0.00046 0.00088
Rb5 -0.00025 0.00014 0.00014
Rb6 -0.00480 -0.00014 0.00019
Rb7 0.00021 0.00006 0.00008
Rb8 0.00057 -0.00035 -0.00022
Rb9 0.00008 -0.00010 0.00014
Rb10 -0.00058 0.00009 -0.00063
Rb11 -0.00004 0.00002 0.00020
Rb12 0.00006 0.00012 0.00008
Rb13 -0.00008 -0.00012 -0.00008
Rb14 0.00005 -0.00002 -0.00020
Rb15 0.00041 -0.00033 0.00061
Rb16 0.00038 0.00028 -0.00025
Sr1 -0.00172 -0.00275 0.00331
Sr2 0.00035 -0.00006 0.00040
Sr3 -0.00039 0.00011 -0.00049
Sr4 -0.00043 0.00012 -0.00006
Sr5 0.00029 -0.00043 -0.00047
Sr6 0.00056 -0.00002 0.00039
Sr7 -0.00134 0.00201 -0.00361
Sr8 -0.00040 0.00042 0.00052
Sr9 0.00049 0.00088 0.00005
Sr10 0.00042 -0.00003 -0.00019
Sr11 -0.00132 -0.00241 -0.00235
Sr12 -0.00053 -0.00081 0.00001
Sr13 -0.00135 0.00230 0.00299
Sr14 0.00014 -0.00046 0.00091
Sr15 -0.00017 0.00047 -0.00091
Sr16 -0.00029 0.00013 -0.00070

Rb4 moved by 0.00031 0.01500 0.00003; energy -151296.457179
N1 0.00019 -0.00079 0.00049
N2 -0.00009 0.00016 -0.00030
N3 0.00012 0.00075 -0.00049
N4 0.00064 -0.00025 0.00082
N5 -0.00010 -0.00070 -0.00060
N6 0.00000 0.00043 0.00082
N7 -0.00030 -0.00188 -0.00062
N8 -0.00056 0.00040 0.00044
As1 0.00046 0.00319 0.00002
As2 -0.00023 0.00021 -0.00041
As3 -0.00028 0.00316 -0.00016
As4 0.00033 0.00003 -0.00003
As5 0.00008 -0.00283 -0.00140
As6 0.00010 -0.00009 -0.00019
As7 -0.00005 -0.00066 0.00033
As8 0.00011 -0.00034 -0.00024
Rb1 -0.00001 0.00002 0.00024
Rb2 -0.00078 0.00093 0.00007
Rb3 -0.00006 0.00003 0.00030
Rb4 -0.00059 -0.01313 0.00203
Rb5 -0.00026 0.00007 0.00015
Rb6 0.00033 -0.00103 -0.00070
Rb7 0.00021 0.00006 0.00011
Rb8 0.00024 0.00258 0.00200
Rb9 0.00002 -0.00015 -0.00005
Rb10 -0.00016 0.00070 -0.00079
Rb11 -0.00005 0.00006 0.00019
Rb12 0.00009 0.00048 0.00004
Rb13 -0.00009 -0.00006 -0.00002
Rb14 0.00005 -0.00002 -0.00018
Rb15 0.00041 -0.00033 0.00056
Rb16 -0.00025 0.00224 -0.00179
Sr1 0.00316 0.00073 -0.00284
Sr2 0.00029 0.00003 0.00045
Sr3 -0.00048 0.00073 -0.00064
Sr4 -0.00048 -0.00015 0.00018
Sr5 0.00039 0.00025 -0.00102
Sr6 0.00060 -0.00015 0.00068
Sr7 -0.00263 0.00050 -0.00387
Sr8 -0.00038 0.00043 0.00046
Sr9 0.00035 0.00129 0.00017
Sr10 0.00028 -0.00012 -0.00010
Sr11 0.00234 0.00169 0.00351
Sr12 -0.00034 -0.00063 -0.00033
Sr13 -0.00236 0.00127 0.00339
Sr14 0.00002 -0.00036 0.00062
Sr15 -0.00011 0.00093 -0.00058
Sr16 -0.00019 0.00028 -0.00074

Rb4 moved by -0.00031 -0.01500 -0.00003; energy -151296.457151
N1 0.00023 0.00022 -0.00058
N2 -0.00033 0.00041 0.00037
N3 -0.00094 -0.00019 -0.00084
N4 0.00017 -0.00032 0.00051
N5 0.00000 0.00030 0.00032
N6 0.00009 -0.00003 -0.00055
N7 0.00024 -0.00053 -0.00016
N8 0.00062 0.00202 0.00034
As1 -0.00006 -0.00402 0.00085
As2 -0.00021 0.00026 -0.00034
As3 -0.00030 -0.00288 0.00021
As4 0.00024 -0.00031 0.00000
As5 -0.00028 0.00310 0.00174
As6 0.00010 -0.00017 -0.00015
As7 -0.00021 0.00099 0.00020
As8 0.00014 0.00001 -0.00029
Rb1 0.00001 0.00011 -0.00010
Rb2 0.00037 -0.00105 -0.00020
Rb3 -0.00007 0.00006 0.00024
Rb4 0.00115 0.01318 -0.00249
Rb5 -0.00025 0.00020 0.00014
Rb6 -0.00020 0.00093 0.00017
Rb7 0.00021 0.00005 0.00003
Rb8 -0.00025 -0.00275 -0.00217
Rb9 0.00001 -0.00003 0.00035
Rb10 -0.00065 -0.00004 -0.00043
Rb11 -0.00005 -0.00002 0.00020
Rb12 0.00007 -0.00023 0.00011
Rb13 -0.00007 -0.00018 -0.00014
Rb14 0.00005 -0.00002 -0.00021
Rb15 0.00040 -0.00032 0.00066
Rb16 0.00021 -0.00204 0.00146
Sr1 -0.00230 -0.00084 0.00296
Sr2 0.00037 -0.00019 0.00037
Sr3 -0.00018 -0.00058 -0.00018
Sr4 -0.00039 0.00027 -0.00028
Sr5 0.00037 -0.00104 -0.00003
Sr6 0.00056 0.00001 0.00012
Sr7 0.00148 -0.00034 0.00309
Sr8 -0.00038 0.00035 0.00060
Sr9 0.00071 0.00037 -0.00018
Sr10 0.00050 0.00018 -0.00005
Sr11 -0.00309 -0.00176 -0.00333
Sr12 -0.00072 -0.00103 0.00034
Sr13 0.00292 -0.00172 -0.00210
Sr14 0.00023 -0.00061 0.00117
Sr15 -0.00015 0.00004 -0.00122
Sr16 -0.00040 0.00017 -0.00053

Rb4 moved by 0.00188 0.00153 0.01480; energy -151296.457198
N1 0.00015 0.00060 -0.00032
N2 -0.00007 -0.00017 -0.00004
N3 -0.00085 -0.00009 -0.00064
N4 0.00111 0.00028 0.00064
N5 -0.00009 -0.00110 -0.00019
N6 0.00058 -0.00003 -0.00014
N7 -0.00071 -0.00192 -0.00055
N8 0.00040 0.00162 0.00038
As1 0.00033 -0.00076 0.00177
As2 -0.00021 -0.00003 -0.00058
As3 0.00072 0.00036 0.00198
As4 0.00045 0.00000 -0.00004
As5 0.00006 -0.00096 0.00056
As6 -0.00002 -0.00008 -0.00030
As7 -0.00014 0.00008 0.00025
As8 0.00017 -0.00020 -0.00025
Rb1 0.00000 0.00011 0.00003
Rb2 -0.00013 -0.00005 -0.00035
Rb3 -0.00005 0.00004 0.00064
Rb4 -0.00227 0.00073 -0.01465
Rb5 -0.00026 0.00014 0.00026
Rb6 0.00017 -0.00051 0.00050
Rb7 0.00021 0.00009 0.00010
Rb8 0.00011 0.00203 0.00072
Rb9 0.00001 -0.00018 -0.00002
Rb10 -0.00039 0.00047 -0.00075
Rb11 -0.00005 0.00003 0.00024
Rb12 0.00008 0.00016 0.00013
Rb13 -0.00007 -0.00009 -0.00010
Rb14 0.00005 -0.00005 -0.00029
Rb15 0.00041 -0.00036 0.00061
Rb16 0.00003 -0.00095 0.00001
Sr1 -0.00185 -0.00225 0.00201
Sr2 0.00041 0.00008 0.00039
Sr3 -0.00050 -0.00016 -0.00021
Sr4 -0.00029 0.00022 -0.00015
Sr5 0.00061 -0.00066 -0.00023
Sr6 0.00031 0.00029 0.00074
Sr7 0.00176 -0.00261 0.00393
Sr8 -0.00052 0.00055 0.00035
Sr9 0.00071 0.00124 0.00013
Sr10 0.00018 -0.00022 -0.00024
Sr11 0.00204 0.00310 0.00295
Sr12 -0.00061 -0.00083 -0.00003
Sr13 -0.00168 0.00178 0.00191
Sr14 0.00017 -0.00053 0.00109
Sr15 -0.00033 0.00083 -0.00074
Sr16 -0.00013 0.00000 -0.00151

Rb4 moved by -0.00188 -0.00153 -0.01480; energy -151296.457111
N1 0.00026 -0.00116 0.00024
N2 -0.00034 0.00074 0.00012
N3 0.00003 0.00065 -0.00069
N4 -0.00028 -0.00084 0.00069
N5 0.00000 0.00069 -0.00009
N6 -0.00049 0.00042 0.00041
N7 0.00064 -0.00050 -0.00023
N8 -0.00033 0.00080 0.00040
As1 0.00011 0.00027 -0.00103
As2 -0.00023 0.00051 -0.00018
As3 -0.00124 -0.00007 -0.00192
As4 0.00012 -0.00028 0.00000
As5 -0.00026 0.00122 -0.00020
As6 0.00022 -0.00017 -0.00004
As7 -0.00012 0.00025 0.00029
As8 0.00009 -0.00013 -0.00028
Rb1 0.00000 0.00003 0.00011
Rb2 -0.00029 -0.00005 0.00021
Rb3 -0.00009 0.00005 -0.00013
Rb4 0.00272 -0.00100 0.01431
Rb5 -0.00026 0.00014 0.00003
Rb6 -0.00005 0.00042 -0.00103
Rb7 0.00021 0.00002 0.00003
Rb8 -0.00011 -0.00219 -0.00085
Rb9 0.00002 0.00001 0.00032
Rb10 -0.00043 0.00018 -0.00048
Rb11 -0.00005 0.00002 0.00015
Rb12 0.00008 0.00009 0.00002
Rb13 -0.00009 -0.00015 -0.00005
Rb14 0.00005 0.00001 -0.00010
Rb15 0.00040 -0.00029 0.00062
Rb16 -0.00007 0.00113 -0.00031
Sr1 0.00270 0.00211 -0.00191
Sr2 0.00025 -0.00025 0.00044
Sr3 -0.00016 0.00033 -0.00062
Sr4 -0.00058 -0.00010 0.00004
Sr5 0.00015 -0.00011 -0.00082
Sr6 0.00084 -0.00042 0.00007
Sr7 -0.00286 0.00268 -0.00469
Sr8 -0.00024 0.00023 0.00070
Sr9 0.00035 0.00042 -0.00014
Sr10 0.00061 0.00028 0.00009
Sr11 -0.00277 -0.00310 -0.00278
Sr12 -0.00045 -0.00082 0.00004
Sr13 0.00224 -0.00221 -0.00064
Sr14 0.00009 -0.00043 0.00070
Sr15 0.00007 0.00014 -0.00105
Sr16 -0.00045 0.00044 0.00024

Rb9 moved by 0.01500 -0.00004 0.00001; energy -151296.457208
N1 0.00022 -0.00029 -0.00002
N2 -0.00017 0.00027 0.00005
N3 -0.00043 0.00028 -0.00064
N4 0.00042 -0.00026 0.00067
N5 -0.00005 -0.00020 -0.00012
N6 0.00015 0.00026 0.00008
N7 -0.00005 -0.00123 -0.00039
N8 0.00001 0.00121 0.00035
As1 0.00026 -0.00024 0.00035
As2 -0.00024 0.00024 -0.00039
As3 -0.00031 0.00015 0.00003
As4 -0.00001 -0.00015 0.00003
As5 -0.00011 0.00012 0.00018
As6 0.00071 -0.00008 0.00094
As7 -0.00014 0.00016 0.00027
As8 -0.00012 -0.00013 -0.00016
Rb1 0.00002 0.00006 0.00007
Rb2 -0.00019 -0.00005 -0.00008
Rb3 0.00129 0.00043 0.00028
Rb4 0.00019 -0.00013 -0.00014
Rb5 -0.00065 -0.00010 0.00027
Rb6 0.00003 -0.00005 -0.00027
Rb7 0.00021 0.00006 0.00008
Rb8 0.00162 -0.00009 0.00030
Rb9 -0.00741 -0.00045 -0.00175
Rb10 -0.00042 0.00032 -0.00062
Rb11 0.00048 -0.00028 0.00022
Rb12 0.00004 0.00012 0.00007
Rb13 -0.00049 0.00011 0.00005
Rb14 -0.00002 0.00003 -0.00024
Rb15 0.00513 -0.00018 0.00108
Rb16 -0.00002 0.00009 -0.00016
Sr1 0.00044 -0.00006 0.00003
Sr2 0.00031 -0.00007 0.00044
Sr3 -0.00034 0.00008 -0.00041
Sr4 -0.00048 0.00010 -0.00008
Sr5 0.00039 -0.00039 -0.00054
Sr6 0.00055 -0.00009 0.00039
Sr7 -0.00058 0.00006 -0.00039
Sr8 -0.00042 0.00040 0.00050
Sr9 0.00054 0.00083 -0.00001
Sr10 0.00041 -0.00004 0.00014
Sr11 -0.00038 -0.00003 0.00007
Sr12 -0.00046 -0.00088 -0.00015
Sr13 0.00027 -0.00023 0.00063
Sr14 0.00016 -0.00046 0.00090
Sr15 -0.00014 0.00050 -0.00090
Sr16 -0.00024 0.00030 -0.00104

Rb9 moved by -0.01500 0.00004 -0.00001; energy -151296.457208
N1 0.00020 -0.00028 -0.00006
N2 -0.00024 0.00030 0.00003
N3 -0.00039 0.00028 -0.00069
N4 0.00040 -0.00030 0.00066
N5 -0.00004 -0.00020 -0.00016
N6 -0.00006 0.00014 0.00021
N7 -0.00002 -0.00119 -0.00039
N8 0.00006 0.00121 0.00042
As1 0.00018 -0.00024 0.00040
As2 -0.00020 0.00023 -0.00036
As3 -0.00026 0.00014 0.00000
As4 0.00058 -0.00014 -0.00006
As5 -0.00010 0.00014 0.00016
As6 -0.00050 -0.00017 -0.00122
As7 -0.00012 0.00016 0.00027
As8 0.00038 -0.00018 -0.00036
Rb1 -0.00001 0.00008 0.00007
Rb2 -0.00023 -0.00005 -0.00006
Rb3 -0.00142 -0.00031 0.00026
Rb4 0.00032 -0.00015 -0.00015
Rb5 0.00014 0.00037 0.00002
Rb6 0.00010 -0.00005 -0.00027
Rb7 0.00021 0.00005 0.00006
Rb8 -0.00163 -0.00005 -0.00041
Rb9 0.00743 0.00027 0.00200
Rb10 -0.00040 0.00033 -0.00061
Rb11 -0.00058 0.00031 0.00017
Rb12 0.00012 0.00012 0.00008
Rb13 0.00033 -0.00034 -0.00020
Rb14 0.00012 -0.00007 -0.00016
Rb15 -0.00432 -0.00048 0.00008
Rb16 -0.00001 0.00009 -0.00014
Sr1 0.00043 -0.00006 0.00007
Sr2 0.00035 -0.00010 0.00038
Sr3 -0.00031 0.00009 -0.00042
Sr4 -0.00040 0.00003 -0.00003
Sr5 0.00038 -0.00038 -0.00051
Sr6 0.00061 -0.00005 0.00040
Sr7 -0.00058 0.00007 -0.00040
Sr8 -0.00035 0.00038 0.00055
Sr9 0.00052 0.00082 0.00000
Sr10 0.00037 0.00011 -0.00029
Sr11 -0.00040 -0.00003 0.00008
Sr12 -0.00061 -0.00077 0.00016
Sr13 0.00031 -0.00022 0.00064
Sr14 0.00010 -0.00051 0.00089
Sr15 -0.00012 0.00047 -0.00089
Sr16 -0.00035 0.00014 -0.00024

Rb9 moved by 0.00031 0.01500 0.00003; energy -151296.457232
N1 0.00022 -0.00028 -0.00003
N2 -0.00022 0.00013 0.00005
N3 -0.00028 0.00037 -0.00074
N4 0.00041 -0.00028 0.00067
N5 -0.00005 -0.00020 -0.00009
N6 0.00003 0.00021 0.00006
N7 -0.00005 -0.00121 -0.00039
N8 -0.00010 0.00111 0.00038
As1 0.00021 -0.00020 0.00039
As2 -0.00022 0.00001 -0.00033
As3 -0.00028 0.00018 0.00006
As4 0.00026 -0.00040 0.00031
As5 -0.00011 0.00006 0.00015
As6 0.00016 0.00072 0.00072
As7 -0.00013 0.00016 0.00024
As8 0.00021 -0.00052 -0.00051
Rb1 0.00000 -0.00024 0.00006
Rb2 -0.00020 -0.00008 -0.00008
Rb3 0.00034 0.00122 0.00047
Rb4 0.00027 -0.00020 -0.00024
Rb5 -0.00046 0.00229 -0.00112
Rb6 0.00006 0.00070 0.00033
Rb7 0.00021 0.00005 0.00008
Rb8 0.00000 -0.00023 -0.00015
Rb9 -0.00052 -0.00648 -0.00079
Rb10 -0.00041 0.00036 -0.00061
Rb11 -0.00035 0.00073 -0.00002
Rb12 0.00008 0.00009 0.00009
Rb13 0.00017 0.00199 0.00135
Rb14 0.00012 0.00087 -0.00094
Rb15 0.00058 -0.00127 0.00104
Rb16 -0.00002 0.00015 -0.00016
Sr1 0.00043 -0.00008 0.00006
Sr2 0.00029 -0.00001 0.00043
Sr3 -0.00034 0.00008 -0.00041
Sr4 -0.00048 0.00014 -0.00008
Sr5 0.00040 -0.00039 -0.00057
Sr6 0.00059 -0.00002 0.00033
Sr7 -0.00057 0.00006 -0.00038
Sr8 -0.00031 0.00045 0.00059
Sr9 0.00054 0.00086 -0.00001
Sr10 0.00034 -0.00001 -0.00025
Sr11 -0.00038 -0.00005 0.00005
Sr12 -0.00050 -0.00082 0.00028
Sr13 0.00029 -0.00021 0.00064
Sr14 0.00012 -0.00048 0.00099
Sr15 -0.00014 0.00050 -0.00090
Sr16 -0.00021 0.00019 -0.00102

Rb9 moved by -0.00031 -0.01500 -0.00003; energy -151296.457199
N1 0.00019 -0.00029 -0.00005
N2 -0.00020 0.00044 0.00003
N3 -0.00055 0.00018 -0.00058
N4 0.00042 -0.00027 0.00066
N5 -0.00004 -0.00020 -0.00019
N6 0.00006 0.00019 0.00022
N7 -0.00002 -0.00121 -0.00038
N8 0.00017 0.00131 0.00040
As1 0.00022 -0.00028 0.00036
As2 -0.00021 0.00047 -0.00042
As3 -0.00029 0.00010 -0.00002
As4 0.00031 0.00012 -0.00034
As5 -0.00010 0.00019 0.00019
As6 0.00005 -0.00096 -0.00100
As7 -0.00013 0.00017 0.00029
As8 0.00005 0.00020 -0.00001
Rb1 0.00000 0.00038 0.00007
Rb2 -0.00021 -0.00002 -0.00006
Rb3 -0.00046 -0.00111 0.00007
Rb4 0.00025 -0.00008 -0.00005
Rb5 -0.00006 -0.00199 0.00138
Rb6 0.00007 -0.00079 -0.00086
Rb7 0.00021 0.00006 0.00006
Rb8 0.00000 0.00010 0.00000
Rb9 0.00055 0.00629 0.00103
Rb10 -0.00040 0.00028 -0.00061
Rb11 0.00025 -0.00070 0.00042
Rb12 0.00008 0.00015 0.00007
Rb13 -0.00033 -0.00225 -0.00153
Rb14 -0.00002 -0.00092 0.00056
Rb15 0.00023 0.00062 0.00019
Rb16 -0.00002 0.00002 -0.00015
Sr1 0.00044 -0.00004 0.00005
Sr2 0.00037 -0.00016 0.00039
Sr3 -0.00032 0.00009 -0.00041
Sr4 -0.00040 -0.00001 -0.00003
Sr5 0.00036 -0.00039 -0.00048
Sr6 0.00057 -0.00011 0.00047
Sr7 -0.00059 0.00008 -0.00041
Sr8 -0.00045 0.00033 0.00046
Sr9 0.00052 0.00080 0.00000
Sr10 0.00044 0.00007 0.00010
Sr11 -0.00040 -0.00002 0.00009
Sr12 -0.00056 -0.00082 -0.00027
Sr13 0.00029 -0.00024 0.00064
Sr14 0.00014 -0.00048 0.00080
Sr15 -0.00012 0.00046 -0.00090
Sr16 -0.00038 0.00025 -0.00026

Rb9 moved by 0.00188 0.00153 0.01480; energy -151296.457087
N1 0.00051 -0.00065 -0.00029
N2 -0.00032 0.00049 -0.00022
N3 0.00141 0.00183 -0.00082
N4 -0.00027 -0.00086 0.00076
N5 0.00004 -0.00019 -0.00029
N6 -0.00002 0.00016 -0.00089
N7 0.00055 -0.00069 -0.00041
N8 -0.00178 -0.00086 -0.00007
As1 0.00018 -0.00045 0.00077
As2 -0.00020 0.00040 -0.00046
As3 -0.00022 0.00042 0.00011
As4 0.00019 0.00074 -0.00031
As5 -0.00014 0.00015 0.00004
As6 0.00108 0.00081 0.01450
As7 -0.00007 -0.00002 0.00049
As8 0.00012 -0.00117 -0.00067
Rb1 0.00000 0.00005 -0.00008
Rb2 -0.00022 -0.00004 0.00029
Rb3 0.00014 -0.00001 -0.00013
Rb4 0.00026 -0.00034 -0.00031
Rb5 -0.00023 -0.00127 0.00035
Rb6 0.00007 0.00062 0.00056
Rb7 0.00021 0.00004 -0.00004
Rb8 0.00054 -0.00019 0.00150
Rb9 -0.00277 -0.00157 -0.02078
Rb10 -0.00040 0.00032 -0.00056
Rb11 -0.00002 0.00025 -0.00006
Rb12 0.00009 0.00024 -0.00005
Rb13 0.00003 0.00186 0.00072
Rb14 0.00000 -0.00067 0.00055
Rb15 0.00141 0.00006 0.00150
Rb16 -0.00003 0.00009 -0.00010
Sr1 0.00034 -0.00013 0.00008
Sr2 0.00003 -0.00022 0.00067
Sr3 -0.00020 0.00047 -0.00047
Sr4 -0.00024 -0.00007 0.00013
Sr5 0.00017 -0.00004 -0.00095
Sr6 0.00041 -0.00011 0.00064
Sr7 -0.00052 0.00002 -0.00016
Sr8 0.00000 0.00020 0.00095
Sr9 0.00037 0.00068 0.00001
Sr10 0.00053 -0.00037 0.00067
Sr11 -0.00030 -0.00013 0.00018
Sr12 -0.00036 0.00003 0.00084
Sr13 0.00018 -0.00020 0.00050
Sr14 -0.00016 0.00019 0.00197
Sr15 -0.00001 0.00037 -0.00093
Sr16 -0.00038 -0.00021 0.00027

Rb9 moved by -0.00188 -0.00153 -0.01480; energy -151296.457116
N1 -0.00010 0.00008 0.00021
N2 -0.00010 0.00009 0.00030
N3 -0.00224 -0.00128 -0.00051
N4 0.00110 0.00031 0.00056
N5 -0.00013 -0.00021 0.00001
N6 0.00011 0.00024 0.00118
N7 -0.00063 -0.00173 -0.00037
N8 0.00185 0.00329 0.00085
As1 0.00025 -0.00003 -0.00002
As2 -0.00023 0.00008 -0.00029
As3 -0.00034 -0.00014 -0.00007
As4 0.00038 -0.00103 0.00028
As5 -0.00007 0.00011 0.00030
As6 -0.00092 -0.00110 -0.01573
As7 -0.00019 0.00035 0.00004
As8 0.00014 0.00085 0.00014
Rb1 0.00000 0.00009 0.00022
Rb2 -0.00020 -0.00006 -0.00041
Rb3 -0.00027 0.00011 0.00067
Rb4 0.00026 0.00006 0.00002
Rb5 -0.00029 0.00156 -0.00005
Rb6 0.00006 -0.00070 -0.00108
Rb7 0.00021 0.00007 0.00017
Rb8 -0.00053 0.00005 -0.00162
Rb9 0.00285 0.00145 0.02193
Rb10 -0.00041 0.00033 -0.00067
Rb11 -0.00008 -0.00020 0.00046
Rb12 0.00007 0.00000 0.00021
Rb13 -0.00019 -0.00212 -0.00088
Rb14 0.00010 0.00061 -0.00094
Rb15 -0.00061 -0.00071 -0.00027
Rb16 -0.00001 0.00008 -0.00021
Sr1 0.00054 0.00001 0.00004
Sr2 0.00063 0.00006 0.00015
Sr3 -0.00046 -0.00030 -0.00035
Sr4 -0.00063 0.00020 -0.00024
Sr5 0.00060 -0.00074 -0.00010
Sr6 0.00075 -0.00002 0.00016
Sr7 -0.00063 0.00012 -0.00064
Sr8 -0.00076 0.00057 0.00010
Sr9 0.00069 0.00097 -0.00002
Sr10 0.00026 0.00043 -0.00083
Sr11 -0.00049 0.00006 -0.00004
Sr12 -0.00071 -0.00168 -0.00085
Sr13 0.00041 -0.00024 0.00078
Sr14 0.00042 -0.00115 -0.00019
Sr15 -0.00025 0.00059 -0.00087
Sr16 -0.00021 0.00065 -0.00155

Rb10 moved by 0.01500 -0.00004 0.00001; energy -151296.457152
N1 0.00010 -0.00028 -0.00006
N2 -0.00012 0.00020 0.00041
N3 -0.00041 0.00029 -0.00065
N4 0.00037 -0.00026 0.00064
N5 0.00297 -0.00002 -0.00090
N6 0.00005 0.00021 0.00009
N7 -0.00026 -0.00138 -0.00044
N8 0.00003 0.00123 0.00038
As1 0.00029 -0.00024 0.00040
As2 -0.00025 0.00022 -0.00035
As3 0.00042 0.00026 0.00004
As4 0.00030 -0.00018 -0.00005
As5 -0.00104 0.00028 -0.00148
As6 0.00011 -0.00012 -0.00018
As7 0.00132 0.00035 0.00033
As8 0.00012 -0.00014 -0.00025
Rb1 0.00001 0.00006 0.00005
Rb2 -0.00018 -0.00004 -0.00008
Rb3 -0.00010 0.00004 0.00026
Rb4 0.00044 0.00010 -0.00017
Rb5 -0.00026 0.00014 0.00015
Rb6 -0.00029 -0.00021 -0.00036
Rb7 0.00019 0.00005 0.00004
Rb8 -0.00001 -0.00006 -0.00008
Rb9 0.00001 -0.00009 0.00016
Rb10 -0.01403 -0.00119 -0.00008
Rb11 -0.00012 0.00003 0.00018
Rb12 0.00138 -0.00070 0.00001
Rb13 -0.00007 -0.00013 -0.00008
Rb14 -0.00051 0.00036 -0.00043
Rb15 0.00041 -0.00033 0.00062
Rb16 0.00471 0.00016 0.00024
Sr1 0.00052 -0.00011 0.00011
Sr2 0.00034 -0.00012 0.00043
Sr3 -0.00025 0.00000 -0.00047
Sr4 -0.00050 0.00014 -0.00012
Sr5 0.00050 -0.00036 -0.00046
Sr6 0.00058 0.00002 0.00054
Sr7 -0.00051 0.00011 -0.00040
Sr8 -0.00038 0.00033 0.00052
Sr9 0.00294 0.00408 0.00584
Sr10 0.00041 0.00002 -0.00006
Sr11 -0.00038 0.00271 -0.00390
Sr12 -0.00056 -0.00083 0.00002
Sr13 0.00178 -0.00314 0.00425
Sr14 0.00014 -0.00050 0.00091
Sr15 0.00010 -0.00118 -0.00494
Sr16 -0.00031 0.00021 -0.00062

Rb10 moved by -0.01500 0.00004 -0.00001; energy -151296.457169
N1 0.00032 -0.00029 -0.00001
N2 -0.00030 0.00037 -0.00033
N3 -0.00041 0.00027 -0.00068
N4 0.00045 -0.00030 0.00069
N5 -0.00305 -0.00039 0.00066
N6 0.00004 0.00019 0.00019
N7 0.00019 -0.00104 -0.00034
N8 0.00004 0.00119 0.00040
As1 0.00014 -0.00024 0.00035
As2 -0.00018 0.00026 -0.00040
As3 -0.00099 0.00001 0.00000
As4 0.00027 -0.00010 0.00001
As5 0.00059 -0.00003 0.00193
As6 0.00010 -0.00014 -0.00016
As7 -0.00159 -0.00003 0.00019
As8 0.00013 -0.00019 -0.00029
Rb1 -0.00001 0.00008 0.00009
Rb2 -0.00023 -0.00007 -0.00006
Rb3 -0.00003 0.00006 0.00027
Rb4 0.00008 -0.00039 -0.00012
Rb5 -0.00026 0.00014 0.00014
Rb6 0.00042 0.00012 -0.00018
Rb7 0.00023 0.00006 0.00010
Rb8 0.00000 -0.00008 -0.00005
Rb9 0.00003 -0.00009 0.00014
Rb10 0.01348 0.00188 -0.00132
Rb11 0.00002 0.00002 0.00022
Rb12 -0.00122 0.00097 0.00015
Rb13 -0.00009 -0.00011 -0.00008
Rb14 0.00061 -0.00042 0.00005
Rb15 0.00040 -0.00032 0.00060
Rb16 -0.00475 0.00000 -0.00059
Sr1 0.00035 -0.00001 -0.00001
Sr2 0.00032 -0.00004 0.00039
Sr3 -0.00040 0.00017 -0.00035
Sr4 -0.00037 -0.00002 0.00002
Sr5 0.00026 -0.00042 -0.00060
Sr6 0.00057 -0.00015 0.00025
Sr7 -0.00065 0.00002 -0.00039
Sr8 -0.00039 0.00045 0.00053
Sr9 -0.00192 -0.00242 -0.00581
Sr10 0.00037 0.00005 -0.00009
Sr11 -0.00036 -0.00277 0.00405
Sr12 -0.00050 -0.00082 -0.00001
Sr13 -0.00122 0.00268 -0.00296
Sr14 0.00012 -0.00047 0.00088
Sr15 -0.00032 0.00214 0.00315
Sr16 -0.00028 0.00023 -0.00065

Rb10 moved by 0.00031 0.01500 0.00003; energy -151296.457119
N1 0.00015 -0.00116 0.00015
N2 -0.00024 0.00052 -0.00037
N3 -0.00053 0.00021 -0.00069
N4 0.00138 0.00041 0.00053
N5 0.00032 0.00360 0.00110
N6 -0.00004 0.00016 0.00041
N7 -0.00109 -0.00207 -0.00060
N8 -0.00001 0.00119 0.00032
As1 0.00028 -0.00078 0.00026
As2 -0.00024 0.00034 -0.00031
As3 0.00002 -0.00301 0.00155
As4 0.00024 -0.00014 -0.00003
As5 0.00003 0.00285 0.00020
As6 0.00013 -0.00018 -0.00014
As7 0.00008 0.00469 0.00125
As8 0.00015 -0.00017 -0.00021
Rb1 -0.00001 0.00003 0.00005
Rb2 -0.00021 0.00028 0.00004
Rb3 -0.00007 -0.00001 0.00010
Rb4 0.00050 0.00023 -0.00006
Rb5 -0.00026 0.00013 0.00011
Rb6 -0.00014 0.00195 0.00123
Rb7 0.00021 0.00002 0.00004
Rb8 0.00000 -0.00007 -0.00008
Rb9 0.00001 -0.00005 0.00014
Rb10 -0.00229 -0.01611 -0.00229
Rb11 -0.00004 -0.00003 0.00037
Rb12 -0.00076 0.00120 0.00027
Rb13 -0.00008 -0.00013 -0.00008
Rb14 0.00043 0.00258 -0.00226
Rb15 0.00041 -0.00029 0.00059
Rb16 0.00023 -0.00085 0.00033
Sr1 0.00012 0.00026 -0.00013
Sr2 0.00037 -0.00015 0.00059
Sr3 -0.00045 0.00057 -0.00014
Sr4 -0.00047 0.00006 -0.00011
Sr5 0.00056 -0.00003 -0.00029
Sr6 0.00064 -0.00014 0.00021
Sr7 -0.00031 0.00029 -0.00080
Sr8 -0.00039 0.00037 0.00039
Sr9 0.00370 0.00063 0.00437
Sr10 0.00033 0.00001 -0.00027
Sr11 0.00275 0.00206 -0.00606
Sr12 -0.00051 -0.00075 0.00001
Sr13 -0.00271 0.00133 -0.00347
Sr14 0.00008 -0.00041 0.00087
Sr15 -0.00205 0.00036 0.00345
Sr16 -0.00022 0.00020 -0.00056

Rb10 moved by -0.00031 -0.01500 -0.00003; energy -151296.457164
N1 0.00027 0.00059 -0.00022
N2 -0.00018 0.00005 0.00045
N3 -0.00029 0.00035 -0.00064
N4 -0.00055 -0.00097 0.00080
N5 -0.00041 -0.00401 -0.00134
N6 0.00013 0.00024 -0.00013
N7 0.00102 -0.00035 -0.00018
N8 0.00007 0.00122 0.00046
As1 0.00015 0.00030 0.00049
As2 -0.00019 0.00014 -0.00044
As3 -0.00059 0.00328 -0.00151
As4 0.00033 -0.00015 -0.00001
As5 -0.00022 -0.00259 0.00014
As6 0.00007 -0.00008 -0.00020
As7 -0.00030 -0.00399 -0.00058
As8 0.00010 -0.00016 -0.00032
Rb1 0.00001 0.00011 0.00009
Rb2 -0.00021 -0.00039 -0.00018
Rb3 -0.00006 0.00010 0.00044
Rb4 0.00001 -0.00051 -0.00023
Rb5 -0.00026 0.00014 0.00018
Rb6 0.00028 -0.00207 -0.00178
Rb7 0.00020 0.00009 0.00009
Rb8 0.00000 -0.00006 -0.00006
Rb9 0.00002 -0.00013 0.00016
Rb10 0.00143 0.01640 0.00084
Rb11 -0.00006 0.00007 0.00002
Rb12 0.00091 -0.00095 -0.00011
Rb13 -0.00008 -0.00011 -0.00008
Rb14 -0.00032 -0.00259 0.00184
Rb15 0.00041 -0.00036 0.00064
Rb16 -0.00026 0.00104 -0.00062
Sr1 0.00075 -0.00038 0.00024
Sr2 0.00029 -0.00001 0.00023
Sr3 -0.00020 -0.00040 -0.00068
Sr4 -0.00040 0.00007 0.00000
Sr5 0.00020 -0.00074 -0.00077
Sr6 0.00051 0.00001 0.00059
Sr7 -0.00084 -0.00016 0.00000
Sr8 -0.00037 0.00041 0.00066
Sr9 -0.00264 0.00099 -0.00438
Sr10 0.00045 0.00005 0.00012
Sr11 -0.00355 -0.00209 0.00624
Sr12 -0.00055 -0.00090 0.00000
Sr13 0.00331 -0.00175 0.00476
Sr14 0.00017 -0.00056 0.00092
Sr15 0.00180 0.00057 -0.00524
Sr16 -0.00037 0.00024 -0.00072

Rb10 moved by 0.00188 0.00153 0.01480; energy -151296.457098
N1 0.00012 -0.00012 -0.00031
N2 0.00044 -0.00028 -0.00140
N3 -0.00078 -0.00001 -0.00053
N4 0.00227 0.00111 0.00059
N5 -0.00032 0.00093 -0.00472
N6 0.00009 0.00017 -0.00001
N7 -0.00221 -0.00364 -0.00103
N8 0.00029 0.00142 0.00033
As1 0.00022 -0.00020 0.00027
As2 -0.00028 0.00007 -0.00044
As3 -0.00030 0.00136 0.00076
As4 0.00044 0.00001 -0.00035
As5 -0.00144 0.00060 0.00250
As6 0.00007 -0.00013 -0.00022
As7 0.00015 0.00104 0.00242
As8 0.00020 -0.00020 -0.00031
Rb1 0.00000 0.00007 0.00054
Rb2 -0.00021 -0.00001 -0.00011
Rb3 -0.00008 0.00000 0.00022
Rb4 0.00032 -0.00025 -0.00026
Rb5 -0.00026 0.00009 0.00014
Rb6 -0.00012 0.00132 0.00012
Rb7 0.00019 0.00006 0.00009
Rb8 0.00000 -0.00001 -0.00019
Rb9 0.00001 -0.00008 0.00021
Rb10 -0.00171 -0.00305 -0.02469
Rb11 -0.00008 0.00012 0.00004
Rb12 0.00010 0.00035 -0.00007
Rb13 -0.00006 -0.00011 -0.00010
Rb14 -0.00022 -0.00163 0.00011
Rb15 0.00042 -0.00035 0.00064
Rb16 0.00108 0.00041 0.00073
Sr1 0.00060 -0.00014 0.00027
Sr2 0.00044 0.00038 0.00052
Sr3 -0.00061 0.00007 0.00000
Sr4 -0.00070 -0.00011 0.00018
Sr5 0.00079 -0.00052 -0.00009
Sr6 0.00067 -0.00013 0.00197
Sr7 -0.00069 0.00007 -0.00016
Sr8 -0.00060 0.00066 0.00018
Sr9 0.00762 0.00644 0.00718
Sr10 0.00046 -0.00009 0.00005
Sr11 -0.00431 -0.00523 0.00452
Sr12 -0.00059 -0.00093 0.00004
Sr13 0.00371 -0.00431 0.00419
Sr14 0.00017 -0.00055 0.00090
Sr15 -0.00492 0.00498 0.00604
Sr16 -0.00039 0.00038 -0.00078

Rb10 moved by -0.00188 -0.00153 -0.01480; energy -151296.457069
N1 0.00030 -0.00045 0.00024
N2 -0.00086 0.00085 0.00146
N3 -0.00004 0.00058 -0.00080
N4 -0.00145 -0.00167 0.00074
N5 0.00027 -0.00137 0.00469
N6 0.00000 0.00023 0.00030
N7 0.00213 0.00121 0.00025
N8 -0.00023 0.00100 0.00045
As1 0.00021 -0.00027 0.00049
As2 -0.00015 0.00041 -0.00031
As3 -0.00027 -0.00109 -0.00071
As4 0.00013 -0.00029 0.00031
As5 0.00123 -0.00035 -0.00214
As6 0.00013 -0.00012 -0.00012
As7 -0.00041 -0.00065 -0.00187
As8 0.00006 -0.00013 -0.00022
Rb1 0.00001 0.00007 -0.00043
Rb2 -0.00020 -0.00010 -0.00002
Rb3 -0.00006 0.00010 0.00032
Rb4 0.00019 -0.00003 -0.00003
Rb5 -0.00026 0.00019 0.00015
Rb6 0.00025 -0.00143 -0.00066
Rb7 0.00023 0.00004 0.00005
Rb8 0.00000 -0.00013 0.00005
Rb9 0.00002 -0.00009 0.00010
Rb10 0.00083 0.00366 0.02300
Rb11 -0.00002 -0.00008 0.00035
Rb12 0.00007 -0.00011 0.00023
Rb13 -0.00010 -0.00014 -0.00006
Rb14 0.00033 0.00159 -0.00049
Rb15 0.00040 -0.00030 0.00058
Rb16 -0.00113 -0.00023 -0.00102
Sr1 0.00027 0.00002 -0.00016
Sr2 0.00021 -0.00055 0.00030
Sr3 -0.00005 0.00009 -0.00082
Sr4 -0.00018 0.00024 -0.00029
Sr5 -0.00003 -0.00026 -0.00096
Sr6 0.00048 -0.00001 -0.00113
Sr7 -0.00046 0.00006 -0.00064
Sr8 -0.00017 0.00012 0.00087
Sr9 -0.00644 -0.00470 -0.00713
Sr10 0.00032 0.00016 -0.00020
Sr11 0.00349 0.00511 -0.00437
Sr12 -0.00047 -0.00072 -0.00003
Sr13 -0.00310 0.00382 -0.00290
Sr14 0.00008 -0.00041 0.00089
Sr15 0.00458 -0.00394 -0.00776
Sr16 -0.00020 0.00007 -0.00050

Rb11 moved by 0.01500 -0.00004 0.00001; energy -151296.457216
N1 0.00019 -0.00027 -0.00007
N2 -0.00030 0.00027 0.00004
N3 -0.00041 0.00025 -0.00073
N4 0.00044 -0.00028 0.00069
N5 -0.00004 -0.00020 -0.00014
N6 0.00000 0.00019 0.00017
N7 -0.00003 -0.00122 -0.00038
N8 0.00007 0.00122 0.00047
As1 0.00020 -0.00023 0.00037
As2 -0.00053 0.00028 -0.00033
As3 -0.00029 0.00014 0.00003
As4 0.00026 -0.00013 -0.00002
As5 -0.00012 0.00012 0.00017
As6 -0.00008 -0.00009 -0.00020
As7 -0.00012 0.00017 0.00030
As8 0.00072 -0.00016 -0.00082
Rb1 0.00150 -0.00003 0.00008
Rb2 -0.00025 -0.00006 -0.00006
Rb3 -0.00005 0.00004 0.00027
Rb4 0.00025 -0.00014 -0.00015
Rb5 -0.00026 0.00014 0.00015
Rb6 0.00006 -0.00004 -0.00027
Rb7 -0.00030 0.00004 0.00005
Rb8 -0.00008 -0.00003 -0.00004
Rb9 0.00055 -0.00039 0.00015
Rb10 -0.00047 0.00034 -0.00064
Rb11 -0.00658 -0.00014 0.00122
Rb12 0.00010 0.00012 0.00007
Rb13 0.00375 -0.00008 -0.00027
Rb14 0.00191 -0.00004 -0.00040
Rb15 -0.00015 0.00005 0.00037
Rb16 -0.00008 0.00016 -0.00020
Sr1 0.00043 -0.00008 0.00006
Sr2 0.00039 -0.00010 0.00022
Sr3 -0.00031 0.00008 -0.00042
Sr4 -0.00047 0.00007 -0.00001
Sr5 0.00037 -0.00040 -0.00049
Sr6 0.00054 -0.00008 0.00039
Sr7 -0.00057 0.00006 -0.00040
Sr8 -0.00031 0.00048 0.00071
Sr9 0.00052 0.00084 -0.00001
Sr10 0.00039 0.00004 -0.00010
Sr11 -0.00039 -0.00003 0.00007
Sr12 -0.00047 -0.00088 0.00009
Sr13 0.00029 -0.00022 0.00063
Sr14 0.00018 -0.00046 0.00091
Sr15 -0.00012 0.00047 -0.00091
Sr16 -0.00031 0.00023 -0.00062

Rb11 moved by -0.01500 0.00004 -0.00001; energy -151296.457213
N1 0.00022 -0.00030 -0.00001
N2 -0.00012 0.00030 0.00004
N3 -0.00042 0.00031 -0.00060
N4 0.00039 -0.00028 0.00064
N5 -0.00005 -0.00020 -0.00014
N6 0.00010 0.00021 0.00011
N7 -0.00004 -0.00120 -0.00039
N8 0.00000 0.00121 0.00031
As1 0.00023 -0.00024 0.00038
As2 0.00010 0.00021 -0.00041
As3 -0.00028 0.00014 0.00001
As4 0.00030 -0.00015 -0.00002
As5 -0.00008 0.00014 0.00017
As6 0.00029 -0.00017 -0.00014
As7 -0.00014 0.00016 0.00023
As8 -0.00047 -0.00017 0.00036
Rb1 -0.00150 0.00014 0.00006
Rb2 -0.00016 -0.00005 -0.00007
Rb3 -0.00008 0.00005 0.00027
Rb4 0.00027 -0.00014 -0.00014
Rb5 -0.00026 0.00014 0.00014
Rb6 0.00007 -0.00005 -0.00027
Rb7 0.00072 0.00008 0.00010
Rb8 0.00008 -0.00011 -0.00010
Rb9 -0.00051 0.00023 0.00016
Rb10 -0.00034 0.00031 -0.00059
Rb11 0.00649 0.00020 -0.00091
Rb12 0.00006 0.00013 0.00009
Rb13 -0.00391 -0.00016 0.00006
Rb14 -0.00181 -0.00001 0.00005
Rb15 0.00096 -0.00071 0.00086
Rb16 0.00005 0.00002 -0.00011
Sr1 0.00045 -0.00005 0.00005
Sr2 0.00027 -0.00006 0.00060
Sr3 -0.00035 0.00008 -0.00040
Sr4 -0.00040 0.00005 -0.00009
Sr5 0.00039 -0.00038 -0.00056
Sr6 0.00061 -0.00005 0.00040
Sr7 -0.00059 0.00007 -0.00039
Sr8 -0.00045 0.00029 0.00034
Sr9 0.00054 0.00081 -0.00001
Sr10 0.00040 0.00002 -0.00005
Sr11 -0.00039 -0.00004 0.00008
Sr12 -0.00058 -0.00077 -0.00008
Sr13 0.00029 -0.00023 0.00064
Sr14 0.00008 -0.00051 0.00088
Sr15 -0.00014 0.00049 -0.00088
Sr16 -0.00027 0.00022 -0.00065

Rb11 moved by 0.00031 0.01500 0.00003; energy -151296.457206
N1 0.00017 -0.00027 -0.00006
N2 -0.00021 0.00041 -0.00020
N3 -0.00048 0.00023 -0.00067
N4 0.00037 -0.00031 0.00067
N5 -0.00001 -0.00023 -0.00020
N6 0.00009 0.00019 0.00038
N7 -0.00001 -0.00117 -0.00038
N8 0.00008 0.00127 0.00040
As1 0.00023 -0.00023 0.00039
As2 -0.00019 -0.00003 -0.00070
As3 -0.00029 0.00007 0.00004
As4 0.00030 -0.00040 -0.00005
As5 -0.00011 0.00014 0.00013
As6 0.00008 -0.00035 0.00001
As7 -0.00012 0.00019 0.00024
As8 0.00018 0.00065 -0.00141
Rb1 -0.00004 0.00126 -0.00015
Rb2 -0.00021 -0.00009 -0.00012
Rb3 -0.00007 -0.00023 0.00026
Rb4 0.00026 -0.00010 -0.00014
Rb5 -0.00026 0.00014 0.00011
Rb6 0.00007 -0.00001 -0.00025
Rb7 0.00019 0.00231 0.00172
Rb8 0.00005 0.00087 0.00071
Rb9 -0.00027 0.00064 0.00034
Rb10 -0.00040 0.00028 -0.00051
Rb11 -0.00037 -0.00741 0.00159
Rb12 0.00008 0.00007 0.00009
Rb13 0.00000 -0.00090 -0.00030
Rb14 0.00007 -0.00025 -0.00008
Rb15 0.00079 0.00227 -0.00136
Rb16 0.00004 0.00098 -0.00089
Sr1 0.00045 -0.00005 0.00004
Sr2 0.00027 -0.00016 0.00068
Sr3 -0.00034 0.00008 -0.00040
Sr4 -0.00042 0.00014 0.00000
Sr5 0.00039 -0.00038 -0.00050
Sr6 0.00055 -0.00001 0.00051
Sr7 -0.00058 0.00008 -0.00041
Sr8 -0.00031 0.00032 0.00076
Sr9 0.00051 0.00080 0.00002
Sr10 0.00041 0.00013 -0.00011
Sr11 -0.00037 -0.00002 0.00008
Sr12 -0.00058 -0.00089 -0.00021
Sr13 0.00027 -0.00024 0.00064
Sr14 0.00017 -0.00053 0.00081
Sr15 -0.00012 0.00047 -0.00086
Sr16 -0.00029 0.00030 -0.00065

Rb11 moved by -0.00031 -0.01500 -0.00003; energy -151296.457209
N1 0.00025 -0.00030 -0.00002
N2 -0.00020 0.00016 0.00029
N3 -0.00034 0.00033 -0.00066
N4 0.00045 -0.00025 0.00066
N5 -0.00008 -0.00017 -0.00008
N6 0.00000 0.00021 -0.00010
N7 -0.00006 -0.00125 -0.00039
N8 -0.00002 0.00115 0.00038
As1 0.00020 -0.00025 0.00036
As2 -0.00024 0.00051 -0.00004
As3 -0.00027 0.00021 0.00000
As4 0.00027 0.00011 0.00001
As5 -0.00009 0.00012 0.00021
As6 0.00012 0.00010 -0.00035
As7 -0.00014 0.00013 0.00029
As8 0.00008 -0.00099 0.00095
Rb1 0.00004 -0.00113 0.00029
Rb2 -0.00021 -0.00001 -0.00001
Rb3 -0.00006 0.00033 0.00028
Rb4 0.00026 -0.00018 -0.00015
Rb5 -0.00026 0.00014 0.00018
Rb6 0.00006 -0.00009 -0.00029
Rb7 0.00023 -0.00222 -0.00161
Rb8 -0.00006 -0.00100 -0.00083
Rb9 0.00030 -0.00080 -0.00004
Rb10 -0.00041 0.00037 -0.00072
Rb11 0.00027 0.00747 -0.00126
Rb12 0.00008 0.00017 0.00007
Rb13 -0.00016 0.00066 0.00015
Rb14 0.00003 0.00020 -0.00031
Rb15 0.00002 -0.00289 0.00255
Rb16 -0.00007 -0.00081 0.00060
Sr1 0.00042 -0.00008 0.00007
Sr2 0.00039 0.00000 0.00014
Sr3 -0.00032 0.00008 -0.00042
Sr4 -0.00045 -0.00002 -0.00012
Sr5 0.00037 -0.00040 -0.00055
Sr6 0.00060 -0.00012 0.00029
Sr7 -0.00057 0.00006 -0.00038
Sr8 -0.00045 0.00046 0.00029
Sr9 0.00055 0.00085 -0.00003
Sr10 0.00038 -0.00006 -0.00003
Sr11 -0.00041 -0.00005 0.00006
Sr12 -0.00048 -0.00076 0.00022
Sr13 0.00031 -0.00021 0.00064
Sr14 0.00008 -0.00044 0.00099
Sr15 -0.00014 0.00050 -0.00093
Sr16 -0.00029 0.00015 -0.00062

Rb11 moved by 0.00188 0.00153 0.01480; energy -151296.457091
N1 0.00045 -0.00051 -0.00028
N2 -0.00045 -0.00001 -0.00057
N3 0.00196 0.00234 -0.00099
N4 -0.00061 -0.00114 0.00059
N5 0.00006 -0.00035 -0.00029
N6 0.00009 0.00071 -0.00039
N7 0.00091 -0.00014 -0.00025
N8 -0.00224 -0.00093 0.00001
As1 0.00017 -0.00020 0.00058
As2 -0.00019 -0.00037 -0.00091
As3 -0.00024 0.00015 -0.00011
As4 0.00025 -0.00025 -0.00002
As5 -0.00014 -0.00005 0.00037
As6 0.00007 0.00050 -0.00052
As7 -0.00003 0.00025 0.00075
As8 -0.00058 -0.00111 0.01537
Rb1 0.00016 0.00043 -0.00038
Rb2 -0.00021 -0.00019 -0.00018
Rb3 -0.00006 0.00002 0.00010
Rb4 0.00025 -0.00014 -0.00010
Rb5 -0.00025 0.00016 0.00005
Rb6 0.00007 -0.00002 -0.00021
Rb7 0.00014 0.00210 0.00076
Rb8 0.00003 0.00081 0.00084
Rb9 0.00007 -0.00027 -0.00007
Rb10 -0.00043 0.00050 -0.00078
Rb11 0.00015 0.00063 -0.02189
Rb12 0.00012 0.00010 0.00015
Rb13 0.00025 -0.00043 0.00120
Rb14 0.00006 0.00007 0.00145
Rb15 0.00013 -0.00203 0.00093
Rb16 -0.00006 -0.00056 0.00060
Sr1 0.00040 -0.00005 0.00012
Sr2 -0.00015 -0.00028 0.00130
Sr3 -0.00020 0.00021 -0.00049
Sr4 -0.00033 0.00022 0.00008
Sr5 0.00018 -0.00027 -0.00104
Sr6 0.00045 0.00015 0.00062
Sr7 -0.00058 0.00004 -0.00025
Sr8 0.00027 0.00002 0.00175
Sr9 0.00030 0.00065 0.00000
Sr10 0.00027 -0.00014 0.00006
Sr11 -0.00037 0.00005 0.00013
Sr12 0.00004 -0.00065 0.00080
Sr13 0.00026 -0.00013 0.00055
Sr14 -0.00028 -0.00021 0.00198
Sr15 0.00003 0.00034 -0.00088
Sr16 -0.00019 -0.00001 -0.00054

Rb11 moved by -0.00188 -0.00153 -0.01480; energy -151296.457104
N1 -0.00003 -0.00006 0.00020
N2 0.00004 0.00058 0.00065
N3 -0.00280 -0.00179 -0.00033
N4 0.00142 0.00057 0.00074
N5 -0.00016 -0.00005 0.00002
N6 0.00000 -0.00031 0.00068
N7 -0.00097 -0.00228 -0.00053
N8 0.00232 0.00336 0.00077
As1 0.00026 -0.00028 0.00017
As2 -0.00024 0.00086 0.00017
As3 -0.00033 0.00013 0.00015
As4 0.00032 -0.00003 -0.00001
As5 -0.00006 0.00030 -0.00003
As6 0.00013 -0.00076 0.00018
As7 -0.00023 0.00008 -0.00022
As8 0.00089 0.00086 -0.01679
Rb1 -0.00016 -0.00029 0.00052
Rb2 -0.00020 0.00009 0.00004
Rb3 -0.00007 0.00008 0.00044
Rb4 0.00027 -0.00014 -0.00019
Rb5 -0.00026 0.00012 0.00024
Rb6 0.00006 -0.00007 -0.00033
Rb7 0.00028 -0.00201 -0.00062
Rb8 -0.00003 -0.00093 -0.00097
Rb9 -0.00004 0.00010 0.00037
Rb10 -0.00038 0.00015 -0.00045
Rb11 -0.00030 -0.00068 0.02314
Rb12 0.00004 0.00014 0.00002
Rb13 -0.00042 0.00019 -0.00136
Rb14 0.00005 -0.00011 -0.00183
Rb15 0.00068 0.00138 0.00030
Rb16 0.00003 0.00072 -0.00090
Sr1 0.00047 -0.00007 -0.00001
Sr2 0.00081 0.00013 -0.00049
Sr3 -0.00046 -0.00005 -0.00033
Sr4 -0.00055 -0.00009 -0.00019
Sr5 0.00058 -0.00051 -0.00001
Sr6 0.00071 -0.00029 0.00017
Sr7 -0.00057 0.00009 -0.00055
Sr8 -0.00104 0.00077 -0.00072
Sr9 0.00076 0.00100 -0.00002
Sr10 0.00051 0.00020 -0.00021
Sr11 -0.00042 -0.00012 0.00001
Sr12 -0.00110 -0.00101 -0.00080
Sr13 0.00032 -0.00031 0.00072
Sr14 0.00053 -0.00076 -0.00020
Sr15 -0.00029 0.00063 -0.00092
Sr16 -0.00040 0.00046 -0.00073

Rb12 moved by 0.01500 -0.00004 0.00001; energy -151296.457186
N1 -0.00036 -0.00022 -0.00016
N2 -0.00027 0.00050 -0.00060
N3 -0.00007 0.00012 -0.00073
N4 0.00042 -0.00145 0.00037
N5 -0.00031 -0.00019 -0.00015
N6 0.00004 0.00016 0.00018
N7 0.00194 -0.00038 -0.00007
N8 -0.00004 0.00117 0.00043
As1 0.00128 -0.00044 0.00037
As2 -0.00018 0.00024 -0.00050
As3 -0.00020 0.00012 0.00000
As4 0.00028 -0.00008 -0.00005
As5 0.00112 0.00010 0.00030
As6 0.00011 -0.00019 -0.00019
As7 -0.00114 0.00034 0.00106
As8 0.00018 -0.00025 -0.00029
Rb1 -0.00006 0.00007 0.00010
Rb2 0.00015 0.00000 -0.00007
Rb3 -0.00008 0.00004 0.00029
Rb4 0.00028 -0.00013 -0.00015
Rb5 -0.00026 0.00012 0.00015
Rb6 0.00007 -0.00005 -0.00029
Rb7 0.00022 0.00004 0.00010
Rb8 -0.00045 -0.00005 -0.00009
Rb9 -0.00003 -0.00009 0.00017
Rb10 0.00089 -0.00055 -0.00067
Rb11 -0.00003 0.00002 0.00023
Rb12 -0.01367 0.00030 -0.00027
Rb13 -0.00007 -0.00013 -0.00002
Rb14 0.00389 -0.00001 -0.00037
Rb15 0.00041 -0.00032 0.00063
Rb16 -0.00042 0.00035 -0.00002
Sr1 0.00048 -0.00015 0.00001
Sr2 0.00042 -0.00003 0.00049
Sr3 0.00166 0.00348 0.00299
Sr4 -0.00046 -0.00012 -0.00002
Sr5 0.00165 -0.00332 -0.00433
Sr6 0.00063 -0.00019 0.00036
Sr7 -0.00053 0.00013 -0.00037
Sr8 -0.00052 0.00062 0.00100
Sr9 0.00271 0.00366 -0.00385
Sr10 0.00041 0.00004 -0.00008
Sr11 -0.00035 -0.00016 0.00017
Sr12 -0.00051 -0.00081 -0.00001
Sr13 0.00038 -0.00017 0.00059
Sr14 0.00007 -0.00042 0.00078
Sr15 0.00066 -0.00197 0.00324
Sr16 -0.00032 0.00023 -0.00065

Rb12 moved by -0.01500 0.00004 -0.00001; energy -151296.457136
N1 0.00077 -0.00036 0.00008
N2 -0.00015 0.00007 0.00067
N3 -0.00077 0.00043 -0.00060
N4 0.00034 0.00083 0.00096
N5 0.00023 -0.00020 -0.00014
N6 0.00005 0.00024 0.00010
N7 -0.00195 -0.00198 -0.00070
N8 0.00012 0.00127 0.00035
As1 -0.00084 -0.00003 0.00039
As2 -0.00025 0.00023 -0.00025
As3 -0.00037 0.00016 0.00004
As4 0.00029 -0.00020 0.00001
As5 -0.00133 0.00016 0.00005
As6 0.00009 -0.00007 -0.00015
As7 0.00103 -0.00001 -0.00045
As8 0.00008 -0.00008 -0.00024
Rb1 0.00007 0.00007 0.00004
Rb2 -0.00056 -0.00010 -0.00006
Rb3 -0.00005 0.00005 0.00025
Rb4 0.00024 -0.00015 -0.00014
Rb5 -0.00026 0.00015 0.00013
Rb6 0.00006 -0.00005 -0.00025
Rb7 0.00020 0.00006 0.00004
Rb8 0.00045 -0.00010 -0.00004
Rb9 0.00006 -0.00009 0.00014
Rb10 -0.00170 0.00118 -0.00055
Rb11 -0.00007 0.00002 0.00016
Rb12 0.01369 -0.00008 0.00026
Rb13 -0.00009 -0.00011 -0.00014
Rb14 -0.00378 -0.00003 -0.00007
Rb15 0.00040 -0.00033 0.00059
Rb16 0.00039 -0.00016 -0.00028
Sr1 0.00039 0.00003 0.00010
Sr2 0.00025 -0.00013 0.00034
Sr3 -0.00233 -0.00328 -0.00378
Sr4 -0.00041 0.00024 -0.00009
Sr5 -0.00086 0.00257 0.00331
Sr6 0.00052 0.00005 0.00044
Sr7 -0.00063 0.00001 -0.00043
Sr8 -0.00025 0.00016 0.00007
Sr9 -0.00165 -0.00204 0.00388
Sr10 0.00037 0.00002 -0.00007
Sr11 -0.00044 0.00009 -0.00002
Sr12 -0.00055 -0.00084 0.00002
Sr13 0.00021 -0.00028 0.00068
Sr14 0.00019 -0.00055 0.00101
Sr15 -0.00095 0.00292 -0.00501
Sr16 -0.00026 0.00021 -0.00062

Rb12 moved by 0.00031 0.01500 0.00003; energy -151296.457134
N1 0.00027 -0.00071 -0.00032
N2 -0.00020 0.00024 0.00096
N3 -0.00092 -0.00004 -0.00092
N4 0.00126 0.00155 0.00002
N5 -0.00010 -0.00062 0.00035
N6 0.00009 0.00010 -0.00020
N7 -0.00102 -0.00085 0.00003
N8 0.00040 0.00220 0.00050
As1 0.00019 -0.00249 -0.00084
As2 -0.00025 0.00023 -0.00030
As3 -0.00022 -0.00070 0.00000
As4 0.00025 -0.00033 0.00002
As5 -0.00016 0.00139 0.00046
As6 0.00009 -0.00010 -0.00014
As7 -0.00033 0.00349 0.00012
As8 0.00011 0.00005 -0.00017
Rb1 0.00001 0.00002 -0.00014
Rb2 -0.00018 0.00038 -0.00023
Rb3 -0.00006 0.00008 0.00024
Rb4 0.00026 0.00022 -0.00015
Rb5 -0.00026 0.00020 0.00016
Rb6 0.00007 -0.00003 -0.00024
Rb7 0.00021 0.00005 0.00000
Rb8 0.00000 0.00200 -0.00183
Rb9 0.00002 -0.00012 0.00028
Rb10 -0.00121 0.00139 -0.00039
Rb11 -0.00006 -0.00002 0.00018
Rb12 -0.00005 -0.01388 0.00115
Rb13 -0.00009 -0.00018 -0.00016
Rb14 0.00017 -0.00081 -0.00043
Rb15 0.00040 -0.00033 0.00063
Rb16 0.00020 0.00219 0.00161
Sr1 0.00021 0.00018 0.00012
Sr2 0.00022 -0.00019 0.00039
Sr3 0.00273 0.00164 0.00343
Sr4 -0.00030 0.00036 -0.00050
Sr5 -0.00250 0.00071 0.00378
Sr6 0.00044 0.00009 0.00017
Sr7 -0.00050 0.00030 -0.00011
Sr8 -0.00020 0.00030 0.00005
Sr9 0.00389 0.00196 -0.00359
Sr10 0.00040 0.00017 -0.00004
Sr11 -0.00061 0.00043 -0.00015
Sr12 -0.00064 -0.00107 0.00024
Sr13 0.00048 0.00015 0.00042
Sr14 0.00021 -0.00070 0.00127
Sr15 -0.00243 0.00090 -0.00520
Sr16 -0.00030 0.00018 -0.00057

Rb12 moved by -0.00031 -0.01500 -0.00003; energy -151296.457181
N1 0.00014 0.00013 0.00023
N2 -0.00022 0.00033 -0.00088
N3 0.00009 0.00059 -0.00041
N4 -0.00049 -0.00215 0.00132
N5 0.00002 0.00023 -0.00063
N6 0.00000 0.00030 0.00048
N7 0.00100 -0.00152 -0.00082
N8 -0.00032 0.00023 0.00027
As1 0.00025 0.00209 0.00160
As2 -0.00018 0.00025 -0.00046
As3 -0.00035 0.00098 0.00003
As4 0.00032 0.00005 -0.00006
As5 -0.00005 -0.00140 -0.00005
As6 0.00012 -0.00015 -0.00020
As7 0.00006 -0.00316 0.00042
As8 0.00015 -0.00038 -0.00036
Rb1 -0.00001 0.00012 0.00027
Rb2 -0.00024 -0.00048 0.00009
Rb3 -0.00007 0.00001 0.00029
Rb4 0.00025 -0.00049 -0.00014
Rb5 -0.00025 0.00008 0.00012
Rb6 0.00006 -0.00006 -0.00030
Rb7 0.00021 0.00006 0.00014
Rb8 0.00000 -0.00211 0.00167
Rb9 0.00002 -0.00006 0.00003
Rb10 0.00040 -0.00075 -0.00084
Rb11 -0.00005 0.00007 0.00021
Rb12 0.00023 0.01431 -0.00116
Rb13 -0.00007 -0.00006 0.00001
Rb14 -0.00007 0.00076 0.00005
Rb15 0.00041 -0.00032 0.00060
Rb16 -0.00024 -0.00205 -0.00194
Sr1 0.00066 -0.00031 -0.00002
Sr2 0.00044 0.00003 0.00043
Sr3 -0.00335 -0.00148 -0.00422
Sr4 -0.00058 -0.00024 0.00040
Sr5 0.00324 -0.00151 -0.00480
Sr6 0.00072 -0.00022 0.00063
Sr7 -0.00065 -0.00016 -0.00069
Sr8 -0.00056 0.00048 0.00101
Sr9 -0.00286 -0.00030 0.00360
Sr10 0.00038 -0.00010 -0.00011
Sr11 -0.00018 -0.00051 0.00030
Sr12 -0.00042 -0.00058 -0.00023
Sr13 0.00011 -0.00061 0.00085
Sr14 0.00005 -0.00027 0.00053
Sr15 0.00218 0.00009 0.00343
Sr16 -0.00029 0.00026 -0.00070

Rb12 moved by 0.00188 0.00153 0.01480; energy -151296.457075
N1 0.00042 -0.00088 0.00008
N2 0.00021 0.00003 -0.00032
N3 0.00067 0.00146 -0.00072
N4 0.01212 0.01089 0.00175
N5 -0.00021 0.00006 -0.00015
N6 0.00013 0.00007 0.00009
N7 -0.01176 -0.01240 0.00143
N8 -0.00112 0.00028 0.00034
As1 0.00030 -0.00033 0.00096
As2 -0.00036 0.00005 -0.00018
As3 -0.00028 0.00005 -0.00003
As4 0.00028 -0.00023 0.00001
As5 0.00015 -0.00055 0.00139
As6 0.00010 -0.00024 -0.00030
As7 0.00009 0.00043 0.00237
As8 0.00035 0.00007 0.00003
Rb1 0.00002 0.00001 -0.00017
Rb2 -0.00019 -0.00007 -0.00009
Rb3 -0.00007 0.00006 0.00025
Rb4 0.00026 -0.00014 -0.00008
Rb5 -0.00026 0.00020 0.00012
Rb6 0.00006 -0.00006 -0.00025
Rb7 0.00020 0.00006 0.00001
Rb8 -0.00005 -0.00126 0.00046
Rb9 0.00000 -0.00008 0.00004
Rb10 -0.00040 0.00052 -0.00075
Rb11 -0.00006 0.00003 0.00025
Rb12 -0.00188 -0.00014 -0.01847
Rb13 -0.00002 -0.00021 -0.00010
Rb14 0.00037 -0.00032 0.00109
Rb15 0.00040 -0.00033 0.00060
Rb16 0.00008 0.00174 0.00068
Sr1 0.00054 0.00004 0.00005
Sr2 0.00006 -0.00037 0.00035
Sr3 0.00184 0.00243 0.00248
Sr4 -0.00059 0.00032 -0.00018
Sr5 -0.00192 0.00167 0.00193
Sr6 0.00060 0.00000 0.00045
Sr7 -0.00066 0.00015 -0.00038
Sr8 -0.00035 0.00026 -0.00156
Sr9 -0.00082 -0.00021 0.00153
Sr10 0.00041 0.00009 -0.00005
Sr11 -0.00045 -0.00004 0.00012
Sr12 -0.00029 -0.00079 0.00009
Sr13 0.00037 -0.00017 0.00067
Sr14 -0.00036 -0.00007 0.00104
Sr15 0.00236 -0.00235 0.00380
Sr16 -0.00031 0.00024 -0.00065

Rb12 moved by -0.00188 -0.00153 -0.01480; energy -151296.457177
N1 -0.00001 0.00030 -0.00015
N2 -0.00062 0.00054 0.00040
N3 -0.00147 -0.00087 -0.00061
N4 -0.01124 -0.01138 -0.00014
N5 0.00012 -0.00046 -0.00012
N6 -0.00004 0.00033 0.00020
N7 0.01163 0.00994 -0.00192
N8 0.00116 0.00211 0.00044
As1 0.00013 -0.00012 -0.00020
As2 -0.00008 0.00042 -0.00057
As3 -0.00029 0.00023 0.00007
As4 0.00028 -0.00006 -0.00005
As5 -0.00036 0.00078 -0.00105
As6 0.00011 -0.00002 -0.00004
As7 -0.00033 -0.00010 -0.00182
As8 -0.00008 -0.00039 -0.00057
Rb1 -0.00001 0.00013 0.00031
Rb2 -0.00022 -0.00005 -0.00004
Rb3 -0.00007 0.00004 0.00029
Rb4 0.00026 -0.00014 -0.00020
Rb5 -0.00026 0.00008 0.00017
Rb6 0.00007 -0.00004 -0.00029
Rb7 0.00021 0.00005 0.00013
Rb8 0.00005 0.00113 -0.00059
Rb9 0.00003 -0.00010 0.00027
Rb10 -0.00042 0.00014 -0.00047
Rb11 -0.00005 0.00001 0.00012
Rb12 0.00202 0.00033 0.01808
Rb13 -0.00014 -0.00003 -0.00006
Rb14 -0.00028 0.00028 -0.00147
Rb15 0.00041 -0.00032 0.00063
Rb16 -0.00012 -0.00158 -0.00098
Sr1 0.00034 -0.00016 0.00005
Sr2 0.00059 0.00020 0.00047
Sr3 -0.00248 -0.00225 -0.00331
Sr4 -0.00029 -0.00019 0.00007
Sr5 0.00265 -0.00243 -0.00300
Sr6 0.00055 -0.00013 0.00035
Sr7 -0.00049 -0.00002 -0.00042
Sr8 -0.00041 0.00051 0.00259
Sr9 0.00189 0.00187 -0.00158
Sr10 0.00037 -0.00003 -0.00009
Sr11 -0.00033 -0.00002 0.00002
Sr12 -0.00076 -0.00086 -0.00008
Sr13 0.00022 -0.00027 0.00060
Sr14 0.00061 -0.00089 0.00075
Sr15 -0.00258 0.00326 -0.00557
Sr16 -0.00028 0.00021 -0.00062

Sr1 moved by 0.01500 -0.00004 0.00001; energy -151296.456598
N1 0.02609 0.01511 -0.00402
N2 -0.00046 0.00013 0.00034
N3 0.00158 0.00137 -0.00056
N4 0.00028 -0.00070 0.00100
N5 0.00030 0.00079 0.00148
N6 -0.00537 0.00072 0.00370
N7 0.00025 -0.00100 -0.00027
N8 -0.00051 -0.00009 0.00076
As1 0.01533 -0.01089 -0.01136
As2 -0.00017 -0.00002 -0.00041
As3 0.01265 -0.00776 0.00631
As4 0.00039 0.00041 -0.00001
As5 -0.00007 0.00084 0.00001
As6 0.00072 0.00017 0.00018
As7 -0.00019 -0.00042 0.00007
As8 -0.00038 -0.00066 0.00008
Rb1 0.00000 0.00008 0.00001
Rb2 0.00142 0.00310 0.00588
Rb3 -0.00007 0.00004 0.00018
Rb4 0.00242 0.00257 -0.00302
Rb5 -0.00027 0.00009 0.00030
Rb6 0.00015 -0.00008 0.00008
Rb7 0.00020 0.00006 0.00007
Rb8 0.00006 -0.00007 -0.00016
Rb9 0.00002 -0.00009 0.00005
Rb10 -0.00032 0.00000 -0.00043
Rb11 -0.00006 0.00003 0.00016
Rb12 0.00012 -0.00011 0.00020
Rb13 -0.00011 0.00002 -0.00024
Rb14 0.00002 -0.00001 -0.00008
Rb15 0.00034 -0.00036 0.00037
Rb16 -0.00006 0.00005 0.00005
Sr1 -0.09121 -0.00517 0.01164
Sr2 0.00022 -0.00002 0.00036
Sr3 0.00377 0.00351 0.00055
Sr4 0.00002 0.00043 -0.00033
Sr5 -0.00450 0.00061 -0.00096
Sr6 0.00006 0.00049 0.00032
Sr7 0.03254 -0.00014 -0.00265
Sr8 -0.00017 0.00025 0.00065
Sr9 0.00038 0.00067 -0.00029
Sr10 0.00072 -0.00402 -0.00583
Sr11 -0.00050 -0.00153 -0.00059
Sr12 0.00166 -0.00219 0.00297
Sr13 -0.00038 -0.00067 -0.00073
Sr14 0.00136 0.00376 -0.00522
Sr15 0.00010 0.00019 -0.00127
Sr16 0.00163 0.00051 0.00069

Sr1 moved by -0.01500 0.00004 -0.00001; energy -151296.456545
N1 -0.02697 -0.01728 0.00427
N2 0.00004 0.00044 -0.00026
N3 -0.00242 -0.00081 -0.00078
N4 0.00054 0.00016 0.00033
N5 -0.00038 -0.00118 -0.00175
N6 0.00550 -0.00034 -0.00355
N7 -0.00033 -0.00142 -0.00050
N8 0.00060 0.00253 0.00003
As1 -0.01442 0.00993 0.01166
As2 -0.00026 0.00050 -0.00034
As3 -0.01356 0.00847 -0.00659
As4 0.00018 -0.00071 -0.00003
As5 -0.00014 -0.00058 0.00033
As6 -0.00051 -0.00042 -0.00051
As7 -0.00007 0.00075 0.00046
As8 0.00064 0.00035 -0.00061
Rb1 0.00000 0.00006 0.00013
Rb2 -0.00180 -0.00322 -0.00605
Rb3 -0.00006 0.00006 0.00035
Rb4 -0.00190 -0.00282 0.00269
Rb5 -0.00025 0.00019 -0.00001
Rb6 -0.00002 -0.00002 -0.00061
Rb7 0.00022 0.00005 0.00007
Rb8 -0.00006 -0.00007 0.00002
Rb9 0.00001 -0.00008 0.00025
Rb10 -0.00050 0.00064 -0.00080
Rb11 -0.00004 0.00001 0.00023
Rb12 0.00004 0.00035 -0.00004
Rb13 -0.00005 -0.00026 0.00009
Rb14 0.00008 -0.00004 -0.00031
Rb15 0.00047 -0.00029 0.00087
Rb16 0.00002 0.00013 -0.00035
Sr1 0.09337 0.00664 -0.01105
Sr2 0.00044 -0.00014 0.00046
Sr3 -0.00446 -0.00341 -0.00139
Sr4 -0.00090 -0.00031 0.00022
Sr5 0.00526 -0.00126 -0.00009
Sr6 0.00110 -0.00063 0.00047
Sr7 -0.03391 0.00028 0.00190
Sr8 -0.00059 0.00053 0.00040
Sr9 0.00068 0.00098 0.00028
Sr10 0.00010 0.00413 0.00571
Sr11 -0.00029 0.00145 0.00072
Sr12 -0.00275 0.00048 -0.00292
Sr13 0.00096 0.00018 0.00200
Sr14 -0.00105 -0.00477 0.00704
Sr15 -0.00036 0.00076 -0.00052
Sr16 -0.00223 -0.00002 -0.00194

Sr1 moved by 0.00031 0.01500 0.00003; energy -151296.456864
N1 0.01685 0.02660 -0.00247
N2 -0.00044 -0.00002 0.00037
N3 0.00567 0.00518 0.00049
N4 -0.00122 -0.00162 0.00137
N5 -0.00004 -0.00085 0.00014
N6 -0.00044 0.00154 0.00174
N7 0.00116 -0.00071 -0.00008
N8 -0.00553 -0.00690 0.00159
As1 -0.01059 0.01355 0.00916
As2 -0.00014 0.00007 -0.00070
As3 -0.00707 0.01257 -0.00777
As4 0.00031 0.00060 -0.00035
As5 0.00007 -0.00015 0.00061
As6 0.00024 0.00058 0.00053
As7 -0.00064 -0.00149 -0.00009
As8 -0.00042 -0.00097 -0.00011
Rb1 0.00001 0.00010 0.00025
Rb2 0.00296 0.00005 0.00507
Rb3 -0.00007 0.00003 0.00040
Rb4 0.00298 0.00063 -0.00284
Rb5 -0.00032 -0.00007 0.00034
Rb6 -0.00002 -0.00013 -0.00065
Rb7 0.00019 0.00012 0.00021
Rb8 -0.00005 -0.00005 0.00022
Rb9 0.00001 -0.00011 0.00008
Rb10 -0.00045 0.00064 -0.00072
Rb11 -0.00007 0.00004 0.00020
Rb12 -0.00001 0.00037 0.00017
Rb13 -0.00026 0.00019 0.00017
Rb14 0.00006 0.00006 -0.00005
Rb15 0.00049 -0.00033 0.00042
Rb16 0.00002 0.00016 -0.00030
Sr1 -0.00677 -0.08432 0.00149
Sr2 -0.00052 -0.00048 0.00050
Sr3 0.00324 0.00474 0.00014
Sr4 -0.00006 0.00050 -0.00036
Sr5 -0.00100 0.02416 -0.00349
Sr6 0.00020 0.00018 0.00039
Sr7 -0.00022 -0.00577 -0.00045
Sr8 0.00086 -0.00077 0.00046
Sr9 0.00030 0.00125 -0.00038
Sr10 -0.00127 -0.00008 0.00323
Sr11 -0.00133 -0.00037 0.00045
Sr12 -0.00050 0.00136 -0.00232
Sr13 0.00049 0.00676 0.00009
Sr14 0.00295 0.00277 -0.00540
Sr15 0.00011 0.00056 -0.00135
Sr16 0.00026 -0.00016 -0.00043

Sr1 moved by -0.00031 -0.01500 -0.00003; energy -151296.456384
N1 -0.01816 -0.02855 0.00276
N2 0.00003 0.00056 -0.00029
N3 -0.00659 -0.00471 -0.00184
N4 0.00206 0.00108 -0.00004
N5 -0.00002 0.00041 -0.00043
N6 0.00052 -0.00109 -0.00147
N7 -0.00127 -0.00173 -0.00071
N8 0.00568 0.00946 -0.00085
As1 0.01145 -0.01426 -0.00878
As2 -0.00029 0.00038 -0.00006
As3 0.00612 -0.01193 0.00753
As4 0.00025 -0.00089 0.00029
As5 -0.00028 0.00038 -0.00026
As6 -0.00004 -0.00080 -0.00085
As7 0.00042 0.00181 0.00064
As8 0.00068 0.00064 -0.00042
Rb1 -0.00001 0.00004 -0.00011
Rb2 -0.00337 -0.00011 -0.00521
Rb3 -0.00006 0.00006 0.00014
Rb4 -0.00245 -0.00094 0.00252
Rb5 -0.00020 0.00035 -0.00005
Rb6 0.00015 0.00004 0.00010
Rb7 0.00023 -0.00001 -0.00007
Rb8 0.00005 -0.00009 -0.00035
Rb9 0.00002 -0.00007 0.00022
Rb10 -0.00036 0.00001 -0.00051
Rb11 -0.00004 0.00001 0.00019
Rb12 0.00017 -0.00012 -0.00001
Rb13 0.00010 -0.00043 -0.00033
Rb14 0.00004 -0.00010 -0.00035
Rb15 0.00032 -0.00032 0.00081
Rb16 -0.00005 0.00001 -0.00001
Sr1 0.00929 0.08562 -0.00104
Sr2 0.00119 0.00034 0.00032
Sr3 -0.00395 -0.00460 -0.00099
Sr4 -0.00081 -0.00034 0.00025
Sr5 0.00180 -0.02537 0.00248
Sr6 0.00094 -0.00030 0.00042
Sr7 -0.00084 0.00583 -0.00037
Sr8 -0.00164 0.00157 0.00059
Sr9 0.00077 0.00043 0.00037
Sr10 0.00204 0.00011 -0.00334
Sr11 0.00055 0.00033 -0.00030
Sr12 -0.00058 -0.00303 0.00231
Sr13 0.00006 -0.00697 0.00116
Sr14 -0.00271 -0.00372 0.00721
Sr15 -0.00038 0.00043 -0.00044
Sr16 -0.00083 0.00058 -0.00083

Sr1 moved by 0.00188 0.00153 0.01480; energy -151296.456979
N1 0.00342 0.00302 0.00984
N2 -0.00049 0.00047 0.00023
N3 -0.00274 -0.00164 -0.00059
N4 -0.00138 -0.00241 0.00088
N5 0.00003 0.00099 0.00057
N6 0.00054 0.00034 -0.00049
N7 0.00198 0.00041 -0.00019
N8 0.00240 0.00491 0.00056
As1 -0.01025 0.00856 0.01230
As2 -0.00012 0.00017 -0.00028
As3 0.00701 -0.00725 0.00986
As4 0.00043 -0.00087 0.00005
As5 -0.00007 0.00064 0.00005
As6 -0.00010 -0.00029 -0.00498
As7 0.00003 -0.00040 0.00010
As8 0.00012 0.00054 -0.00040
Rb1 0.00000 0.00005 0.00006
Rb2 0.00601 0.00523 0.00784
Rb3 -0.00006 0.00009 0.00028
Rb4 -0.00239 -0.00251 0.00189
Rb5 -0.00026 0.00034 0.00006
Rb6 0.00017 -0.00029 0.00045
Rb7 0.00022 0.00004 0.00009
Rb8 -0.00010 0.00009 0.00057
Rb9 0.00000 -0.00009 0.00015
Rb10 -0.00034 0.00013 -0.00037
Rb11 -0.00005 0.00001 0.00026
Rb12 0.00003 0.00019 0.00010
Rb13 -0.00007 -0.00051 -0.00016
Rb14 0.00009 0.00005 -0.00005
Rb15 0.00034 -0.00039 0.00082
Rb16 -0.00004 0.00006 0.00005
Sr1 -0.00073 -0.00853 -0.04154
Sr2 0.00085 0.00024 0.00008
Sr3 -0.00015 0.00086 -0.00048
Sr4 -0.00062 -0.00014 -0.00027
Sr5 -0.00089 0.00353 -0.00410
Sr6 0.00084 -0.00035 -0.00010
Sr7 0.00219 -0.00148 -0.00787
Sr8 -0.00118 0.00097 0.00082
Sr9 0.00006 0.00030 -0.00035
Sr10 -0.00316 0.00527 0.00454
Sr11 0.00014 -0.00036 0.00023
Sr12 0.00190 -0.00485 0.00207
Sr13 -0.00050 -0.00053 0.00009
Sr14 -0.00488 -0.00774 0.00660
Sr15 0.00024 0.00010 -0.00135
Sr16 0.00155 0.00304 0.00209

Sr1 moved by -0.00188 -0.00153 -0.01480; energy -151296.456918
N1 -0.00284 -0.00343 -0.00990
N2 0.00007 0.00011 -0.00015
N3 0.00191 0.00221 -0.00074
N4 0.00219 0.00184 0.00045
N5 -0.00012 -0.00138 -0.00084
N6 -0.00046 0.00008 0.00078
N7 -0.00203 -0.00281 -0.00059
N8 -0.00233 -0.00248 0.00022
As1 0.01104 -0.00925 -0.01164
As2 -0.00031 0.00030 -0.00047
As3 -0.00777 0.00782 -0.00990
As4 0.00013 0.00057 -0.00009
As5 -0.00014 -0.00038 0.00029
As6 0.00030 0.00004 0.00459
As7 -0.00028 0.00072 0.00043
As8 0.00014 -0.00086 -0.00014
Rb1 0.00000 0.00009 0.00008
Rb2 -0.00652 -0.00542 -0.00805
Rb3 -0.00007 0.00001 0.00026
Rb4 0.00293 0.00226 -0.00217
Rb5 -0.00026 -0.00006 0.00023
Rb6 -0.00005 0.00020 -0.00099
Rb7 0.00020 0.00007 0.00005
Rb8 0.00010 -0.00023 -0.00071
Rb9 0.00003 -0.00009 0.00015
Rb10 -0.00047 0.00051 -0.00085
Rb11 -0.00005 0.00003 0.00014
Rb12 0.00013 0.00006 0.00006
Rb13 -0.00009 0.00027 0.00000
Rb14 0.00001 -0.00009 -0.00034
Rb15 0.00047 -0.00026 0.00041
Rb16 0.00001 0.00011 -0.00035
Sr1 0.00128 0.00812 0.04178
Sr2 -0.00019 -0.00040 0.00074
Sr3 -0.00047 -0.00067 -0.00034
Sr4 -0.00026 0.00027 0.00015
Sr5 0.00165 -0.00419 0.00306
Sr6 0.00031 0.00021 0.00089
Sr7 -0.00324 0.00160 0.00703
Sr8 0.00041 -0.00019 0.00023
Sr9 0.00099 0.00135 0.00033
Sr10 0.00387 -0.00514 -0.00462
Sr11 -0.00092 0.00030 -0.00009
Sr12 -0.00292 0.00314 -0.00203
Sr13 0.00108 0.00006 0.00117
Sr14 0.00507 0.00668 -0.00478
Sr15 -0.00049 0.00086 -0.00045
Sr16 -0.00209 -0.00255 -0.00331

Sr2 moved by 0.01500 -0.00004 0.00001; energy -151296.456532
N1 -0.00054 0.00034 -0.00183
N2 0.01228 0.00367 0.00052
N3 0.01195 0.00426 -0.00755
N4 -0.01091 -0.00615 0.00169
N5 0.00133 -0.00076 -0.00106
N6 0.00013 0.00170 -0.00070
N7 0.00612 0.00334 -0.00249
N8 0.02050 0.02108 -0.00190
As1 0.00045 -0.00053 -0.00011
As2 0.01237 -0.00979 0.00882
As3 -0.00025 0.00029 -0.00018
As4 0.00039 -0.00083 0.00040
As5 -0.00050 0.00003 -0.00016
As6 0.00020 0.00070 0.00044
As7 0.00047 0.00020 -0.00043
As8 0.01206 -0.00915 -0.00779
Rb1 0.00001 0.00004 -0.00014
Rb2 -0.00017 -0.00006 0.00009
Rb3 -0.00007 0.00005 0.00004
Rb4 0.00024 -0.00018 -0.00005
Rb5 -0.00019 -0.00001 -0.00002
Rb6 0.00007 -0.00002 -0.00015
Rb7 0.00116 0.00381 -0.00548
Rb8 -0.00001 -0.00007 0.00011
Rb9 0.00000 -0.00013 -0.00014
Rb10 -0.00040 0.00037 -0.00050
Rb11 0.00001 -0.00004 -0.00030
Rb12 0.00016 0.00001 -0.00019
Rb13 0.00191 0.00288 0.00155
Rb14 0.00007 -0.00003 -0.00006
Rb15 0.00048 -0.00046 0.00033
Rb16 -0.00003 0.00008 -0.00002
Sr1 0.00032 -0.00091 0.00068
Sr2 -0.10054 -0.01941 0.00574
Sr3 0.00243 0.00004 0.00142
Sr4 0.00366 0.00354 -0.00078
Sr5 -0.00164 0.00239 0.00164
Sr6 -0.00440 0.00147 0.00056
Sr7 -0.00028 -0.00014 -0.00009
Sr8 0.02961 0.00212 0.00432
Sr9 0.00010 -0.00100 -0.00263
Sr10 0.00008 -0.00026 0.00009
Sr11 -0.00014 0.00046 0.00049
Sr12 -0.00183 -0.00298 0.00005
Sr13 0.00013 -0.00015 0.00059
Sr14 0.00019 -0.00181 0.00072
Sr15 0.00295 0.00222 0.00493
Sr16 0.00005 -0.00020 -0.00047

Sr2 moved by -0.01500 0.00004 -0.00001; energy -151296.456489
N1 0.00096 -0.00091 0.00176
N2 -0.01373 -0.00417 -0.00071
N3 -0.01145 -0.00260 0.00561
N4 0.01186 0.00568 -0.00031
N5 -0.00142 0.00036 0.00078
N6 -0.00003 -0.00128 0.00098
N7 -0.00630 -0.00588 0.00176
N8 -0.02032 -0.01839 0.00266
As1 -0.00002 0.00006 0.00086
As2 -0.01238 0.00983 -0.00923
As3 -0.00032 -0.00001 0.00021
As4 0.00019 0.00056 -0.00044
As5 0.00029 0.00022 0.00050
As6 -0.00001 -0.00094 -0.00078
As7 -0.00073 0.00013 0.00094
As8 -0.01207 0.00924 0.00759
Rb1 -0.00001 0.00010 0.00027
Rb2 -0.00025 -0.00005 -0.00022
Rb3 -0.00006 0.00004 0.00049
Rb4 0.00028 -0.00010 -0.00023
Rb5 -0.00032 0.00029 0.00031
Rb6 0.00006 -0.00007 -0.00039
Rb7 -0.00070 -0.00371 0.00563
Rb8 0.00001 -0.00007 -0.00025
Rb9 0.00004 -0.00005 0.00044
Rb10 -0.00042 0.00028 -0.00072
Rb11 -0.00011 0.00008 0.00068
Rb12 0.00000 0.00024 0.00035
Rb13 -0.00208 -0.00310 -0.00169
Rb14 0.00003 -0.00001 -0.00032
Rb15 0.00033 -0.00020 0.00089
Rb16 0.00000 0.00010 -0.00029
Sr1 0.00055 0.00079 -0.00057
Sr2 0.10081 0.01889 -0.00478
Sr3 -0.00310 0.00011 -0.00223
Sr4 -0.00458 -0.00346 0.00068
Sr5 0.00242 -0.00319 -0.00270
Sr6 0.00554 -0.00145 0.00026
Sr7 -0.00088 0.00027 -0.00071
Sr8 -0.03055 -0.00126 -0.00334
Sr9 0.00096 0.00267 0.00261
Sr10 0.00070 0.00032 -0.00023
Sr11 -0.00065 -0.00052 -0.00034
Sr12 0.00078 0.00132 -0.00001
Sr13 0.00045 -0.00029 0.00068
Sr14 0.00005 0.00078 0.00109
Sr15 -0.00319 -0.00127 -0.00674
Sr16 -0.00063 0.00064 -0.00080

Sr2 moved by 0.00031 0.01500 0.00003; energy -151296.456282
N1 -0.00099 -0.00038 -0.00030
N2 0.00403 0.01362 0.00037
N3 0.00391 0.00913 -0.00788
N4 -0.00587 -0.00377 0.00010
N5 0.00111 -0.00421 -0.00488
N6 0.00011 0.00000 0.00012
N7 0.00553 0.00434 -0.00090
N8 0.02246 0.02078 -0.00077
As1 0.00047 -0.00043 -0.00004
As2 -0.00825 0.01256 -0.00609
As3 -0.00015 -0.00035 -0.00025
As4 -0.00032 -0.00256 0.00099
As5 -0.00042 -0.00023 -0.00059
As6 -0.00006 -0.00035 0.00010
As7 -0.00016 0.00102 -0.00051
As8 -0.00906 0.01834 0.01093
Rb1 -0.00005 -0.00001 -0.00065
Rb2 -0.00021 -0.00008 0.00008
Rb3 -0.00006 0.00015 -0.00022
Rb4 0.00023 -0.00003 0.00001
Rb5 -0.00028 0.00079 -0.00017
Rb6 0.00007 -0.00004 0.00003
Rb7 0.00358 0.00173 -0.00648
Rb8 0.00000 -0.00008 0.00006
Rb9 0.00003 -0.00002 0.00000
Rb10 -0.00045 0.00026 -0.00013
Rb11 -0.00007 -0.00006 -0.00001
Rb12 0.00014 0.00001 -0.00021
Rb13 0.00337 0.00143 0.00176
Rb14 0.00005 -0.00002 -0.00006
Rb15 0.00032 0.00016 0.00056
Rb16 -0.00002 0.00008 0.00024
Sr1 0.00049 -0.00049 0.00042
Sr2 -0.02131 -0.10781 0.00022
Sr3 -0.00031 0.00162 -0.00253
Sr4 0.00309 0.00472 -0.00020
Sr5 0.00027 0.00107 0.00145
Sr6 -0.00030 0.02528 0.00439
Sr7 -0.00057 0.00017 -0.00038
Sr8 -0.00186 -0.00438 0.00240
Sr9 -0.00382 0.00071 0.00476
Sr10 -0.00003 0.00022 0.00009
Sr11 0.00046 0.00118 0.00064
Sr12 -0.00279 -0.00250 -0.00068
Sr13 -0.00054 0.00042 0.00051
Sr14 0.00358 0.00770 -0.00145
Sr15 0.00450 0.00010 0.00556
Sr16 0.00014 0.00021 -0.00037

Sr2 moved by -0.00031 -0.01500 -0.00003; energy -151296.456622
N1 0.00139 -0.00021 0.00024
N2 -0.00548 -0.01390 -0.00053
N3 -0.00373 -0.00784 0.00606
N4 0.00671 0.00325 0.00121
N5 -0.00120 0.00387 0.00469
N6 0.00000 0.00040 0.00016
N7 -0.00559 -0.00679 0.00011
N8 -0.02211 -0.01823 0.00156
As1 -0.00004 -0.00004 0.00079
As2 0.00825 -0.01243 0.00567
As3 -0.00041 0.00064 0.00030
As4 0.00092 0.00229 -0.00106
As5 0.00022 0.00048 0.00093
As6 0.00025 0.00009 -0.00045
As7 -0.00010 -0.00070 0.00104
As8 0.00881 -0.01813 -0.01099
Rb1 0.00005 0.00015 0.00079
Rb2 -0.00020 -0.00003 -0.00022
Rb3 -0.00007 -0.00005 0.00076
Rb4 0.00028 -0.00025 -0.00030
Rb5 -0.00023 -0.00051 0.00046
Rb6 0.00006 -0.00005 -0.00057
Rb7 -0.00318 -0.00158 0.00666
Rb8 -0.00001 -0.00006 -0.00020
Rb9 0.00000 -0.00016 0.00031
Rb10 -0.00036 0.00039 -0.00110
Rb11 -0.00003 0.00010 0.00040
Rb12 0.00002 0.00023 0.00037
Rb13 -0.00350 -0.00169 -0.00189
Rb14 0.00005 -0.00002 -0.00033
Rb15 0.00049 -0.00081 0.00067
Rb16 -0.00001 0.00009 -0.00055
Sr1 0.00039 0.00036 -0.00031
Sr2 0.02171 0.10754 0.00054
Sr3 -0.00037 -0.00147 0.00168
Sr4 -0.00402 -0.00463 0.00012
Sr5 0.00050 -0.00185 -0.00248
Sr6 0.00146 -0.02583 -0.00366
Sr7 -0.00059 -0.00004 -0.00041
Sr8 0.00116 0.00515 -0.00131
Sr9 0.00491 0.00098 -0.00480
Sr10 0.00081 -0.00016 -0.00023
Sr11 -0.00125 -0.00126 -0.00050
Sr12 0.00172 0.00084 0.00070
Sr13 0.00113 -0.00088 0.00076
Sr14 -0.00328 -0.00840 0.00319
Sr15 -0.00480 0.00091 -0.00736
Sr16 -0.00073 0.00023 -0.00090

Sr2 moved by 0.00188 0.00153 0.01480; energy -151296.456883
N1 0.00016 0.00005 0.00060
N2 0.00578 0.00658 0.01291
N3 -0.01071 -0.01011 0.00959
N4 -0.00336 -0.00362 -0.00014
N5 -0.00019 -0.00299 -0.00094
N6 -0.00011 -0.00070 0.00076
N7 0.00406 0.00301 0.00019
N8 0.00279 0.00437 -0.00096
As1 0.00022 -0.00009 0.00052
As2 0.00933 -0.00667 0.01040
As3 -0.00032 -0.00015 0.00008
As4 0.00010 0.00012 0.00021
As5 -0.00014 -0.00032 0.00000
As6 0.00011 -0.00091 -0.00030
As7 0.00025 0.00068 -0.00313
As8 -0.00795 0.01110 0.01127
Rb1 0.00022 -0.00019 0.00091
Rb2 -0.00018 -0.00020 -0.00009
Rb3 -0.00010 0.00000 0.00048
Rb4 0.00026 -0.00010 -0.00015
Rb5 -0.00018 -0.00005 0.00031
Rb6 0.00007 -0.00005 -0.00028
Rb7 -0.00403 -0.00494 0.00443
Rb8 0.00000 -0.00009 -0.00007
Rb9 0.00005 -0.00006 0.00035
Rb10 -0.00039 0.00050 -0.00046
Rb11 -0.00023 0.00028 0.00101
Rb12 0.00017 0.00007 -0.00005
Rb13 0.00390 0.00414 0.00240
Rb14 0.00005 -0.00001 -0.00025
Rb15 0.00035 -0.00002 0.00097
Rb16 -0.00001 0.00009 -0.00016
Sr1 0.00038 -0.00012 -0.00016
Sr2 -0.00897 -0.01350 -0.05114
Sr3 0.00177 -0.00187 0.00100
Sr4 0.00139 0.00150 -0.00041
Sr5 -0.00124 -0.00104 0.00037
Sr6 0.00072 0.00522 -0.00425
Sr7 -0.00049 -0.00003 -0.00081
Sr8 0.00372 0.00064 -0.00399
Sr9 -0.00457 0.00297 0.00401
Sr10 0.00056 0.00025 -0.00028
Sr11 -0.00003 0.00033 -0.00009
Sr12 -0.00093 -0.00055 -0.00007
Sr13 0.00001 0.00015 0.00071
Sr14 0.00038 0.00001 -0.00113
Sr15 0.00780 0.00580 0.00642
Sr16 -0.00044 0.00049 -0.00059

Sr2 moved by -0.00188 -0.00153 -0.01480; energy -151296.456844
N1 0.00026 -0.00065 -0.00066
N2 -0.00640 -0.00623 -0.01276
N3 0.00995 0.01066 -0.01081
N4 0.00431 0.00319 0.00146
N5 0.00010 0.00265 0.00067
N6 0.00021 0.00109 -0.00049
N7 -0.00427 -0.00553 -0.00096
N8 -0.00283 -0.00204 0.00180
As1 0.00022 -0.00040 0.00024
As2 -0.00949 0.00691 -0.01105
As3 -0.00025 0.00043 -0.00004
As4 0.00048 -0.00040 -0.00025
As5 -0.00006 0.00058 0.00035
As6 0.00009 0.00065 -0.00005
As7 -0.00052 -0.00037 0.00374
As8 0.00794 -0.01110 -0.01170
Rb1 -0.00021 0.00032 -0.00076
Rb2 -0.00023 0.00010 -0.00006
Rb3 -0.00003 0.00009 0.00005
Rb4 0.00026 -0.00018 -0.00014
Rb5 -0.00034 0.00032 -0.00002
Rb6 0.00006 -0.00005 -0.00026
Rb7 0.00440 0.00500 -0.00432
Rb8 -0.00001 -0.00005 -0.00007
Rb9 -0.00001 -0.00011 -0.00005
Rb10 -0.00042 0.00015 -0.00077
Rb11 0.00012 -0.00023 -0.00061
Rb12 -0.00001 0.00017 0.00021
Rb13 -0.00400 -0.00432 -0.00254
Rb14 0.00005 -0.00003 -0.00015
Rb15 0.00046 -0.00063 0.00026
Rb16 -0.00002 0.00009 -0.00015
Sr1 0.00050 0.00000 0.00027
Sr2 0.00987 0.01358 0.05150
Sr3 -0.00251 0.00206 -0.00185
Sr4 -0.00227 -0.00140 0.00030
Sr5 0.00208 0.00029 -0.00147
Sr6 0.00042 -0.00527 0.00513
Sr7 -0.00067 0.00017 0.00001
Sr8 -0.00438 0.00008 0.00508
Sr9 0.00574 -0.00135 -0.00409
Sr10 0.00022 -0.00019 0.00014
Sr11 -0.00076 -0.00040 0.00024
Sr12 -0.00012 -0.00108 0.00008
Sr13 0.00059 -0.00060 0.00057
Sr14 -0.00014 -0.00098 0.00294
Sr15 -0.00824 -0.00494 -0.00832
Sr16 -0.00015 -0.00004 -0.00069

Sr5 moved by 0.01500 -0.00004 0.00001; energy -151296.456344
N1 0.01459 -0.00445 0.00053
N2 0.00151 -0.00121 0.00239
N3 0.00530 0.00519 -0.00178
N4 0.03753 0.01569 0.00242
N5 -0.00008 -0.00199 0.00062
N6 -0.00123 0.00130 0.00165
N7 -0.02131 -0.02869 0.00092
N8 -0.00067 -0.00070 0.00867
As1 0.00723 0.00555 -0.00371
As2 -0.00044 0.00076 0.00014
As3 -0.00015 0.00098 -0.00050
As4 0.00022 -0.00030 0.00031
As5 -0.00001 -0.00077 -0.00062
As6 0.00047 0.00017 0.00042
As7 0.00688 0.00298 0.00274
As8 -0.00063 -0.00023 0.00022
Rb1 0.00001 0.00008 -0.00017
Rb2 0.00088 -0.00300 0.00415
Rb3 -0.00007 0.00001 0.00007
Rb4 0.00035 -0.00013 0.00008
Rb5 -0.00024 0.00014 0.00000
Rb6 0.00005 -0.00005 0.00004
Rb7 0.00018 0.00005 -0.00019
Rb8 0.00009 -0.00002 0.00037
Rb9 0.00002 -0.00007 -0.00007
Rb10 -0.00029 0.00050 -0.00024
Rb11 -0.00006 0.00004 -0.00001
Rb12 0.00132 -0.00278 -0.00210
Rb13 -0.00022 0.00006 -0.00005
Rb14 0.00012 0.00005 0.00046
Rb15 0.00041 -0.00033 0.00040
Rb16 -0.00005 0.00016 0.00023
Sr1 -0.00445 -0.00150 -0.00049
Sr2 -0.00173 -0.00017 -0.00099
Sr3 0.02966 -0.00207 0.00007
Sr4 -0.00022 0.00132 -0.00102
Sr5 -0.08163 0.01314 -0.00659
Sr6 0.00013 0.00029 -0.00004
Sr7 0.00261 -0.00302 -0.00048
Sr8 0.00204 -0.00191 -0.00316
Sr9 0.00139 0.00483 -0.00001
Sr10 0.00011 -0.00062 -0.00051
Sr11 0.00007 0.00038 -0.00008
Sr12 0.00159 0.00080 0.00160
Sr13 -0.00008 0.00034 0.00048
Sr14 0.00094 -0.00374 -0.00608
Sr15 -0.00208 0.00293 0.00040
Sr16 -0.00006 0.00002 -0.00050

Sr5 moved by -0.01500 0.00004 -0.00001; energy -151296.456944
N1 -0.01504 0.00492 -0.00040
N2 -0.00191 0.00177 -0.00228
N3 -0.00591 -0.00437 0.00048
N4 -0.03580 -0.01669 -0.00088
N5 -0.00001 0.00158 -0.00089
N6 0.00131 -0.00092 -0.00136
N7 0.02121 0.02610 -0.00167
N8 0.00037 0.00295 -0.00786
As1 -0.00651 -0.00573 0.00429
As2 0.00001 -0.00028 -0.00089
As3 -0.00041 -0.00070 0.00054
As4 0.00035 0.00001 -0.00035
As5 -0.00020 0.00101 0.00096
As6 -0.00026 -0.00043 -0.00076
As7 -0.00749 -0.00294 -0.00248
As8 0.00088 -0.00008 -0.00075
Rb1 -0.00001 0.00006 0.00031
Rb2 -0.00126 0.00290 -0.00430
Rb3 -0.00006 0.00009 0.00047
Rb4 0.00017 -0.00015 -0.00037
Rb5 -0.00028 0.00014 0.00029
Rb6 0.00008 -0.00004 -0.00058
Rb7 0.00024 0.00006 0.00032
Rb8 -0.00009 -0.00012 -0.00050
Rb9 0.00001 -0.00011 0.00037
Rb10 -0.00053 0.00015 -0.00099
Rb11 -0.00004 0.00001 0.00040
Rb12 -0.00119 0.00301 0.00226
Rb13 0.00006 -0.00030 -0.00010
Rb14 -0.00002 -0.00009 -0.00084
Rb15 0.00040 -0.00032 0.00083
Rb16 0.00002 0.00002 -0.00053
Sr1 0.00533 0.00123 0.00059
Sr2 0.00235 -0.00002 0.00183
Sr3 -0.03049 0.00217 -0.00092
Sr4 -0.00065 -0.00118 0.00091
Sr5 0.08276 -0.01443 0.00547
Sr6 0.00102 -0.00043 0.00083
Sr7 -0.00379 0.00319 -0.00032
Sr8 -0.00280 0.00270 0.00412
Sr9 -0.00031 -0.00309 -0.00003
Sr10 0.00067 0.00068 0.00036
Sr11 -0.00085 -0.00043 0.00023
Sr12 -0.00261 -0.00241 -0.00154
Sr13 0.00066 -0.00078 0.00079
Sr14 -0.00067 0.00280 0.00791
Sr15 0.00183 -0.00194 -0.00221
Sr16 -0.00052 0.00043 -0.00077

Sr5 moved by 0.00031 0.01500 0.00003; energy -151296.456919
N1 -0.00636 0.01526 -0.00090
N2 -0.00198 0.00192 -0.00191
N3 -0.00179 -0.00068 -0.00920
N4 -0.02774 -0.01985 -0.00157
N5 -0.00032 -0.00002 -0.00007
N6 0.00168 -0.00103 -0.00197
N7 0.01820 0.03672 -0.00003
N8 0.00532 0.00720 0.00074
As1 0.00421 0.00754 -0.00268
As2 0.00000 -0.00023 -0.00080
As3 0.00016 -0.00218 0.00082
As4 0.00034 -0.00007 -0.00031
As5 0.00016 -0.00007 0.00075
As6 -0.00038 -0.00063 -0.00066
As7 0.00420 0.00883 0.00403
As8 0.00080 -0.00017 -0.00111
Rb1 0.00001 0.00005 0.00023
Rb2 -0.00285 0.00115 -0.00459
Rb3 -0.00006 0.00006 0.00056
Rb4 0.00030 0.00050 -0.00049
Rb5 -0.00029 0.00018 0.00030
Rb6 0.00007 0.00006 -0.00077
Rb7 0.00020 0.00004 0.00033
Rb8 0.00008 -0.00013 -0.00083
Rb9 0.00001 -0.00009 0.00050
Rb10 -0.00037 0.00068 -0.00078
Rb11 -0.00006 0.00003 0.00031
Rb12 -0.00284 0.00125 0.00236
Rb13 0.00015 -0.00021 -0.00023
Rb14 0.00015 -0.00009 -0.00056
Rb15 0.00034 -0.00034 0.00089
Rb16 -0.00001 0.00015 -0.00034
Sr1 0.00135 0.02486 0.00126
Sr2 0.00307 0.00131 -0.00077
Sr3 0.00201 -0.00478 0.00014
Sr4 -0.00058 -0.00107 0.00065
Sr5 0.01245 -0.08819 0.00461
Sr6 0.00088 -0.00046 0.00058
Sr7 -0.00377 0.00360 0.00082
Sr8 -0.00265 0.00233 0.00475
Sr9 -0.00178 0.00894 -0.00111
Sr10 0.00081 0.00081 0.00041
Sr11 -0.00082 0.00007 0.00026
Sr12 -0.00137 -0.00184 0.00169
Sr13 0.00072 -0.00038 0.00085
Sr14 -0.00299 0.00046 0.00802
Sr15 0.00211 -0.00178 -0.00332
Sr16 -0.00078 0.00027 -0.00089

Sr5 moved by -0.00031 -0.01500 -0.00003; energy -151296.456296
N1 0.00571 -0.01480 0.00105
N2 0.00157 -0.00135 0.00200
N3 0.00112 0.00160 0.00791
N4 0.02873 0.01931 0.00291
N5 0.00025 -0.00038 -0.00022
N6 -0.00158 0.00143 0.00226
N7 -0.01778 -0.04005 -0.00052
N8 -0.00550 -0.00499 0.00005
As1 -0.00345 -0.00767 0.00317
As2 -0.00043 0.00071 0.00005
As3 -0.00071 0.00246 -0.00076
As4 0.00022 -0.00022 0.00027
As5 -0.00037 0.00032 -0.00040
As6 0.00058 0.00038 0.00032
As7 -0.00478 -0.00876 -0.00370
As8 -0.00053 -0.00016 0.00058
Rb1 -0.00001 0.00009 -0.00009
Rb2 0.00242 -0.00128 0.00443
Rb3 -0.00007 0.00004 -0.00002
Rb4 0.00022 -0.00078 0.00020
Rb5 -0.00023 0.00010 -0.00001
Rb6 0.00006 -0.00016 0.00023
Rb7 0.00022 0.00006 -0.00019
Rb8 -0.00008 0.00000 0.00070
Rb9 0.00002 -0.00008 -0.00019
Rb10 -0.00044 -0.00003 -0.00045
Rb11 -0.00004 0.00002 0.00008
Rb12 0.00301 -0.00098 -0.00221
Rb13 -0.00031 -0.00003 0.00008
Rb14 -0.00005 0.00005 0.00018
Rb15 0.00047 -0.00031 0.00034
Rb16 -0.00002 0.00003 0.00003
Sr1 -0.00045 -0.02455 -0.00116
Sr2 -0.00244 -0.00150 0.00163
Sr3 -0.00261 0.00491 -0.00099
Sr4 -0.00030 0.00121 -0.00076
Sr5 -0.01120 0.08690 -0.00575
Sr6 0.00028 0.00033 0.00022
Sr7 0.00256 -0.00343 -0.00163
Sr8 0.00187 -0.00154 -0.00377
Sr9 0.00283 -0.00757 0.00110
Sr10 -0.00003 -0.00075 -0.00056
Sr11 0.00004 -0.00013 -0.00012
Sr12 0.00033 0.00021 -0.00166
Sr13 -0.00014 -0.00006 0.00042
Sr14 0.00320 -0.00146 -0.00620
Sr15 -0.00237 0.00275 0.00152
Sr16 0.00020 0.00017 -0.00039

Sr5 moved by 0.00188 0.00153 0.01480; energy -151296.456355
N1 -0.00488 0.00812 0.01040
N2 -0.00093 -0.00036 0.00004
N3 -0.03462 -0.03569 0.02075
N4 0.00342 -0.01032 0.00368
N5 0.00018 -0.00120 0.00034
N6 0.00021 0.00171 0.00124
N7 0.00899 -0.00219 0.00218
N8 0.03836 0.03384 0.02476
As1 -0.00107 -0.00162 0.00644
As2 0.00017 -0.00099 -0.00043
As3 -0.00005 0.00104 -0.00031
As4 0.00015 -0.00011 0.00027
As5 -0.00014 -0.00083 0.00015
As6 0.00005 0.00044 0.00039
As7 0.00508 0.00253 0.00796
As8 0.00084 -0.00052 0.00050
Rb1 0.00000 0.00011 -0.00032
Rb2 0.00346 -0.00462 0.00481
Rb3 -0.00007 0.00002 -0.00001
Rb4 0.00022 -0.00056 0.00020
Rb5 -0.00025 0.00007 -0.00003
Rb6 0.00007 -0.00009 0.00017
Rb7 0.00023 0.00016 -0.00017
Rb8 -0.00018 -0.00030 0.00113
Rb9 0.00000 -0.00013 -0.00026
Rb10 -0.00032 0.00061 -0.00019
Rb11 -0.00002 0.00005 -0.00034
Rb12 -0.00380 0.00417 0.00254
Rb13 0.00039 -0.00059 -0.00219
Rb14 0.00025 0.00021 0.00102
Rb15 0.00040 -0.00046 0.00028
Rb16 -0.00004 0.00016 0.00030
Sr1 -0.00053 -0.00070 -0.00312
Sr2 0.00252 0.00196 0.00057
Sr3 0.00748 0.00111 -0.00549
Sr4 -0.00030 0.00004 0.00019
Sr5 -0.01449 -0.00198 -0.08262
Sr6 0.00048 0.00006 0.00042
Sr7 -0.00073 -0.00041 -0.00067
Sr8 -0.00394 0.00462 0.00353
Sr9 -0.00129 0.00181 -0.00225
Sr10 0.00013 -0.00049 -0.00032
Sr11 0.00001 0.00015 -0.00005
Sr12 -0.00198 -0.00245 0.00038
Sr13 -0.00007 0.00009 0.00042
Sr14 -0.00413 0.00294 0.00668
Sr15 0.00077 0.00084 -0.00244
Sr16 -0.00003 -0.00027 -0.00054

Sr5 moved by -0.00188 -0.00153 -0.01480; energy -151296.456941
N1 0.00514 -0.00857 -0.01058
N2 0.00053 0.00092 0.00003
N3 0.03333 0.03556 -0.02078
N4 -0.00270 0.00945 -0.00246
N5 -0.00027 0.00082 -0.00062
N6 -0.00013 -0.00130 -0.00094
N7 -0.00884 -0.00005 -0.00305
N8 -0.03752 -0.03105 -0.02230
As1 0.00162 0.00123 -0.00573
As2 -0.00059 0.00145 -0.00034
As3 -0.00051 -0.00074 0.00034
As4 0.00042 -0.00017 -0.00031
As5 -0.00007 0.00109 0.00021
As6 0.00015 -0.00069 -0.00073
As7 -0.00566 -0.00254 -0.00765
As8 -0.00056 0.00019 -0.00103
Rb1 0.00000 0.00002 0.00045
Rb2 -0.00392 0.00457 -0.00495
Rb3 -0.00006 0.00007 0.00055
Rb4 0.00030 0.00028 -0.00049
Rb5 -0.00026 0.00020 0.00032
Rb6 0.00006 -0.00001 -0.00071
Rb7 0.00018 -0.00005 0.00031
Rb8 0.00018 0.00016 -0.00127
Rb9 0.00003 -0.00005 0.00057
Rb10 -0.00050 0.00003 -0.00105
Rb11 -0.00008 -0.00001 0.00073
Rb12 0.00400 -0.00396 -0.00239
Rb13 -0.00054 0.00034 0.00200
Rb14 -0.00015 -0.00026 -0.00143
Rb15 0.00042 -0.00019 0.00094
Rb16 0.00001 0.00001 -0.00061
Sr1 0.00137 0.00042 0.00321
Sr2 -0.00183 -0.00209 0.00027
Sr3 -0.00799 -0.00090 0.00467
Sr4 -0.00057 0.00009 -0.00029
Sr5 0.01518 0.00174 0.07910
Sr6 0.00067 -0.00020 0.00039
Sr7 -0.00039 0.00052 -0.00015
Sr8 0.00309 -0.00374 -0.00245
Sr9 0.00233 -0.00017 0.00223
Sr10 0.00065 0.00055 0.00017
Sr11 -0.00078 -0.00022 0.00019
Sr12 0.00091 0.00079 -0.00032
Sr13 0.00065 -0.00054 0.00085
Sr14 0.00429 -0.00385 -0.00481
Sr15 -0.00102 0.00011 0.00063
Sr16 -0.00055 0.00071 -0.00073

Sr6 moved by 0.01500 -0.00004 0.00001; energy -151296.456702
N1 0.00046 -0.00010 -0.00041
N2 0.01910 -0.00747 0.00199
N3 0.00015 0.00136 -0.00137
N4 -0.00190 -0.00182 0.00059
N5 0.01183 -0.00004 -0.00096
N6 -0.00045 -0.00069 -0.00144
N7 0.00147 0.00082 -0.00103
N8 -0.00047 0.00040 0.00040
As1 0.00016 0.00000 0.00050
As2 0.00706 0.00571 0.00489
As3 -0.00049 -0.00020 0.00008
As4 0.00975 0.00550 -0.00551
As5 -0.00049 -0.00020 -0.00035
As6 0.00037 -0.00089 -0.00013
As7 0.00037 0.00057 0.00001
As8 0.00033 0.00059 -0.00004
Rb1 0.00002 0.00008 -0.00006
Rb2 -0.00020 -0.00007 -0.00012
Rb3 0.00001 0.00009 -0.00002
Rb4 0.00028 -0.00012 -0.00042
Rb5 0.00048 -0.00195 0.00262
Rb6 0.00008 -0.00003 -0.00024
Rb7 0.00058 -0.00186 -0.00429
Rb8 -0.00001 -0.00008 -0.00006
Rb9 -0.00001 -0.00007 -0.00002
Rb10 -0.00040 0.00039 -0.00052
Rb11 -0.00008 0.00000 0.00007
Rb12 0.00013 -0.00002 0.00011
Rb13 -0.00003 -0.00004 -0.00018
Rb14 0.00006 -0.00003 -0.00020
Rb15 0.00048 -0.00006 0.00046
Rb16 -0.00002 0.00010 -0.00010
Sr1 -0.00009 -0.00043 0.00043
Sr2 -0.00466 -0.00099 0.00125
Sr3 -0.00003 0.00008 -0.00036
Sr4 0.03269 -0.00029 -0.00144
Sr5 -0.00006 -0.00008 -0.00060
Sr6 -0.08588 0.00348 -0.00288
Sr7 0.00003 -0.00056 -0.00028
Sr8 0.00279 -0.00283 0.00029
Sr9 0.00157 0.00419 -0.00631
Sr10 0.00010 0.00113 0.00088
Sr11 0.00169 0.00456 0.00734
Sr12 -0.00034 -0.00075 0.00042
Sr13 0.00092 -0.00222 -0.00351
Sr14 -0.00011 -0.00017 0.00137
Sr15 0.00358 -0.00674 0.00874
Sr16 -0.00082 0.00177 0.00043

Sr6 moved by -0.01500 0.00004 -0.00001; energy -151296.456519
N1 -0.00004 -0.00046 0.00033
N2 -0.02063 0.00938 -0.00195
N3 -0.00098 -0.00080 0.00004
N4 0.00271 0.00125 0.00075
N5 -0.01191 -0.00032 0.00074
N6 0.00054 0.00108 0.00171
N7 -0.00154 -0.00324 0.00025
N8 0.00054 0.00202 0.00038
As1 0.00027 -0.00047 0.00025
As2 -0.00724 -0.00500 -0.00539
As3 -0.00007 0.00047 -0.00004
As4 -0.00937 -0.00605 0.00576
As5 0.00028 0.00046 0.00069
As6 -0.00017 0.00064 -0.00022
As7 -0.00064 -0.00023 0.00052
As8 -0.00007 -0.00092 -0.00049
Rb1 -0.00001 0.00006 0.00021
Rb2 -0.00022 -0.00004 -0.00002
Rb3 -0.00014 0.00001 0.00056
Rb4 0.00024 -0.00016 0.00013
Rb5 -0.00102 0.00221 -0.00232
Rb6 0.00005 -0.00006 -0.00030
Rb7 -0.00014 0.00197 0.00444
Rb8 0.00001 -0.00006 -0.00008
Rb9 0.00005 -0.00010 0.00032
Rb10 -0.00041 0.00026 -0.00070
Rb11 -0.00002 0.00005 0.00032
Rb12 0.00003 0.00026 0.00004
Rb13 -0.00013 -0.00020 0.00002
Rb14 0.00004 -0.00002 -0.00019
Rb15 0.00033 -0.00058 0.00076
Rb16 -0.00002 0.00008 -0.00020
Sr1 0.00096 0.00029 -0.00032
Sr2 0.00529 0.00070 -0.00046
Sr3 -0.00063 0.00007 -0.00046
Sr4 -0.03377 0.00043 0.00143
Sr5 0.00082 -0.00070 -0.00045
Sr6 0.08831 -0.00505 0.00315
Sr7 -0.00118 0.00069 -0.00052
Sr8 -0.00360 0.00365 0.00077
Sr9 -0.00056 -0.00252 0.00625
Sr10 0.00067 -0.00100 -0.00102
Sr11 -0.00241 -0.00463 -0.00721
Sr12 -0.00072 -0.00090 -0.00040
Sr13 -0.00036 0.00178 0.00478
Sr14 0.00037 -0.00079 0.00042
Sr15 -0.00378 0.00776 -0.01060
Sr16 0.00025 -0.00130 -0.00168

Sr6 moved by 0.00031 0.01500 0.00003; energy -151296.456490
N1 0.00006 -0.00076 0.00018
N2 -0.00967 0.01965 -0.00123
N3 -0.00251 -0.00212 0.00067
N4 0.00249 0.00111 0.00143
N5 0.00079 0.01216 0.00125
N6 0.00004 -0.00035 0.00091
N7 -0.00197 -0.00367 -0.00021
N8 0.00118 0.00217 0.00024
As1 0.00029 -0.00061 0.00012
As2 0.00510 0.00867 0.00369
As3 0.00010 0.00031 -0.00024
As4 0.00570 0.01125 -0.00569
As5 -0.00020 0.00092 0.00044
As6 0.00020 -0.00025 0.00015
As7 -0.00054 -0.00046 0.00059
As8 0.00111 -0.00225 -0.00097
Rb1 0.00004 0.00010 0.00036
Rb2 -0.00021 0.00004 0.00004
Rb3 -0.00004 0.00000 0.00016
Rb4 0.00021 -0.00022 0.00022
Rb5 -0.00218 0.00057 -0.00227
Rb6 0.00006 -0.00005 -0.00012
Rb7 -0.00159 0.00007 0.00431
Rb8 0.00000 -0.00006 0.00005
Rb9 -0.00001 -0.00004 0.00010
Rb10 -0.00032 0.00025 -0.00067
Rb11 -0.00007 0.00007 0.00041
Rb12 -0.00004 0.00027 0.00014
Rb13 -0.00002 0.00011 -0.00003
Rb14 0.00005 -0.00001 -0.00022
Rb15 0.00045 -0.00010 0.00059
Rb16 -0.00002 0.00008 -0.00020
Sr1 0.00098 0.00015 -0.00031
Sr2 0.00178 0.02562 0.00294
Sr3 -0.00052 0.00019 -0.00049
Sr4 0.00005 -0.00571 -0.00104
Sr5 0.00073 -0.00079 -0.00040
Sr6 0.00351 -0.08514 0.00421
Sr7 -0.00118 0.00069 -0.00033
Sr8 -0.00343 0.00392 0.00008
Sr9 0.00488 0.00273 -0.00686
Sr10 -0.00032 0.00689 -0.00118
Sr11 0.00277 0.00069 0.00679
Sr12 -0.00072 -0.00030 -0.00045
Sr13 -0.00179 0.00059 0.00447
Sr14 0.00026 -0.00041 0.00037
Sr15 -0.00690 0.00447 -0.01072
Sr16 0.00142 -0.00043 -0.00129

Sr6 moved by -0.00031 -0.01500 -0.00003; energy -151296.456770
N1 0.00035 0.00021 -0.00026
N2 0.00797 -0.01811 0.00124
N3 0.00162 0.00265 -0.00198
N4 -0.00169 -0.00169 -0.00010
N5 -0.00094 -0.01259 -0.00146
N6 0.00006 0.00076 -0.00063
N7 0.00193 0.00126 -0.00057
N8 -0.00109 0.00026 0.00054
As1 0.00014 0.00014 0.00064
As2 -0.00530 -0.00804 -0.00419
As3 -0.00067 -0.00003 0.00029
As4 -0.00547 -0.01181 0.00595
As5 0.00000 -0.00067 -0.00010
As6 -0.00001 0.00001 -0.00050
As7 0.00028 0.00079 -0.00006
As8 -0.00081 0.00191 0.00042
Rb1 -0.00004 0.00004 -0.00022
Rb2 -0.00020 -0.00015 -0.00018
Rb3 -0.00009 0.00010 0.00039
Rb4 0.00030 -0.00006 -0.00052
Rb5 0.00167 -0.00026 0.00257
Rb6 0.00007 -0.00005 -0.00042
Rb7 0.00200 0.00001 -0.00417
Rb8 -0.00001 -0.00008 -0.00019
Rb9 0.00004 -0.00013 0.00020
Rb10 -0.00049 0.00040 -0.00055
Rb11 -0.00004 -0.00003 -0.00002
Rb12 0.00020 -0.00003 0.00001
Rb13 -0.00014 -0.00036 -0.00013
Rb14 0.00006 -0.00003 -0.00017
Rb15 0.00036 -0.00055 0.00065
Rb16 -0.00001 0.00010 -0.00010
Sr1 -0.00012 -0.00029 0.00042
Sr2 -0.00107 -0.02539 -0.00203
Sr3 -0.00013 -0.00003 -0.00033
Sr4 -0.00086 0.00589 0.00092
Sr5 0.00003 0.00000 -0.00064
Sr6 -0.00093 0.08399 -0.00397
Sr7 0.00004 -0.00057 -0.00047
Sr8 0.00263 -0.00312 0.00099
Sr9 -0.00380 -0.00113 0.00681
Sr10 0.00110 -0.00701 0.00105
Sr11 -0.00356 -0.00069 -0.00669
Sr12 -0.00035 -0.00136 0.00046
Sr13 0.00237 -0.00099 -0.00321
Sr14 0.00001 -0.00057 0.00142
Sr15 0.00659 -0.00356 0.00887
Sr16 -0.00202 0.00088 0.00003

Sr6 moved by 0.00188 0.00153 0.01480; energy -151296.456459
N1 0.00001 -0.00014 0.00047
N2 0.00075 0.00035 0.01652
N3 -0.00232 -0.00221 -0.00015
N4 -0.00094 -0.00111 0.00085
N5 0.00253 0.00015 0.03735
N6 0.00011 0.00147 0.00132
N7 0.00161 0.00040 0.00092
N8 0.00215 0.00329 0.00063
As1 0.00027 -0.00026 0.00041
As2 0.00364 0.00338 0.00777
As3 -0.00001 -0.00162 -0.00080
As4 -0.00157 -0.00140 0.00688
As5 -0.00007 0.00048 -0.00139
As6 0.00014 0.00052 -0.00008
As7 -0.00046 0.00157 -0.00050
As8 0.00027 -0.00083 -0.00021
Rb1 0.00001 0.00016 0.00099
Rb2 -0.00020 -0.00004 0.00003
Rb3 -0.00006 -0.00006 0.00115
Rb4 0.00026 0.00013 0.00016
Rb5 0.00282 -0.00361 0.00448
Rb6 0.00006 -0.00002 -0.00014
Rb7 -0.00418 0.00428 0.00690
Rb8 0.00000 -0.00010 0.00000
Rb9 0.00001 -0.00015 0.00037
Rb10 -0.00026 0.00014 0.00093
Rb11 -0.00006 0.00013 0.00041
Rb12 0.00004 -0.00010 0.00016
Rb13 -0.00004 0.00020 -0.00010
Rb14 0.00005 -0.00004 -0.00005
Rb15 0.00041 -0.00066 0.00087
Rb16 -0.00001 0.00010 0.00009
Sr1 0.00035 -0.00010 -0.00042
Sr2 0.00002 0.00635 -0.00438
Sr3 -0.00001 0.00010 -0.00086
Sr4 0.00153 -0.00055 -0.00749
Sr5 -0.00007 -0.00021 -0.00047
Sr6 -0.01300 -0.00395 -0.09890
Sr7 -0.00045 0.00012 -0.00112
Sr8 -0.00036 0.00156 0.00008
Sr9 -0.00522 -0.00494 0.00483
Sr10 0.00106 0.00026 -0.00201
Sr11 0.00630 0.00654 0.00922
Sr12 -0.00094 -0.00129 -0.00039
Sr13 -0.00404 0.00408 0.00731
Sr14 0.00049 -0.00096 0.00034
Sr15 0.00997 -0.01077 0.00863
Sr16 -0.00058 -0.00067 -0.00060

Sr6 moved by -0.00188 -0.00153 -0.01480; energy -151296.456541
N1 0.00041 -0.00043 -0.00056
N2 -0.00119 0.00027 -0.01654
N3 0.00150 0.00277 -0.00119
N4 0.00176 0.00055 0.00048
N5 -0.00253 -0.00065 -0.04136
N6 -0.00002 -0.00108 -0.00105
N7 -0.00167 -0.00282 -0.00171
N8 -0.00209 -0.00087 0.00014
As1 0.00016 -0.00021 0.00034
As2 -0.00369 -0.00258 -0.00818
As3 -0.00057 0.00192 0.00086
As4 0.00200 0.00094 -0.00678
As5 -0.00012 -0.00023 0.00176
As6 0.00006 -0.00078 -0.00027
As7 0.00020 -0.00126 0.00105
As8 -0.00001 0.00051 -0.00032
Rb1 -0.00001 -0.00002 -0.00085
Rb2 -0.00021 -0.00007 -0.00017
Rb3 -0.00007 0.00015 -0.00062
Rb4 0.00025 -0.00041 -0.00045
Rb5 -0.00330 0.00384 -0.00417
Rb6 0.00007 -0.00008 -0.00040
Rb7 0.00452 -0.00412 -0.00670
Rb8 0.00000 -0.00004 -0.00014
Rb9 0.00003 -0.00002 -0.00007
Rb10 -0.00056 0.00052 -0.00219
Rb11 -0.00004 -0.00009 -0.00002
Rb12 0.00013 0.00035 -0.00001
Rb13 -0.00012 -0.00044 -0.00006
Rb14 0.00006 -0.00001 -0.00034
Rb15 0.00040 0.00002 0.00036
Rb16 -0.00002 0.00007 -0.00039
Sr1 0.00052 -0.00003 0.00053
Sr2 0.00063 -0.00662 0.00515
Sr3 -0.00065 0.00006 0.00004
Sr4 -0.00228 0.00067 0.00740
Sr5 0.00083 -0.00057 -0.00058
Sr6 0.01388 0.00368 0.10336
Sr7 -0.00070 0.00001 0.00033
Sr8 -0.00038 -0.00079 0.00098
Sr9 0.00634 0.00665 -0.00487
Sr10 -0.00028 -0.00016 0.00189
Sr11 -0.00717 -0.00671 -0.00922
Sr12 -0.00012 -0.00036 0.00041
Sr13 0.00468 -0.00457 -0.00610
Sr14 -0.00024 -0.00001 0.00146
Sr15 -0.01039 0.01194 -0.01053
Sr16 0.00000 0.00112 -0.00067

Sr9 moved by 0.01500 -0.00004 0.00001; energy -151296.456382
N1 0.00056 0.00090 0.00140
N2 -0.00429 0.00022 0.00414
N3 0.00343 0.00522 -0.00049
N4 0.01904 0.02028 0.00258
N5 0.01257 0.00182 -0.00100
N6 -0.00012 0.00028 0.00060
N7 0.01131 0.00543 0.00609
N8 -0.00396 -0.00371 0.00037
As1 0.00017 0.00085 0.00005
As2 0.00023 0.00054 0.00070
As3 -0.00012 -0.00053 -0.00031
As4 -0.00014 -0.00106 0.00069
As5 0.01348 -0.00868 -0.00907
As6 0.00019 -0.00019 -0.00020
As7 0.01224 -0.00833 0.00738
As8 0.00001 0.00064 0.00007
Rb1 0.00001 0.00006 -0.00020
Rb2 -0.00012 -0.00038 0.00023
Rb3 -0.00007 0.00008 0.00010
Rb4 0.00030 -0.00032 0.00005
Rb5 -0.00026 0.00033 0.00004
Rb6 0.00004 -0.00008 -0.00004
Rb7 0.00015 -0.00001 -0.00035
Rb8 -0.00003 -0.00012 0.00027
Rb9 0.00003 -0.00008 -0.00001
Rb10 0.00204 0.00342 0.00585
Rb11 -0.00006 0.00000 -0.00003
Rb12 0.00226 0.00347 -0.00193
Rb13 -0.00007 -0.00023 0.00017
Rb14 0.00011 -0.00007 0.00038
Rb15 0.00038 -0.00030 0.00055
Rb16 0.00006 0.00011 0.00001
Sr1 0.00028 -0.00030 -0.00038
Sr2 -0.00009 -0.00441 -0.00430
Sr3 -0.00164 -0.00215 -0.00043
Sr4 0.00177 0.00003 0.00214
Sr5 0.00122 -0.00278 -0.00223
Sr6 0.00167 0.00424 -0.00602
Sr7 -0.00038 -0.00013 -0.00082
Sr8 0.00171 -0.00048 -0.00113
Sr9 -0.10251 -0.01944 -0.00525
Sr10 -0.00006 0.00030 -0.00041
Sr11 0.00393 0.00327 0.00118
Sr12 0.00037 -0.00036 -0.00003
Sr13 -0.00445 0.00098 0.00062
Sr14 -0.00045 0.00003 0.00065
Sr15 0.02911 0.00149 -0.00113
Sr16 0.00018 0.00017 -0.00059

Sr9 moved by -0.01500 0.00004 -0.00001; energy -151296.456603
N1 -0.00014 -0.00146 -0.00147
N2 0.00392 0.00035 -0.00416
N3 -0.00427 -0.00465 -0.00082
N4 -0.01802 -0.02052 -0.00124
N5 -0.01345 -0.00319 0.00091
N6 0.00021 0.00013 -0.00032
N7 -0.01042 -0.00681 -0.00635
N8 0.00402 0.00613 0.00041
As1 0.00025 -0.00131 0.00070
As2 -0.00066 -0.00006 -0.00144
As3 -0.00044 0.00081 0.00035
As4 0.00070 0.00079 -0.00073
As5 -0.01319 0.00848 0.00904
As6 0.00001 -0.00006 -0.00014
As7 -0.01281 0.00908 -0.00722
As8 0.00024 -0.00097 -0.00060
Rb1 -0.00001 0.00008 0.00033
Rb2 -0.00030 0.00027 -0.00037
Rb3 -0.00006 0.00002 0.00044
Rb4 0.00022 0.00004 -0.00034
Rb5 -0.00025 -0.00005 0.00025
Rb6 0.00009 -0.00002 -0.00049
Rb7 0.00027 0.00012 0.00050
Rb8 0.00003 -0.00002 -0.00040
Rb9 0.00001 -0.00010 0.00031
Rb10 -0.00282 -0.00279 -0.00712
Rb11 -0.00004 0.00004 0.00042
Rb12 -0.00211 -0.00320 0.00206
Rb13 -0.00010 -0.00001 -0.00033
Rb14 -0.00001 0.00003 -0.00077
Rb15 0.00043 -0.00035 0.00068
Rb16 -0.00009 0.00006 -0.00032
Sr1 0.00059 0.00017 0.00048
Sr2 0.00078 0.00428 0.00515
Sr3 0.00097 0.00229 -0.00040
Sr4 -0.00265 0.00006 -0.00221
Sr5 -0.00045 0.00191 0.00117
Sr6 -0.00046 -0.00441 0.00682
Sr7 -0.00076 0.00025 0.00002
Sr8 -0.00248 0.00130 0.00215
Sr9 0.10313 0.02058 0.00527
Sr10 0.00084 -0.00023 0.00026
Sr11 -0.00473 -0.00336 -0.00105
Sr12 -0.00143 -0.00129 0.00003
Sr13 0.00501 -0.00125 0.00067
Sr14 0.00071 -0.00100 0.00114
Sr15 -0.02955 -0.00044 -0.00058
Sr16 -0.00076 0.00027 -0.00068

Sr9 moved by 0.00031 0.01500 0.00003; energy -151296.456363
N1 0.00062 -0.00093 0.00056
N2 -0.00072 0.00141 0.00257
N3 -0.00110 0.00053 -0.00016
N4 0.02141 0.01877 0.00234
N5 0.00534 0.01347 -0.00086
N6 -0.00006 -0.00011 0.00053
N7 0.00435 0.01265 0.00521
N8 -0.00093 -0.00189 -0.00164
As1 -0.00001 -0.00028 0.00020
As2 -0.00002 0.00098 0.00132
As3 -0.00057 -0.00216 -0.00104
As4 -0.00038 -0.00108 0.00079
As5 -0.00745 0.01068 0.00531
As6 0.00022 -0.00038 -0.00004
As7 -0.00977 0.01653 -0.01047
As8 0.00038 0.00035 0.00001
Rb1 0.00001 0.00006 -0.00034
Rb2 -0.00027 0.00026 0.00010
Rb3 -0.00007 0.00006 -0.00008
Rb4 0.00021 0.00032 0.00023
Rb5 -0.00028 0.00034 0.00012
Rb6 0.00007 0.00002 0.00026
Rb7 0.00025 0.00000 -0.00036
Rb8 0.00003 0.00001 0.00012
Rb9 0.00002 -0.00006 0.00000
Rb10 0.00291 0.00016 0.00479
Rb11 -0.00004 0.00000 0.00002
Rb12 0.00298 0.00125 -0.00149
Rb13 -0.00006 -0.00037 -0.00001
Rb14 0.00000 -0.00009 0.00001
Rb15 0.00040 -0.00025 0.00051
Rb16 -0.00007 0.00009 0.00072
Sr1 0.00028 0.00033 -0.00051
Sr2 -0.00152 -0.00027 0.00276
Sr3 -0.00251 -0.00160 0.00030
Sr4 -0.00170 0.00230 -0.00411
Sr5 0.00441 0.00787 -0.00090
Sr6 0.00394 0.00190 -0.00620
Sr7 -0.00049 0.00058 -0.00094
Sr8 0.00126 -0.00067 -0.00125
Sr9 -0.02208 -0.10460 0.00017
Sr10 0.00001 0.00045 -0.00040
Sr11 0.00350 0.00432 0.00026
Sr12 -0.00005 -0.00050 0.00007
Sr13 -0.00080 0.02493 0.00140
Sr14 -0.00048 -0.00001 0.00085
Sr15 -0.00130 -0.00507 -0.00040
Sr16 0.00015 -0.00030 -0.00032

Sr9 moved by -0.00031 -0.01500 -0.00003; energy -151296.456578
N1 -0.00019 0.00038 -0.00064
N2 0.00031 -0.00084 -0.00250
N3 0.00021 -0.00007 -0.00119
N4 -0.02030 -0.01923 -0.00101
N5 -0.00655 -0.01498 0.00084
N6 0.00015 0.00053 -0.00026
N7 -0.00325 -0.01387 -0.00545
N8 0.00106 0.00438 0.00242
As1 0.00043 -0.00018 0.00056
As2 -0.00041 -0.00050 -0.00205
As3 0.00003 0.00246 0.00112
As4 0.00095 0.00079 -0.00084
As5 0.00763 -0.01071 -0.00526
As6 -0.00002 0.00014 -0.00032
As7 0.00904 -0.01577 0.01058
As8 -0.00012 -0.00067 -0.00055
Rb1 -0.00001 0.00008 0.00048
Rb2 -0.00015 -0.00037 -0.00024
Rb3 -0.00006 0.00004 0.00063
Rb4 0.00031 -0.00059 -0.00053
Rb5 -0.00024 -0.00006 0.00017
Rb6 0.00005 -0.00012 -0.00080
Rb7 0.00016 0.00011 0.00050
Rb8 -0.00003 -0.00015 -0.00026
Rb9 0.00001 -0.00012 0.00031
Rb10 -0.00372 0.00053 -0.00602
Rb11 -0.00006 0.00005 0.00037
Rb12 -0.00280 -0.00103 0.00163
Rb13 -0.00010 0.00013 -0.00015
Rb14 0.00010 0.00004 -0.00040
Rb15 0.00041 -0.00040 0.00073
Rb16 0.00004 0.00009 -0.00103
Sr1 0.00059 -0.00048 0.00062
Sr2 0.00218 0.00010 -0.00193
Sr3 0.00185 0.00175 -0.00112
Sr4 0.00084 -0.00216 0.00402
Sr5 -0.00359 -0.00838 -0.00013
Sr6 -0.00280 -0.00199 0.00702
Sr7 -0.00065 -0.00047 0.00014
Sr8 -0.00204 0.00146 0.00229
Sr9 0.02279 0.10606 -0.00021
Sr10 0.00077 -0.00039 0.00026
Sr11 -0.00435 -0.00442 -0.00015
Sr12 -0.00102 -0.00117 -0.00006
Sr13 0.00140 -0.02579 -0.00017
Sr14 0.00075 -0.00097 0.00094
Sr15 0.00111 0.00601 -0.00142
Sr16 -0.00074 0.00074 -0.00094

Sr9 moved by 0.00188 0.00153 0.01480; energy -151296.456841
N1 0.00044 0.00106 0.00104
N2 0.00164 0.00045 0.00097
N3 -0.00200 -0.00117 0.00020
N4 0.00632 0.00610 0.00029
N5 -0.00128 -0.00456 0.01165
N6 -0.00021 0.00042 0.00065
N7 0.01292 0.01193 0.01169
N8 0.00056 0.00002 -0.00051
As1 0.00010 0.00074 0.00019
As2 -0.00065 0.00044 -0.00429
As3 -0.00025 -0.00070 -0.00018
As4 0.00018 0.00026 0.00002
As5 -0.00743 0.00602 0.00930
As6 0.00018 -0.00015 -0.00006
As7 0.00903 -0.00911 0.01190
As8 0.00031 -0.00060 -0.00032
Rb1 0.00000 0.00006 0.00003
Rb2 -0.00012 -0.00029 0.00028
Rb3 -0.00007 0.00005 0.00028
Rb4 0.00021 0.00006 0.00004
Rb5 -0.00027 -0.00015 0.00013
Rb6 0.00009 0.00000 -0.00001
Rb7 0.00020 0.00002 0.00019
Rb8 -0.00003 -0.00012 0.00024
Rb9 0.00001 -0.00009 0.00013
Rb10 0.00594 0.00484 0.00670
Rb11 -0.00005 0.00004 0.00016
Rb12 -0.00317 -0.00281 0.00208
Rb13 -0.00009 0.00007 0.00002
Rb14 0.00013 -0.00025 0.00071
Rb15 0.00041 -0.00031 0.00063
Rb16 -0.00016 0.00036 0.00079
Sr1 0.00012 -0.00042 -0.00032
Sr2 -0.00252 0.00417 0.00399
Sr3 -0.00069 -0.00104 -0.00035
Sr4 0.00263 -0.00210 0.00174
Sr5 0.00090 -0.00095 -0.00290
Sr6 -0.00520 -0.00601 0.00527
Sr7 -0.00014 -0.00036 -0.00091
Sr8 0.00163 0.00183 0.00014
Sr9 -0.01981 -0.01235 -0.05065
Sr10 0.00047 0.00013 -0.00041
Sr11 -0.00051 0.00058 -0.00013
Sr12 -0.00040 -0.00067 -0.00027
Sr13 -0.00081 0.00492 -0.00316
Sr14 0.00015 -0.00045 0.00030
Sr15 0.00165 -0.00006 -0.00686
Sr16 -0.00035 0.00012 -0.00043

Sr9 moved by -0.00188 -0.00153 -0.01480; energy -151296.456876
N1 -0.00003 -0.00163 -0.00112
N2 -0.00206 0.00012 -0.00090
N3 0.00112 0.00164 -0.00155
N4 -0.00547 -0.00664 0.00094
N5 0.00122 0.00420 -0.01200
N6 0.00030 -0.00002 -0.00037
N7 -0.01262 -0.01398 -0.01243
N8 -0.00043 0.00246 0.00129
As1 0.00033 -0.00122 0.00057
As2 0.00021 0.00004 0.00346
As3 -0.00031 0.00097 0.00022
As4 0.00039 -0.00053 -0.00006
As5 0.00746 -0.00592 -0.00902
As6 0.00003 -0.00010 -0.00028
As7 -0.00956 0.00981 -0.01150
As8 -0.00005 0.00025 -0.00022
Rb1 0.00001 0.00007 0.00012
Rb2 -0.00030 0.00018 -0.00042
Rb3 -0.00006 0.00005 0.00026
Rb4 0.00031 -0.00034 -0.00033
Rb5 -0.00025 0.00042 0.00016
Rb6 0.00004 -0.00009 -0.00053
Rb7 0.00021 0.00009 -0.00004
Rb8 0.00003 -0.00002 -0.00038
Rb9 0.00002 -0.00008 0.00017
Rb10 -0.00685 -0.00426 -0.00798
Rb11 -0.00005 0.00001 0.00024
Rb12 0.00335 0.00308 -0.00191
Rb13 -0.00007 -0.00031 -0.00018
Rb14 -0.00003 0.00021 -0.00110
Rb15 0.00040 -0.00034 0.00060
Rb16 0.00014 -0.00019 -0.00110
Sr1 0.00075 0.00028 0.00043
Sr2 0.00312 -0.00425 -0.00309
Sr3 0.00003 0.00122 -0.00047
Sr4 -0.00345 0.00216 -0.00181
Sr5 -0.00015 0.00014 0.00185
Sr6 0.00627 0.00578 -0.00445
Sr7 -0.00101 0.00049 0.00011
Sr8 -0.00234 -0.00097 0.00093
Sr9 0.02049 0.01335 0.05099
Sr10 0.00032 -0.00006 0.00026
Sr11 -0.00025 -0.00064 0.00028
Sr12 -0.00066 -0.00099 0.00028
Sr13 0.00138 -0.00525 0.00445
Sr14 0.00012 -0.00052 0.00148
Sr15 -0.00182 0.00101 0.00503
Sr16 -0.00024 0.00033 -0.00084

Sr10 moved by 0.01500 -0.00004 0.00001; energy -151296.456649
N1 0.00205 -0.00157 -0.00079
N2 -0.00048 0.00169 -0.00085
N3 0.00033 0.00071 -0.00076
N4 -0.00036 -0.00093 0.00073
N5 -0.00082 -0.00007 -0.00166
N6 0.02706 0.01526 0.00429
N7 0.00064 -0.00037 -0.00043
N8 -0.00076 0.00042 0.00046
As1 -0.00029 -0.00051 -0.00012
As2 0.00004 0.00097 -0.00001
As3 -0.00005 0.00053 -0.00113
As4 0.01214 -0.00898 -0.00707
As5 0.00011 -0.00010 0.00036
As6 0.01306 -0.01164 0.01046
As7 -0.00005 0.00013 0.00020
As8 0.00020 -0.00077 0.00002
Rb1 -0.00002 0.00005 -0.00009
Rb2 -0.00019 0.00007 0.00007
Rb3 0.00000 0.00004 -0.00014
Rb4 0.00023 -0.00025 -0.00034
Rb5 0.00065 0.00284 0.00219
Rb6 0.00008 -0.00007 -0.00018
Rb7 0.00033 -0.00015 -0.00014
Rb8 -0.00001 -0.00008 -0.00002
Rb9 0.00004 -0.00014 0.00030
Rb10 -0.00038 0.00026 -0.00054
Rb11 -0.00006 0.00003 0.00007
Rb12 0.00010 0.00013 0.00009
Rb13 -0.00003 -0.00034 -0.00012
Rb14 0.00005 0.00000 -0.00017
Rb15 0.00042 0.00283 -0.00365
Rb16 -0.00001 0.00010 -0.00006
Sr1 0.00075 -0.00172 -0.00341
Sr2 0.00002 -0.00050 0.00066
Sr3 -0.00007 0.00093 -0.00016
Sr4 -0.00053 -0.00089 0.00060
Sr5 0.00010 0.00004 -0.00080
Sr6 0.00027 -0.00081 0.00120
Sr7 0.00149 0.00317 0.00582
Sr8 0.00008 -0.00005 0.00091
Sr9 0.00007 0.00045 0.00016
Sr10 -0.09063 -0.00185 -0.00758
Sr11 0.00174 -0.00152 0.00336
Sr12 0.00379 0.00298 -0.00107
Sr13 -0.00085 0.00025 0.00048
Sr14 -0.00465 -0.00005 0.00065
Sr15 0.00024 0.00019 -0.00064
Sr16 0.03417 -0.00071 -0.00119

Sr10 moved by -0.01500 0.00004 -0.00001; energy -151296.456502
N1 -0.00163 0.00098 0.00071
N2 0.00007 -0.00111 0.00092
N3 -0.00115 -0.00014 -0.00057
N4 0.00118 0.00037 0.00060
N5 0.00075 -0.00032 0.00139
N6 -0.02850 -0.01652 -0.00443
N7 -0.00070 -0.00204 -0.00035
N8 0.00082 0.00199 0.00031
As1 0.00073 0.00003 0.00087
As2 -0.00048 -0.00049 -0.00075
As3 -0.00050 -0.00025 0.00114
As4 -0.01186 0.00912 0.00736
As5 -0.00033 0.00035 -0.00002
As6 -0.01244 0.01094 -0.01044
As7 -0.00021 0.00020 0.00033
As8 0.00007 0.00045 -0.00055
Rb1 0.00002 0.00009 0.00023
Rb2 -0.00022 -0.00017 -0.00021
Rb3 -0.00014 0.00006 0.00066
Rb4 0.00029 -0.00003 0.00006
Rb5 -0.00118 -0.00254 -0.00188
Rb6 0.00005 -0.00003 -0.00035
Rb7 0.00009 0.00025 0.00028
Rb8 0.00000 -0.00006 -0.00011
Rb9 0.00000 -0.00003 0.00001
Rb10 -0.00043 0.00039 -0.00069
Rb11 -0.00005 0.00001 0.00032
Rb12 0.00006 0.00011 0.00006
Rb13 -0.00012 0.00009 -0.00003
Rb14 0.00005 -0.00004 -0.00022
Rb15 0.00044 -0.00347 0.00487
Rb16 -0.00002 0.00008 -0.00025
Sr1 0.00012 0.00159 0.00348
Sr2 0.00064 0.00033 0.00016
Sr3 -0.00059 -0.00076 -0.00066
Sr4 -0.00033 0.00099 -0.00069
Sr5 0.00066 -0.00082 -0.00025
Sr6 0.00085 0.00064 -0.00038
Sr7 -0.00261 -0.00304 -0.00663
Sr8 -0.00084 0.00082 0.00014
Sr9 0.00098 0.00120 -0.00018
Sr10 0.09294 0.00360 0.00714
Sr11 -0.00252 0.00145 -0.00323
Sr12 -0.00488 -0.00468 0.00110
Sr13 0.00145 -0.00070 0.00079
Sr14 0.00488 -0.00081 0.00114
Sr15 -0.00050 0.00077 -0.00116
Sr16 -0.03493 0.00115 -0.00003

Sr10 moved by 0.00031 0.01500 0.00003; energy -151296.456690
N1 0.00165 -0.00399 -0.00432
N2 0.00019 -0.00047 0.00001
N3 0.00195 0.00158 -0.00041
N4 0.00046 -0.00045 0.00102
N5 -0.00091 -0.00173 0.00089
N6 0.01596 0.02697 0.00313
N7 -0.00020 -0.00171 -0.00049
N8 -0.00215 -0.00155 -0.00011
As1 -0.00005 -0.00030 -0.00021
As2 -0.00029 -0.00007 -0.00040
As3 -0.00014 0.00150 0.00002
As4 -0.00717 0.01508 0.00859
As5 0.00020 -0.00014 0.00036
As6 -0.01066 0.01537 -0.00814
As7 -0.00007 -0.00054 0.00029
As8 -0.00030 -0.00184 0.00019
Rb1 0.00002 0.00013 0.00015
Rb2 -0.00023 -0.00011 0.00027
Rb3 -0.00011 -0.00003 0.00056
Rb4 0.00032 -0.00029 -0.00040
Rb5 0.00216 0.00187 0.00288
Rb6 0.00007 -0.00005 -0.00033
Rb7 0.00014 0.00048 0.00020
Rb8 -0.00002 -0.00007 0.00012
Rb9 -0.00006 -0.00012 -0.00024
Rb10 -0.00042 0.00030 -0.00074
Rb11 -0.00004 0.00012 0.00001
Rb12 0.00009 0.00026 0.00013
Rb13 -0.00020 0.00035 -0.00012
Rb14 0.00006 -0.00001 -0.00011
Rb15 0.00313 0.00177 -0.00524
Rb16 -0.00002 0.00007 -0.00025
Sr1 -0.00363 -0.00011 0.00578
Sr2 0.00003 0.00011 0.00066
Sr3 0.00016 0.00130 -0.00022
Sr4 -0.00194 -0.00028 -0.00015
Sr5 -0.00026 0.00041 -0.00105
Sr6 0.00165 0.00694 -0.00023
Sr7 0.00406 0.00075 0.00581
Sr8 0.00003 0.00048 0.00065
Sr9 0.00079 0.00124 0.00002
Sr10 -0.00377 -0.08615 -0.00787
Sr11 -0.00183 0.00123 -0.00283
Sr12 0.00287 0.00355 -0.00025
Sr13 0.00115 0.00130 -0.00044
Sr14 -0.00183 0.02122 0.00341
Sr15 -0.00046 0.00090 -0.00110
Sr16 -0.00039 -0.00529 0.00054

Sr10 moved by -0.00031 -0.01500 -0.00003; energy -151296.456533
N1 -0.00123 0.00349 0.00432
N2 -0.00058 0.00102 0.00007
N3 -0.00280 -0.00101 -0.00092
N4 0.00038 -0.00009 0.00031
N5 0.00082 0.00129 -0.00114
N6 -0.01743 -0.02768 -0.00322
N7 0.00011 -0.00074 -0.00029
N8 0.00223 0.00397 0.00088
As1 0.00048 -0.00018 0.00096
As2 -0.00015 0.00054 -0.00035
As3 -0.00041 -0.00121 0.00001
As4 0.00727 -0.01490 -0.00824
As5 -0.00041 0.00038 -0.00002
As6 0.01135 -0.01597 0.00817
As7 -0.00019 0.00086 0.00024
As8 0.00059 0.00151 -0.00074
Rb1 -0.00001 0.00001 -0.00001
Rb2 -0.00019 0.00000 -0.00041
Rb3 -0.00002 0.00013 -0.00002
Rb4 0.00019 0.00001 0.00011
Rb5 -0.00266 -0.00160 -0.00255
Rb6 0.00006 -0.00004 -0.00021
Rb7 0.00028 -0.00037 -0.00006
Rb8 0.00001 -0.00007 -0.00026
Rb9 0.00009 -0.00005 0.00053
Rb10 -0.00039 0.00035 -0.00049
Rb11 -0.00006 -0.00007 0.00038
Rb12 0.00007 -0.00001 0.00003
Rb13 0.00004 -0.00059 -0.00003
Rb14 0.00004 -0.00004 -0.00028
Rb15 -0.00234 -0.00239 0.00651
Rb16 -0.00001 0.00010 -0.00006
Sr1 0.00454 0.00000 -0.00569
Sr2 0.00063 -0.00026 0.00017
Sr3 -0.00084 -0.00115 -0.00059
Sr4 0.00105 0.00040 0.00005
Sr5 0.00105 -0.00121 0.00001
Sr6 -0.00051 -0.00688 0.00103
Sr7 -0.00525 -0.00056 -0.00663
Sr8 -0.00080 0.00031 0.00039
Sr9 0.00028 0.00043 -0.00003
Sr10 0.00598 0.08734 0.00730
Sr11 0.00102 -0.00130 0.00293
Sr12 -0.00397 -0.00521 0.00029
Sr13 -0.00054 -0.00173 0.00169
Sr14 0.00213 -0.02260 -0.00165
Sr15 0.00018 0.00008 -0.00069
Sr16 -0.00010 0.00569 -0.00181

Sr10 moved by 0.00188 0.00153 0.01480; energy -151296.456905
N1 0.00078 -0.00395 -0.00154
N2 -0.00057 -0.00013 0.00059
N3 -0.00084 -0.00031 -0.00044
N4 -0.00018 -0.00104 0.00100
N5 -0.00044 0.00133 -0.00047
N6 0.00781 0.00790 0.01174
N7 0.00061 -0.00056 -0.00022
N8 0.00049 0.00186 0.00085
As1 0.00023 -0.00073 -0.00003
As2 -0.00014 0.00003 -0.00033
As3 0.00003 0.00082 -0.00502
As4 -0.00598 0.00930 0.00999
As5 -0.00019 0.00027 0.00023
As6 0.01078 -0.00862 0.01138
As7 -0.00014 -0.00005 0.00016
As8 0.00009 0.00005 -0.00001
Rb1 0.00002 0.00009 0.00015
Rb2 -0.00020 0.00019 0.00021
Rb3 -0.00026 0.00031 0.00092
Rb4 0.00038 -0.00020 -0.00037
Rb5 0.00253 0.00400 0.00290
Rb6 0.00008 -0.00005 -0.00018
Rb7 0.00014 0.00028 0.00030
Rb8 0.00000 -0.00006 0.00002
Rb9 0.00022 -0.00028 0.00087
Rb10 -0.00039 0.00012 -0.00048
Rb11 -0.00008 -0.00001 0.00030
Rb12 0.00008 0.00017 0.00010
Rb13 0.00001 -0.00032 -0.00003
Rb14 0.00005 -0.00001 -0.00013
Rb15 -0.00328 -0.00575 0.00505
Rb16 -0.00002 0.00007 -0.00003
Sr1 -0.00558 0.00305 0.00514
Sr2 0.00042 0.00004 0.00022
Sr3 0.00016 0.00086 -0.00063
Sr4 -0.00124 0.00029 0.00022
Sr5 -0.00015 0.00023 -0.00085
Sr6 0.00158 -0.00058 -0.00151
Sr7 0.00728 0.00694 0.00857
Sr8 -0.00043 0.00053 0.00047
Sr9 0.00017 0.00050 -0.00024
Sr10 -0.01870 -0.01632 -0.04417
Sr11 0.00295 -0.00298 0.00246
Sr12 0.00146 0.00028 -0.00051
Sr13 -0.00239 -0.00149 0.00291
Sr14 -0.00073 0.00389 -0.00313
Sr15 0.00021 0.00017 -0.00123
Sr16 0.00339 -0.00014 -0.00519

Sr10 moved by -0.00188 -0.00153 -0.01480; energy -151296.456910
N1 -0.00035 0.00344 0.00147
N2 0.00015 0.00071 -0.00052
N3 0.00002 0.00088 -0.00089
N4 0.00101 0.00048 0.00033
N5 0.00036 -0.00175 0.00019
N6 -0.00789 -0.00767 -0.01137
N7 -0.00068 -0.00186 -0.00056
N8 -0.00044 0.00055 -0.00008
As1 0.00020 0.00026 0.00079
As2 -0.00029 0.00045 -0.00043
As3 -0.00060 -0.00055 0.00511
As4 0.00634 -0.00931 -0.00994
As5 -0.00002 -0.00003 0.00011
As6 -0.01026 0.00807 -0.01161
As7 -0.00012 0.00038 0.00037
As8 0.00018 -0.00038 -0.00052
Rb1 -0.00002 0.00005 -0.00002
Rb2 -0.00021 -0.00030 -0.00035
Rb3 0.00012 -0.00021 -0.00038
Rb4 0.00014 -0.00008 0.00008
Rb5 -0.00300 -0.00366 -0.00259
Rb6 0.00005 -0.00005 -0.00035
Rb7 0.00028 -0.00017 -0.00017
Rb8 -0.00001 -0.00008 -0.00016
Rb9 -0.00018 0.00010 -0.00056
Rb10 -0.00042 0.00053 -0.00075
Rb11 -0.00002 0.00005 0.00009
Rb12 0.00008 0.00007 0.00006
Rb13 -0.00017 0.00008 -0.00013
Rb14 0.00005 -0.00004 -0.00026
Rb15 0.00405 0.00505 -0.00383
Rb16 -0.00001 0.00011 -0.00027
Sr1 0.00655 -0.00323 -0.00509
Sr2 0.00024 -0.00021 0.00060
Sr3 -0.00083 -0.00070 -0.00018
Sr4 0.00038 -0.00017 -0.00032
Sr5 0.00092 -0.00102 -0.00019
Sr6 -0.00044 0.00041 0.00233
Sr7 -0.00857 -0.00693 -0.00950
Sr8 -0.00033 0.00024 0.00059
Sr9 0.00089 0.00115 0.00023
Sr10 0.01947 0.01659 0.04378
Sr11 -0.00377 0.00296 -0.00235
Sr12 -0.00251 -0.00192 0.00053
Sr13 0.00300 0.00108 -0.00165
Sr14 0.00098 -0.00478 0.00498
Sr15 -0.00047 0.00080 -0.00056
Sr16 -0.00385 0.00058 0.00394

Sr13 moved by 0.01500 -0.00004 0.00001; energy -151296.456648
N1 0.00058 -0.00179 0.00075
N2 -0.00108 0.00151 0.00031
N3 0.00044 0.00096 -0.00074
N4 -0.00008 -0.00078 0.00058
N5 0.02483 -0.01459 -0.00373
N6 0.00118 -0.00020 0.00152
N7 0.00090 -0.00056 -0.00018
N8 -0.00067 0.00036 0.00042
As1 0.00031 -0.00096 0.00001
As2 -0.00001 0.00058 0.00022
As3 0.01334 0.00912 0.00668
As4 0.00084 -0.00058 0.00128
As5 0.01234 0.01067 -0.00823
As6 -0.00021 0.00002 -0.00033
As7 -0.00009 0.00062 0.00002
As8 0.00003 -0.00014 -0.00019
Rb1 0.00000 0.00007 0.00000
Rb2 -0.00008 0.00018 0.00015
Rb3 -0.00006 0.00007 0.00015
Rb4 0.00190 -0.00282 -0.00208
Rb5 -0.00026 0.00024 0.00030
Rb6 0.00015 -0.00001 0.00018
Rb7 0.00022 -0.00007 -0.00007
Rb8 -0.00002 -0.00004 0.00010
Rb9 0.00000 -0.00009 0.00004
Rb10 0.00111 -0.00272 0.00297
Rb11 -0.00005 0.00000 0.00017
Rb12 0.00017 0.00030 0.00012
Rb13 -0.00011 -0.00012 -0.00009
Rb14 0.00003 -0.00002 -0.00009
Rb15 0.00039 -0.00025 0.00051
Rb16 0.00004 0.00017 -0.00026
Sr1 -0.00024 0.00017 -0.00069
Sr2 0.00017 -0.00092 0.00022
Sr3 0.00002 0.00051 -0.00065
Sr4 0.00150 0.00058 0.00150
Sr5 0.00002 0.00005 -0.00089
Sr6 0.00122 -0.00214 -0.00389
Sr7 -0.00111 0.00180 -0.00082
Sr8 -0.00015 -0.00011 0.00081
Sr9 -0.00421 -0.00031 -0.00042
Sr10 -0.00077 0.00089 -0.00273
Sr11 0.03405 -0.00086 -0.00056
Sr12 -0.00005 -0.00039 -0.00016
Sr13 -0.09058 0.00285 0.00879
Sr14 -0.00025 -0.00018 0.00066
Sr15 0.00255 -0.00149 -0.00046
Sr16 0.00175 0.00041 -0.00122

Sr13 moved by -0.01500 0.00004 -0.00001; energy -151296.456505
N1 -0.00016 0.00121 -0.00082
N2 0.00065 -0.00095 -0.00021
N3 -0.00127 -0.00041 -0.00059
N4 0.00091 0.00022 0.00075
N5 -0.02615 0.01564 0.00392
N6 -0.00110 0.00062 -0.00122
N7 -0.00098 -0.00186 -0.00060
N8 0.00075 0.00207 0.00036
As1 0.00011 0.00048 0.00074
As2 -0.00043 -0.00011 -0.00097
As3 -0.01429 -0.00933 -0.00695
As4 -0.00028 0.00030 -0.00132
As5 -0.01208 -0.00995 0.00826
As6 0.00041 -0.00026 -0.00003
As7 -0.00016 -0.00030 0.00051
As8 0.00023 -0.00018 -0.00034
Rb1 0.00000 0.00006 0.00014
Rb2 -0.00034 -0.00028 -0.00029
Rb3 -0.00007 0.00002 0.00039
Rb4 -0.00139 0.00252 0.00176
Rb5 -0.00026 0.00004 -0.00001
Rb6 -0.00002 -0.00008 -0.00071
Rb7 0.00019 0.00018 0.00021
Rb8 0.00002 -0.00010 -0.00024
Rb9 0.00003 -0.00009 0.00027
Rb10 -0.00190 0.00339 -0.00421
Rb11 -0.00005 0.00004 0.00022
Rb12 0.00000 -0.00006 0.00003
Rb13 -0.00005 -0.00012 -0.00007
Rb14 0.00007 -0.00002 -0.00030
Rb15 0.00042 -0.00040 0.00072
Rb16 -0.00008 0.00000 -0.00005
Sr1 0.00110 -0.00025 0.00078
Sr2 0.00049 0.00075 0.00060
Sr3 -0.00067 -0.00035 -0.00017
Sr4 -0.00236 -0.00043 -0.00158
Sr5 0.00075 -0.00083 -0.00016
Sr6 -0.00005 0.00204 0.00470
Sr7 -0.00004 -0.00166 -0.00001
Sr8 -0.00061 0.00089 0.00024
Sr9 0.00525 0.00182 0.00041
Sr10 0.00152 -0.00085 0.00260
Sr11 -0.03504 0.00083 0.00072
Sr12 -0.00100 -0.00127 0.00016
Sr13 0.09252 -0.00472 -0.00739
Sr14 0.00051 -0.00079 0.00113
Sr15 -0.00281 0.00249 -0.00133
Sr16 -0.00229 0.00002 -0.00005

Sr13 moved by 0.00031 0.01500 0.00003; energy -151296.456500
N1 -0.00013 -0.00046 0.00018
N2 0.00156 -0.00007 -0.00104
N3 -0.00059 0.00020 -0.00052
N4 0.00231 0.00143 0.00080
N5 -0.01552 0.02621 0.00307
N6 -0.00079 0.00092 0.00010
N7 -0.00279 -0.00434 -0.00139
N8 0.00010 0.00120 0.00038
As1 0.00026 -0.00037 0.00060
As2 -0.00075 0.00046 -0.00064
As3 0.00756 0.01365 0.00756
As4 0.00078 -0.00049 -0.00027
As5 0.01071 0.01474 -0.00749
As6 0.00025 0.00023 -0.00103
As7 0.00058 -0.00172 0.00085
As8 0.00016 -0.00006 -0.00025
Rb1 -0.00001 0.00006 0.00017
Rb2 -0.00016 0.00034 -0.00007
Rb3 -0.00006 0.00005 0.00027
Rb4 -0.00221 0.00136 0.00198
Rb5 -0.00016 0.00019 -0.00009
Rb6 0.00018 -0.00009 0.00001
Rb7 0.00017 0.00006 0.00015
Rb8 -0.00001 0.00000 -0.00006
Rb9 0.00001 -0.00007 0.00017
Rb10 -0.00328 0.00185 -0.00446
Rb11 -0.00004 0.00000 0.00029
Rb12 0.00014 0.00050 0.00009
Rb13 -0.00007 -0.00016 -0.00006
Rb14 0.00005 0.00005 -0.00044
Rb15 0.00039 -0.00034 0.00077
Rb16 0.00006 0.00006 -0.00059
Sr1 0.00000 0.00671 -0.00092
Sr2 0.00040 0.00055 0.00071
Sr3 -0.00075 0.00009 -0.00009
Sr4 -0.00012 -0.00029 0.00283
Sr5 0.00094 -0.00056 -0.00026
Sr6 -0.00144 0.00072 0.00488
Sr7 0.00095 -0.00058 -0.00144
Sr8 -0.00058 0.00043 0.00005
Sr9 0.00164 0.02635 0.00236
Sr10 0.00084 0.00155 -0.00163
Sr11 -0.00056 -0.00550 0.00036
Sr12 -0.00057 -0.00134 -0.00005
Sr13 0.00261 -0.08832 -0.00645
Sr14 0.00023 -0.00086 0.00065
Sr15 -0.00225 0.00347 -0.00002
Sr16 -0.00005 0.00219 -0.00002

Sr13 moved by -0.00031 -0.01500 -0.00003; energy -151296.456714
N1 0.00056 -0.00010 -0.00027
N2 -0.00198 0.00064 0.00115
N3 -0.00024 0.00035 -0.00080
N4 -0.00149 -0.00198 0.00053
N5 0.01403 -0.02554 -0.00290
N6 0.00087 -0.00050 0.00019
N7 0.00270 0.00190 0.00061
N8 -0.00003 0.00123 0.00040
As1 0.00016 -0.00011 0.00016
As2 0.00032 0.00000 -0.00011
As3 -0.00862 -0.01380 -0.00785
As4 -0.00022 0.00020 0.00022
As5 -0.01039 -0.01411 0.00748
As6 -0.00005 -0.00047 0.00069
As7 -0.00081 0.00204 -0.00030
As8 0.00010 -0.00026 -0.00028
Rb1 0.00002 0.00007 -0.00003
Rb2 -0.00025 -0.00045 -0.00008
Rb3 -0.00007 0.00005 0.00028
Rb4 0.00275 -0.00163 -0.00230
Rb5 -0.00036 0.00009 0.00039
Rb6 -0.00005 0.00000 -0.00055
Rb7 0.00024 0.00005 -0.00001
Rb8 0.00001 -0.00014 -0.00008
Rb9 0.00002 -0.00010 0.00014
Rb10 0.00245 -0.00122 0.00321
Rb11 -0.00006 0.00004 0.00010
Rb12 0.00002 -0.00026 0.00007
Rb13 -0.00009 -0.00008 -0.00010
Rb14 0.00005 -0.00010 0.00005
Rb15 0.00042 -0.00031 0.00046
Rb16 -0.00010 0.00012 0.00030
Sr1 0.00085 -0.00705 0.00103
Sr2 0.00026 -0.00071 0.00011
Sr3 0.00009 0.00007 -0.00073
Sr4 -0.00072 0.00046 -0.00293
Sr5 -0.00016 -0.00023 -0.00079
Sr6 0.00256 -0.00086 -0.00408
Sr7 -0.00211 0.00071 0.00064
Sr8 -0.00019 0.00035 0.00099
Sr9 -0.00054 -0.02427 -0.00237
Sr10 -0.00008 -0.00150 0.00151
Sr11 -0.00011 0.00548 -0.00023
Sr12 -0.00049 -0.00032 0.00006
Sr13 -0.00073 0.08667 0.00791
Sr14 0.00003 -0.00012 0.00114
Sr15 0.00197 -0.00251 -0.00179
Sr16 -0.00053 -0.00179 -0.00124

Sr13 moved by 0.00188 0.00153 0.01480; energy -151296.457045
N1 0.00060 -0.00094 0.00006
N2 0.00066 0.00075 0.00024
N3 0.00024 0.00085 -0.00070
N4 -0.00046 -0.00098 0.00082
N5 -0.00209 0.00458 0.01051
N6 -0.00018 -0.00064 -0.00049
N7 0.00049 -0.00038 -0.00029
N8 -0.00061 0.00055 0.00031
As1 0.00021 -0.00034 0.00043
As2 -0.00034 0.00085 -0.00032
As3 0.00835 0.00962 0.01045
As4 0.00090 -0.00003 0.00037
As5 -0.00525 -0.00410 0.00756
As6 0.00005 -0.00100 0.00008
As7 0.00008 0.00038 0.00045
As8 0.00006 -0.00023 -0.00025
Rb1 0.00001 0.00005 -0.00010
Rb2 -0.00012 0.00018 0.00013
Rb3 -0.00006 0.00006 0.00004
Rb4 -0.00208 0.00242 0.00112
Rb5 -0.00018 0.00005 -0.00073
Rb6 0.00043 0.00035 0.00076
Rb7 0.00019 -0.00004 -0.00005
Rb8 -0.00001 -0.00004 0.00005
Rb9 0.00001 -0.00009 0.00000
Rb10 0.00301 -0.00401 0.00296
Rb11 -0.00005 0.00002 0.00012
Rb12 0.00005 -0.00003 0.00014
Rb13 -0.00010 -0.00006 -0.00010
Rb14 0.00006 -0.00003 -0.00011
Rb15 0.00042 -0.00024 0.00047
Rb16 -0.00039 -0.00027 0.00078
Sr1 -0.00104 0.00018 -0.00047
Sr2 0.00027 -0.00024 0.00050
Sr3 -0.00017 0.00039 -0.00040
Sr4 0.00116 0.00028 0.00298
Sr5 0.00024 -0.00014 -0.00076
Sr6 -0.00368 0.00366 0.00718
Sr7 0.00055 -0.00047 -0.00059
Sr8 -0.00024 0.00009 0.00061
Sr9 0.00003 0.00401 -0.00373
Sr10 0.00012 -0.00078 0.00186
Sr11 0.00334 0.00049 -0.00461
Sr12 -0.00043 -0.00053 0.00015
Sr13 -0.00276 -0.01568 -0.03963
Sr14 0.00002 -0.00014 0.00107
Sr15 -0.00071 0.00057 -0.00121
Sr16 -0.00058 0.00104 0.00236

Sr13 moved by -0.00188 -0.00153 -0.01480; energy -151296.456854
N1 -0.00018 0.00038 -0.00013
N2 -0.00107 -0.00020 -0.00013
N3 -0.00108 -0.00031 -0.00063
N4 0.00128 0.00042 0.00051
N5 0.00199 -0.00501 -0.01082
N6 0.00027 0.00106 0.00078
N7 -0.00055 -0.00202 -0.00048
N8 0.00069 0.00189 0.00047
As1 0.00021 -0.00014 0.00032
As2 -0.00009 -0.00038 -0.00044
As3 -0.00923 -0.00972 -0.01051
As4 -0.00033 -0.00026 -0.00042
As5 0.00510 0.00439 -0.00717
As6 0.00015 0.00076 -0.00043
As7 -0.00034 -0.00004 0.00008
As8 0.00020 -0.00010 -0.00029
Rb1 0.00000 0.00008 0.00024
Rb2 -0.00030 -0.00029 -0.00027
Rb3 -0.00007 0.00003 0.00051
Rb4 0.00263 -0.00273 -0.00141
Rb5 -0.00033 0.00023 0.00102
Rb6 -0.00031 -0.00045 -0.00131
Rb7 0.00023 0.00015 0.00019
Rb8 0.00001 -0.00010 -0.00018
Rb9 0.00002 -0.00009 0.00031
Rb10 -0.00386 0.00471 -0.00419
Rb11 -0.00005 0.00003 0.00027
Rb12 0.00011 0.00027 0.00001
Rb13 -0.00006 -0.00018 -0.00006
Rb14 0.00004 -0.00001 -0.00028
Rb15 0.00039 -0.00041 0.00076
Rb16 0.00037 0.00045 -0.00110
Sr1 0.00191 -0.00029 0.00055
Sr2 0.00039 0.00008 0.00031
Sr3 -0.00049 -0.00023 -0.00042
Sr4 -0.00197 -0.00009 -0.00303
Sr5 0.00052 -0.00065 -0.00029
Sr6 0.00473 -0.00370 -0.00632
Sr7 -0.00170 0.00058 -0.00023
Sr8 -0.00052 0.00070 0.00044
Sr9 0.00102 -0.00248 0.00366
Sr10 0.00063 0.00081 -0.00198
Sr11 -0.00401 -0.00053 0.00472
Sr12 -0.00063 -0.00114 -0.00014
Sr13 0.00354 0.01563 0.04095
Sr14 0.00025 -0.00083 0.00072
Sr15 0.00047 0.00038 -0.00060
Sr16 0.00003 -0.00064 -0.00357

Sr14 moved by 0.01500 -0.00004 0.00001; energy -151296.456675
N1 0.01193 0.00084 -0.00171
N2 -0.00008 -0.00068 -0.00085
N3 -0.01847 -0.02098 -0.00170
N4 -0.00315 -0.00362 0.00065
N5 0.00021 -0.00018 -0.00057
N6 0.00079 0.01065 0.00032
N7 0.00299 0.00265 -0.00038
N8 0.02675 0.01896 0.00018
As1 -0.00027 -0.00057 -0.00028
As2 0.00004 -0.00048 -0.00014
As3 0.00017 0.00073 -0.00065
As4 0.00023 0.00067 0.00047
As5 -0.00025 0.00030 0.00013
As6 0.00750 0.00595 0.00532
As7 -0.00008 -0.00012 0.00021
As8 0.00602 0.00172 -0.00184
Rb1 -0.00004 0.00010 -0.00022
Rb2 -0.00016 0.00003 0.00017
Rb3 -0.00009 0.00006 0.00002
Rb4 0.00024 -0.00025 -0.00010
Rb5 -0.00021 0.00016 -0.00007
Rb6 0.00007 -0.00007 -0.00011
Rb7 0.00026 0.00027 -0.00020
Rb8 0.00000 -0.00005 0.00012
Rb9 0.00005 -0.00010 -0.00014
Rb10 -0.00039 0.00028 -0.00057
Rb11 0.00000 0.00007 -0.00022
Rb12 0.00002 0.00021 -0.00041
Rb13 0.00071 -0.00246 0.00258
Rb14 0.00006 -0.00001 -0.00004
Rb15 0.00063 -0.00224 -0.00403
Rb16 -0.00002 0.00007 -0.00002
Sr1 0.00161 0.00274 -0.00542
Sr2 0.00041 0.00336 0.00031
Sr3 0.00277 0.00464 0.00681
Sr4 -0.00021 0.00031 0.00026
Sr5 0.00116 -0.00350 -0.00459
Sr6 0.00033 0.00007 0.00079
Sr7 0.00313 -0.00677 0.01016
Sr8 -0.00233 0.00267 0.00144
Sr9 -0.00006 0.00022 0.00014
Sr10 -0.00438 -0.00196 -0.00016
Sr11 -0.00001 -0.00036 0.00040
Sr12 0.02870 -0.00264 -0.00174
Sr13 -0.00009 -0.00011 0.00056
Sr14 -0.06891 -0.00878 -0.00338
Sr15 0.00006 0.00013 -0.00017
Sr16 0.00237 -0.00193 -0.00134

Sr14 moved by -0.01500 0.00004 -0.00001; energy -151296.456818
N1 -0.01148 -0.00138 0.00167
N2 -0.00034 0.00124 0.00093
N3 0.01770 0.02146 0.00036
N4 0.00398 0.00305 0.00066
N5 -0.00030 -0.00022 0.00029
N6 -0.00115 -0.00984 -0.00006
N7 -0.00304 -0.00503 -0.00039
N8 -0.02599 -0.01688 0.00057
As1 0.00071 0.00010 0.00102
As2 -0.00048 0.00094 -0.00061
As3 -0.00074 -0.00043 0.00069
As4 0.00034 -0.00096 -0.00051
As5 0.00004 -0.00005 0.00022
As6 -0.00709 -0.00598 -0.00545
As7 -0.00019 0.00043 0.00032
As8 -0.00596 -0.00223 0.00154
Rb1 0.00005 0.00004 0.00036
Rb2 -0.00025 -0.00014 -0.00030
Rb3 -0.00004 0.00004 0.00052
Rb4 0.00027 -0.00003 -0.00019
Rb5 -0.00030 0.00012 0.00036
Rb6 0.00006 -0.00002 -0.00042
Rb7 0.00015 -0.00016 0.00034
Rb8 0.00000 -0.00009 -0.00026
Rb9 -0.00001 -0.00008 0.00045
Rb10 -0.00042 0.00037 -0.00066
Rb11 -0.00010 -0.00002 0.00062
Rb12 0.00014 0.00004 0.00057
Rb13 -0.00089 0.00220 -0.00273
Rb14 0.00004 -0.00003 -0.00035
Rb15 0.00021 0.00159 0.00528
Rb16 -0.00001 0.00010 -0.00028
Sr1 -0.00079 -0.00287 0.00550
Sr2 0.00025 -0.00345 0.00052
Sr3 -0.00339 -0.00451 -0.00769
Sr4 -0.00067 -0.00017 -0.00037
Sr5 -0.00045 0.00270 0.00352
Sr6 0.00082 -0.00020 0.00001
Sr7 -0.00423 0.00695 -0.01103
Sr8 0.00157 -0.00189 -0.00039
Sr9 0.00111 0.00143 -0.00016
Sr10 0.00517 0.00191 -0.00001
Sr11 -0.00076 0.00030 -0.00026
Sr12 -0.02994 0.00095 0.00183
Sr13 0.00067 -0.00033 0.00071
Sr14 0.06903 0.00778 0.00481
Sr15 -0.00030 0.00082 -0.00162
Sr16 -0.00299 0.00241 0.00009

Sr14 moved by 0.00031 0.01500 0.00003; energy -151296.456864
N1 0.00182 0.01186 0.00127
N2 -0.00070 0.00030 0.00012
N3 0.01995 0.02680 -0.00120
N4 0.00401 0.00301 0.00050
N5 -0.00029 -0.00031 0.00024
N6 0.00900 0.00110 0.00060
N7 -0.00360 -0.00418 -0.00020
N8 -0.02152 -0.01597 0.00104
As1 0.00046 0.00045 0.00118
As2 -0.00007 0.00014 -0.00041
As3 -0.00078 -0.00079 0.00078
As4 0.00092 -0.00223 -0.00088
As5 0.00007 -0.00012 0.00029
As6 0.00497 0.00791 0.00312
As7 0.00010 0.00052 0.00058
As8 0.00261 0.00694 -0.00317
Rb1 -0.00001 0.00012 0.00026
Rb2 -0.00017 -0.00009 -0.00049
Rb3 -0.00007 0.00010 0.00075
Rb4 0.00023 -0.00002 -0.00021
Rb5 -0.00025 0.00058 0.00045
Rb6 0.00006 -0.00004 -0.00057
Rb7 0.00022 0.00026 0.00029
Rb8 0.00001 -0.00008 -0.00044
Rb9 0.00004 -0.00009 0.00083
Rb10 -0.00042 0.00040 -0.00069
Rb11 -0.00003 -0.00002 0.00047
Rb12 0.00014 -0.00009 0.00050
Rb13 -0.00249 0.00029 -0.00259
Rb14 0.00004 -0.00003 -0.00034
Rb15 -0.00127 -0.00045 0.00528
Rb16 0.00000 0.00011 -0.00027
Sr1 0.00473 0.00312 -0.00824
Sr2 -0.00094 0.00794 0.00024
Sr3 0.00148 -0.00024 0.00501
Sr4 -0.00072 0.00015 -0.00040
Sr5 -0.00288 0.00061 0.00315
Sr6 0.00088 0.00001 -0.00012
Sr7 -0.00774 0.00407 -0.01122
Sr8 0.00200 -0.00188 0.00083
Sr9 0.00103 0.00129 -0.00008
Sr10 0.00072 0.02210 0.00202
Sr11 -0.00067 0.00038 -0.00025
Sr12 0.00105 -0.00644 -0.00014
Sr13 0.00059 -0.00060 0.00098
Sr14 -0.00983 -0.07049 0.00339
Sr15 -0.00046 0.00037 -0.00164
Sr16 -0.00225 0.00322 -0.00059

Sr14 moved by -0.00031 -0.01500 -0.00003; energy -151296.456610
N1 -0.00143 -0.01244 -0.00132
N2 0.00030 0.00026 -0.00003
N3 -0.02045 -0.02694 -0.00015
N4 -0.00318 -0.00357 0.00083
N5 0.00020 -0.00010 -0.00052
N6 -0.00932 -0.00016 -0.00036
N7 0.00354 0.00175 -0.00058
N8 0.02169 0.01836 -0.00028
As1 -0.00002 -0.00091 -0.00043
As2 -0.00037 0.00033 -0.00034
As3 0.00021 0.00109 -0.00073
As4 -0.00033 0.00192 0.00082
As5 -0.00027 0.00036 0.00007
As6 -0.00448 -0.00794 -0.00318
As7 -0.00036 -0.00021 -0.00005
As8 -0.00253 -0.00739 0.00281
Rb1 0.00001 0.00002 -0.00012
Rb2 -0.00025 -0.00002 0.00036
Rb3 -0.00006 -0.00001 -0.00020
Rb4 0.00029 -0.00027 -0.00009
Rb5 -0.00027 -0.00031 -0.00015
Rb6 0.00007 -0.00005 0.00003
Rb7 0.00019 -0.00015 -0.00014
Rb8 -0.00001 -0.00006 0.00030
Rb9 -0.00001 -0.00008 -0.00052
Rb10 -0.00039 0.00025 -0.00054
Rb11 -0.00008 0.00007 -0.00008
Rb12 0.00002 0.00034 -0.00034
Rb13 0.00235 -0.00051 0.00243
Rb14 0.00006 -0.00001 -0.00005
Rb15 0.00207 -0.00023 -0.00404
Rb16 -0.00003 0.00007 -0.00004
Sr1 -0.00384 -0.00331 0.00830
Sr2 0.00160 -0.00834 0.00060
Sr3 -0.00215 0.00045 -0.00586
Sr4 -0.00016 0.00000 0.00029
Sr5 0.00366 -0.00134 -0.00421
Sr6 0.00027 -0.00014 0.00092
Sr7 0.00653 -0.00399 0.01033
Sr8 -0.00278 0.00267 0.00020
Sr9 0.00002 0.00037 0.00007
Sr10 0.00004 -0.02163 -0.00210
Sr11 -0.00010 -0.00044 0.00040
Sr12 -0.00206 0.00476 0.00014
Sr13 -0.00001 0.00015 0.00029
Sr14 0.00998 0.06950 -0.00191
Sr15 0.00021 0.00060 -0.00016
Sr16 0.00161 -0.00275 -0.00064

Sr14 moved by 0.00188 0.00153 0.01480; energy -151296.456623
N1 0.00359 -0.00096 0.03223
N2 -0.00033 0.00172 0.00110
N3 0.00161 0.00388 0.00317
N4 -0.00140 -0.00221 0.00262
N5 -0.00042 0.00022 0.00041
N6 0.00009 0.00116 0.01435
N7 0.00099 0.00073 0.00016
N8 -0.00227 -0.00078 0.00490
As1 0.00040 -0.00011 -0.00101
As2 -0.00028 0.00154 -0.00028
As3 -0.00058 0.00164 -0.00069
As4 0.00030 -0.00080 0.00005
As5 -0.00005 0.00034 0.00039
As6 0.00394 0.00264 0.00771
As7 -0.00028 -0.00141 -0.00015
As8 0.00058 0.00109 0.00395
Rb1 0.00000 -0.00004 0.00045
Rb2 -0.00009 -0.00016 0.00161
Rb3 -0.00006 0.00013 0.00059
Rb4 0.00024 -0.00041 0.00008
Rb5 -0.00023 0.00050 0.00027
Rb6 0.00006 -0.00008 -0.00017
Rb7 0.00023 -0.00031 0.00043
Rb8 0.00001 -0.00006 0.00007
Rb9 0.00003 0.00000 0.00125
Rb10 -0.00039 0.00030 -0.00061
Rb11 -0.00003 -0.00007 0.00127
Rb12 -0.00003 0.00047 0.00018
Rb13 0.00386 -0.00476 0.00462
Rb14 0.00004 0.00001 -0.00018
Rb15 -0.00376 0.00381 0.00750
Rb16 -0.00002 0.00009 -0.00018
Sr1 -0.00501 -0.00546 0.00560
Sr2 0.00002 -0.00109 -0.00140
Sr3 0.00594 0.00679 0.00697
Sr4 -0.00081 -0.00034 -0.00041
Sr5 -0.00667 0.00642 0.00518
Sr6 0.00104 -0.00057 -0.00017
Sr7 0.00859 -0.01016 0.00913
Sr8 0.00091 -0.00198 -0.00077
Sr9 0.00027 0.00076 -0.00055
Sr10 -0.00040 0.00451 -0.00417
Sr11 -0.00012 -0.00024 -0.00026
Sr12 0.00302 -0.00110 -0.00619
Sr13 0.00004 -0.00048 0.00089
Sr14 -0.01346 -0.00603 -0.09743
Sr15 0.00057 -0.00031 -0.00135
Sr16 0.00028 0.00112 -0.00117

Sr14 moved by -0.00188 -0.00153 -0.01480; energy -151296.456389
N1 -0.00319 0.00061 -0.03570
N2 -0.00009 -0.00116 -0.00102
N3 -0.00232 -0.00318 -0.00450
N4 0.00229 0.00171 -0.00133
N5 0.00033 -0.00063 -0.00069
N6 -0.00005 -0.00069 -0.01411
N7 -0.00110 -0.00321 -0.00094
N8 0.00214 0.00312 -0.00413
As1 0.00004 -0.00037 0.00179
As2 -0.00015 -0.00106 -0.00048
As3 0.00001 -0.00138 0.00074
As4 0.00027 0.00052 -0.00010
As5 -0.00016 -0.00009 -0.00004
As6 -0.00339 -0.00255 -0.00772
As7 0.00001 0.00176 0.00070
As8 -0.00046 -0.00154 -0.00432
Rb1 0.00001 0.00018 -0.00032
Rb2 -0.00032 0.00005 -0.00179
Rb3 -0.00007 -0.00004 -0.00005
Rb4 0.00028 0.00014 -0.00037
Rb5 -0.00028 -0.00023 0.00002
Rb6 0.00007 -0.00002 -0.00037
Rb7 0.00018 0.00042 -0.00029
Rb8 -0.00001 -0.00008 -0.00021
Rb9 0.00001 -0.00018 -0.00095
Rb10 -0.00042 0.00035 -0.00062
Rb11 -0.00008 0.00011 -0.00088
Rb12 0.00019 -0.00024 -0.00002
Rb13 -0.00397 0.00445 -0.00476
Rb14 0.00006 -0.00005 -0.00022
Rb15 0.00450 -0.00441 -0.00621
Rb16 -0.00001 0.00009 -0.00013
Sr1 0.00594 0.00541 -0.00554
Sr2 0.00063 0.00097 0.00222
Sr3 -0.00672 -0.00675 -0.00791
Sr4 -0.00006 0.00047 0.00030
Sr5 0.00757 -0.00731 -0.00633
Sr6 0.00011 0.00043 0.00097
Sr7 -0.00988 0.01047 -0.01006
Sr8 -0.00166 0.00275 0.00184
Sr9 0.00080 0.00090 0.00054
Sr10 0.00118 -0.00451 0.00399
Sr11 -0.00066 0.00017 0.00041
Sr12 -0.00400 -0.00055 0.00620
Sr13 0.00055 0.00004 0.00038
Sr14 0.01358 0.00450 0.10255
Sr15 -0.00084 0.00128 -0.00045
Sr16 -0.00085 -0.00068 -0.00010
```

The force constants are Φ(iα, jβ) = −ΔF(jβ)/Δu(iα), with the forces at rest taken off. In the first cell the force on N1 changes by -0.10008 eV/Å along its shift, so its spring that way is 0.10008/0.015 = 6.672 eV/Å² from this one sense. The two senses are averaged, and symmetry supplies the other atoms.

An exact Φ is symmetric, and each row sums to zero over the atoms, since moving the whole crystal costs nothing. The raw one is asymmetric by 0.00034 eV/Å² in root mean square and 0.009 at most, and its sums miss zero by up to 0.00056. Both faults were taken out. That repair, weighted by the masses and applied to a mode's eigenvector, measures the mode's noise, which is taken as no less than the root-mean-square asymmetry divided by the mode's mean mass, weighted by the squared displacements. For the lowest mode its size is 4.03e-06 eV/Å²/amu, which is worth 521.47 × √4.03e-06 = 1.0 cm⁻¹. A mode whose frequency is under its own noise can't be told from zero.

Each site's own block of Φ gives the springs that hold it when all other atoms stand still, and the frequencies at which it would rattle alone:

| Site | Atoms | Principal springs (eV/Å²) | Lone frequencies (cm⁻¹) |
| --- | --- | --- | --- |
| N1 | 2 | 5.49 6.71 6.74 | 326 361 362 |
| N3 | 2 | 4.56 5.09 57.09 | 298 314 1053 |
| N5 | 2 | 4.44 6.39 6.85 | 294 352 365 |
| N7 | 2 | 4.66 5.31 57.30 | 301 321 1055 |
| As1 | 2 | 2.73 3.45 4.44 | 100 112 127 |
| As3 | 2 | 2.94 3.21 4.63 | 103 108 130 |
| As5 | 2 | 3.02 3.62 4.55 | 105 115 128 |
| As7 | 2 | 2.51 3.63 4.73 | 95 115 131 |
| Rb1 | 2 | 0.45 0.47 1.46 | 38 38 68 |
| Rb2 | 2 | 0.71 0.92 1.80 | 48 54 76 |
| Rb3 | 2 | 0.43 0.48 1.32 | 37 39 65 |
| Rb4 | 2 | 0.66 0.82 1.10 | 46 51 59 |
| Rb9 | 2 | 0.42 0.48 1.44 | 36 39 68 |
| Rb10 | 2 | 0.86 1.12 1.63 | 52 60 72 |
| Rb11 | 2 | 0.43 0.49 1.55 | 37 39 70 |
| Rb12 | 2 | 0.91 0.92 1.26 | 54 54 63 |
| Sr1 | 2 | 2.75 5.46 6.52 | 92 130 142 |
| Sr2 | 2 | 3.47 5.65 8.26 | 104 132 160 |
| Sr5 | 2 | 4.73 5.25 6.80 | 121 128 145 |
| Sr6 | 2 | 5.43 5.89 6.96 | 130 135 147 |
| Sr9 | 2 | 3.35 5.61 8.29 | 102 132 160 |
| Sr10 | 2 | 2.72 5.70 6.33 | 92 133 140 |
| Sr13 | 2 | 2.60 5.70 6.38 | 90 133 141 |
| Sr14 | 2 | 4.02 5.19 6.78 | 112 127 145 |

### The modes

Dividing Φ by the square roots of the two masses gives the dynamical matrix, whose eigenvalues are the squared frequencies. Three are the crystal's rigid translations, which leaves 141 optical modes. The matrix was first split by the point group's representations, so that each mode has a label however close two frequencies lie. By symmetry the optical modes are 72Ag, allowed in Raman spectra alone; 69Au, allowed in infrared spectra alone.

For the highest mode the eigenvalue is 8.3662 eV/Å²/amu, and 521.47 × √8.3662 = 1508.3 cm⁻¹. The number of atoms that take part is the inverse of the sum of the squares of their shares of the kinetic energy.

| Mode | cm⁻¹ | THz | Symmetry | Allowed in | Atoms taking part | Kinetic energy and motion |
| --- | --- | --- | --- | --- | --- | --- |
| 1 | 20.3 | 0.61 | Ag | Raman | 8.4 | Rb 89% |
| 2 | 20.9 | 0.63 | Au | infrared | 9.7 | Rb 90% |
| 3 | 22.6 | 0.68 | Ag | Raman | 19.4 | Rb 77%, Sr 17% |
| 4 | 22.8 | 0.68 | Au | infrared | 17.6 | Rb 70%, Sr 20% |
| 5 | 24.4 | 0.73 | Au | infrared | 11.7 | Rb 87% |
| 6 | 26.1 | 0.78 | Au | infrared | 21.6 | Rb 67%, Sr 22% |
| 7 | 26.1 | 0.78 | Ag | Raman | 13.8 | Rb 83% |
| 8 | 26.9 | 0.81 | Au | infrared | 17.9 | Rb 73%, Sr 18% |
| 9 | 27.1 | 0.81 | Ag | Raman | 19.0 | Rb 77%, Sr 15% |
| 10 | 28.3 | 0.85 | Ag | Raman | 10.3 | Rb 90% |
| 11 | 29.5 | 0.88 | Ag | Raman | 8.7 | Rb 89% |
| 12 | 29.5 | 0.89 | Au | infrared | 13.4 | Rb 89% |
| 13 | 31.0 | 0.93 | Ag | Raman | 22.2 | Rb 71%, Sr 18% |
| 14 | 31.1 | 0.93 | Au | infrared | 9.6 | Rb 92% |
| 15 | 32.5 | 0.97 | Au | infrared | 8.5 | Rb 83% |
| 16 | 33.3 | 1.00 | Ag | Raman | 6.4 | Rb 90% |
| 17 | 33.7 | 1.01 | Au | infrared | 9.4 | Rb 90% |
| 18 | 34.5 | 1.03 | Ag | Raman | 6.8 | Rb 93% |
| 19 | 37.2 | 1.12 | Au | infrared | 9.5 | Rb 87% |
| 20 | 38.5 | 1.15 | Ag | Raman | 24.4 | Rb 58%, Sr 26% |
| 21 | 39.7 | 1.19 | Ag | Raman | 19.5 | Rb 80% |
| 22 | 41.6 | 1.25 | Ag | Raman | 20.5 | Rb 62%, Sr 20%, As 17% |
| 23 | 43.0 | 1.29 | Ag | Raman | 29.9 | Rb 56%, Sr 27%, As 17% |
| 24 | 43.3 | 1.30 | Ag | Raman | 20.8 | Rb 57%, Sr 25%, As 16% |
| 25 | 44.4 | 1.33 | Au | infrared | 17.4 | Rb 71%, As 16% |
| 26 | 45.0 | 1.35 | Ag | Raman | 16.3 | Rb 68%, Sr 21% |
| 27 | 46.1 | 1.38 | Au | infrared | 20.1 | Rb 67%, Sr 16%, As 16% |
| 28 | 47.1 | 1.41 | Au | infrared | 17.6 | Rb 81% |
| 29 | 47.2 | 1.42 | Ag | Raman | 18.9 | Rb 71%, Sr 17% |
| 30 | 48.1 | 1.44 | Au | infrared | 16.5 | Rb 80% |
| 31 | 49.2 | 1.47 | Ag | Raman | 24.2 | Rb 68%, Sr 20% |
| 32 | 51.0 | 1.53 | Ag | Raman | 15.8 | Rb 77% |
| 33 | 51.0 | 1.53 | Au | infrared | 17.7 | Rb 83% |
| 34 | 52.0 | 1.56 | Ag | Raman | 15.9 | Rb 75% |
| 35 | 52.5 | 1.57 | Au | infrared | 18.0 | Rb 83% |
| 36 | 52.6 | 1.58 | Ag | Raman | 18.7 | Rb 77% |
| 37 | 54.0 | 1.62 | Ag | Raman | 29.0 | Rb 43%, Sr 40%, As 16% |
| 38 | 54.8 | 1.64 | Au | infrared | 21.2 | Rb 66%, Sr 22% |
| 39 | 55.1 | 1.65 | Au | infrared | 17.1 | Rb 80% |
| 40 | 56.0 | 1.68 | Au | infrared | 12.0 | Rb 81% |
| 41 | 56.7 | 1.70 | Ag | Raman | 21.5 | Rb 78% |
| 42 | 57.8 | 1.73 | Ag | Raman | 12.6 | Rb 68%, Sr 20% |
| 43 | 58.0 | 1.74 | Au | infrared | 14.9 | Rb 76% |
| 44 | 58.8 | 1.76 | Ag | Raman | 14.8 | Rb 70%, Sr 18% |
| 45 | 59.3 | 1.78 | Au | infrared | 6.0 | Rb 84% |
| 46 | 61.8 | 1.85 | Ag | Raman | 16.0 | Rb 69%, Sr 17% |
| 47 | 63.5 | 1.90 | Au | infrared | 7.7 | Rb 85% |
| 48 | 63.8 | 1.91 | Ag | Raman | 6.7 | Rb 86% |
| 49 | 63.8 | 1.91 | Au | infrared | 13.3 | Rb 82% |
| 50 | 65.9 | 1.98 | Au | infrared | 32.3 | Sr 42%, Rb 38%, As 18% |
| 51 | 68.5 | 2.05 | Ag | Raman | 19.7 | Rb 70%, Sr 19% |
| 52 | 69.4 | 2.08 | Au | infrared | 8.7 | Rb 89% |
| 53 | 71.7 | 2.15 | Ag | Raman | 11.2 | Rb 89% |
| 54 | 74.6 | 2.24 | Au | infrared | 20.8 | Sr 41%, Rb 40%, As 15% |
| 55 | 74.9 | 2.25 | Ag | Raman | 15.7 | Rb 56%, Sr 28% |
| 56 | 75.5 | 2.26 | Au | infrared | 13.2 | Rb 44%, Sr 41% |
| 57 | 77.6 | 2.33 | Ag | Raman | 22.2 | Sr 59%, Rb 29% |
| 58 | 79.1 | 2.37 | Ag | Raman | 23.5 | Sr 44%, Rb 41% |
| 59 | 80.2 | 2.40 | Ag | Raman | 18.8 | Sr 47%, Rb 39% |
| 60 | 80.4 | 2.41 | Au | infrared | 27.1 | Sr 40%, Rb 39%, As 20% |
| 61 | 82.0 | 2.46 | Au | infrared | 14.8 | Sr 47%, Rb 43% |
| 62 | 84.0 | 2.52 | Ag | Raman | 15.8 | Sr 52%, Rb 28%, As 19% |
| 63 | 84.8 | 2.54 | Au | infrared | 17.9 | Sr 47%, Rb 34%, As 18% |
| 64 | 88.0 | 2.64 | Au | infrared | 20.9 | Sr 48%, As 30%, Rb 20% |
| 65 | 89.0 | 2.67 | Ag | Raman | 21.3 | Sr 72%, As 15% |
| 66 | 90.9 | 2.73 | Au | infrared | 23.9 | Sr 75% |
| 67 | 92.3 | 2.77 | Au | infrared | 19.9 | Sr 51%, As 36% |
| 68 | 92.3 | 2.77 | Ag | Raman | 23.1 | Sr 66%, As 18%, Rb 15% |
| 69 | 93.4 | 2.80 | Ag | Raman | 14.4 | Sr 51%, As 36% |
| 70 | 96.4 | 2.89 | Au | infrared | 9.2 | Sr 83% |
| 71 | 98.1 | 2.94 | Ag | Raman | 17.5 | Sr 68% |
| 72 | 98.9 | 2.97 | Au | infrared | 20.2 | Sr 47%, As 45% |
| 73 | 99.8 | 2.99 | Ag | Raman | 10.5 | As 60%, Sr 29% |
| 74 | 100.5 | 3.01 | Au | infrared | 21.5 | Sr 56%, As 36% |
| 75 | 103.2 | 3.09 | Ag | Raman | 21.7 | Sr 48%, As 38% |
| 76 | 104.2 | 3.12 | Ag | Raman | 18.4 | Sr 53%, As 36% |
| 77 | 105.4 | 3.16 | Au | infrared | 15.7 | Sr 48%, As 46% |
| 78 | 107.1 | 3.21 | Au | infrared | 18.0 | As 54%, Sr 33% |
| 79 | 108.0 | 3.24 | Ag | Raman | 16.0 | As 58%, Sr 30% |
| 80 | 110.8 | 3.32 | Au | infrared | 19.0 | Sr 72%, As 20% |
| 81 | 110.8 | 3.32 | Ag | Raman | 21.0 | Sr 57%, As 34% |
| 82 | 114.3 | 3.43 | Au | infrared | 16.4 | Sr 63%, As 28% |
| 83 | 115.3 | 3.46 | Ag | Raman | 15.7 | Sr 62%, As 33% |
| 84 | 116.3 | 3.49 | Ag | Raman | 18.6 | Sr 62%, As 31% |
| 85 | 117.5 | 3.52 | Au | infrared | 21.4 | Sr 57%, As 37% |
| 86 | 120.7 | 3.62 | Au | infrared | 14.7 | Sr 60%, As 34% |
| 87 | 120.9 | 3.62 | Ag | Raman | 21.1 | Sr 56%, As 37% |
| 88 | 122.9 | 3.68 | Au | infrared | 20.7 | Sr 59%, As 36% |
| 89 | 125.0 | 3.75 | Ag | Raman | 17.0 | Sr 53%, As 42% |
| 90 | 126.8 | 3.80 | Ag | Raman | 18.6 | Sr 61%, As 35% |
| 91 | 126.8 | 3.80 | Au | infrared | 20.7 | Sr 61%, As 34% |
| 92 | 129.4 | 3.88 | Au | infrared | 12.5 | As 54%, Sr 45% |
| 93 | 131.8 | 3.95 | Au | infrared | 14.7 | As 68%, Sr 26% |
| 94 | 132.0 | 3.96 | Ag | Raman | 15.4 | As 64%, Sr 32% |
| 95 | 135.1 | 4.05 | Au | infrared | 23.2 | Sr 54%, As 41% |
| 96 | 137.5 | 4.12 | Ag | Raman | 19.3 | Sr 51%, As 46% |
| 97 | 138.3 | 4.15 | Ag | Raman | 19.2 | Sr 61%, As 37% |
| 98 | 139.2 | 4.17 | Ag | Raman | 17.9 | Sr 57%, As 41% |
| 99 | 142.3 | 4.27 | Au | infrared | 14.0 | As 56%, Sr 43% |
| 100 | 143.7 | 4.31 | Au | infrared | 20.1 | Sr 79% |
| 101 | 145.7 | 4.37 | Au | infrared | 14.9 | Sr 53%, As 45% |
| 102 | 146.9 | 4.40 | Ag | Raman | 15.3 | Sr 56%, As 43% |
| 103 | 151.0 | 4.53 | Ag | Raman | 11.1 | Sr 56%, As 44% |
| 104 | 155.9 | 4.67 | Ag | Raman | 15.7 | Sr 87% |
| 105 | 156.0 | 4.68 | Au | infrared | 14.7 | Sr 71%, As 23% |
| 106 | 157.2 | 4.71 | Au | infrared | 17.6 | Sr 82%, As 16% |
| 107 | 160.5 | 4.81 | Ag | Raman | 18.5 | Sr 76%, As 18% |
| 108 | 160.5 | 4.81 | Au | infrared | 18.5 | Sr 63%, As 35% |
| 109 | 163.2 | 4.89 | Ag | Raman | 11.5 | Sr 82%, As 16% |
| 110 | 166.8 | 5.00 | Au | infrared | 13.4 | Sr 87% |
| 111 | 169.4 | 5.08 | Au | infrared | 15.0 | Sr 78%, As 20% |
| 112 | 169.6 | 5.08 | Ag | Raman | 14.3 | Sr 78%, As 21% |
| 113 | 169.9 | 5.09 | Ag | Raman | 16.1 | Sr 76%, As 24% |
| 114 | 170.6 | 5.11 | Au | infrared | 10.6 | Sr 73%, As 26% |
| 115 | 173.2 | 5.19 | Ag | Raman | 7.7 | Sr 83%, As 17% |
| 116 | 173.4 | 5.20 | Au | infrared | 11.0 | Sr 86% |
| 117 | 183.5 | 5.50 | Ag | Raman | 14.2 | Sr 93% |
| 118 | 195.2 | 5.85 | Au | infrared | 6.2 | N 81%, Sr 18%; shifts N₂ groups |
| 119 | 222.8 | 6.68 | Ag | Raman | 6.0 | N 81%, Sr 19%; shifts N₂ groups |
| 120 | 247.4 | 7.42 | Ag | Raman | 5.0 | N 91%; shifts N₂ groups |
| 121 | 264.1 | 7.92 | Ag | Raman | 5.5 | N 83%, Sr 17% |
| 122 | 265.3 | 7.95 | Au | infrared | 6.5 | N 83%, Sr 17%; shifts N₂ groups |
| 123 | 274.9 | 8.24 | Au | infrared | 5.1 | N 88% |
| 124 | 290.6 | 8.71 | Au | infrared | 3.9 | N 93% |
| 125 | 295.5 | 8.86 | Ag | Raman | 3.7 | N 93% |
| 126 | 325.9 | 9.77 | Ag | Raman | 5.0 | N 92% |
| 127 | 339.2 | 10.17 | Au | infrared | 6.0 | N 91% |
| 128 | 340.7 | 10.21 | Au | infrared | 6.4 | N 94% |
| 129 | 347.3 | 10.41 | Ag | Raman | 5.3 | N 95% |
| 130 | 347.5 | 10.42 | Au | infrared | 4.2 | N 95% |
| 131 | 355.5 | 10.66 | Ag | Raman | 8.0 | N 94% |
| 132 | 362.9 | 10.88 | Au | infrared | 4.2 | N 95% |
| 133 | 366.9 | 11.00 | Ag | Raman | 8.2 | N 96% |
| 134 | 376.7 | 11.29 | Au | infrared | 5.9 | N 96% |
| 135 | 383.1 | 11.49 | Ag | Raman | 4.4 | N 96% |
| 136 | 393.9 | 11.81 | Ag | Raman | 4.3 | N 97% |
| 137 | 397.3 | 11.91 | Au | infrared | 4.4 | N 97% |
| 138 | 410.8 | 12.32 | Au | infrared | 5.5 | N 99%; turns N₂ groups |
| 139 | 491.9 | 14.75 | Ag | Raman | 4.1 | N 99%; turns N₂ groups |
| 140 | 1401.9 | 42.03 | Au | infrared | 4.0 | N 100%; stretches N–N |
| 141 | 1508.3 | 45.22 | Ag | Raman | 4.0 | N 100%; stretches N–N |

The eigenvectors of the lowest and highest modes follow, weighted by mass and of unit length, with one partner of any degenerate set:

| Atom | 20 cm⁻¹ (Ag) | 21 cm⁻¹ (Au) | 23 cm⁻¹ (Ag) | 1402 cm⁻¹ (Au) | 1508 cm⁻¹ (Ag) |
| --- | --- | --- | --- | --- | --- |
| N1 | -0.007 0.010 0.003 | -0.002 -0.014 0.001 | 0.002 0.015 0.019 | -0.011 0.000 -0.019 | 0.005 -0.015 0.004 |
| N2 | 0.007 -0.010 -0.003 | -0.002 -0.014 0.001 | -0.002 -0.015 -0.019 | -0.011 0.000 -0.019 | -0.005 0.015 -0.004 |
| N3 | 0.018 -0.006 -0.020 | 0.004 -0.009 -0.010 | -0.008 -0.014 0.002 | 0.363 0.341 -0.006 | -0.359 -0.347 -0.001 |
| N4 | -0.018 0.006 0.020 | 0.004 -0.009 -0.010 | 0.008 0.014 -0.002 | 0.363 0.341 -0.006 | 0.359 0.347 0.001 |
| N5 | -0.008 -0.005 -0.014 | -0.002 -0.003 -0.005 | 0.002 0.005 -0.028 | 0.002 0.010 -0.005 | 0.000 0.009 -0.001 |
| N6 | 0.008 0.005 0.014 | -0.002 -0.003 -0.005 | -0.002 -0.005 0.028 | 0.002 0.010 -0.005 | 0.000 -0.009 0.001 |
| N7 | -0.018 0.009 0.020 | 0.005 -0.010 -0.011 | 0.011 0.012 -0.009 | -0.356 -0.351 -0.020 | -0.361 -0.345 -0.011 |
| N8 | 0.018 -0.009 -0.020 | 0.005 -0.010 -0.011 | -0.011 -0.012 0.009 | -0.356 -0.351 -0.020 | 0.361 0.345 0.011 |
| As1 | 0.033 0.002 0.007 | -0.033 0.014 0.011 | -0.012 0.066 0.077 | 0.001 -0.003 -0.001 | 0.000 -0.003 0.002 |
| As2 | -0.033 -0.002 -0.007 | -0.033 0.014 0.011 | 0.012 -0.066 -0.077 | 0.001 -0.003 -0.001 | 0.000 0.003 -0.002 |
| As3 | -0.046 0.016 -0.058 | 0.056 -0.036 0.049 | 0.046 -0.036 -0.064 | 0.000 0.001 0.000 | 0.000 -0.001 0.001 |
| As4 | 0.046 -0.016 0.058 | 0.056 -0.036 0.049 | -0.046 0.036 0.064 | 0.000 0.001 0.000 | 0.000 0.001 -0.001 |
| As5 | -0.039 0.020 -0.050 | -0.006 -0.033 -0.070 | -0.008 0.067 -0.044 | 0.000 0.004 0.002 | 0.000 0.003 0.002 |
| As6 | 0.039 -0.020 0.050 | -0.006 -0.033 -0.070 | 0.008 -0.067 0.044 | 0.000 0.004 0.002 | 0.000 -0.003 -0.002 |
| As7 | -0.041 0.004 0.053 | 0.000 -0.034 -0.005 | 0.032 0.042 -0.017 | -0.001 -0.001 0.002 | 0.001 0.001 0.003 |
| As8 | 0.041 -0.004 -0.053 | 0.000 -0.034 -0.005 | -0.032 -0.042 0.017 | -0.001 -0.001 0.002 | -0.001 -0.001 -0.003 |
| Rb1 | 0.420 0.066 -0.028 | 0.201 0.097 -0.001 | -0.061 0.190 -0.087 | 0.000 0.000 0.000 | 0.000 0.000 0.001 |
| Rb2 | -0.374 0.049 -0.027 | 0.172 0.097 0.027 | 0.102 0.260 0.043 | 0.000 0.000 0.000 | 0.000 0.000 -0.001 |
| Rb3 | -0.056 -0.093 0.044 | -0.413 0.042 0.025 | 0.084 -0.235 0.057 | 0.000 0.000 0.000 | 0.000 0.000 0.001 |
| Rb4 | 0.043 -0.013 -0.084 | -0.332 0.038 0.105 | -0.095 -0.172 -0.058 | 0.000 0.000 0.000 | 0.000 0.000 0.000 |
| Rb5 | -0.043 0.013 0.084 | -0.332 0.038 0.105 | 0.095 0.172 0.058 | 0.000 0.000 0.000 | 0.000 0.000 0.000 |
| Rb6 | 0.056 0.093 -0.044 | -0.413 0.042 0.025 | -0.084 0.235 -0.057 | 0.000 0.000 0.000 | 0.000 0.000 -0.001 |
| Rb7 | 0.374 -0.049 0.027 | 0.172 0.097 0.027 | -0.102 -0.260 -0.043 | 0.000 0.000 0.000 | 0.000 0.000 0.001 |
| Rb8 | -0.420 -0.066 0.028 | 0.201 0.097 -0.001 | 0.061 -0.190 0.087 | 0.000 0.000 0.000 | 0.000 0.000 -0.001 |
| Rb9 | -0.256 -0.024 0.074 | 0.042 -0.050 -0.073 | -0.032 0.125 0.038 | 0.000 0.000 0.000 | 0.000 0.000 0.001 |
| Rb10 | 0.127 0.006 0.005 | 0.052 0.020 -0.039 | 0.068 0.218 -0.100 | 0.000 0.000 -0.001 | 0.000 0.000 -0.001 |
| Rb11 | 0.065 0.012 -0.045 | 0.175 0.098 0.019 | -0.013 -0.261 0.007 | 0.000 0.000 0.000 | 0.000 0.000 0.001 |
| Rb12 | 0.002 -0.018 0.020 | 0.059 -0.055 -0.041 | -0.032 -0.045 -0.007 | 0.000 0.000 -0.005 | 0.000 0.000 -0.003 |
| Rb13 | -0.002 0.018 -0.020 | 0.059 -0.055 -0.041 | 0.032 0.045 0.007 | 0.000 0.000 -0.005 | 0.000 0.000 0.003 |
| Rb14 | -0.065 -0.012 0.045 | 0.175 0.098 0.019 | 0.013 0.261 -0.007 | 0.000 0.000 0.000 | 0.000 0.000 -0.001 |
| Rb15 | -0.127 -0.006 -0.005 | 0.052 0.020 -0.039 | -0.068 -0.218 0.100 | 0.000 0.000 -0.001 | 0.000 0.000 0.001 |
| Rb16 | 0.256 0.024 -0.074 | 0.042 -0.050 -0.073 | 0.032 -0.125 -0.038 | 0.000 0.000 0.000 | 0.000 0.000 -0.001 |
| Sr1 | -0.032 0.018 -0.115 | 0.018 -0.040 0.142 | 0.010 0.054 0.143 | 0.000 -0.002 0.002 | 0.001 0.002 -0.001 |
| Sr2 | 0.024 -0.002 -0.085 | -0.007 -0.011 -0.056 | -0.020 -0.041 0.037 | 0.005 0.005 0.003 | 0.000 -0.001 -0.001 |
| Sr3 | -0.024 0.002 0.085 | -0.007 -0.011 -0.056 | 0.020 0.041 -0.037 | 0.005 0.005 0.003 | 0.000 0.001 0.001 |
| Sr4 | 0.032 -0.018 0.115 | 0.018 -0.040 0.142 | -0.010 -0.054 -0.143 | 0.000 -0.002 0.002 | -0.001 -0.002 0.001 |
| Sr5 | -0.024 0.038 -0.048 | -0.004 -0.037 -0.021 | 0.003 0.038 0.014 | -0.011 0.011 0.015 | -0.007 0.007 -0.010 |
| Sr6 | 0.008 -0.041 -0.039 | 0.001 -0.019 -0.018 | -0.019 -0.053 -0.067 | 0.000 0.000 0.001 | 0.001 -0.001 0.000 |
| Sr7 | -0.008 0.041 0.039 | 0.001 -0.019 -0.018 | 0.019 0.053 0.067 | 0.000 0.000 0.001 | -0.001 0.001 0.000 |
| Sr8 | 0.024 -0.038 0.048 | -0.004 -0.037 -0.021 | -0.003 -0.038 -0.014 | -0.011 0.011 0.015 | 0.007 -0.007 0.010 |
| Sr9 | -0.016 0.000 0.027 | 0.016 -0.027 -0.024 | 0.004 0.034 0.014 | -0.004 -0.002 0.002 | 0.000 -0.002 0.001 |
| Sr10 | 0.038 -0.015 0.059 | 0.002 -0.010 -0.051 | -0.029 -0.013 0.190 | 0.000 -0.001 0.001 | 0.000 0.001 0.000 |
| Sr11 | -0.038 0.015 -0.059 | 0.002 -0.010 -0.051 | 0.029 0.013 -0.190 | 0.000 -0.001 0.001 | 0.000 -0.001 0.000 |
| Sr12 | 0.016 0.000 -0.027 | 0.016 -0.027 -0.024 | -0.004 -0.034 -0.014 | -0.004 -0.002 0.002 | 0.000 0.002 -0.001 |
| Sr13 | -0.016 -0.011 -0.028 | 0.011 0.006 0.032 | 0.007 0.017 -0.082 | 0.000 -0.001 0.000 | 0.000 -0.001 0.000 |
| Sr14 | 0.037 0.026 0.003 | -0.012 -0.049 -0.004 | -0.021 -0.020 0.038 | 0.009 -0.009 0.000 | -0.006 0.006 0.001 |
| Sr15 | -0.037 -0.026 -0.003 | -0.012 -0.049 -0.004 | 0.021 0.020 -0.038 | 0.009 -0.009 0.000 | 0.006 -0.006 -0.001 |
| Sr16 | 0.016 0.011 0.028 | 0.011 0.006 0.032 | -0.007 -0.017 0.082 | 0.000 -0.001 0.000 | 0.000 0.001 0.000 |

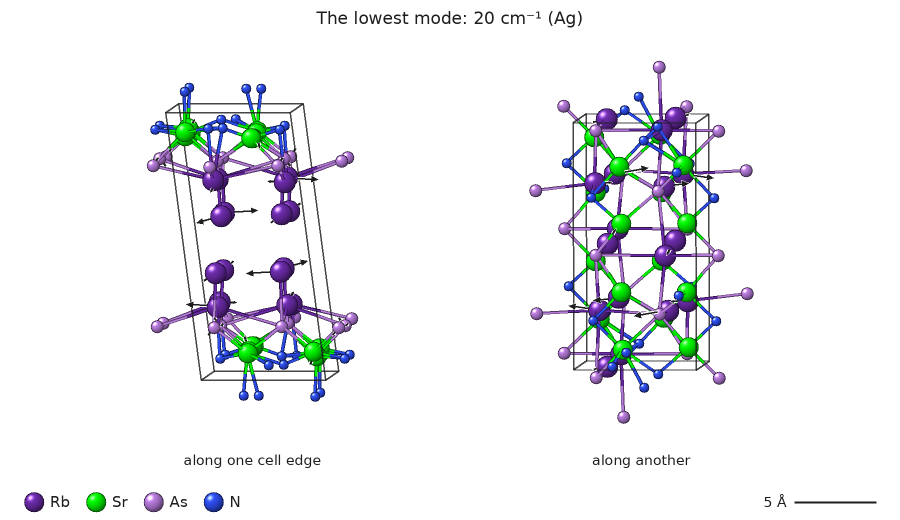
The lowest mode of polymorph F1 of Rb2Sr2AsN, at 20 cm⁻¹ (Ag). Its kinetic energy and motion: Rb 89%. The arrows give the atoms' displacements, much enlarged and seen along two edges of the cell. Those under 15% of the largest are left out.

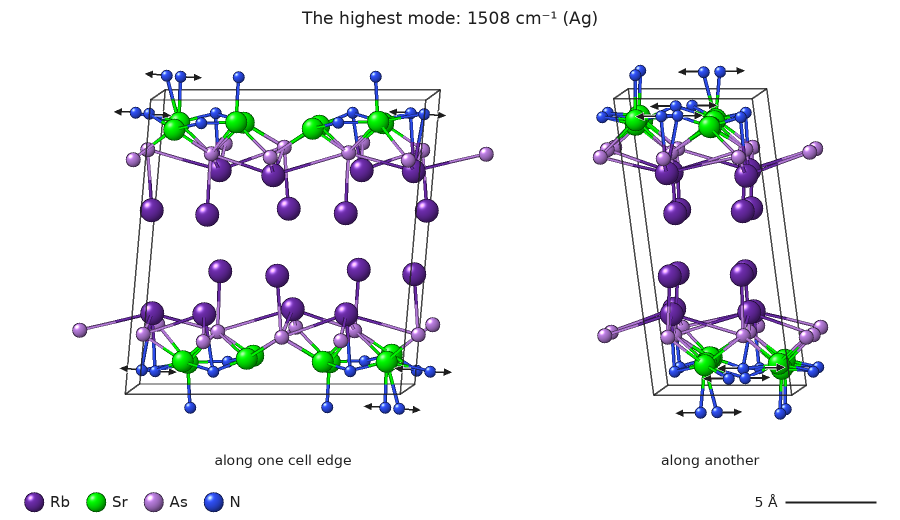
The highest mode of polymorph F1 of Rb2Sr2AsN, at 1508 cm⁻¹ (Ag). Its kinetic energy and motion: N 100%; stretches N–N. The arrows give the atoms' displacements, much enlarged and seen along two edges of the cell. Those under 15% of the largest are left out.

### Convergence and error bars

To test the settings, a mode was frozen in, by 0.03 Å for the atom that moves most, in both senses. The table has its normal coordinate Q in Å √amu, and the returned forces projected on it, in eV/(Å √amu). The frequency is 521.47 times the root of (F₋ − F₊)/2Q.

| Mode | k-mesh | Cutoff (eV) | Q | F₊ | F₋ | cm⁻¹ |
| --- | --- | --- | --- | --- | --- | --- |
| 20 cm⁻¹ (Ag) | 5×3×2 | 500 | 0.65048 | -0.000977 | 0.001003 | 20.34 |
| 20 cm⁻¹ (Ag) | 7×4×3 | 500 | 0.65048 | -0.000930 | 0.001059 | 20.39 |
| 20 cm⁻¹ (Ag) | 5×3×2 | 650 | 0.65048 | -0.000983 | 0.000996 | 20.34 |
| 1508 cm⁻¹ (Ag) | 5×3×2 | 500 | 0.22467 | -2.335424 | 1.519258 | 1527.34 |
| 1508 cm⁻¹ (Ag) | 7×4×3 | 500 | 0.22467 | -2.349534 | 1.514619 | 1529.22 |
| 1508 cm⁻¹ (Ag) | 5×3×2 | 650 | 0.22467 | -2.327969 | 1.519665 | 1525.94 |

So the mode at 20 cm⁻¹ (Ag) moves by 0.04 for the finer mesh, 0.00 for the higher cutoff, 0.01 for freezing the mode in place of single atoms and 0.03 for the noise in the force constants, which add in quadrature to ±0.1 cm⁻¹.

So the mode at 1508 cm⁻¹ (Ag) moves by 1.88 for the finer mesh, 1.40 for the higher cutoff, 19.01 for freezing the mode in place of single atoms and 0.08 for the noise in the force constants, which add in quadrature to ±19.2 cm⁻¹.

A frozen mode moves its atoms further than the force constants' step does, so in a stiff bond the change from freezing it is largely that longer step's anharmonicity, and overstates the error.

The error bars are numerical, and rounded up. They leave out the functional's own error, which is usually the larger, and all effects of temperature.

### Against the learned potential

The search for structures calculated the same modes in its learned interatomic potential, which is neither PET-MAD nor PET-OMat, and returned the frequencies in the last column.

| Place | DFT (cm⁻¹) | Potential (cm⁻¹) |
| --- | --- | --- |
| 1 | 20 | 15 |
| 2 | 21 | 15 |
| 3 | 23 | 20 |
| 4 | 23 | 21 |
| 5 | 24 | 23 |
| 6 | 26 | 24 |
| 7 | 26 | 24 |
| 8 | 27 | 26 |
| 9 | 27 | 27 |
| 10 | 28 | 28 |
| 11 | 29 | 28 |
| 12 | 30 | 29 |
| 13 | 31 | 30 |
| 14 | 31 | 31 |
| 15 | 32 | 31 |
| 16 | 33 | 34 |
| 17 | 34 | 35 |
| 18 | 35 | 36 |
| 19 | 37 | 38 |
| 20 | 38 | 39 |
| 21 | 40 | 39 |
| 22 | 42 | 43 |
| 23 | 43 | 43 |
| 24 | 43 | 44 |
| 25 | 44 | 45 |
| 26 | 45 | 46 |
| 27 | 46 | 46 |
| 28 | 47 | 47 |
| 29 | 47 | 48 |
| 30 | 48 | 48 |
| 31 | 49 | 49 |
| 32 | 51 | 50 |
| 33 | 51 | 50 |
| 34 | 52 | 52 |
| 35 | 52 | 53 |
| 36 | 53 | 54 |
| 37 | 54 | 54 |
| 38 | 55 | 55 |
| 39 | 55 | 55 |
| 40 | 56 | 55 |
| 41 | 57 | 56 |
| 42 | 58 | 58 |
| 43 | 58 | 59 |
| 44 | 59 | 59 |
| 45 | 59 | 61 |
| 46 | 62 | 62 |
| 47 | 64 | 63 |
| 48 | 64 | 66 |
| 49 | 64 | 66 |
| 50 | 66 | 67 |
| 51 | 69 | 69 |
| 52 | 69 | 70 |
| 53 | 72 | 73 |
| 54 | 75 | 74 |
| 55 | 75 | 75 |
| 56 | 76 | 77 |
| 57 | 78 | 80 |
| 58 | 79 | 80 |
| 59 | 80 | 81 |
| 60 | 80 | 83 |
| 61 | 82 | 84 |
| 62 | 84 | 85 |
| 63 | 85 | 85 |
| 64 | 88 | 90 |
| 65 | 89 | 90 |
| 66 | 91 | 93 |
| 67 | 92 | 94 |
| 68 | 92 | 95 |
| 69 | 93 | 96 |
| 70 | 96 | 98 |
| 71 | 98 | 100 |
| 72 | 99 | 101 |
| 73 | 100 | 102 |
| 74 | 100 | 102 |
| 75 | 103 | 106 |
| 76 | 104 | 107 |
| 77 | 105 | 108 |
| 78 | 107 | 108 |
| 79 | 108 | 110 |
| 80 | 111 | 112 |
| 81 | 111 | 115 |
| 82 | 114 | 116 |
| 83 | 115 | 117 |
| 84 | 116 | 119 |
| 85 | 117 | 120 |
| 86 | 121 | 123 |
| 87 | 121 | 124 |
| 88 | 123 | 125 |
| 89 | 125 | 127 |
| 90 | 127 | 128 |
| 91 | 127 | 129 |
| 92 | 129 | 131 |
| 93 | 132 | 133 |
| 94 | 132 | 133 |
| 95 | 135 | 136 |
| 96 | 137 | 139 |
| 97 | 138 | 140 |
| 98 | 139 | 142 |
| 99 | 142 | 145 |
| 100 | 144 | 146 |
| 101 | 146 | 148 |
| 102 | 147 | 150 |
| 103 | 151 | 154 |
| 104 | 156 | 158 |
| 105 | 156 | 161 |
| 106 | 157 | 163 |
| 107 | 160 | 164 |
| 108 | 161 | 165 |
| 109 | 163 | 167 |
| 110 | 167 | 172 |
| 111 | 169 | 173 |
| 112 | 170 | 173 |
| 113 | 170 | 174 |
| 114 | 171 | 174 |
| 115 | 173 | 176 |
| 116 | 173 | 178 |
| 117 | 183 | 187 |
| 118 | 195 | 209 |
| 119 | 223 | 229 |
| 120 | 247 | 244 |
| 121 | 264 | 254 |
| 122 | 265 | 265 |
| 123 | 275 | 274 |
| 124 | 291 | 293 |
| 125 | 295 | 298 |
| 126 | 326 | 317 |
| 127 | 339 | 318 |
| 128 | 341 | 334 |
| 129 | 347 | 342 |
| 130 | 347 | 349 |
| 131 | 356 | 359 |
| 132 | 363 | 360 |
| 133 | 367 | 364 |
| 134 | 377 | 369 |
| 135 | 383 | 388 |
| 136 | 394 | 389 |
| 137 | 397 | 391 |
| 138 | 411 | 394 |
| 139 | 492 | 418 |
| 140 | 1402 | 1417 |
| 141 | 1508 | 1479 |

Paired in order of frequency, the learned potential's 141 optical modes differ from DFT's by 8 cm⁻¹ in root mean square, and by 74 at most. Above 100 cm⁻¹ the potential is 1.5% higher at the median. Its lowest is 15 cm⁻¹ and its highest 1479. Each method is on its own relaxed cell.

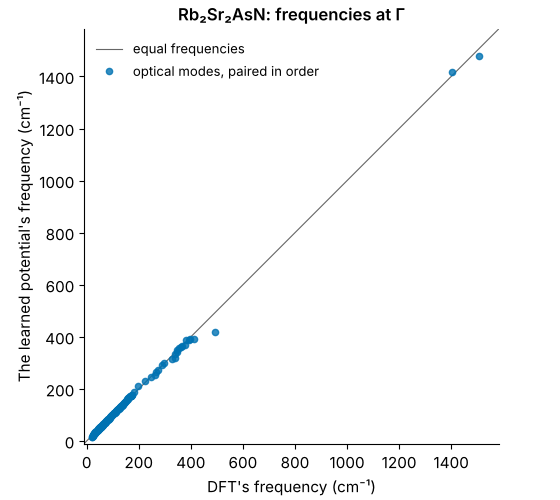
The optical frequencies at Γ of polymorph F1 of Rb2Sr2AsN, in the learned potential against DFT, paired in order of frequency and not by symmetry. An imaginary frequency is drawn as negative.

```
Our DFT code, r²SCAN+rVV10, a relaxation of the cell and the atoms: 48 atoms (P-1 at rest), 5×3×2 k-points, 500 eV, 13 s on one NVIDIA H100 GPU
Our DFT code, r²SCAN+rVV10, the forces and stress at rest: 48 atoms (P-1 at rest), 5×3×2 k-points, 500 eV, 6 s on one NVIDIA H100 GPU
Our DFT code, r²SCAN+rVV10, the forces of a displaced cell: 48 atoms (P-1 at rest), 5×3×2 k-points, 500 eV, 7 s (median of 144 runs) on one NVIDIA H100 GPU
Our DFT code, r²SCAN+rVV10, the forces of a frozen mode: 48 atoms (P-1 at rest), 5×3×2 k-points, 500 eV, 5 s (median of 4 runs) on one NVIDIA H100 GPU
Our DFT code, r²SCAN+rVV10, the forces of a frozen mode: 48 atoms (P-1 at rest), 7×4×3 k-points, 500 eV, 8 s (median of 4 runs) on one NVIDIA H100 GPU
Our DFT code, r²SCAN+rVV10, the forces of a frozen mode: 48 atoms (P-1 at rest), 5×3×2 k-points, 650 eV, 6 s (median of 4 runs) on one NVIDIA H100 GPU
```

### Limits

Only Γ was calculated, so these modes say nothing of distortions that enlarge the cell. They are harmonic, at 0 K.

## The vibrations under pressure: polymorph F1 of Rb2Sr2AsN

The state of this polymorph that was run is F1-1.

The modes are from r²SCAN+rVV10, in our DFT code. The log of the vibrations tells of the occupations.

Pressure shortens bonds and usually raises their frequencies, and a mode that falls instead may point to a coming distortion. The elastic constants and the atoms' shifts under strain, from strained cells, gave the cell and the atoms for a small pressure of each sign. Each of those cells then had its force constants calculated as the relaxed one had, by displacements of 0.015 Å in r²SCAN+rVV10, in our DFT code.

The relaxed cell was strained in each of the six ways, in both senses, with the atoms held at their fractional places. The stress in GPa, positive in tension, and the forces in eV/Å are from r²SCAN+rVV10 on a mesh of 5×3×3 k-points. Shears are engineering strains, and tensors are listed as xx, yy, zz, yz, xz and xy. Our DFT code returned:

```
strain xx +1%
stress 0.4832 0.1805 0.1331 0.0017 0.0027 0.0480
N1 0.00506 0.00713 -0.01994
N2 -0.00506 -0.00713 0.01994
N3 0.28703 0.22172 0.01460
N4 -0.28703 -0.22172 -0.01460
N5 0.01672 -0.02206 -0.02724
N6 -0.01672 0.02206 0.02724
N7 0.26567 0.21233 -0.03051
N8 -0.26567 -0.21233 0.03051
As1 0.00113 0.00632 0.05305
As2 -0.00113 -0.00632 -0.05305
As3 -0.00038 0.00846 0.04266
As4 0.00038 -0.00846 -0.04266
As5 0.00046 -0.01728 0.05532
As6 -0.00046 0.01728 -0.05532
As7 -0.00368 0.00339 0.04279
As8 0.00368 -0.00339 -0.04279
Rb1 0.00010 0.00032 -0.00229
Rb2 -0.00446 0.00081 0.00857
Rb3 0.00007 0.00002 -0.00405
Rb4 0.01207 -0.00047 0.00102
Rb5 -0.01207 0.00047 -0.00102
Rb6 -0.00007 -0.00002 0.00405
Rb7 0.00446 -0.00081 -0.00857
Rb8 -0.00010 -0.00032 0.00229
Rb9 -0.00016 0.00009 -0.00268
Rb10 -0.01220 0.00019 0.00822
Rb11 -0.00008 -0.00040 -0.00197
Rb12 0.00698 -0.00023 0.01276
Rb13 -0.00698 0.00023 -0.01276
Rb14 0.00008 0.00040 0.00197
Rb15 0.01220 -0.00019 -0.00822
Rb16 0.00016 -0.00009 0.00268
Sr1 -0.05990 -0.03118 -0.01446
Sr2 -0.00943 0.01814 -0.00579
Sr3 0.00943 -0.01814 0.00579
Sr4 0.05990 0.03118 0.01446
Sr5 -0.01581 -0.00222 0.02173
Sr6 -0.06251 0.01876 -0.00224
Sr7 0.06251 -0.01876 0.00224
Sr8 0.01581 0.00222 -0.02173
Sr9 0.00340 0.02358 0.00657
Sr10 -0.07146 -0.02948 0.01011
Sr11 0.07146 0.02948 -0.01011
Sr12 -0.00340 -0.02358 -0.00657
Sr13 -0.06311 0.02543 -0.00903
Sr14 -0.01347 -0.00274 -0.01128
Sr15 0.01347 0.00274 0.01128
Sr16 0.06311 -0.02543 0.00903

strain xx -1%
stress -0.5028 -0.1943 -0.1406 -0.0023 -0.0013 -0.0508
N1 -0.00400 -0.00670 0.02266
N2 0.00400 0.00670 -0.02266
N3 -0.29749 -0.22935 -0.01749
N4 0.29749 0.22935 0.01749
N5 -0.01524 0.02091 0.02980
N6 0.01524 -0.02091 -0.02980
N7 -0.27519 -0.22460 0.03119
N8 0.27519 0.22460 -0.03119
As1 -0.00123 -0.00672 -0.05385
As2 0.00123 0.00672 0.05385
As3 0.00148 -0.00777 -0.04198
As4 -0.00148 0.00777 0.04198
As5 -0.00172 0.01651 -0.05528
As6 0.00172 -0.01651 0.05528
As7 0.00446 -0.00308 -0.04280
As8 -0.00446 0.00308 0.04280
Rb1 0.00006 -0.00085 0.00161
Rb2 0.00471 -0.00103 -0.00925
Rb3 -0.00069 -0.00006 0.00444
Rb4 -0.01302 0.00011 -0.00171
Rb5 0.01302 -0.00011 0.00171
Rb6 0.00069 0.00006 -0.00444
Rb7 -0.00471 0.00103 0.00925
Rb8 -0.00006 0.00085 -0.00161
Rb9 0.00049 0.00035 0.00226
Rb10 0.01276 0.00069 -0.01004
Rb11 -0.00012 0.00053 0.00193
Rb12 -0.00732 0.00085 -0.01302
Rb13 0.00732 -0.00085 0.01302
Rb14 0.00012 -0.00053 -0.00193
Rb15 -0.01276 -0.00069 0.01004
Rb16 -0.00049 -0.00035 -0.00226
Sr1 0.06135 0.03049 0.01462
Sr2 0.00919 -0.01852 0.00827
Sr3 -0.00919 0.01852 -0.00827
Sr4 -0.06135 -0.03049 -0.01462
Sr5 0.01519 0.00107 -0.02258
Sr6 0.06388 -0.01936 0.00263
Sr7 -0.06388 0.01936 -0.00263
Sr8 -0.01519 -0.00107 0.02258
Sr9 -0.00338 -0.02208 -0.00725
Sr10 0.07210 0.03116 -0.01077
Sr11 -0.07210 -0.03116 0.01077
Sr12 0.00338 0.02208 0.00725
Sr13 0.06342 -0.02567 0.00798
Sr14 0.01247 0.00136 0.01253
Sr15 -0.01247 -0.00136 -0.01253
Sr16 -0.06342 0.02567 -0.00798

strain yy +1%
stress 0.1811 0.4782 0.1332 -0.0010 -0.0002 0.0432
N1 0.00184 0.00091 -0.01781
N2 -0.00184 -0.00091 0.01781
N3 0.21320 0.24688 0.03608
N4 -0.21320 -0.24688 -0.03608
N5 0.01681 -0.02679 -0.02576
N6 -0.01681 0.02679 0.02576
N7 0.21468 0.26158 -0.00362
N8 -0.21468 -0.26158 0.00362
As1 0.00044 0.00613 0.04010
As2 -0.00044 -0.00613 -0.04010
As3 0.00463 0.00385 0.06008
As4 -0.00463 -0.00385 -0.06008
As5 -0.00716 0.00062 0.04758
As6 0.00716 -0.00062 -0.04758
As7 0.00116 -0.00836 0.04827
As8 -0.00116 0.00836 -0.04827
Rb1 0.00008 -0.00147 -0.00361
Rb2 -0.00047 0.00598 0.00759
Rb3 -0.00076 0.00004 -0.00076
Rb4 0.00004 -0.01686 0.00287
Rb5 -0.00004 0.01686 -0.00287
Rb6 0.00076 -0.00004 0.00076
Rb7 0.00047 -0.00598 -0.00759
Rb8 -0.00008 0.00147 0.00361
Rb9 0.00042 0.00072 -0.00222
Rb10 -0.00054 0.01602 0.00948
Rb11 0.00000 0.00065 -0.00274
Rb12 0.00078 -0.00866 0.01019
Rb13 -0.00078 0.00866 -0.01019
Rb14 0.00000 -0.00065 0.00274
Rb15 0.00054 -0.01602 -0.00948
Rb16 -0.00042 -0.00072 0.00222
Sr1 -0.02888 -0.07031 -0.01154
Sr2 0.01641 -0.00642 -0.00220
Sr3 -0.01641 0.00642 0.00220
Sr4 0.02888 0.07031 0.01154
Sr5 0.00329 0.01821 0.02163
Sr6 -0.02293 0.05598 -0.00150
Sr7 0.02293 -0.05598 0.00150
Sr8 -0.00329 -0.01821 -0.02163
Sr9 0.01693 -0.01371 0.00195
Sr10 -0.02559 -0.05627 0.01324
Sr11 0.02559 0.05627 -0.01324
Sr12 -0.01693 0.01371 -0.00195
Sr13 -0.02467 0.06157 -0.00819
Sr14 0.01083 0.02019 -0.00970
Sr15 -0.01083 -0.02019 0.00970
Sr16 0.02467 -0.06157 0.00819

strain yy -1%
stress -0.1938 -0.4985 -0.1407 0.0005 0.0015 -0.0448
N1 -0.00231 -0.00075 0.02044
N2 0.00231 0.00075 -0.02044
N3 -0.22295 -0.25317 -0.03824
N4 0.22295 0.25317 0.03824
N5 -0.01711 0.02333 0.02816
N6 0.01711 -0.02333 -0.02816
N7 -0.22267 -0.27178 0.00476
N8 0.22267 0.27178 -0.00476
As1 -0.00028 -0.00715 -0.04020
As2 0.00028 0.00715 0.04020
As3 -0.00439 -0.00243 -0.06038
As4 0.00439 0.00243 0.06038
As5 0.00673 -0.00290 -0.04733
As6 -0.00673 0.00290 0.04733
As7 -0.00074 0.00975 -0.04853
As8 0.00074 -0.00975 0.04853
Rb1 0.00004 0.00108 0.00290
Rb2 0.00017 -0.00690 -0.00829
Rb3 0.00024 -0.00015 0.00106
Rb4 0.00039 0.01832 -0.00373
Rb5 -0.00039 -0.01832 0.00373
Rb6 -0.00024 0.00015 -0.00106
Rb7 -0.00017 0.00690 0.00829
Rb8 -0.00004 -0.00108 -0.00290
Rb9 -0.00019 -0.00023 0.00172
Rb10 -0.00054 -0.01730 -0.01140
Rb11 -0.00015 -0.00064 0.00274
Rb12 -0.00033 0.01036 -0.01041
Rb13 0.00033 -0.01036 0.01041
Rb14 0.00015 0.00064 -0.00274
Rb15 0.00054 0.01730 0.01140
Rb16 0.00019 0.00023 -0.00172
Sr1 0.03114 0.06916 0.01155
Sr2 -0.01547 0.00557 0.00363
Sr3 0.01547 -0.00557 -0.00363
Sr4 -0.03114 -0.06916 -0.01155
Sr5 -0.00201 -0.01817 -0.02286
Sr6 0.02464 -0.05574 0.00188
Sr7 -0.02464 0.05574 -0.00188
Sr8 0.00201 0.01817 0.02286
Sr9 -0.01542 0.01507 -0.00239
Sr10 0.02625 0.05666 -0.01413
Sr11 -0.02625 -0.05666 0.01413
Sr12 0.01542 -0.01507 0.00239
Sr13 0.02545 -0.06104 0.00709
Sr14 -0.01060 -0.02077 0.01104
Sr15 0.01060 0.02077 -0.01104
Sr16 -0.02545 0.06104 -0.00709

strain zz +1%
stress 0.1347 0.1344 0.3210 0.0002 0.0014 0.0073
N1 0.00140 -0.00651 0.06139
N2 -0.00140 0.00651 -0.06139
N3 0.05011 0.05352 -0.02995
N4 -0.05011 -0.05352 0.02995
N5 -0.00407 0.00689 0.06970
N6 0.00407 -0.00689 -0.06970
N7 0.05598 0.05111 0.03449
N8 -0.05598 -0.05111 -0.03449
As1 -0.00089 -0.00272 -0.00069
As2 0.00089 0.00272 0.00069
As3 -0.00115 -0.00215 -0.00425
As4 0.00115 0.00215 0.00425
As5 0.00155 0.00092 -0.00711
As6 -0.00155 -0.00092 0.00711
As7 0.00334 0.00319 -0.00045
As8 -0.00334 -0.00319 0.00045
Rb1 0.00004 -0.00294 -0.02903
Rb2 0.00033 0.00028 0.03784
Rb3 0.00070 0.00218 -0.02550
Rb4 0.00150 -0.00277 0.01693
Rb5 -0.00150 0.00277 -0.01693
Rb6 -0.00070 -0.00218 0.02550
Rb7 -0.00033 -0.00028 -0.03784
Rb8 -0.00004 0.00294 0.02903
Rb9 -0.00166 -0.00258 -0.02926
Rb10 -0.00064 0.00178 0.03186
Rb11 0.00086 0.00324 -0.03259
Rb12 0.00032 -0.00099 0.01675
Rb13 -0.00032 0.00099 -0.01675
Rb14 -0.00086 -0.00324 0.03259
Rb15 0.00064 -0.00178 -0.03186
Rb16 0.00166 0.00258 0.02926
Sr1 -0.00950 -0.00892 -0.02760
Sr2 -0.00922 -0.01111 0.02127
Sr3 0.00922 0.01111 -0.02127
Sr4 0.00950 0.00892 0.02760
Sr5 -0.00699 0.00662 0.05379
Sr6 -0.01132 0.00715 -0.07616
Sr7 0.01132 -0.00715 0.07616
Sr8 0.00699 -0.00662 -0.05379
Sr9 -0.01539 -0.01112 -0.02355
Sr10 -0.00838 -0.01549 0.02002
Sr11 0.00838 0.01549 -0.02002
Sr12 0.01539 0.01112 0.02355
Sr13 -0.01083 0.01277 -0.00068
Sr14 -0.01117 0.01809 -0.07113
Sr15 0.01117 -0.01809 0.07113
Sr16 0.01083 -0.01277 0.00068

strain zz -1%
stress -0.1390 -0.1394 -0.3493 0.0001 -0.0007 -0.0083
N1 -0.00119 0.00777 -0.06906
N2 0.00119 -0.00777 0.06906
N3 -0.05129 -0.05342 0.03282
N4 0.05129 0.05342 -0.03282
N5 0.00555 -0.01062 -0.07914
N6 -0.00555 0.01062 0.07914
N7 -0.05769 -0.05385 -0.03850
N8 0.05769 0.05385 0.03850
As1 0.00104 0.00275 0.00604
As2 -0.00104 -0.00275 -0.00604
As3 0.00167 0.00339 0.01049
As4 -0.00167 -0.00339 -0.01049
As5 -0.00245 -0.00243 0.01341
As6 0.00245 0.00243 -0.01341
As7 -0.00323 -0.00287 0.00617
As8 0.00323 0.00287 -0.00617
Rb1 0.00015 0.00277 0.03259
Rb2 -0.00083 -0.00040 -0.04053
Rb3 -0.00141 -0.00243 0.02977
Rb4 -0.00117 0.00251 -0.01706
Rb5 0.00117 -0.00251 0.01706
Rb6 0.00141 0.00243 -0.02977
Rb7 0.00083 0.00040 0.04053
Rb8 -0.00015 -0.00277 -0.03259
Rb9 0.00214 0.00322 0.03305
Rb10 -0.00052 -0.00073 -0.03492
Rb11 -0.00116 -0.00344 0.03712
Rb12 0.00027 0.00158 -0.01842
Rb13 -0.00027 -0.00158 0.01842
Rb14 0.00116 0.00344 -0.03712
Rb15 0.00052 0.00073 0.03492
Rb16 -0.00214 -0.00322 -0.03305
Sr1 0.00940 0.00595 0.02732
Sr2 0.01017 0.01159 -0.02040
Sr3 -0.01017 -0.01159 0.02040
Sr4 -0.00940 -0.00595 -0.02732
Sr5 0.00723 -0.00665 -0.06381
Sr6 0.01051 -0.00505 0.08841
Sr7 -0.01051 0.00505 -0.08841
Sr8 -0.00723 0.00665 0.06381
Sr9 0.01768 0.01308 0.02388
Sr10 0.00698 0.01506 -0.02028
Sr11 -0.00698 -0.01506 0.02028
Sr12 -0.01768 -0.01308 -0.02388
Sr13 0.00948 -0.01083 -0.00113
Sr14 0.01180 -0.02012 0.08340
Sr15 -0.01180 0.02012 -0.08340
Sr16 -0.00948 0.01083 0.00113

strain yz +2%
stress 0.0002 -0.0020 -0.0043 0.2715 -0.0119 -0.0015
N1 -0.03811 -0.01158 0.00215
N2 0.03811 0.01158 -0.00215
N3 -0.00382 0.03735 0.04385
N4 0.00382 -0.03735 -0.04385
N5 -0.02422 -0.04003 0.01319
N6 0.02422 0.04003 -0.01319
N7 -0.01198 -0.00968 0.01646
N8 0.01198 0.00968 -0.01646
As1 -0.01821 0.07266 -0.00490
As2 0.01821 -0.07266 0.00490
As3 -0.00206 0.12798 0.00212
As4 0.00206 -0.12798 -0.00212
As5 -0.01206 0.08325 -0.00013
As6 0.01206 -0.08325 0.00013
As7 -0.02692 0.10924 0.00690
As8 0.02692 -0.10924 -0.00690
Rb1 -0.00122 -0.00652 -0.00727
Rb2 0.00491 0.01877 0.00049
Rb3 -0.00123 -0.00490 0.00657
Rb4 0.00155 0.01060 -0.00990
Rb5 -0.00155 -0.01060 0.00990
Rb6 0.00123 0.00490 -0.00657
Rb7 -0.00491 -0.01877 -0.00049
Rb8 0.00122 0.00652 0.00727
Rb9 -0.00071 -0.00414 -0.00561
Rb10 0.00361 0.02538 0.00177
Rb11 -0.00118 -0.00677 0.00836
Rb12 -0.00110 0.01952 -0.00322
Rb13 0.00110 -0.01952 0.00322
Rb14 0.00118 0.00677 -0.00836
Rb15 -0.00361 -0.02538 -0.00177
Rb16 0.00071 0.00414 0.00561
Sr1 0.02626 -0.03687 -0.01669
Sr2 -0.04548 0.00874 -0.00626
Sr3 0.04548 -0.00874 0.00626
Sr4 -0.02626 0.03687 0.01669
Sr5 -0.01136 0.00800 0.00682
Sr6 0.01551 -0.00270 0.02261
Sr7 -0.01551 0.00270 -0.02261
Sr8 0.01136 -0.00800 -0.00682
Sr9 0.04205 -0.02026 -0.00168
Sr10 -0.02938 0.03555 -0.02989
Sr11 0.02938 -0.03555 0.02989
Sr12 -0.04205 0.02026 0.00168
Sr13 -0.03111 -0.01074 0.01840
Sr14 0.00968 -0.02463 0.02098
Sr15 -0.00968 0.02463 -0.02098
Sr16 0.03111 0.01074 -0.01840

strain yz -2%
stress -0.0078 0.0009 -0.0045 -0.2704 0.0135 0.0029
N1 0.03875 0.01323 -0.00266
N2 -0.03875 -0.01323 0.00266
N3 0.00855 -0.03271 -0.04429
N4 -0.00855 0.03271 0.04429
N5 0.02608 0.03731 -0.01379
N6 -0.02608 -0.03731 0.01379
N7 0.01636 0.00900 -0.01879
N8 -0.01636 -0.00900 0.01879
As1 0.01866 -0.07295 0.00198
As2 -0.01866 0.07295 -0.00198
As3 0.00272 -0.12645 -0.00435
As4 -0.00272 0.12645 0.00435
As5 0.01121 -0.08514 -0.00191
As6 -0.01121 0.08514 0.00191
As7 0.02671 -0.10813 -0.01033
As8 -0.02671 0.10813 0.01033
Rb1 0.00130 0.00595 0.00626
Rb2 -0.00532 -0.01890 -0.00330
Rb3 0.00066 0.00486 -0.00672
Rb4 -0.00122 -0.01020 0.00803
Rb5 0.00122 0.01020 -0.00803
Rb6 -0.00066 -0.00486 0.00672
Rb7 0.00532 0.01890 0.00330
Rb8 -0.00130 -0.00595 -0.00626
Rb9 0.00105 0.00455 0.00474
Rb10 -0.00460 -0.02514 -0.00573
Rb11 0.00101 0.00696 -0.00887
Rb12 0.00165 -0.01879 0.00160
Rb13 -0.00165 0.01879 -0.00160
Rb14 -0.00101 -0.00696 0.00887
Rb15 0.00460 0.02514 0.00573
Rb16 -0.00105 -0.00455 -0.00474
Sr1 -0.02580 0.03218 0.01670
Sr2 0.04618 -0.01245 0.00523
Sr3 -0.04618 0.01245 -0.00523
Sr4 0.02580 -0.03218 -0.01670
Sr5 0.01266 -0.00765 -0.00800
Sr6 -0.01529 0.00539 -0.02190
Sr7 0.01529 -0.00539 0.02190
Sr8 -0.01266 0.00765 0.00800
Sr9 -0.03965 0.01989 0.00311
Sr10 0.02906 -0.03824 0.02755
Sr11 -0.02906 0.03824 -0.02755
Sr12 0.03965 -0.01989 -0.00311
Sr13 0.03110 0.01355 -0.01936
Sr14 -0.00942 0.02349 -0.01966
Sr15 0.00942 -0.02349 0.01966
Sr16 -0.03110 -0.01355 0.01936

strain xz +2%
stress 0.0041 -0.0058 -0.0023 -0.0130 0.2665 0.0037
N1 -0.01667 -0.03915 -0.00576
N2 0.01667 0.03915 0.00576
N3 0.03992 0.03133 0.01952
N4 -0.03992 -0.03133 -0.01952
N5 -0.04100 -0.02564 -0.01619
N6 0.04100 0.02564 0.01619
N7 -0.01330 0.01967 0.04438
N8 0.01330 -0.01967 -0.04438
As1 0.12083 -0.02013 -0.01078
As2 -0.12083 0.02013 0.01078
As3 0.06996 -0.00312 -0.00348
As4 -0.06996 0.00312 0.00348
As5 0.12072 -0.01022 -0.00392
As6 -0.12072 0.01022 0.00392
As7 0.08524 -0.02503 0.00645
As8 -0.08524 0.02503 -0.00645
Rb1 -0.00502 -0.00130 -0.00147
Rb2 0.01923 0.00526 -0.00140
Rb3 -0.00681 -0.00107 0.00190
Rb4 0.00733 0.00089 0.00537
Rb5 -0.00733 -0.00089 -0.00537
Rb6 0.00681 0.00107 -0.00190
Rb7 -0.01923 -0.00526 0.00140
Rb8 0.00502 0.00130 0.00147
Rb9 -0.00577 -0.00074 -0.00613
Rb10 0.02045 0.00395 -0.00358
Rb11 -0.00393 -0.00109 0.00079
Rb12 0.02119 -0.00096 0.00084
Rb13 -0.02119 0.00096 -0.00084
Rb14 0.00393 0.00109 -0.00079
Rb15 -0.02045 -0.00395 0.00358
Rb16 0.00577 0.00074 0.00613
Sr1 -0.03546 0.02848 -0.01680
Sr2 0.01605 -0.04083 -0.01034
Sr3 -0.01605 0.04083 0.01034
Sr4 0.03546 -0.02848 0.01680
Sr5 0.00630 -0.01111 -0.00881
Sr6 -0.00772 0.01730 -0.03074
Sr7 0.00772 -0.01730 0.03074
Sr8 -0.00630 0.01111 0.00881
Sr9 -0.01557 0.04092 -0.01341
Sr10 0.02627 -0.03101 -0.00962
Sr11 -0.02627 0.03101 0.00962
Sr12 0.01557 -0.04092 0.01341
Sr13 -0.01174 -0.02946 -0.01500
Sr14 -0.01988 0.00966 -0.00358
Sr15 0.01988 -0.00966 0.00358
Sr16 0.01174 0.02946 0.01500

strain xz -2%
stress -0.0038 -0.0024 -0.0067 0.0124 -0.2663 -0.0028
N1 0.01651 0.03910 0.00543
N2 -0.01651 -0.03910 -0.00543
N3 -0.03798 -0.02448 -0.01865
N4 0.03798 0.02448 0.01865
N5 0.04200 0.02251 0.01565
N6 -0.04200 -0.02251 -0.01565
N7 0.01715 -0.01600 -0.04477
N8 -0.01715 0.01600 0.04477
As1 -0.12073 0.01911 0.00675
As2 0.12073 -0.01911 -0.00675
As3 -0.06920 0.00433 0.00216
As4 0.06920 -0.00433 -0.00216
As5 -0.12203 0.00964 0.00181
As6 0.12203 -0.00964 -0.00181
As7 -0.08488 0.02524 -0.01003
As8 0.08488 -0.02524 0.01003
Rb1 0.00517 0.00095 0.00019
Rb2 -0.01959 -0.00542 -0.00150
Rb3 0.00622 0.00092 -0.00200
Rb4 -0.00758 -0.00124 -0.00722
Rb5 0.00758 0.00124 0.00722
Rb6 -0.00622 -0.00092 0.00200
Rb7 0.01959 0.00542 0.00150
Rb8 -0.00517 -0.00095 -0.00019
Rb9 0.00604 0.00126 0.00526
Rb10 -0.02092 -0.00300 -0.00037
Rb11 0.00380 0.00104 -0.00119
Rb12 -0.02076 0.00145 -0.00260
Rb13 0.02076 -0.00145 0.00260
Rb14 -0.00380 -0.00104 0.00119
Rb15 0.02092 0.00300 0.00037
Rb16 -0.00604 -0.00126 -0.00526
Sr1 0.03221 -0.03004 0.01895
Sr2 -0.01726 0.04072 0.01096
Sr3 0.01726 -0.04072 -0.01096
Sr4 -0.03221 0.03004 -0.01895
Sr5 -0.00658 0.01029 0.00737
Sr6 0.00580 -0.01621 0.03101
Sr7 -0.00580 0.01621 -0.03101
Sr8 0.00658 -0.01029 -0.00737
Sr9 0.01429 -0.03938 0.01522
Sr10 -0.02947 0.03176 0.00902
Sr11 0.02947 -0.03176 -0.00902
Sr12 -0.01429 0.03938 -0.01522
Sr13 0.00922 0.02986 0.01429
Sr14 0.01995 -0.01141 0.00470
Sr15 -0.01995 0.01141 -0.00470
Sr16 -0.00922 -0.02986 -0.01429

strain xy +2%
stress 0.0828 0.0720 0.0082 -0.0024 0.0037 0.4272
N1 -0.00194 0.01983 -0.03272
N2 0.00194 -0.01983 0.03272
N3 0.41232 0.40917 0.02671
N4 -0.41232 -0.40917 -0.02671
N5 -0.02465 0.01739 -0.02131
N6 0.02465 -0.01739 0.02131
N7 0.42464 0.38455 -0.01203
N8 -0.42464 -0.38455 0.01203
As1 0.00798 0.01207 -0.02959
As2 -0.00798 -0.01207 0.02959
As3 0.00718 0.00822 -0.00939
As4 -0.00718 -0.00822 0.00939
As5 -0.02388 -0.01501 -0.01872
As6 0.02388 0.01501 0.01872
As7 0.00006 -0.00206 -0.03786
As8 -0.00006 0.00206 0.03786
Rb1 -0.00011 -0.00037 -0.00328
Rb2 0.00171 -0.00109 0.00741
Rb3 0.00041 -0.00002 -0.00183
Rb4 -0.00279 0.00072 0.00179
Rb5 0.00279 -0.00072 -0.00179
Rb6 -0.00041 0.00002 0.00183
Rb7 -0.00171 0.00109 -0.00741
Rb8 0.00011 0.00037 0.00328
Rb9 -0.00065 -0.00030 -0.00260
Rb10 0.00145 -0.00031 0.00467
Rb11 -0.00037 0.00087 -0.00327
Rb12 -0.00273 0.00210 0.01014
Rb13 0.00273 -0.00210 -0.01014
Rb14 0.00037 -0.00087 0.00327
Rb15 -0.00145 0.00031 -0.00467
Rb16 0.00065 0.00030 0.00260
Sr1 -0.05685 -0.05742 0.04211
Sr2 0.04709 0.04436 -0.07691
Sr3 -0.04709 -0.04436 0.07691
Sr4 0.05685 0.05742 -0.04211
Sr5 0.02273 -0.02059 -0.01457
Sr6 0.03962 -0.04801 0.00103
Sr7 -0.03962 0.04801 -0.00103
Sr8 -0.02273 0.02059 0.01457
Sr9 0.05900 0.04826 0.07306
Sr10 -0.05744 -0.04364 -0.04414
Sr11 0.05744 0.04364 0.04414
Sr12 -0.05900 -0.04826 -0.07306
Sr13 0.04464 -0.03910 -0.03659
Sr14 0.01845 -0.00050 -0.00393
Sr15 -0.01845 0.00050 0.00393
Sr16 -0.04464 0.03910 0.03659

strain xy -2%
stress -0.1148 -0.1041 -0.0231 0.0020 -0.0027 -0.4342
N1 0.00094 -0.01890 0.03807
N2 -0.00094 0.01890 -0.03807
N3 -0.45369 -0.44563 -0.03467
N4 0.45369 0.44563 0.03467
N5 0.02537 -0.01948 0.02699
N6 -0.02537 0.01948 -0.02699
N7 -0.46432 -0.42362 0.01671
N8 0.46432 0.42362 -0.01671
As1 -0.00692 -0.01064 0.02298
As2 0.00692 0.01064 -0.02298
As3 -0.00878 -0.00908 0.00295
As4 0.00878 0.00908 -0.00295
As5 0.02458 0.01591 0.01203
As6 -0.02458 -0.01591 -0.01203
As7 -0.00078 0.00140 0.03153
As8 0.00078 -0.00140 -0.03153
Rb1 0.00020 -0.00019 0.00229
Rb2 -0.00207 0.00087 -0.00874
Rb3 -0.00088 0.00015 0.00187
Rb4 0.00321 -0.00117 -0.00240
Rb5 -0.00321 0.00117 0.00240
Rb6 0.00088 -0.00015 -0.00187
Rb7 0.00207 -0.00087 0.00874
Rb8 -0.00020 0.00019 -0.00229
Rb9 0.00082 0.00053 0.00186
Rb10 -0.00246 0.00138 -0.00692
Rb11 0.00027 -0.00068 0.00303
Rb12 0.00321 -0.00160 -0.01078
Rb13 -0.00321 0.00160 0.01078
Rb14 -0.00027 0.00068 -0.00303
Rb15 0.00246 -0.00138 0.00692
Rb16 -0.00082 -0.00053 -0.00186
Sr1 0.06330 0.06074 -0.04095
Sr2 -0.05073 -0.04710 0.08162
Sr3 0.05073 0.04710 -0.08162
Sr4 -0.06330 -0.06074 0.04095
Sr5 -0.02121 0.01766 0.01137
Sr6 -0.03321 0.04408 0.00016
Sr7 0.03321 -0.04408 -0.00016
Sr8 0.02121 -0.01766 -0.01137
Sr9 -0.06209 -0.05032 -0.07714
Sr10 0.06194 0.04884 0.04214
Sr11 -0.06194 -0.04884 -0.04214
Sr12 0.06209 0.05032 0.07714
Sr13 -0.04091 0.03614 0.03767
Sr14 -0.01862 -0.00217 0.00688
Sr15 0.01862 0.00217 -0.00688
Sr16 0.04091 -0.03614 -0.03767
```

### The squeezed cell

Its vectors, as rows in Å, are:

```
 7.6347  -0.0191   0.0026
 0.3199  15.2839   0.0345
 2.0915   1.7016  16.3961
```

It returned this stress in GPa, positive in tension:

```
-0.1416   0.0001   0.0000
 0.0001  -0.1420   0.0001
 0.0000   0.0001  -0.1436
```

So its pressure is +0.1425 GPa from the relaxed cell's -0.0001, at a volume -1.20% from it. The largest force left on an atom is 1.6 meV/Å. Its displaced cells returned these forces in eV/Å, with the shifts in Å:

```
at rest
N1 0.00017 0.00009 0.00000
N2 -0.00017 -0.00009 0.00000
N3 -0.00086 -0.00009 -0.00081
N4 0.00086 0.00009 0.00081
N5 -0.00003 -0.00059 -0.00003
N6 0.00003 0.00059 0.00003
N7 -0.00038 -0.00150 -0.00041
N8 0.00038 0.00150 0.00041
As1 0.00025 0.00004 0.00057
As2 -0.00025 -0.00004 -0.00057
As3 -0.00022 0.00032 0.00042
As4 0.00022 -0.00032 -0.00042
As5 -0.00008 0.00004 0.00042
As6 0.00008 -0.00004 -0.00042
As7 -0.00024 0.00003 0.00039
As8 0.00024 -0.00003 -0.00039
Rb1 -0.00002 0.00016 -0.00027
Rb2 -0.00028 -0.00021 0.00017
Rb3 -0.00009 0.00002 -0.00025
Rb4 0.00034 -0.00023 0.00022
Rb5 -0.00034 0.00023 -0.00022
Rb6 0.00009 -0.00002 0.00025
Rb7 0.00028 0.00021 -0.00017
Rb8 0.00002 -0.00016 0.00027
Rb9 0.00006 -0.00010 -0.00025
Rb10 -0.00045 0.00039 -0.00028
Rb11 -0.00010 -0.00005 -0.00009
Rb12 0.00003 0.00019 0.00025
Rb13 -0.00003 -0.00019 -0.00025
Rb14 0.00010 0.00005 0.00009
Rb15 0.00045 -0.00039 0.00028
Rb16 -0.00006 0.00010 0.00025
Sr1 0.00036 -0.00039 0.00010
Sr2 0.00044 0.00018 0.00031
Sr3 -0.00044 -0.00018 -0.00031
Sr4 -0.00036 0.00039 -0.00010
Sr5 0.00057 -0.00066 -0.00036
Sr6 0.00048 0.00018 0.00032
Sr7 -0.00048 -0.00018 -0.00032
Sr8 -0.00057 0.00066 0.00036
Sr9 0.00064 0.00100 0.00002
Sr10 0.00024 -0.00003 -0.00004
Sr11 -0.00024 0.00003 0.00004
Sr12 -0.00064 -0.00100 -0.00002
Sr13 0.00013 0.00008 0.00048
Sr14 0.00016 -0.00060 0.00073
Sr15 -0.00016 0.00060 -0.00073
Sr16 -0.00013 -0.00008 -0.00048

N1 moved by 0.01500 -0.00004 0.00001
N1 -0.10136 -0.00040 0.00400
N2 -0.00017 0.00033 0.00037
N3 0.00843 0.00709 0.00042
N4 0.00642 0.00376 -0.00123
N5 0.00021 -0.00023 0.00004
N6 0.00058 -0.00660 -0.01074
N7 0.00106 -0.00271 0.00114
N8 -0.00696 -0.00878 0.00456
As1 0.01501 -0.00110 0.00141
As2 -0.00040 0.00043 -0.00053
As3 -0.00573 0.00046 0.00099
As4 0.00035 -0.00129 -0.00061
As5 -0.00031 0.00029 0.00045
As6 -0.00004 -0.00031 -0.00071
As7 -0.00519 0.00165 0.00132
As8 -0.00006 0.00060 -0.00137
Rb1 -0.00001 0.00017 -0.00012
Rb2 0.00306 -0.00001 -0.00020
Rb3 -0.00009 0.00003 -0.00003
Rb4 -0.00008 -0.00025 0.00024
Rb5 -0.00034 0.00036 -0.00010
Rb6 0.00000 0.00001 0.00016
Rb7 0.00028 0.00017 -0.00003
Rb8 0.00015 -0.00018 0.00010
Rb9 0.00007 -0.00009 0.00006
Rb10 -0.00057 0.00033 -0.00035
Rb11 -0.00011 -0.00009 0.00015
Rb12 -0.00055 0.00028 0.00054
Rb13 -0.00009 -0.00019 0.00017
Rb14 0.00000 0.00004 -0.00014
Rb15 0.00054 -0.00042 0.00093
Rb16 -0.00002 0.00009 0.00013
Sr1 0.02782 0.01768 -0.00201
Sr2 -0.00030 -0.00099 0.00049
Sr3 0.01257 0.00422 0.00379
Sr4 -0.00062 0.00017 -0.00033
Sr5 0.01629 -0.00819 -0.00699
Sr6 0.00073 0.00004 0.00011
Sr7 0.01921 -0.00926 -0.00097
Sr8 0.00113 -0.00115 -0.00040
Sr9 0.00099 0.00143 0.00017
Sr10 0.00209 0.00138 0.00016
Sr11 -0.00051 0.00048 -0.00034
Sr12 -0.00481 -0.00144 0.00240
Sr13 0.00053 -0.00031 0.00088
Sr14 0.01186 0.00075 0.00253
Sr15 -0.00003 0.00009 -0.00083
Sr16 -0.00099 0.00170 0.00031

N1 moved by -0.01500 0.00004 -0.00001
N1 0.10170 0.00003 -0.00301
N2 -0.00017 -0.00050 -0.00036
N3 -0.01023 -0.00726 -0.00204
N4 -0.00484 -0.00367 0.00289
N5 -0.00027 -0.00094 -0.00011
N6 -0.00043 0.00774 0.01085
N7 -0.00171 -0.00025 -0.00196
N8 0.00774 0.01181 -0.00372
As1 -0.01454 0.00117 -0.00028
As2 -0.00009 -0.00050 -0.00061
As3 0.00528 0.00014 -0.00016
As4 0.00009 0.00064 -0.00022
As5 0.00016 -0.00021 0.00039
As6 0.00017 0.00021 -0.00013
As7 0.00471 -0.00156 -0.00054
As8 0.00058 -0.00063 0.00057
Rb1 -0.00003 0.00016 -0.00042
Rb2 -0.00363 -0.00040 0.00052
Rb3 -0.00008 0.00001 -0.00047
Rb4 0.00076 -0.00022 0.00023
Rb5 -0.00034 0.00010 -0.00035
Rb6 0.00018 -0.00005 0.00034
Rb7 0.00029 0.00025 -0.00030
Rb8 -0.00011 -0.00015 0.00044
Rb9 0.00005 -0.00011 -0.00055
Rb10 -0.00034 0.00045 -0.00021
Rb11 -0.00008 0.00000 -0.00033
Rb12 0.00061 0.00012 -0.00003
Rb13 0.00003 -0.00021 -0.00067
Rb14 0.00019 0.00005 0.00032
Rb15 0.00036 -0.00035 -0.00037
Rb16 -0.00010 0.00011 0.00036
Sr1 -0.02589 -0.01698 0.00191
Sr2 0.00120 0.00135 0.00013
Sr3 -0.01441 -0.00566 -0.00473
Sr4 -0.00011 0.00061 0.00013
Sr5 -0.01434 0.00585 0.00603
Sr6 0.00023 0.00033 0.00054
Sr7 -0.02117 0.01011 0.00024
Sr8 -0.00228 0.00248 0.00113
Sr9 0.00028 0.00058 -0.00012
Sr10 -0.00160 -0.00142 -0.00024
Sr11 0.00003 -0.00043 0.00043
Sr12 0.00352 -0.00056 -0.00253
Sr13 -0.00026 0.00047 0.00010
Sr14 -0.01155 -0.00195 -0.00112
Sr15 -0.00029 0.00111 -0.00064
Sr16 0.00072 -0.00186 -0.00130

N1 moved by 0.00031 0.01500 0.00003
N1 -0.00263 -0.10224 -0.00187
N2 0.00024 -0.00026 -0.00036
N3 -0.01213 -0.00702 -0.00489
N4 0.01030 0.01198 -0.00395
N5 0.00023 0.00100 -0.00061
N6 -0.00632 0.00159 0.01019
N7 -0.00848 -0.00703 -0.00170
N8 0.00803 0.01044 -0.00154
As1 0.00203 -0.01142 -0.00130
As2 -0.00028 -0.00008 -0.00012
As3 -0.00089 0.00833 -0.00427
As4 -0.00003 0.00008 0.00034
As5 -0.00027 0.00086 -0.00017
As6 -0.00032 -0.00056 0.00066
As7 -0.00005 0.00684 0.00346
As8 0.00073 -0.00025 -0.00016
Rb1 -0.00003 0.00016 -0.00058
Rb2 -0.00010 0.00396 0.00099
Rb3 -0.00008 0.00000 -0.00068
Rb4 0.00024 -0.00074 0.00120
Rb5 -0.00029 0.00010 -0.00068
Rb6 0.00009 0.00002 0.00117
Rb7 0.00031 0.00011 -0.00048
Rb8 0.00004 -0.00019 0.00057
Rb9 0.00006 -0.00009 -0.00060
Rb10 -0.00045 -0.00049 -0.00003
Rb11 -0.00008 -0.00004 -0.00032
Rb12 0.00009 -0.00024 -0.00033
Rb13 0.00018 -0.00024 -0.00051
Rb14 0.00008 0.00017 -0.00023
Rb15 0.00037 -0.00015 -0.00029
Rb16 -0.00008 -0.00006 0.00046
Sr1 0.01850 0.02826 -0.00169
Sr2 0.00106 0.00005 0.00058
Sr3 0.00382 0.01356 0.00443
Sr4 -0.00053 0.00008 0.00013
Sr5 -0.00388 0.01443 0.00710
Sr6 0.00067 -0.00033 0.00049
Sr7 -0.00941 0.01946 -0.00118
Sr8 -0.00202 0.00229 -0.00031
Sr9 0.00182 0.00032 0.00132
Sr10 -0.00100 -0.00373 -0.00327
Sr11 0.00117 -0.00075 -0.00049
Sr12 -0.00080 0.00013 0.00009
Sr13 -0.00136 -0.00010 0.00005
Sr14 0.00155 0.01158 -0.00135
Sr15 -0.00112 0.00061 0.00086
Sr16 0.00106 -0.00041 -0.00012

N1 moved by -0.00031 -0.01500 -0.00003
N1 0.00254 0.10194 0.00284
N2 -0.00058 0.00005 0.00038
N3 0.01035 0.00680 0.00329
N4 -0.00862 -0.01186 0.00559
N5 -0.00029 -0.00221 0.00056
N6 0.00641 -0.00046 -0.01009
N7 0.00777 0.00407 0.00087
N8 -0.00725 -0.00733 0.00236
As1 -0.00155 0.01149 0.00243
As2 -0.00021 -0.00001 -0.00102
As3 0.00044 -0.00770 0.00511
As4 0.00046 -0.00074 -0.00119
As5 0.00012 -0.00081 0.00102
As6 0.00045 0.00048 -0.00153
As7 -0.00044 -0.00677 -0.00268
As8 -0.00021 0.00023 -0.00064
Rb1 -0.00001 0.00017 0.00004
Rb2 -0.00047 -0.00437 -0.00067
Rb3 -0.00009 0.00004 0.00019
Rb4 0.00043 0.00028 -0.00074
Rb5 -0.00039 0.00036 0.00024
Rb6 0.00009 -0.00006 -0.00068
Rb7 0.00026 0.00031 0.00014
Rb8 0.00000 -0.00014 -0.00004
Rb9 0.00006 -0.00011 0.00012
Rb10 -0.00045 0.00127 -0.00053
Rb11 -0.00011 -0.00006 0.00014
Rb12 -0.00003 0.00064 0.00084
Rb13 -0.00024 -0.00016 0.00001
Rb14 0.00012 -0.00008 0.00040
Rb15 0.00053 -0.00063 0.00087
Rb16 -0.00004 0.00026 0.00003
Sr1 -0.01616 -0.02776 0.00158
Sr2 -0.00016 0.00035 0.00001
Sr3 -0.00572 -0.01469 -0.00530
Sr4 -0.00019 0.00073 -0.00033
Sr5 0.00610 -0.01668 -0.00807
Sr6 0.00027 0.00072 0.00016
Sr7 0.00727 -0.01892 0.00046
Sr8 0.00087 -0.00096 0.00102
Sr9 -0.00054 0.00170 -0.00128
Sr10 0.00148 0.00364 0.00316
Sr11 -0.00163 0.00083 0.00057
Sr12 -0.00050 -0.00216 -0.00015
Sr13 0.00161 0.00027 0.00090
Sr14 -0.00123 -0.01279 0.00278
Sr15 0.00080 0.00060 -0.00232
Sr16 -0.00132 0.00022 -0.00085

N1 moved by 0.00189 0.00154 0.01480
N1 -0.00901 -0.01237 -0.08365
N2 0.00023 -0.00043 -0.00045
N3 0.01381 0.00852 -0.00101
N4 0.00930 0.01111 -0.00254
N5 -0.00002 -0.00065 -0.00099
N6 -0.00954 0.00900 0.00125
N7 -0.00808 -0.00696 -0.00068
N8 -0.00913 -0.01343 0.00047
As1 0.00151 -0.00138 0.00125
As2 -0.00050 0.00007 -0.00074
As3 -0.00028 -0.00339 -0.00001
As4 0.00036 0.00090 -0.00030
As5 -0.00006 0.00013 0.00032
As6 0.00274 0.00288 0.00253
As7 -0.00090 0.00548 0.00147
As8 -0.00306 -0.00346 0.00166
Rb1 0.00000 0.00023 -0.00031
Rb2 -0.00028 0.00070 -0.00337
Rb3 -0.00011 -0.00004 -0.00035
Rb4 0.00025 0.00025 -0.00001
Rb5 -0.00032 -0.00010 -0.00030
Rb6 0.00010 0.00022 -0.00035
Rb7 0.00022 0.00038 -0.00022
Rb8 -0.00001 -0.00023 -0.00074
Rb9 0.00008 -0.00009 -0.00052
Rb10 -0.00049 0.00047 -0.00055
Rb11 -0.00013 -0.00007 -0.00033
Rb12 -0.00015 -0.00012 0.00038
Rb13 -0.00065 0.00074 -0.00061
Rb14 0.00009 -0.00019 -0.00056
Rb15 0.00082 -0.00078 -0.00113
Rb16 -0.00005 0.00010 -0.00001
Sr1 0.00127 0.00201 0.01028
Sr2 -0.00136 -0.00020 0.00125
Sr3 0.00239 0.00233 0.01346
Sr4 -0.00012 0.00065 0.00002
Sr5 0.00221 -0.00072 0.01023
Sr6 0.00016 0.00034 0.00086
Sr7 0.00324 -0.00083 0.01593
Sr8 0.00180 -0.00139 0.00013
Sr9 0.00222 0.00155 0.00102
Sr10 -0.00041 -0.00455 -0.00134
Sr11 -0.00101 -0.00001 0.00062
Sr12 0.00297 0.00149 0.00045
Sr13 0.00081 0.00024 0.00046
Sr14 0.00009 0.00194 0.03651
Sr15 -0.00112 0.00062 0.00058
Sr16 0.00014 -0.00098 -0.00008

N1 moved by -0.00189 -0.00154 -0.01480
N1 0.00967 0.01307 0.08046
N2 -0.00057 0.00024 0.00045
N3 -0.01544 -0.00865 -0.00063
N4 -0.00754 -0.01086 0.00414
N5 -0.00004 -0.00053 0.00092
N6 0.00953 -0.00778 -0.00127
N7 0.00726 0.00391 -0.00017
N8 0.00981 0.01635 0.00034
As1 -0.00104 0.00148 -0.00003
As2 0.00001 -0.00015 -0.00039
As3 -0.00015 0.00401 0.00089
As4 0.00008 -0.00153 -0.00053
As5 -0.00009 -0.00005 0.00051
As6 -0.00255 -0.00291 -0.00332
As7 0.00041 -0.00541 -0.00064
As8 0.00349 0.00335 -0.00243
Rb1 -0.00004 0.00010 -0.00024
Rb2 -0.00030 -0.00111 0.00342
Rb3 -0.00007 0.00008 -0.00016
Rb4 0.00043 -0.00070 0.00045
Rb5 -0.00036 0.00056 -0.00015
Rb6 0.00007 -0.00027 0.00085
Rb7 0.00035 0.00004 -0.00012
Rb8 0.00005 -0.00010 0.00128
Rb9 0.00004 -0.00011 0.00002
Rb10 -0.00041 0.00030 0.00000
Rb11 -0.00006 -0.00003 0.00014
Rb12 0.00022 0.00050 0.00012
Rb13 0.00057 -0.00111 0.00009
Rb14 0.00011 0.00028 0.00074
Rb15 0.00010 -0.00001 0.00166
Rb16 -0.00007 0.00010 0.00050
Sr1 -0.00067 -0.00293 -0.01008
Sr2 0.00224 0.00057 -0.00062
Sr3 -0.00346 -0.00287 -0.01404
Sr4 -0.00061 0.00013 -0.00022
Sr5 -0.00109 -0.00055 -0.01089
Sr6 0.00079 0.00003 -0.00021
Sr7 -0.00409 0.00037 -0.01661
Sr8 -0.00294 0.00270 0.00060
Sr9 -0.00095 0.00045 -0.00097
Sr10 0.00090 0.00443 0.00126
Sr11 0.00053 0.00008 -0.00053
Sr12 -0.00425 -0.00349 -0.00047
Sr13 -0.00053 -0.00007 0.00051
Sr14 0.00028 -0.00334 -0.03170
Sr15 0.00079 0.00057 -0.00203
Sr16 -0.00042 0.00081 -0.00090

N3 moved by 0.01500 -0.00004 0.00001
N1 0.00950 -0.01134 0.01481
N2 0.00544 0.00921 0.00686
N3 -0.50644 -0.40745 0.01209
N4 0.04166 0.02961 -0.01054
N5 -0.00077 -0.00007 0.00166
N6 0.00237 -0.00871 0.00231
N7 -0.03475 -0.01275 0.01814
N8 0.43664 0.38321 0.00038
As1 -0.00162 -0.00060 0.00361
As2 -0.00205 0.00815 -0.00377
As3 -0.00065 -0.00182 0.00172
As4 0.00038 -0.00041 -0.00112
As5 0.00011 -0.00036 0.00067
As6 -0.00039 -0.00880 -0.00458
As7 0.00268 0.00301 0.00456
As8 0.00336 -0.00069 -0.00802
Rb1 -0.00004 0.00000 0.00145
Rb2 -0.00029 -0.00009 -0.00132
Rb3 -0.00008 0.00005 0.00094
Rb4 0.00035 0.00030 -0.00030
Rb5 -0.00042 0.00047 0.00049
Rb6 0.00009 0.00004 -0.00064
Rb7 0.00009 -0.00081 0.00161
Rb8 0.00000 -0.00021 -0.00090
Rb9 0.00004 0.00003 0.00159
Rb10 -0.00045 0.00028 -0.00065
Rb11 -0.00009 -0.00012 0.00232
Rb12 0.00038 -0.00031 0.00135
Rb13 -0.00002 0.00065 0.01139
Rb14 0.00012 0.00001 -0.00091
Rb15 0.00041 0.00056 0.00207
Rb16 -0.00005 0.00010 -0.00046
Sr1 0.00237 0.00572 -0.00318
Sr2 0.01184 0.00356 -0.01201
Sr3 -0.01199 -0.00634 -0.00206
Sr4 -0.00050 -0.00120 -0.00173
Sr5 0.00624 -0.00222 -0.03521
Sr6 0.00102 -0.00187 -0.00146
Sr7 -0.00277 0.00192 -0.00165
Sr8 0.03702 -0.02902 0.00229
Sr9 0.00453 0.00021 -0.00204
Sr10 0.00097 0.00230 -0.00081
Sr11 -0.00100 0.00014 -0.00048
Sr12 0.01807 0.01965 0.00153
Sr13 0.00097 -0.00008 0.00103
Sr14 -0.01796 0.01990 0.00293
Sr15 -0.00378 0.00438 -0.00252
Sr16 -0.00060 0.00179 -0.00148

N3 moved by -0.01500 0.00004 -0.00001
N1 -0.00905 0.01156 -0.01480
N2 -0.00584 -0.00939 -0.00679
N3 0.47950 0.37254 -0.01492
N4 -0.03921 -0.02906 0.01168
N5 0.00070 -0.00115 -0.00170
N6 -0.00235 0.00987 -0.00222
N7 0.03371 0.00945 -0.01873
N8 -0.41072 -0.34390 0.00082
As1 0.00208 0.00072 -0.00246
As2 0.00159 -0.00817 0.00256
As3 0.00021 0.00246 -0.00085
As4 0.00006 -0.00024 0.00024
As5 -0.00026 0.00042 0.00019
As6 0.00056 0.00868 0.00368
As7 -0.00316 -0.00295 -0.00380
As8 -0.00296 0.00065 0.00728
Rb1 0.00000 0.00033 -0.00198
Rb2 -0.00028 -0.00034 0.00165
Rb3 -0.00010 -0.00001 -0.00142
Rb4 0.00033 -0.00076 0.00073
Rb5 -0.00026 0.00000 -0.00092
Rb6 0.00008 -0.00008 0.00112
Rb7 0.00049 0.00124 -0.00194
Rb8 0.00004 -0.00012 0.00143
Rb9 0.00008 -0.00024 -0.00207
Rb10 -0.00045 0.00050 0.00008
Rb11 -0.00010 0.00003 -0.00248
Rb12 -0.00032 0.00071 -0.00081
Rb13 -0.00010 -0.00102 -0.01179
Rb14 0.00007 0.00008 0.00108
Rb15 0.00049 -0.00134 -0.00150
Rb16 -0.00007 0.00010 0.00094
Sr1 -0.00163 -0.00649 0.00336
Sr2 -0.01236 -0.00451 0.01329
Sr3 0.01108 0.00586 0.00154
Sr4 -0.00024 0.00200 0.00151
Sr5 -0.00512 0.00077 0.03436
Sr6 -0.00006 0.00225 0.00211
Sr7 0.00180 -0.00230 0.00097
Sr8 -0.03693 0.02938 -0.00137
Sr9 -0.00322 0.00180 0.00204
Sr10 -0.00051 -0.00238 0.00073
Sr11 0.00053 -0.00005 0.00056
Sr12 -0.01909 -0.02126 -0.00149
Sr13 -0.00072 0.00026 -0.00008
Sr14 0.01794 -0.02086 -0.00140
Sr15 0.00346 -0.00309 0.00104
Sr16 0.00034 -0.00196 0.00052

N3 moved by 0.00031 0.01500 0.00003
N1 0.00757 -0.00733 0.00893
N2 0.00368 0.01188 0.00958
N3 -0.41960 -0.45908 0.01649
N4 0.03113 0.03507 0.01046
N5 -0.00153 -0.00032 0.00222
N6 -0.00085 -0.00601 0.00172
N7 -0.03865 -0.03270 -0.00065
N8 0.40153 0.41541 0.00950
As1 -0.00134 -0.00042 0.00384
As2 -0.00151 0.01032 -0.00503
As3 -0.00057 -0.00126 0.00151
As4 0.00049 0.00015 -0.00102
As5 0.00040 -0.00065 0.00054
As6 0.00063 -0.00771 -0.00359
As7 0.00132 0.00304 0.00374
As8 -0.00120 -0.00206 -0.00648
Rb1 0.00000 0.00008 0.00151
Rb2 -0.00042 -0.00018 -0.00098
Rb3 -0.00009 0.00000 0.00087
Rb4 0.00038 0.00026 -0.00024
Rb5 -0.00038 0.00028 0.00038
Rb6 0.00009 0.00005 -0.00050
Rb7 0.00009 -0.00072 0.00182
Rb8 0.00001 -0.00020 -0.00064
Rb9 0.00006 -0.00001 0.00137
Rb10 -0.00044 0.00032 -0.00059
Rb11 -0.00013 -0.00011 0.00207
Rb12 -0.00012 -0.00013 0.00151
Rb13 -0.00117 0.00164 0.01119
Rb14 0.00010 0.00002 -0.00078
Rb15 0.00047 0.00032 0.00166
Rb16 -0.00004 0.00010 -0.00037
Sr1 0.00150 0.00475 -0.00262
Sr2 0.00395 0.00853 -0.01183
Sr3 -0.00671 -0.00376 -0.00272
Sr4 -0.00081 -0.00092 -0.00211
Sr5 0.00566 -0.00213 -0.03775
Sr6 0.00156 -0.00223 -0.00211
Sr7 -0.00206 0.00130 -0.00116
Sr8 0.01625 -0.02000 -0.00970
Sr9 0.00573 0.00123 -0.00207
Sr10 0.00067 0.00129 -0.00085
Sr11 -0.00090 -0.00009 -0.00065
Sr12 0.02051 0.01818 0.00202
Sr13 0.00083 0.00003 0.00098
Sr14 -0.02184 0.02802 0.00446
Sr15 -0.00360 0.00409 -0.00264
Sr16 -0.00062 0.00166 -0.00131

N3 moved by -0.00031 -0.01500 -0.00003
N1 -0.00713 0.00733 -0.00873
N2 -0.00403 -0.01212 -0.00954
N3 0.38300 0.43668 -0.01994
N4 -0.02934 -0.03464 -0.00887
N5 0.00146 -0.00090 -0.00228
N6 0.00092 0.00711 -0.00164
N7 0.03779 0.02942 -0.00020
N8 -0.36471 -0.38981 -0.00777
As1 0.00181 0.00052 -0.00262
As2 0.00101 -0.01044 0.00396
As3 0.00013 0.00187 -0.00064
As4 -0.00005 -0.00082 0.00016
As5 -0.00054 0.00069 0.00031
As6 -0.00047 0.00752 0.00266
As7 -0.00182 -0.00293 -0.00298
As8 0.00173 0.00211 0.00563
Rb1 -0.00004 0.00025 -0.00204
Rb2 -0.00015 -0.00025 0.00129
Rb3 -0.00009 0.00004 -0.00136
Rb4 0.00030 -0.00071 0.00067
Rb5 -0.00030 0.00019 -0.00081
Rb6 0.00008 -0.00009 0.00099
Rb7 0.00049 0.00114 -0.00216
Rb8 0.00003 -0.00013 0.00116
Rb9 0.00006 -0.00020 -0.00184
Rb10 -0.00046 0.00046 0.00002
Rb11 -0.00007 0.00001 -0.00224
Rb12 0.00018 0.00052 -0.00098
Rb13 0.00112 -0.00205 -0.01153
Rb14 0.00010 0.00007 0.00095
Rb15 0.00043 -0.00109 -0.00108
Rb16 -0.00008 0.00010 0.00085
Sr1 -0.00075 -0.00543 0.00275
Sr2 -0.00430 -0.00905 0.01302
Sr3 0.00571 0.00331 0.00203
Sr4 0.00007 0.00174 0.00190
Sr5 -0.00440 0.00041 0.03677
Sr6 -0.00060 0.00263 0.00277
Sr7 0.00108 -0.00164 0.00048
Sr8 -0.01711 0.02105 0.01036
Sr9 -0.00444 0.00093 0.00222
Sr10 -0.00020 -0.00133 0.00076
Sr11 0.00042 0.00018 0.00073
Sr12 -0.02136 -0.01996 -0.00195
Sr13 -0.00056 0.00016 -0.00002
Sr14 0.02143 -0.02817 -0.00276
Sr15 0.00329 -0.00287 0.00118
Sr16 0.00036 -0.00180 0.00035

N3 moved by 0.00189 0.00154 0.01480
N1 0.00319 -0.00604 0.00277
N2 -0.00107 -0.00242 -0.00079
N3 -0.08758 -0.07464 -0.06637
N4 -0.00205 0.01682 0.00258
N5 0.00013 -0.00120 -0.00052
N6 -0.00018 -0.00151 0.00015
N7 -0.00878 -0.02298 -0.00101
N8 0.09714 0.10037 0.03024
As1 -0.00151 -0.00105 0.00293
As2 0.00012 -0.00123 -0.00036
As3 -0.00022 -0.00065 0.00068
As4 0.00032 -0.00104 -0.00043
As5 0.00009 -0.00027 0.00007
As6 0.00032 -0.00163 -0.00165
As7 0.00026 0.00168 0.00078
As8 -0.00275 0.00147 -0.00074
Rb1 0.00000 0.00015 -0.00032
Rb2 -0.00037 -0.00011 -0.00046
Rb3 -0.00009 0.00007 -0.00018
Rb4 0.00034 0.00006 0.00013
Rb5 -0.00034 0.00041 -0.00012
Rb6 0.00009 0.00001 0.00007
Rb7 0.00032 0.00020 -0.00037
Rb8 0.00002 -0.00018 0.00001
Rb9 0.00008 -0.00015 -0.00002
Rb10 -0.00043 0.00034 -0.00021
Rb11 -0.00016 -0.00006 0.00009
Rb12 -0.00001 -0.00015 0.00048
Rb13 -0.00046 -0.00056 0.00332
Rb14 0.00012 0.00005 -0.00020
Rb15 0.00042 -0.00033 0.00057
Rb16 -0.00005 0.00010 0.00020
Sr1 0.00083 0.00200 -0.00062
Sr2 -0.00441 -0.00544 0.00937
Sr3 -0.00148 -0.00179 -0.00168
Sr4 -0.00008 0.00075 -0.00041
Sr5 0.00073 -0.00931 0.01300
Sr6 -0.00006 0.00102 0.00033
Sr7 -0.00098 0.00097 -0.00045
Sr8 0.00738 -0.00728 0.00268
Sr9 0.00180 0.00138 0.00036
Sr10 0.00028 0.00064 -0.00001
Sr11 -0.00033 0.00038 0.00020
Sr12 0.00561 0.00503 -0.00039
Sr13 0.00023 0.00019 0.00056
Sr14 -0.00516 0.00421 0.00537
Sr15 -0.00096 0.00124 0.00088
Sr16 -0.00033 0.00046 -0.00053

N3 moved by -0.00189 -0.00154 -0.01480
N1 -0.00302 0.00642 -0.00287
N2 0.00082 0.00213 0.00074
N3 0.08985 0.07792 0.06864
N4 0.00359 -0.01712 -0.00100
N5 -0.00017 0.00004 0.00043
N6 0.00021 0.00274 -0.00009
N7 0.00841 0.02035 -0.00004
N8 -0.10075 -0.10126 -0.03235
As1 0.00206 0.00115 -0.00183
As2 -0.00063 0.00106 -0.00076
As3 -0.00022 0.00132 0.00014
As4 0.00011 0.00040 -0.00039
As5 -0.00025 0.00036 0.00078
As6 -0.00016 0.00165 0.00085
As7 -0.00080 -0.00166 0.00004
As8 0.00325 -0.00156 -0.00004
Rb1 -0.00004 0.00019 -0.00024
Rb2 -0.00019 -0.00031 0.00082
Rb3 -0.00008 -0.00002 -0.00034
Rb4 0.00034 -0.00052 0.00033
Rb5 -0.00034 0.00004 -0.00033
Rb6 0.00009 -0.00006 0.00044
Rb7 0.00025 0.00023 0.00001
Rb8 0.00003 -0.00015 0.00054
Rb9 0.00003 -0.00005 -0.00050
Rb10 -0.00047 0.00043 -0.00035
Rb11 -0.00003 -0.00003 -0.00030
Rb12 0.00006 0.00055 0.00001
Rb13 0.00043 0.00024 -0.00357
Rb14 0.00007 0.00005 0.00039
Rb15 0.00048 -0.00045 -0.00003
Rb16 -0.00006 0.00010 0.00030
Sr1 -0.00013 -0.00285 0.00085
Sr2 0.00537 0.00596 -0.00866
Sr3 0.00066 0.00146 0.00107
Sr4 -0.00065 0.00004 0.00022
Sr5 0.00065 0.00844 -0.01459
Sr6 0.00099 -0.00064 0.00034
Sr7 0.00006 -0.00136 -0.00019
Sr8 -0.00875 0.00882 -0.00199
Sr9 -0.00054 0.00058 -0.00031
Sr10 0.00020 -0.00072 -0.00007
Sr11 -0.00014 -0.00031 -0.00011
Sr12 -0.00706 -0.00716 0.00031
Sr13 0.00003 -0.00003 0.00040
Sr14 0.00577 -0.00563 -0.00398
Sr15 0.00063 -0.00010 -0.00229
Sr16 0.00006 -0.00064 -0.00042

N5 moved by 0.01500 -0.00004 0.00001
N1 0.00041 0.00034 -0.00006
N2 0.00038 -0.00644 -0.00906
N3 -0.00161 -0.00159 -0.00041
N4 0.00321 -0.00085 0.00041
N5 -0.09068 -0.01149 0.00988
N6 0.00029 0.00073 0.00093
N7 0.00406 0.00059 0.00239
N8 0.00146 0.00271 0.00062
As1 0.00000 0.00008 0.00053
As2 -0.00025 -0.00069 -0.00048
As3 -0.00652 0.00145 0.00086
As4 0.00023 0.00016 -0.00140
As5 0.01517 -0.00090 0.00132
As6 -0.00003 0.00029 -0.00054
As7 -0.00376 0.00060 -0.00008
As8 0.00021 -0.00075 -0.00056
Rb1 -0.00002 0.00016 -0.00005
Rb2 -0.00038 -0.00034 0.00017
Rb3 -0.00009 -0.00001 -0.00006
Rb4 -0.00019 -0.00025 0.00027
Rb5 -0.00030 0.00018 0.00031
Rb6 -0.00001 -0.00002 0.00010
Rb7 0.00034 0.00025 0.00032
Rb8 0.00004 -0.00018 0.00026
Rb9 0.00005 -0.00010 -0.00016
Rb10 0.00256 0.00068 -0.00100
Rb11 -0.00009 -0.00001 0.00002
Rb12 -0.00025 0.00014 0.00013
Rb13 -0.00004 -0.00015 -0.00017
Rb14 0.00005 0.00009 0.00014
Rb15 0.00045 -0.00047 0.00034
Rb16 0.00004 0.00009 0.00017
Sr1 0.00072 -0.00037 0.00013
Sr2 0.00184 0.00132 -0.00013
Sr3 -0.00036 -0.00012 -0.00049
Sr4 -0.00593 -0.00001 0.00110
Sr5 0.00053 -0.00094 -0.00010
Sr6 0.01233 0.00077 0.00134
Sr7 -0.00096 -0.00021 -0.00020
Sr8 -0.00184 0.00233 0.00053
Sr9 0.01433 0.00763 -0.00373
Sr10 -0.00056 -0.00088 -0.00026
Sr11 0.02717 0.01574 0.00271
Sr12 -0.00080 -0.00111 -0.00026
Sr13 0.02654 -0.01641 -0.00359
Sr14 0.00042 -0.00085 0.00034
Sr15 0.00083 0.00972 -0.00175
Sr16 0.00103 -0.00094 -0.00076

N5 moved by -0.01500 0.00004 -0.00001
N1 -0.00008 -0.00016 0.00004
N2 -0.00063 0.00627 0.00912
N3 -0.00013 0.00138 -0.00121
N4 -0.00155 0.00099 0.00121
N5 0.09058 0.01167 -0.00871
N6 -0.00024 0.00045 -0.00087
N7 -0.00474 -0.00354 -0.00318
N8 -0.00068 0.00032 0.00021
As1 0.00049 0.00000 0.00061
As2 -0.00028 0.00061 -0.00066
As3 0.00609 -0.00078 -0.00003
As4 0.00024 -0.00079 0.00055
As5 -0.01534 0.00099 -0.00050
As6 0.00019 -0.00037 -0.00030
As7 0.00326 -0.00057 0.00086
As8 0.00028 0.00068 -0.00023
Rb1 -0.00002 0.00017 -0.00049
Rb2 -0.00019 -0.00008 0.00017
Rb3 -0.00009 0.00005 -0.00044
Rb4 0.00087 -0.00019 0.00020
Rb5 -0.00038 0.00027 -0.00076
Rb6 0.00019 -0.00002 0.00041
Rb7 0.00022 0.00017 -0.00065
Rb8 0.00000 -0.00014 0.00029
Rb9 0.00007 -0.00010 -0.00034
Rb10 -0.00347 0.00010 0.00042
Rb11 -0.00010 -0.00008 -0.00020
Rb12 0.00031 0.00024 0.00038
Rb13 -0.00003 -0.00024 -0.00033
Rb14 0.00015 0.00000 0.00004
Rb15 0.00045 -0.00030 0.00022
Rb16 -0.00016 0.00011 0.00033
Sr1 0.00001 -0.00040 0.00008
Sr2 -0.00093 -0.00095 0.00075
Sr3 -0.00052 -0.00024 -0.00013
Sr4 0.00519 0.00076 -0.00137
Sr5 0.00061 -0.00037 -0.00062
Sr6 -0.01137 -0.00041 -0.00079
Sr7 0.00001 -0.00015 -0.00046
Sr8 0.00069 -0.00101 0.00020
Sr9 -0.01235 -0.00465 0.00355
Sr10 0.00104 0.00081 0.00018
Sr11 -0.02905 -0.01716 -0.00301
Sr12 -0.00047 -0.00090 0.00021
Sr13 -0.02516 0.01524 0.00412
Sr14 -0.00010 -0.00035 0.00112
Sr15 -0.00156 -0.00812 0.00025
Sr16 -0.00130 0.00079 -0.00020

N5 moved by 0.00031 0.01500 0.00003
N1 0.00053 0.00171 -0.00028
N2 -0.00735 0.00089 0.00915
N3 -0.00035 0.00013 -0.00153
N4 -0.00841 -0.00630 0.00049
N5 -0.01396 -0.09292 -0.01107
N6 0.00017 0.00041 -0.00084
N7 0.01179 0.01272 0.00377
N8 0.00032 0.00215 0.00063
As1 0.00011 0.00096 0.00077
As2 -0.00026 -0.00005 0.00062
As3 -0.00034 0.00777 0.00411
As4 0.00023 -0.00145 -0.00098
As5 0.00155 -0.01074 0.00083
As6 -0.00004 0.00009 -0.00062
As7 -0.00068 0.00698 -0.00360
As8 0.00001 0.00060 -0.00039
Rb1 -0.00002 0.00017 -0.00040
Rb2 -0.00028 -0.00118 0.00001
Rb3 -0.00008 0.00006 -0.00022
Rb4 0.00035 -0.00074 -0.00066
Rb5 -0.00041 0.00046 -0.00044
Rb6 0.00007 0.00009 -0.00050
Rb7 0.00023 0.00031 -0.00057
Rb8 0.00002 -0.00032 0.00022
Rb9 0.00006 -0.00010 -0.00023
Rb10 -0.00020 0.00421 0.00042
Rb11 -0.00010 -0.00008 -0.00023
Rb12 0.00002 -0.00024 0.00058
Rb13 -0.00007 -0.00030 -0.00038
Rb14 0.00008 0.00003 0.00060
Rb15 0.00046 -0.00043 0.00026
Rb16 0.00000 0.00011 0.00018
Sr1 0.00135 -0.00109 0.00125
Sr2 -0.00009 -0.00386 -0.00213
Sr3 0.00104 -0.00042 -0.00139
Sr4 0.00006 0.00175 -0.00015
Sr5 -0.00121 -0.00046 -0.00116
Sr6 0.00087 0.01259 -0.00058
Sr7 -0.00136 -0.00076 0.00114
Sr8 0.00049 -0.00055 0.00187
Sr9 0.00450 0.01628 -0.00663
Sr10 0.00032 -0.00164 0.00170
Sr11 0.01604 0.02717 0.00314
Sr12 -0.00058 -0.00136 0.00021
Sr13 -0.01424 0.02578 0.00438
Sr14 0.00020 -0.00074 0.00116
Sr15 0.00964 0.00169 -0.00115
Sr16 -0.00050 0.00060 -0.00136

N5 moved by -0.00031 -0.01500 -0.00003
N1 -0.00020 -0.00149 0.00027
N2 0.00703 -0.00119 -0.00908
N3 -0.00141 -0.00037 -0.00009
N4 0.01009 0.00645 0.00111
N5 0.01341 0.09218 0.01227
N6 -0.00013 0.00081 0.00090
N7 -0.01247 -0.01566 -0.00454
N8 0.00049 0.00092 0.00021
As1 0.00039 -0.00086 0.00038
As2 -0.00026 -0.00007 -0.00177
As3 -0.00009 -0.00710 -0.00327
As4 0.00022 0.00083 0.00011
As5 -0.00169 0.01081 0.00002
As6 0.00020 -0.00015 -0.00024
As7 0.00019 -0.00691 0.00436
As8 0.00048 -0.00066 -0.00041
Rb1 -0.00002 0.00016 -0.00013
Rb2 -0.00029 0.00076 0.00033
Rb3 -0.00009 -0.00001 -0.00027
Rb4 0.00033 0.00029 0.00111
Rb5 -0.00026 -0.00001 0.00000
Rb6 0.00010 -0.00013 0.00099
Rb7 0.00033 0.00012 0.00024
Rb8 0.00002 -0.00001 0.00032
Rb9 0.00006 -0.00010 -0.00026
Rb10 -0.00071 -0.00341 -0.00100
Rb11 -0.00009 -0.00002 0.00005
Rb12 0.00004 0.00062 -0.00007
Rb13 0.00001 -0.00009 -0.00013
Rb14 0.00011 0.00006 -0.00042
Rb15 0.00044 -0.00035 0.00031
Rb16 -0.00012 0.00009 0.00030
Sr1 -0.00064 0.00027 -0.00105
Sr2 0.00099 0.00422 0.00270
Sr3 -0.00193 0.00005 0.00077
Sr4 -0.00080 -0.00094 -0.00006
Sr5 0.00236 -0.00086 0.00045
Sr6 0.00007 -0.01220 0.00114
Sr7 0.00043 0.00037 -0.00181
Sr8 -0.00166 0.00189 -0.00117
Sr9 -0.00211 -0.01324 0.00635
Sr10 0.00016 0.00159 -0.00180
Sr11 -0.01798 -0.02813 -0.00338
Sr12 -0.00071 -0.00067 -0.00027
Sr13 0.01577 -0.02658 -0.00382
Sr14 0.00014 -0.00048 0.00030
Sr15 -0.01039 -0.00002 -0.00036
Sr16 0.00024 -0.00078 0.00041

N5 moved by 0.00189 0.00154 0.01480
N1 0.00031 -0.00029 -0.00094
N2 -0.01151 0.00949 0.00130
N3 0.00077 0.00195 -0.00175
N4 0.00247 0.00095 0.00039
N5 -0.00324 -0.02299 -0.08551
N6 0.00096 -0.00029 -0.00029
N7 -0.00289 -0.00379 -0.00233
N8 -0.00136 0.00005 0.00012
As1 0.00024 -0.00036 0.00034
As2 0.00293 0.00266 0.00282
As3 -0.00069 0.00613 0.00150
As4 -0.00255 -0.00454 0.00276
As5 0.00217 -0.00212 0.00148
As6 -0.00019 -0.00013 -0.00051
As7 -0.00067 -0.00355 0.00020
As8 0.00025 0.00106 -0.00018
Rb1 -0.00001 0.00017 -0.00065
Rb2 -0.00030 -0.00034 -0.00008
Rb3 -0.00011 0.00003 -0.00070
Rb4 0.00021 -0.00075 0.00014
Rb5 -0.00070 0.00094 -0.00049
Rb6 0.00007 -0.00017 -0.00039
Rb7 0.00064 -0.00034 -0.00165
Rb8 0.00001 -0.00016 0.00011
Rb9 0.00008 -0.00005 -0.00040
Rb10 -0.00081 0.00203 -0.00512
Rb11 -0.00009 -0.00011 -0.00025
Rb12 0.00000 0.00063 0.00020
Rb13 0.00001 -0.00054 -0.00028
Rb14 0.00011 0.00029 -0.00041
Rb15 0.00040 -0.00013 0.00010
Rb16 -0.00010 0.00003 -0.00080
Sr1 0.00212 -0.00022 0.00070
Sr2 -0.00035 -0.00486 -0.00019
Sr3 -0.00111 -0.00019 0.00029
Sr4 0.00256 0.00198 -0.00123
Sr5 0.00113 -0.00061 -0.00003
Sr6 0.00107 0.00290 0.04191
Sr7 -0.00221 0.00055 0.00116
Sr8 0.00086 -0.00138 0.00165
Sr9 0.00154 0.00222 0.01100
Sr10 -0.00137 0.00079 -0.00017
Sr11 0.00934 0.00797 0.01142
Sr12 -0.00018 -0.00066 0.00039
Sr13 -0.00214 0.00400 0.01125
Sr14 -0.00023 -0.00025 0.00129
Sr15 0.00119 0.00224 0.01327
Sr16 0.00135 -0.00020 -0.00144

N5 moved by -0.00189 -0.00154 -0.01480
N1 0.00003 0.00047 0.00093
N2 0.01109 -0.00960 -0.00143
N3 -0.00248 -0.00211 0.00013
N4 -0.00069 -0.00073 0.00122
N5 0.00367 0.02191 0.08184
N6 -0.00091 0.00146 0.00034
N7 0.00207 0.00069 0.00148
N8 0.00209 0.00294 0.00070
As1 0.00026 0.00043 0.00079
As2 -0.00337 -0.00268 -0.00391
As3 0.00025 -0.00547 -0.00062
As4 0.00294 0.00384 -0.00358
As5 -0.00236 0.00219 -0.00057
As6 0.00034 0.00005 -0.00033
As7 0.00020 0.00361 0.00063
As8 0.00024 -0.00111 -0.00061
Rb1 -0.00003 0.00016 0.00010
Rb2 -0.00026 -0.00008 0.00042
Rb3 -0.00006 0.00002 0.00019
Rb4 0.00047 0.00029 0.00030
Rb5 0.00000 -0.00047 0.00002
Rb6 0.00010 0.00013 0.00090
Rb7 -0.00005 0.00074 0.00129
Rb8 0.00003 -0.00016 0.00043
Rb9 0.00004 -0.00015 -0.00010
Rb10 -0.00011 -0.00125 0.00439
Rb11 -0.00010 0.00002 0.00006
Rb12 0.00007 -0.00024 0.00030
Rb13 -0.00007 0.00014 -0.00022
Rb14 0.00008 -0.00020 0.00060
Rb15 0.00050 -0.00064 0.00045
Rb16 -0.00002 0.00017 0.00130
Sr1 -0.00139 -0.00056 -0.00050
Sr2 0.00125 0.00517 0.00081
Sr3 0.00021 -0.00016 -0.00090
Sr4 -0.00331 -0.00121 0.00105
Sr5 0.00002 -0.00070 -0.00069
Sr6 -0.00018 -0.00243 -0.03759
Sr7 0.00125 -0.00091 -0.00180
Sr8 -0.00200 0.00269 -0.00093
Sr9 -0.00032 -0.00030 -0.01088
Sr10 0.00184 -0.00085 0.00010
Sr11 -0.00999 -0.00807 -0.01126
Sr12 -0.00108 -0.00134 -0.00043
Sr13 0.00239 -0.00381 -0.01026
Sr14 0.00055 -0.00094 0.00018
Sr15 -0.00157 -0.00098 -0.01477
Sr16 -0.00162 0.00005 0.00046

N7 moved by 0.01500 -0.00004 0.00001
N1 0.00151 -0.00803 -0.00712
N2 -0.00758 0.00775 -0.00955
N3 -0.03531 -0.03760 -0.00115
N4 0.43709 0.39157 0.00845
N5 0.00436 0.01144 -0.00434
N6 0.00109 0.00050 -0.00184
N7 -0.48512 -0.40793 -0.03200
N8 0.03807 0.02836 -0.00931
As1 -0.00002 -0.00873 0.00335
As2 0.00177 0.00059 -0.00553
As3 -0.00067 0.00066 0.00110
As4 0.00061 0.00165 -0.00162
As5 -0.00145 0.00790 0.00460
As6 -0.00026 0.00054 -0.00049
As7 0.00306 -0.00123 0.00794
As8 -0.00134 -0.00275 -0.00232
Rb1 -0.00002 0.00022 0.00078
Rb2 -0.00034 0.00067 -0.00130
Rb3 -0.00009 -0.00002 0.00057
Rb4 0.00034 -0.00050 -0.00045
Rb5 -0.00036 -0.00036 0.00023
Rb6 0.00009 -0.00004 -0.00090
Rb7 0.00030 0.00018 0.00115
Rb8 -0.00002 -0.00002 -0.00140
Rb9 0.00004 -0.00012 0.00037
Rb10 -0.00067 -0.00066 -0.00235
Rb11 -0.00009 -0.00002 0.00084
Rb12 0.00194 -0.00083 -0.01169
Rb13 -0.00011 0.00016 -0.00144
Rb14 0.00013 0.00010 -0.00223
Rb15 0.00044 -0.00044 0.00056
Rb16 -0.00008 -0.00003 -0.00158
Sr1 0.00066 0.00075 0.00199
Sr2 0.00688 0.00566 0.00315
Sr3 0.02021 0.02193 -0.00249
Sr4 -0.00093 -0.00527 0.00303
Sr5 -0.02074 0.01766 0.00957
Sr6 0.00198 -0.00179 0.00202
Sr7 -0.00097 0.00093 0.00176
Sr8 -0.00143 0.00614 0.03838
Sr9 0.01135 0.00439 0.01123
Sr10 0.00090 -0.00024 0.00055
Sr11 -0.00102 -0.00213 0.00083
Sr12 -0.00469 -0.00189 0.00110
Sr13 0.00105 -0.00267 0.00116
Sr14 0.00322 -0.00430 0.00175
Sr15 0.02707 -0.02211 -0.00429
Sr16 -0.00083 -0.00004 -0.00104

N7 moved by -0.01500 0.00004 -0.00001
N1 -0.00123 0.00821 0.00706
N2 0.00702 -0.00783 0.00933
N3 0.03327 0.03726 -0.00036
N4 -0.41032 -0.35511 -0.00627
N5 -0.00449 -0.01260 0.00430
N6 -0.00104 0.00071 0.00190
N7 0.46002 0.36994 0.03163
N8 -0.03708 -0.02528 0.01006
As1 0.00054 0.00876 -0.00219
As2 -0.00224 -0.00071 0.00440
As3 0.00024 0.00000 -0.00023
As4 -0.00018 -0.00226 0.00074
As5 0.00133 -0.00774 -0.00365
As6 0.00041 -0.00060 -0.00037
As7 -0.00367 0.00127 -0.00719
As8 0.00181 0.00266 0.00148
Rb1 -0.00001 0.00011 -0.00130
Rb2 -0.00023 -0.00109 0.00162
Rb3 -0.00008 0.00007 -0.00105
Rb4 0.00034 0.00004 0.00088
Rb5 -0.00032 0.00081 -0.00066
Rb6 0.00008 -0.00001 0.00139
Rb7 0.00027 0.00024 -0.00146
Rb8 0.00006 -0.00032 0.00193
Rb9 0.00008 -0.00008 -0.00085
Rb10 -0.00021 0.00144 0.00178
Rb11 -0.00010 -0.00007 -0.00101
Rb12 -0.00190 0.00123 0.01200
Rb13 0.00005 -0.00055 0.00091
Rb14 0.00006 -0.00001 0.00239
Rb15 0.00046 -0.00034 0.00001
Rb16 -0.00004 0.00024 0.00205
Sr1 0.00007 -0.00157 -0.00177
Sr2 -0.00574 -0.00526 -0.00256
Sr3 -0.02077 -0.02185 0.00172
Sr4 0.00017 0.00596 -0.00313
Sr5 0.02159 -0.01865 -0.01022
Sr6 -0.00099 0.00216 -0.00134
Sr7 0.00002 -0.00131 -0.00241
Sr8 -0.00009 -0.00468 -0.03738
Sr9 -0.01122 -0.00371 -0.01181
Sr10 -0.00043 0.00016 -0.00063
Sr11 0.00055 0.00217 -0.00074
Sr12 0.00337 -0.00013 -0.00114
Sr13 -0.00079 0.00283 -0.00020
Sr14 -0.00288 0.00306 -0.00029
Sr15 -0.02631 0.02257 0.00258
Sr16 0.00057 -0.00014 0.00008

N7 moved by 0.00031 0.01500 0.00003
N1 -0.00103 -0.00560 -0.00498
N2 -0.01057 0.00923 -0.01492
N3 -0.01291 -0.03180 -0.01822
N4 0.39226 0.41423 0.01636
N5 0.00216 0.01379 -0.00413
N6 0.00126 0.00121 -0.00171
N7 -0.41753 -0.48834 -0.02930
N8 0.02826 0.04021 0.01244
As1 0.00114 -0.00739 0.00200
As2 0.00143 0.00110 -0.00617
As3 -0.00068 0.00145 0.00118
As4 0.00066 0.00234 -0.00191
As5 -0.00133 0.01127 0.00651
As6 -0.00060 0.00149 -0.00023
As7 -0.00021 -0.00342 0.00750
As8 -0.00131 -0.00399 -0.00254
Rb1 -0.00003 0.00022 0.00096
Rb2 -0.00016 0.00050 -0.00109
Rb3 -0.00009 -0.00006 0.00068
Rb4 0.00036 -0.00091 -0.00046
Rb5 -0.00036 -0.00059 0.00030
Rb6 0.00009 -0.00010 -0.00100
Rb7 0.00037 0.00026 0.00149
Rb8 -0.00001 -0.00002 -0.00133
Rb9 0.00004 -0.00011 0.00030
Rb10 -0.00063 -0.00049 -0.00268
Rb11 -0.00010 -0.00001 0.00099
Rb12 0.00087 0.00049 -0.01139
Rb13 -0.00007 0.00080 -0.00132
Rb14 0.00010 0.00011 -0.00214
Rb15 0.00047 -0.00041 0.00050
Rb16 -0.00006 0.00000 -0.00188
Sr1 0.00059 0.00007 0.00172
Sr2 0.00525 0.00581 0.00361
Sr3 0.02000 0.01951 -0.00172
Sr4 -0.00172 -0.00789 0.00474
Sr5 -0.02783 0.03973 -0.00219
Sr6 0.00253 -0.00235 0.00201
Sr7 -0.00129 0.00077 0.00184
Sr8 -0.00253 0.00685 0.03366
Sr9 0.00688 0.01404 0.01130
Sr10 0.00108 -0.00059 0.00059
Sr11 -0.00104 -0.00274 0.00110
Sr12 -0.00578 -0.00414 -0.00032
Sr13 0.00077 -0.00308 0.00154
Sr14 0.00415 -0.00381 0.00258
Sr15 0.01815 -0.01753 -0.00327
Sr16 -0.00098 -0.00012 -0.00104

N7 moved by -0.00031 -0.01500 -0.00003
N1 0.00138 0.00577 0.00487
N2 0.01025 -0.00935 0.01493
N3 0.01078 0.03134 0.01646
N4 -0.35438 -0.39137 -0.01369
N5 -0.00224 -0.01505 0.00408
N6 -0.00118 0.00003 0.00174
N7 0.38239 0.46256 0.02812
N8 -0.02708 -0.03653 -0.01117
As1 -0.00065 0.00737 -0.00083
As2 -0.00192 -0.00121 0.00505
As3 0.00024 -0.00081 -0.00031
As4 -0.00023 -0.00299 0.00104
As5 0.00118 -0.01119 -0.00567
As6 0.00075 -0.00153 -0.00064
As7 -0.00025 0.00353 -0.00665
As8 0.00181 0.00390 0.00174
Rb1 -0.00001 0.00011 -0.00149
Rb2 -0.00041 -0.00092 0.00140
Rb3 -0.00008 0.00010 -0.00117
Rb4 0.00032 0.00045 0.00089
Rb5 -0.00033 0.00105 -0.00073
Rb6 0.00009 0.00006 0.00149
Rb7 0.00020 0.00017 -0.00182
Rb8 0.00005 -0.00031 0.00185
Rb9 0.00008 -0.00010 -0.00079
Rb10 -0.00027 0.00126 0.00212
Rb11 -0.00009 -0.00008 -0.00116
Rb12 -0.00079 -0.00015 0.01181
Rb13 0.00002 -0.00119 0.00077
Rb14 0.00009 -0.00002 0.00231
Rb15 0.00043 -0.00037 0.00006
Rb16 -0.00006 0.00021 0.00236
Sr1 0.00015 -0.00089 -0.00149
Sr2 -0.00431 -0.00540 -0.00294
Sr3 -0.02050 -0.01970 0.00101
Sr4 0.00095 0.00876 -0.00501
Sr5 0.02798 -0.03984 0.00130
Sr6 -0.00155 0.00273 -0.00134
Sr7 0.00033 -0.00115 -0.00248
Sr8 0.00126 -0.00552 -0.03284
Sr9 -0.00703 -0.01329 -0.01188
Sr10 -0.00062 0.00051 -0.00067
Sr11 0.00057 0.00281 -0.00102
Sr12 0.00443 0.00205 0.00027
Sr13 -0.00052 0.00327 -0.00060
Sr14 -0.00380 0.00256 -0.00110
Sr15 -0.01818 0.01841 0.00172
Sr16 0.00073 -0.00007 0.00009

N7 moved by 0.00189 0.00154 0.01480
N1 0.00171 -0.00273 -0.00168
N2 0.00201 -0.00026 -0.00290
N3 0.01209 -0.00842 -0.00523
N4 0.08921 0.09398 0.03204
N5 0.00352 0.00640 -0.00364
N6 0.00048 0.00084 -0.00070
N7 -0.12907 -0.12385 -0.07854
N8 -0.00193 0.02067 0.00371
As1 -0.00007 -0.00214 0.00089
As2 -0.00009 -0.00027 -0.00230
As3 -0.00043 0.00106 0.00067
As4 0.00031 0.00018 -0.00082
As5 -0.00112 0.00566 0.00283
As6 -0.00024 0.00065 -0.00033
As7 0.00338 -0.00178 0.00286
As8 0.00106 0.00045 0.00055
Rb1 -0.00007 0.00015 -0.00008
Rb2 -0.00029 0.00012 -0.00027
Rb3 -0.00008 0.00002 -0.00003
Rb4 0.00033 -0.00056 -0.00007
Rb5 -0.00037 0.00013 -0.00013
Rb6 0.00010 -0.00007 -0.00022
Rb7 0.00024 0.00035 -0.00005
Rb8 -0.00001 -0.00003 -0.00026
Rb9 0.00005 -0.00011 -0.00014
Rb10 -0.00055 -0.00004 -0.00139
Rb11 -0.00009 -0.00004 0.00027
Rb12 0.00074 0.00056 -0.00109
Rb13 0.00000 0.00006 -0.00058
Rb14 0.00018 0.00007 -0.00081
Rb15 0.00044 -0.00047 0.00029
Rb16 -0.00010 0.00006 -0.00065
Sr1 0.00054 0.00009 0.00066
Sr2 -0.00048 0.00098 0.00194
Sr3 0.00185 0.00334 -0.00172
Sr4 -0.00019 0.00004 0.00081
Sr5 -0.00340 0.00562 0.00322
Sr6 0.00021 -0.00014 0.00209
Sr7 -0.00060 -0.00011 0.00041
Sr8 0.00760 0.00225 0.03189
Sr9 0.00897 0.00804 0.01337
Sr10 0.00037 -0.00023 0.00028
Sr11 -0.00035 -0.00101 0.00075
Sr12 -0.00171 -0.00345 -0.00063
Sr13 0.00052 -0.00158 0.00083
Sr14 0.00095 -0.00117 0.00153
Sr15 0.00464 -0.00319 0.00307
Sr16 -0.00028 -0.00009 -0.00069

N7 moved by -0.00189 -0.00154 -0.01480
N1 -0.00143 0.00304 0.00172
N2 -0.00221 -0.00008 0.00299
N3 -0.01337 0.00851 0.00391
N4 -0.09169 -0.09782 -0.03374
N5 -0.00354 -0.00763 0.00362
N6 -0.00043 0.00034 0.00079
N7 0.13266 0.12482 0.07985
N8 0.00214 -0.01752 -0.00284
As1 0.00055 0.00234 0.00022
As2 -0.00042 0.00019 0.00106
As3 -0.00001 -0.00041 0.00017
As4 0.00012 -0.00083 -0.00001
As5 0.00095 -0.00568 -0.00200
As6 0.00040 -0.00073 -0.00050
As7 -0.00387 0.00182 -0.00212
As8 -0.00053 -0.00049 -0.00132
Rb1 0.00003 0.00018 -0.00047
Rb2 -0.00028 -0.00055 0.00062
Rb3 -0.00010 0.00003 -0.00048
Rb4 0.00035 0.00010 0.00052
Rb5 -0.00031 0.00033 -0.00032
Rb6 0.00008 0.00003 0.00073
Rb7 0.00032 0.00008 -0.00030
Rb8 0.00005 -0.00030 0.00082
Rb9 0.00006 -0.00009 -0.00036
Rb10 -0.00035 0.00082 0.00085
Rb11 -0.00010 -0.00006 -0.00045
Rb12 -0.00063 -0.00014 0.00139
Rb13 -0.00006 -0.00045 0.00008
Rb14 0.00001 0.00002 0.00101
Rb15 0.00046 -0.00031 0.00027
Rb16 -0.00002 0.00014 0.00116
Sr1 0.00019 -0.00091 -0.00046
Sr2 0.00118 -0.00061 -0.00127
Sr3 -0.00293 -0.00391 0.00104
Sr4 -0.00047 0.00072 -0.00099
Sr5 0.00489 -0.00723 -0.00392
Sr6 0.00069 0.00050 -0.00145
Sr7 -0.00034 -0.00028 -0.00108
Sr8 -0.00825 -0.00068 -0.02990
Sr9 -0.00806 -0.00644 -0.01352
Sr10 0.00010 0.00015 -0.00038
Sr11 -0.00014 0.00109 -0.00067
Sr12 0.00045 0.00147 0.00055
Sr13 -0.00026 0.00176 0.00012
Sr14 -0.00063 0.00000 -0.00013
Sr15 -0.00526 0.00474 -0.00452
Sr16 0.00002 -0.00007 -0.00027

As1 moved by 0.01500 -0.00004 0.00001
N1 0.01495 0.00160 -0.00072
N2 -0.00033 -0.00012 -0.00023
N3 -0.00270 -0.00162 -0.00222
N4 -0.00098 -0.00115 0.00155
N5 -0.00027 -0.00072 0.00001
N6 0.00004 0.00058 0.00322
N7 -0.00064 -0.00059 -0.00078
N8 0.00239 0.00314 0.00016
As1 -0.06066 0.01100 0.00255
As2 -0.00022 -0.00019 -0.00059
As3 0.00314 0.00001 0.00062
As4 0.00019 -0.00010 -0.00044
As5 0.00018 -0.00003 0.00049
As6 0.00001 -0.00005 -0.00045
As7 0.00280 -0.00070 0.00002
As8 0.00029 -0.00029 -0.00030
Rb1 -0.00003 0.00017 -0.00029
Rb2 -0.00293 -0.00025 -0.00033
Rb3 -0.00012 0.00002 -0.00027
Rb4 0.00168 0.00000 0.00014
Rb5 -0.00034 0.00022 -0.00021
Rb6 -0.00019 0.00001 0.00019
Rb7 0.00028 0.00024 -0.00017
Rb8 0.00052 -0.00016 0.00065
Rb9 0.00010 -0.00011 -0.00028
Rb10 -0.00037 0.00046 -0.00029
Rb11 -0.00011 -0.00003 -0.00014
Rb12 0.00109 0.00014 0.00021
Rb13 0.00000 -0.00023 -0.00039
Rb14 -0.00023 0.00008 0.00016
Rb15 0.00042 -0.00041 0.00022
Rb16 -0.00008 0.00010 0.00027
Sr1 0.01510 -0.01164 -0.01140
Sr2 0.00067 0.00043 0.00025
Sr3 0.01234 -0.00923 0.00900
Sr4 -0.00031 0.00047 -0.00002
Sr5 0.00754 0.00313 -0.00309
Sr6 0.00041 0.00026 0.00038
Sr7 0.00693 0.00515 0.00225
Sr8 -0.00079 0.00088 0.00075
Sr9 0.00059 0.00078 -0.00006
Sr10 -0.00027 -0.00029 0.00006
Sr11 0.00003 -0.00005 0.00009
Sr12 -0.00020 -0.00082 -0.00053
Sr13 0.00023 0.00014 0.00046
Sr14 -0.00033 -0.00035 0.00095
Sr15 0.00010 0.00075 -0.00084
Sr16 0.00007 -0.00062 -0.00058

As1 moved by -0.01500 0.00004 -0.00001
N1 -0.01461 -0.00142 0.00078
N2 -0.00001 -0.00006 0.00024
N3 0.00100 0.00144 0.00059
N4 0.00270 0.00136 0.00006
N5 0.00021 -0.00045 -0.00007
N6 0.00000 0.00059 -0.00315
N7 -0.00013 -0.00243 -0.00004
N8 -0.00162 -0.00012 0.00067
As1 0.06118 -0.01093 -0.00285
As2 -0.00027 0.00011 -0.00054
As3 -0.00358 0.00064 0.00021
As4 0.00026 -0.00054 -0.00039
As5 -0.00033 0.00010 0.00034
As6 0.00014 -0.00003 -0.00038
As7 -0.00328 0.00075 0.00077
As8 0.00020 0.00023 -0.00049
Rb1 -0.00002 0.00016 -0.00025
Rb2 0.00244 -0.00017 0.00062
Rb3 -0.00006 0.00002 -0.00023
Rb4 -0.00100 -0.00046 0.00031
Rb5 -0.00034 0.00024 -0.00024
Rb6 0.00036 -0.00005 0.00032
Rb7 0.00028 0.00018 -0.00017
Rb8 -0.00048 -0.00016 -0.00005
Rb9 0.00002 -0.00009 -0.00021
Rb10 -0.00053 0.00032 -0.00027
Rb11 -0.00008 -0.00006 -0.00004
Rb12 -0.00103 0.00023 0.00029
Rb13 -0.00006 -0.00016 -0.00011
Rb14 0.00042 0.00002 0.00003
Rb15 0.00048 -0.00037 0.00034
Rb16 -0.00004 0.00010 0.00023
Sr1 -0.01485 0.01135 0.01210
Sr2 0.00022 -0.00007 0.00037
Sr3 -0.01287 0.00842 -0.00926
Sr4 -0.00041 0.00032 -0.00018
Sr5 -0.00666 -0.00474 0.00257
Sr6 0.00054 0.00011 0.00027
Sr7 -0.00762 -0.00526 -0.00264
Sr8 -0.00034 0.00043 -0.00002
Sr9 0.00068 0.00123 0.00011
Sr10 0.00075 0.00021 -0.00016
Sr11 -0.00051 0.00012 -0.00001
Sr12 -0.00108 -0.00120 0.00052
Sr13 0.00003 0.00001 0.00050
Sr14 0.00066 -0.00084 0.00051
Sr15 -0.00043 0.00045 -0.00062
Sr16 -0.00034 0.00046 -0.00039

As1 moved by 0.00031 0.01500 0.00003
N1 -0.00069 -0.01131 -0.00015
N2 0.00029 -0.00014 0.00006
N3 -0.00156 -0.00059 -0.00182
N4 0.00898 0.01026 -0.00244
N5 0.00001 0.00031 -0.00053
N6 -0.00062 0.00061 0.00289
N7 -0.00911 -0.00865 -0.00083
N8 0.00108 0.00269 -0.00003
As1 0.00984 -0.04808 0.00072
As2 -0.00040 0.00032 -0.00015
As3 0.00010 0.00338 0.00051
As4 0.00012 -0.00035 0.00000
As5 -0.00017 0.00166 -0.00011
As6 0.00019 -0.00022 -0.00014
As7 -0.00088 0.00333 0.00035
As8 0.00031 -0.00002 -0.00010
Rb1 -0.00003 0.00011 -0.00045
Rb2 -0.00023 0.00271 0.00029
Rb3 -0.00009 0.00001 -0.00066
Rb4 0.00052 0.00368 -0.00081
Rb5 -0.00030 0.00020 -0.00051
Rb6 0.00008 -0.00030 0.00118
Rb7 0.00029 0.00014 -0.00036
Rb8 0.00005 0.00070 0.00164
Rb9 0.00006 -0.00006 -0.00047
Rb10 -0.00045 -0.00016 -0.00019
Rb11 -0.00009 -0.00004 -0.00006
Rb12 -0.00015 -0.00211 0.00041
Rb13 -0.00003 -0.00020 -0.00044
Rb14 0.00012 -0.00023 -0.00052
Rb15 0.00043 -0.00029 0.00010
Rb16 -0.00006 -0.00015 0.00044
Sr1 -0.01007 0.01375 0.00914
Sr2 0.00017 -0.00001 0.00053
Sr3 -0.00998 0.01244 -0.00711
Sr4 -0.00062 0.00023 -0.00011
Sr5 0.00648 0.00708 -0.00344
Sr6 0.00072 -0.00020 0.00031
Sr7 0.00534 0.00839 0.00145
Sr8 -0.00006 0.00020 -0.00086
Sr9 0.00169 0.00090 0.00089
Sr10 -0.00004 -0.00010 -0.00051
Sr11 0.00048 -0.00031 -0.00023
Sr12 -0.00032 -0.00027 0.00007
Sr13 -0.00057 -0.00006 0.00048
Sr14 -0.00018 0.00011 0.00084
Sr15 -0.00085 0.00049 0.00068
Sr16 0.00020 0.00013 0.00006

As1 moved by -0.00031 -0.01500 -0.00003
N1 0.00101 0.01150 0.00010
N2 -0.00063 -0.00005 -0.00005
N3 -0.00018 0.00037 0.00019
N4 -0.00730 -0.01011 0.00405
N5 -0.00007 -0.00150 0.00047
N6 0.00068 0.00057 -0.00284
N7 0.00841 0.00570 0.00001
N8 -0.00029 0.00036 0.00085
As1 -0.00931 0.04811 -0.00042
As2 -0.00010 -0.00040 -0.00098
As3 -0.00053 -0.00274 0.00034
As4 0.00032 -0.00029 -0.00084
As5 0.00001 -0.00159 0.00096
As6 -0.00003 0.00014 -0.00070
As7 0.00040 -0.00327 0.00045
As8 0.00018 -0.00004 -0.00070
Rb1 -0.00001 0.00022 -0.00009
Rb2 -0.00033 -0.00312 0.00003
Rb3 -0.00008 0.00004 0.00016
Rb4 0.00018 -0.00380 0.00113
Rb5 -0.00038 0.00026 0.00006
Rb6 0.00010 0.00026 -0.00068
Rb7 0.00027 0.00028 0.00002
Rb8 -0.00001 -0.00101 -0.00106
Rb9 0.00005 -0.00014 -0.00003
Rb10 -0.00045 0.00093 -0.00037
Rb11 -0.00010 -0.00005 -0.00012
Rb12 0.00021 0.00242 0.00009
Rb13 -0.00004 -0.00019 -0.00007
Rb14 0.00007 0.00033 0.00070
Rb15 0.00047 -0.00049 0.00046
Rb16 -0.00006 0.00035 0.00006
Sr1 0.01044 -0.01439 -0.00868
Sr2 0.00073 0.00038 0.00009
Sr3 0.00949 -0.01305 0.00678
Sr4 -0.00010 0.00056 -0.00009
Sr5 -0.00565 -0.00863 0.00296
Sr6 0.00023 0.00058 0.00034
Sr7 -0.00608 -0.00865 -0.00192
Sr8 -0.00109 0.00113 0.00160
Sr9 -0.00043 0.00110 -0.00084
Sr10 0.00052 0.00003 0.00043
Sr11 -0.00096 0.00038 0.00031
Sr12 -0.00096 -0.00175 -0.00008
Sr13 0.00084 0.00022 0.00047
Sr14 0.00051 -0.00131 0.00062
Sr15 0.00053 0.00070 -0.00215
Sr16 -0.00047 -0.00030 -0.00103

As1 moved by 0.00189 0.00154 0.01480
N1 0.00276 -0.00278 0.00060
N2 -0.00010 0.00035 -0.00025
N3 0.00185 0.00281 0.00058
N4 -0.00165 -0.00338 0.00161
N5 -0.00010 -0.00032 -0.00032
N6 0.00007 0.00177 0.00397
N7 0.00141 -0.00080 -0.00066
N8 -0.00424 -0.00363 -0.00014
As1 -0.00375 -0.00298 -0.05141
As2 -0.00028 0.00039 -0.00066
As3 0.00009 0.00174 -0.00237
As4 0.00011 -0.00003 -0.00011
As5 -0.00010 0.00027 0.00027
As6 0.00015 0.00007 0.00000
As7 0.00023 -0.00034 -0.00221
As8 0.00013 -0.00056 -0.00026
Rb1 -0.00003 0.00016 -0.00033
Rb2 -0.00125 0.00022 0.00265
Rb3 -0.00010 -0.00007 -0.00012
Rb4 0.00057 -0.00027 0.00157
Rb5 -0.00033 0.00019 -0.00045
Rb6 0.00003 0.00020 0.00001
Rb7 0.00029 0.00021 -0.00017
Rb8 0.00046 0.00118 0.01586
Rb9 0.00004 -0.00008 0.00010
Rb10 -0.00042 0.00023 -0.00037
Rb11 -0.00011 -0.00003 0.00010
Rb12 0.00013 -0.00124 0.00097
Rb13 -0.00015 -0.00011 -0.00009
Rb14 0.00010 -0.00031 -0.00049
Rb15 0.00046 -0.00032 0.00019
Rb16 -0.00008 0.00012 0.00019
Sr1 -0.01054 0.00904 0.01232
Sr2 -0.00005 -0.00020 0.00057
Sr3 0.00936 -0.00631 0.01055
Sr4 -0.00042 0.00006 0.00004
Sr5 -0.00212 -0.00242 0.00600
Sr6 0.00062 -0.00011 0.00038
Sr7 0.00643 0.00542 0.00736
Sr8 -0.00001 0.00020 0.00023
Sr9 0.00042 0.00080 -0.00004
Sr10 -0.00034 -0.00065 -0.00038
Sr11 0.00023 -0.00005 0.00003
Sr12 0.00052 0.00077 -0.00427
Sr13 -0.00029 0.00029 0.00057
Sr14 -0.00059 0.00033 -0.00064
Sr15 0.00003 0.00058 -0.00052
Sr16 0.00051 -0.00040 -0.00043

As1 moved by -0.00189 -0.00154 -0.01480
N1 -0.00239 0.00292 -0.00064
N2 -0.00023 -0.00053 0.00025
N3 -0.00355 -0.00295 -0.00221
N4 0.00340 0.00359 -0.00001
N5 0.00004 -0.00086 0.00026
N6 0.00001 -0.00057 -0.00387
N7 -0.00220 -0.00223 -0.00017
N8 0.00495 0.00660 0.00098
As1 0.00399 0.00295 0.05308
As2 -0.00021 -0.00047 -0.00048
As3 -0.00053 -0.00110 0.00318
As4 0.00033 -0.00061 -0.00072
As5 -0.00006 -0.00019 0.00057
As6 0.00000 -0.00014 -0.00082
As7 -0.00072 0.00040 0.00300
As8 0.00036 0.00049 -0.00052
Rb1 -0.00001 0.00017 -0.00022
Rb2 0.00067 -0.00064 -0.00233
Rb3 -0.00007 0.00011 -0.00038
Rb4 0.00011 -0.00018 -0.00111
Rb5 -0.00035 0.00027 0.00000
Rb6 0.00015 -0.00024 0.00050
Rb7 0.00028 0.00021 -0.00017
Rb8 -0.00043 -0.00158 -0.01623
Rb9 0.00008 -0.00012 -0.00060
Rb10 -0.00049 0.00054 -0.00019
Rb11 -0.00009 -0.00006 -0.00029
Rb12 -0.00007 0.00161 -0.00047
Rb13 0.00009 -0.00028 -0.00041
Rb14 0.00009 0.00041 0.00067
Rb15 0.00044 -0.00046 0.00036
Rb16 -0.00004 0.00008 0.00031
Sr1 0.01093 -0.00960 -0.01201
Sr2 0.00093 0.00056 0.00006
Sr3 -0.00999 0.00569 -0.01106
Sr4 -0.00031 0.00072 -0.00024
Sr5 0.00320 0.00104 -0.00673
Sr6 0.00033 0.00048 0.00027
Sr7 -0.00702 -0.00548 -0.00771
Sr8 -0.00113 0.00112 0.00048
Sr9 0.00086 0.00120 0.00009
Sr10 0.00081 0.00058 0.00029
Sr11 -0.00071 0.00012 0.00006
Sr12 -0.00179 -0.00276 0.00415
Sr13 0.00056 -0.00013 0.00040
Sr14 0.00091 -0.00152 0.00210
Sr15 -0.00036 0.00062 -0.00093
Sr16 -0.00078 0.00023 -0.00055

As3 moved by 0.01500 -0.00004 0.00001
N1 -0.00535 -0.00047 0.00070
N2 -0.00004 -0.00034 0.00015
N3 -0.00129 -0.00043 -0.00072
N4 0.00102 0.00036 0.00087
N5 -0.00634 -0.00062 0.00028
N6 0.00003 0.00060 -0.00275
N7 -0.00083 -0.00196 -0.00052
N8 0.00077 0.00194 0.00041
As1 0.00361 0.00027 0.00042
As2 -0.00028 -0.00014 -0.00066
As3 -0.04627 0.00210 -0.00168
As4 0.00045 -0.00066 -0.00052
As5 0.00313 -0.00043 0.00047
As6 -0.00003 0.00030 -0.00080
As7 0.00006 -0.00022 0.00040
As8 0.00022 0.00017 -0.00043
Rb1 -0.00004 0.00017 -0.00023
Rb2 0.00089 -0.00029 0.00018
Rb3 -0.00005 0.00002 -0.00015
Rb4 -0.00107 -0.00021 0.00134
Rb5 -0.00034 0.00027 -0.00007
Rb6 0.00072 0.00000 -0.00040
Rb7 0.00029 0.00024 -0.00012
Rb8 -0.00014 -0.00019 0.00024
Rb9 0.00004 -0.00010 -0.00018
Rb10 0.00028 0.00069 -0.00042
Rb11 -0.00010 -0.00006 -0.00004
Rb12 0.00012 0.00026 0.00024
Rb13 -0.00004 -0.00022 -0.00025
Rb14 0.00007 0.00006 0.00005
Rb15 0.00047 -0.00044 0.00044
Rb16 -0.00037 0.00008 0.00019
Sr1 0.01374 -0.00759 0.00699
Sr2 0.00048 0.00031 0.00026
Sr3 -0.00034 -0.00081 -0.00046
Sr4 -0.00027 0.00041 0.00004
Sr5 0.00070 -0.00020 -0.00020
Sr6 0.00027 0.00057 0.00060
Sr7 0.00919 0.00525 -0.00397
Sr8 -0.00064 0.00072 0.00023
Sr9 0.00081 0.00069 0.00007
Sr10 0.00046 0.00010 0.00024
Sr11 0.01188 -0.00749 -0.00712
Sr12 -0.00106 -0.00165 -0.00001
Sr13 0.01435 0.00834 0.00724
Sr14 0.00061 -0.00110 0.00043
Sr15 -0.00022 0.00125 -0.00077
Sr16 0.00043 0.00041 0.00000

As3 moved by -0.01500 0.00004 -0.00001
N1 0.00567 0.00067 -0.00071
N2 -0.00030 0.00016 -0.00014
N3 -0.00044 0.00024 -0.00091
N4 0.00069 -0.00018 0.00075
N5 0.00627 -0.00059 -0.00035
N6 0.00004 0.00058 0.00280
N7 0.00008 -0.00105 -0.00031
N8 -0.00001 0.00108 0.00041
As1 -0.00311 -0.00021 0.00072
As2 -0.00021 0.00006 -0.00047
As3 0.04583 -0.00160 0.00161
As4 -0.00001 0.00002 -0.00031
As5 -0.00328 0.00052 0.00038
As6 0.00019 -0.00038 -0.00004
As7 -0.00055 0.00028 0.00039
As8 0.00027 -0.00023 -0.00036
Rb1 0.00000 0.00016 -0.00031
Rb2 -0.00145 -0.00014 0.00016
Rb3 -0.00013 0.00002 -0.00036
Rb4 0.00156 -0.00026 -0.00098
Rb5 -0.00034 0.00018 -0.00038
Rb6 -0.00055 -0.00005 0.00094
Rb7 0.00027 0.00017 -0.00022
Rb8 0.00018 -0.00013 0.00031
Rb9 0.00008 -0.00011 -0.00031
Rb10 -0.00118 0.00010 -0.00014
Rb11 -0.00009 -0.00004 -0.00014
Rb12 -0.00005 0.00013 0.00026
Rb13 -0.00003 -0.00016 -0.00026
Rb14 0.00012 0.00003 0.00013
Rb15 0.00043 -0.00034 0.00012
Rb16 0.00025 0.00011 0.00031
Sr1 -0.01278 0.00642 -0.00653
Sr2 0.00041 0.00005 0.00036
Sr3 -0.00055 0.00045 -0.00016
Sr4 -0.00046 0.00037 -0.00025
Sr5 0.00044 -0.00111 -0.00053
Sr6 0.00068 -0.00021 0.00004
Sr7 -0.01027 -0.00588 0.00352
Sr8 -0.00051 0.00059 0.00050
Sr9 0.00047 0.00131 -0.00002
Sr10 0.00003 -0.00017 -0.00029
Sr11 -0.01253 0.00793 0.00743
Sr12 -0.00022 -0.00036 -0.00004
Sr13 -0.01381 -0.00774 -0.00601
Sr14 -0.00029 -0.00010 0.00104
Sr15 -0.00011 -0.00006 -0.00069
Sr16 -0.00070 -0.00057 -0.00097

As3 moved by 0.00031 0.01500 0.00003
N1 0.00023 0.00808 -0.00458
N2 -0.00114 0.00033 0.00132
N3 -0.00301 -0.00162 -0.00137
N4 0.00078 0.00058 0.00004
N5 0.00097 0.00683 0.00495
N6 0.00051 -0.00055 -0.00421
N7 -0.00005 -0.00039 0.00017
N8 0.00234 0.00414 0.00040
As1 0.00001 0.00311 0.00172
As2 -0.00003 -0.00008 -0.00029
As3 0.00042 -0.06944 -0.00298
As4 -0.00012 -0.00099 -0.00027
As5 -0.00051 0.00334 -0.00067
As6 -0.00008 -0.00018 -0.00074
As7 -0.00038 0.00293 0.00027
As8 0.00045 0.00057 -0.00054
Rb1 -0.00001 0.00016 -0.00048
Rb2 -0.00032 0.00035 -0.00068
Rb3 -0.00009 0.00004 -0.00024
Rb4 0.00049 0.00281 0.00013
Rb5 -0.00036 0.00039 -0.00010
Rb6 0.00013 0.00087 -0.00062
Rb7 0.00030 0.00018 -0.00024
Rb8 0.00001 -0.00042 -0.00056
Rb9 0.00006 -0.00007 0.00002
Rb10 -0.00033 -0.00273 0.00127
Rb11 -0.00010 -0.00011 -0.00008
Rb12 0.00001 -0.00065 0.00025
Rb13 0.00003 -0.00038 -0.00032
Rb14 0.00010 -0.00022 0.00000
Rb15 0.00041 -0.00038 0.00044
Rb16 -0.00007 -0.00017 0.00119
Sr1 -0.00735 0.01179 -0.00762
Sr2 0.00059 -0.00032 0.00004
Sr3 -0.00114 -0.00260 0.00029
Sr4 0.00020 0.00112 -0.00100
Sr5 0.00140 -0.00298 0.00068
Sr6 0.00014 0.00038 -0.00143
Sr7 0.00555 0.01135 -0.00351
Sr8 -0.00073 0.00074 0.00040
Sr9 -0.00004 -0.00131 -0.00051
Sr10 0.00065 0.00130 0.00047
Sr11 -0.00948 0.01540 0.00939
Sr12 -0.00157 -0.00193 0.00059
Sr13 0.01028 0.01420 0.00835
Sr14 0.00075 -0.00156 0.00227
Sr15 0.00065 -0.00149 -0.00130
Sr16 -0.00057 -0.00042 -0.00026

As3 moved by -0.00031 -0.01500 -0.00003
N1 0.00010 -0.00792 0.00460
N2 0.00079 -0.00051 -0.00130
N3 0.00129 0.00144 -0.00025
N4 0.00094 -0.00040 0.00158
N5 -0.00103 -0.00799 -0.00500
N6 -0.00043 0.00174 0.00427
N7 -0.00070 -0.00262 -0.00099
N8 -0.00159 -0.00113 0.00042
As1 0.00048 -0.00303 -0.00059
As2 -0.00046 0.00000 -0.00084
As3 -0.00101 0.07000 0.00232
As4 0.00056 0.00035 -0.00056
As5 0.00036 -0.00326 0.00151
As6 0.00023 0.00010 -0.00009
As7 -0.00011 -0.00287 0.00052
As8 0.00004 -0.00062 -0.00025
Rb1 -0.00003 0.00017 -0.00006
Rb2 -0.00025 -0.00096 0.00096
Rb3 -0.00008 0.00000 -0.00026
Rb4 0.00019 -0.00326 0.00031
Rb5 -0.00032 0.00006 -0.00035
Rb6 0.00005 -0.00092 0.00116
Rb7 0.00027 0.00024 -0.00009
Rb8 0.00003 0.00009 0.00110
Rb9 0.00006 -0.00014 -0.00051
Rb10 -0.00057 0.00352 -0.00182
Rb11 -0.00009 0.00002 -0.00011
Rb12 0.00005 0.00103 0.00026
Rb13 -0.00009 0.00000 -0.00018
Rb14 0.00009 0.00032 0.00018
Rb15 0.00049 -0.00039 0.00012
Rb16 -0.00005 0.00037 -0.00069
Sr1 0.00850 -0.01290 0.00817
Sr2 0.00029 0.00068 0.00058
Sr3 0.00026 0.00225 -0.00092
Sr4 -0.00092 -0.00033 0.00079
Sr5 -0.00027 0.00167 -0.00140
Sr6 0.00081 -0.00001 0.00208
Sr7 -0.00683 -0.01200 0.00317
Sr8 -0.00041 0.00057 0.00032
Sr9 0.00131 0.00331 0.00055
Sr10 -0.00016 -0.00138 -0.00051
Sr11 0.00851 -0.01487 -0.00886
Sr12 0.00029 -0.00007 -0.00065
Sr13 -0.00949 -0.01362 -0.00701
Sr14 -0.00042 0.00036 -0.00081
Sr15 -0.00097 0.00268 -0.00017
Sr16 0.00029 0.00025 -0.00071

As3 moved by 0.00189 0.00154 0.01480
N1 0.00005 -0.00378 -0.00044
N2 -0.00044 0.00067 0.00022
N3 0.00013 0.00073 -0.00085
N4 0.00022 -0.00038 0.00086
N5 -0.00026 0.00379 0.00114
N6 -0.00090 -0.00006 0.00260
N7 0.00024 -0.00074 -0.00028
N8 -0.00053 0.00041 0.00030
As1 0.00084 0.00048 -0.00214
As2 -0.00025 0.00036 -0.00029
As3 -0.00755 -0.00922 -0.04814
As4 0.00010 -0.00029 0.00029
As5 0.00003 0.00056 -0.00256
As6 0.00031 -0.00001 -0.00026
As7 -0.00029 0.00042 0.00009
As8 0.00020 -0.00019 -0.00031
Rb1 -0.00002 0.00015 -0.00019
Rb2 -0.00011 -0.00058 0.00173
Rb3 -0.00005 0.00000 0.00010
Rb4 0.00153 -0.00013 0.00217
Rb5 -0.00028 0.00023 -0.00021
Rb6 -0.00052 -0.00091 0.01376
Rb7 0.00029 0.00020 -0.00037
Rb8 -0.00001 -0.00039 -0.00012
Rb9 0.00007 -0.00005 -0.00014
Rb10 -0.00033 0.00162 0.00047
Rb11 -0.00009 -0.00003 -0.00021
Rb12 0.00002 0.00010 0.00020
Rb13 -0.00005 -0.00018 -0.00024
Rb14 0.00010 -0.00001 0.00008
Rb15 0.00042 -0.00040 -0.00001
Rb16 -0.00005 0.00041 -0.00001
Sr1 0.00784 -0.00794 0.01022
Sr2 0.00027 -0.00013 0.00039
Sr3 -0.00009 0.00052 -0.00020
Sr4 -0.00028 0.00014 -0.00008
Sr5 0.00016 -0.00004 -0.00058
Sr6 0.00048 -0.00002 -0.00064
Sr7 -0.00449 -0.00418 0.00719
Sr8 -0.00027 0.00038 0.00063
Sr9 0.00026 -0.00036 -0.00008
Sr10 -0.00080 0.00017 -0.00489
Sr11 -0.00711 0.00940 0.01034
Sr12 -0.00008 -0.00038 -0.00009
Sr13 0.01011 0.01036 0.01125
Sr14 -0.00038 0.00002 0.00014
Sr15 0.00040 -0.00041 -0.00069
Sr16 0.00116 -0.00032 -0.00015

As3 moved by -0.00189 -0.00154 -0.01480
N1 0.00029 0.00399 0.00041
N2 0.00011 -0.00087 -0.00021
N3 -0.00187 -0.00094 -0.00077
N4 0.00154 0.00059 0.00076
N5 0.00020 -0.00499 -0.00122
N6 0.00093 0.00123 -0.00254
N7 -0.00103 -0.00230 -0.00055
N8 0.00130 0.00262 0.00052
As1 -0.00035 -0.00038 0.00328
As2 -0.00024 -0.00045 -0.00085
As3 0.00693 0.00960 0.04958
As4 0.00033 -0.00035 -0.00112
As5 -0.00018 -0.00050 0.00339
As6 -0.00015 -0.00006 -0.00059
As7 -0.00020 -0.00037 0.00070
As8 0.00029 0.00013 -0.00048
Rb1 -0.00002 0.00018 -0.00035
Rb2 -0.00046 0.00011 -0.00141
Rb3 -0.00013 0.00004 -0.00060
Rb4 -0.00089 -0.00033 -0.00175
Rb5 -0.00040 0.00023 -0.00023
Rb6 0.00076 0.00095 -0.01406
Rb7 0.00028 0.00022 0.00003
Rb8 0.00005 0.00006 0.00066
Rb9 0.00005 -0.00015 -0.00035
Rb10 -0.00057 -0.00082 -0.00104
Rb11 -0.00010 -0.00006 0.00003
Rb12 0.00004 0.00028 0.00030
Rb13 -0.00001 -0.00021 -0.00027
Rb14 0.00010 0.00011 0.00010
Rb15 0.00048 -0.00038 0.00057
Rb16 -0.00006 -0.00021 0.00051
Sr1 -0.00692 0.00687 -0.00994
Sr2 0.00062 0.00050 0.00023
Sr3 -0.00080 -0.00089 -0.00042
Sr4 -0.00044 0.00066 -0.00012
Sr5 0.00099 -0.00129 -0.00014
Sr6 0.00046 0.00039 0.00129
Sr7 0.00342 0.00366 -0.00775
Sr8 -0.00088 0.00095 0.00009
Sr9 0.00103 0.00237 0.00013
Sr10 0.00127 -0.00024 0.00475
Sr11 0.00643 -0.00907 -0.01019
Sr12 -0.00119 -0.00164 0.00005
Sr13 -0.00954 -0.00982 -0.01019
Sr14 0.00071 -0.00121 0.00132
Sr15 -0.00073 0.00162 -0.00077
Sr16 -0.00142 0.00014 -0.00082

As5 moved by 0.01500 -0.00004 0.00001
N1 -0.00006 -0.00010 0.00006
N2 -0.00028 -0.00048 0.00273
N3 -0.00066 0.00038 -0.00071
N4 0.00042 0.00068 0.00106
N5 0.01523 0.00073 0.00021
N6 -0.00008 0.00047 -0.00021
N7 -0.00179 -0.00277 -0.00117
N8 0.00003 0.00083 0.00020
As1 0.00050 -0.00006 0.00052
As2 -0.00031 0.00008 -0.00050
As3 0.00298 -0.00020 0.00016
As4 0.00011 -0.00047 -0.00015
As5 -0.06754 0.00515 0.00166
As6 0.00012 -0.00018 -0.00033
As7 0.00285 -0.00036 0.00079
As8 0.00027 0.00010 -0.00039
Rb1 0.00001 0.00016 -0.00034
Rb2 -0.00020 -0.00015 0.00020
Rb3 -0.00011 0.00004 -0.00033
Rb4 0.00121 -0.00007 0.00026
Rb5 -0.00033 0.00023 -0.00035
Rb6 -0.00028 -0.00001 0.00031
Rb7 0.00026 0.00017 -0.00023
Rb8 0.00000 -0.00015 0.00030
Rb9 0.00006 -0.00011 -0.00028
Rb10 -0.00105 0.00053 -0.00161
Rb11 -0.00012 -0.00006 -0.00013
Rb12 0.00125 0.00012 0.00036
Rb13 -0.00002 -0.00021 -0.00026
Rb14 -0.00009 0.00003 0.00009
Rb15 0.00045 -0.00036 0.00024
Rb16 0.00049 0.00014 0.00124
Sr1 0.00039 -0.00022 0.00011
Sr2 0.00005 -0.00013 0.00035
Sr3 -0.00034 -0.00034 -0.00030
Sr4 0.00025 0.00051 -0.00037
Sr5 0.00068 -0.00039 -0.00043
Sr6 0.00009 0.00009 0.00040
Sr7 -0.00020 -0.00007 -0.00033
Sr8 -0.00021 0.00017 0.00031
Sr9 0.01396 -0.00679 -0.00845
Sr10 0.00046 0.00027 -0.00020
Sr11 0.01287 -0.01181 0.01073
Sr12 -0.00054 -0.00088 0.00003
Sr13 0.01230 0.01039 -0.00741
Sr14 0.00001 -0.00042 0.00079
Sr15 0.00735 0.00541 0.00184
Sr16 -0.00045 0.00008 -0.00052

As5 moved by -0.01500 0.00004 -0.00001
N1 0.00040 0.00028 -0.00007
N2 -0.00007 0.00030 -0.00272
N3 -0.00105 -0.00056 -0.00091
N4 0.00132 -0.00048 0.00057
N5 -0.01529 -0.00192 -0.00022
N6 0.00014 0.00071 0.00028
N7 0.00104 -0.00026 0.00034
N8 0.00071 0.00217 0.00062
As1 -0.00001 0.00014 0.00061
As2 -0.00019 -0.00015 -0.00063
As3 -0.00342 0.00083 0.00067
As4 0.00033 -0.00017 -0.00067
As5 0.06743 -0.00474 -0.00228
As6 0.00003 0.00010 -0.00051
As7 -0.00334 0.00043 0.00001
As8 0.00021 -0.00016 -0.00040
Rb1 -0.00005 0.00017 -0.00021
Rb2 -0.00037 -0.00027 0.00014
Rb3 -0.00006 0.00000 -0.00017
Rb4 -0.00053 -0.00039 0.00019
Rb5 -0.00035 0.00023 -0.00010
Rb6 0.00046 -0.00003 0.00020
Rb7 0.00030 0.00025 -0.00011
Rb8 0.00004 -0.00018 0.00024
Rb9 0.00006 -0.00010 -0.00021
Rb10 0.00037 0.00026 0.00097
Rb11 -0.00008 -0.00004 -0.00005
Rb12 -0.00119 0.00027 0.00014
Rb13 -0.00004 -0.00018 -0.00025
Rb14 0.00028 0.00005 0.00010
Rb15 0.00045 -0.00042 0.00031
Rb16 -0.00060 0.00006 -0.00070
Sr1 0.00033 -0.00056 0.00009
Sr2 0.00084 0.00048 0.00026
Sr3 -0.00055 -0.00002 -0.00032
Sr4 -0.00097 0.00026 0.00021
Sr5 0.00046 -0.00093 -0.00030
Sr6 0.00086 0.00028 0.00024
Sr7 -0.00076 -0.00029 -0.00032
Sr8 -0.00093 0.00114 0.00041
Sr9 -0.01313 0.00924 0.00889
Sr10 0.00001 -0.00034 0.00010
Sr11 -0.01294 0.01138 -0.01023
Sr12 -0.00072 -0.00112 -0.00008
Sr13 -0.01249 -0.01074 0.00876
Sr14 0.00031 -0.00077 0.00068
Sr15 -0.00749 -0.00397 -0.00309
Sr16 0.00019 -0.00023 -0.00046

As5 moved by 0.00031 0.01500 0.00003
N1 0.00041 0.00092 -0.00003
N2 -0.00044 -0.00063 0.00309
N3 -0.00126 -0.00075 -0.00101
N4 -0.00792 -0.00735 0.00104
N5 -0.00068 -0.01130 -0.00098
N6 0.00036 0.00071 -0.00012
N7 0.00745 0.00955 0.00317
N8 0.00095 0.00301 0.00088
As1 0.00019 0.00166 0.00065
As2 -0.00026 -0.00022 -0.00044
As3 -0.00062 0.00362 0.00067
As4 0.00056 -0.00047 -0.00042
As5 0.00338 -0.05212 0.00411
As6 -0.00006 0.00030 -0.00056
As7 0.00008 0.00312 0.00017
As8 0.00008 0.00007 -0.00043
Rb1 -0.00001 0.00019 -0.00027
Rb2 -0.00028 -0.00080 0.00011
Rb3 -0.00008 0.00003 -0.00003
Rb4 0.00041 -0.00317 -0.00058
Rb5 -0.00036 0.00027 -0.00017
Rb6 0.00009 -0.00027 -0.00054
Rb7 0.00026 0.00027 -0.00019
Rb8 0.00002 -0.00040 0.00034
Rb9 0.00005 -0.00016 -0.00022
Rb10 -0.00032 0.00312 -0.00013
Rb11 -0.00011 -0.00004 -0.00026
Rb12 0.00004 0.00195 -0.00065
Rb13 -0.00009 -0.00017 -0.00036
Rb14 0.00013 -0.00019 0.00076
Rb15 0.00046 -0.00044 0.00028
Rb16 0.00000 0.00090 0.00124
Sr1 0.00107 -0.00071 0.00056
Sr2 0.00034 -0.00017 -0.00012
Sr3 0.00036 -0.00044 -0.00119
Sr4 -0.00004 0.00111 -0.00037
Sr5 -0.00029 -0.00085 -0.00121
Sr6 0.00013 0.00100 0.00065
Sr7 -0.00122 -0.00033 0.00044
Sr8 -0.00028 0.00014 0.00094
Sr9 -0.00800 0.01196 0.00616
Sr10 0.00001 -0.00030 0.00017
Sr11 -0.01116 0.01583 -0.00848
Sr12 -0.00071 -0.00127 -0.00001
Sr13 0.01073 0.01464 -0.00686
Sr14 0.00035 -0.00087 0.00094
Sr15 0.00627 0.00876 0.00065
Sr16 0.00001 0.00025 -0.00141

As5 moved by -0.00031 -0.01500 -0.00003
N1 -0.00008 -0.00073 0.00002
N2 0.00009 0.00042 -0.00308
N3 -0.00049 0.00055 -0.00061
N4 0.00962 0.00750 0.00058
N5 0.00062 0.01015 0.00089
N6 -0.00030 0.00049 0.00018
N7 -0.00820 -0.01254 -0.00400
N8 -0.00018 0.00004 -0.00005
As1 0.00030 -0.00158 0.00050
As2 -0.00023 0.00013 -0.00070
As3 0.00018 -0.00297 0.00019
As4 -0.00012 -0.00017 -0.00043
As5 -0.00343 0.05208 -0.00429
As6 0.00022 -0.00037 -0.00029
As7 -0.00056 -0.00307 0.00063
As8 0.00041 -0.00013 -0.00036
Rb1 -0.00003 0.00013 -0.00028
Rb2 -0.00029 0.00038 0.00022
Rb3 -0.00009 0.00001 -0.00047
Rb4 0.00027 0.00268 0.00102
Rb5 -0.00032 0.00019 -0.00027
Rb6 0.00009 0.00023 0.00105
Rb7 0.00031 0.00015 -0.00015
Rb8 0.00002 0.00007 0.00020
Rb9 0.00007 -0.00004 -0.00028
Rb10 -0.00059 -0.00234 -0.00044
Rb11 -0.00009 -0.00006 0.00008
Rb12 0.00003 -0.00131 0.00108
Rb13 0.00003 -0.00022 -0.00014
Rb14 0.00006 0.00028 -0.00057
Rb15 0.00044 -0.00034 0.00028
Rb16 -0.00012 -0.00069 -0.00071
Sr1 -0.00035 -0.00009 -0.00036
Sr2 0.00055 0.00054 0.00073
Sr3 -0.00126 0.00008 0.00057
Sr4 -0.00069 -0.00032 0.00020
Sr5 0.00145 -0.00047 0.00048
Sr6 0.00082 -0.00063 0.00000
Sr7 0.00028 -0.00005 -0.00110
Sr8 -0.00087 0.00118 -0.00022
Sr9 0.00896 -0.00976 -0.00589
Sr10 0.00046 0.00022 -0.00025
Sr11 0.01113 -0.01600 0.00886
Sr12 -0.00056 -0.00074 -0.00004
Sr13 -0.01094 -0.01475 0.00811
Sr14 -0.00002 -0.00034 0.00052
Sr15 -0.00633 -0.00737 -0.00188
Sr16 -0.00027 -0.00041 0.00046

As5 moved by 0.00189 0.00154 0.01480
N1 0.00019 -0.00044 -0.00004
N2 -0.00048 0.00089 0.00352
N3 -0.00064 0.00000 -0.00122
N4 -0.00418 -0.00360 0.00045
N5 0.00270 -0.00117 0.00075
N6 -0.00007 0.00040 -0.00007
N7 0.00434 0.00540 0.00114
N8 0.00034 0.00178 0.00051
As1 0.00035 -0.00033 0.00046
As2 -0.00030 0.00023 -0.00015
As3 0.00018 -0.00047 -0.00246
As4 -0.00013 -0.00068 -0.00014
As5 -0.00628 -0.00055 -0.04904
As6 0.00016 -0.00016 -0.00025
As7 0.00013 0.00083 -0.00223
As8 0.00017 0.00015 -0.00039
Rb1 -0.00007 0.00018 0.00009
Rb2 -0.00028 -0.00024 0.00010
Rb3 -0.00010 0.00008 -0.00017
Rb4 0.00047 -0.00207 0.00070
Rb5 -0.00036 0.00022 -0.00037
Rb6 0.00002 -0.00038 -0.00018
Rb7 0.00029 0.00019 -0.00023
Rb8 0.00003 -0.00022 0.00025
Rb9 0.00006 -0.00013 -0.00037
Rb10 -0.00222 0.00074 0.00214
Rb11 -0.00010 -0.00009 0.00008
Rb12 0.00031 0.00053 0.00137
Rb13 -0.00005 -0.00016 -0.00040
Rb14 0.00005 0.00020 -0.00021
Rb15 0.00045 -0.00036 0.00022
Rb16 0.00110 0.00101 0.01577
Sr1 0.00028 0.00004 0.00000
Sr2 0.00006 -0.00066 0.00021
Sr3 0.00026 0.00003 -0.00064
Sr4 0.00008 0.00116 -0.00510
Sr5 -0.00029 -0.00007 -0.00045
Sr6 -0.00011 0.00053 -0.00118
Sr7 -0.00048 0.00015 -0.00019
Sr8 0.00009 0.00004 0.00096
Sr9 -0.00781 0.00674 0.00950
Sr10 0.00043 0.00017 -0.00002
Sr11 0.01083 -0.00843 0.01174
Sr12 -0.00066 -0.00088 0.00008
Sr13 -0.00559 -0.00460 0.00802
Sr14 0.00012 -0.00049 0.00097
Sr15 0.00704 0.00531 0.00670
Sr16 -0.00031 -0.00087 -0.00023

As5 moved by -0.00189 -0.00154 -0.01480
N1 0.00014 0.00062 0.00002
N2 0.00017 -0.00106 -0.00348
N3 -0.00109 -0.00019 -0.00040
N4 0.00589 0.00378 0.00117
N5 -0.00274 -0.00004 -0.00086
N6 0.00012 0.00078 0.00013
N7 -0.00509 -0.00840 -0.00198
N8 0.00043 0.00124 0.00032
As1 0.00015 0.00041 0.00067
As2 -0.00021 -0.00031 -0.00096
As3 -0.00062 0.00112 0.00330
As4 0.00058 0.00002 -0.00069
As5 0.00578 0.00050 0.05050
As6 0.00000 0.00009 -0.00060
As7 -0.00062 -0.00079 0.00301
As8 0.00031 -0.00020 -0.00040
Rb1 0.00003 0.00015 -0.00063
Rb2 -0.00029 -0.00018 0.00024
Rb3 -0.00008 -0.00004 -0.00033
Rb4 0.00021 0.00160 -0.00027
Rb5 -0.00032 0.00024 -0.00008
Rb6 0.00015 0.00034 0.00068
Rb7 0.00028 0.00022 -0.00012
Rb8 0.00001 -0.00010 0.00029
Rb9 0.00006 -0.00007 -0.00012
Rb10 0.00132 0.00003 -0.00271
Rb11 -0.00009 0.00000 -0.00026
Rb12 -0.00025 -0.00014 -0.00085
Rb13 -0.00001 -0.00023 -0.00011
Rb14 0.00015 -0.00011 0.00039
Rb15 0.00045 -0.00042 0.00034
Rb16 -0.00128 -0.00086 -0.01619
Sr1 0.00044 -0.00083 0.00020
Sr2 0.00083 0.00101 0.00041
Sr3 -0.00115 -0.00038 0.00002
Sr4 -0.00080 -0.00036 0.00484
Sr5 0.00144 -0.00124 -0.00027
Sr6 0.00106 -0.00015 0.00182
Sr7 -0.00047 -0.00053 -0.00046
Sr8 -0.00123 0.00126 -0.00024
Sr9 0.00887 -0.00458 -0.00938
Sr10 0.00004 -0.00025 -0.00006
Sr11 -0.01101 0.00823 -0.01155
Sr12 -0.00062 -0.00113 -0.00013
Sr13 0.00581 0.00474 -0.00712
Sr14 0.00021 -0.00071 0.00049
Sr15 -0.00702 -0.00377 -0.00785
Sr16 0.00004 0.00070 -0.00074

As7 moved by 0.01500 -0.00004 0.00001
N1 -0.00479 0.00035 -0.00010
N2 -0.00049 0.00040 -0.00332
N3 0.00203 0.00139 -0.00080
N4 0.00397 -0.00147 -0.00248
N5 -0.00355 -0.00095 0.00001
N6 0.00000 0.00035 0.00006
N7 0.00304 -0.00152 0.00285
N8 -0.00119 -0.00001 0.00157
As1 0.00329 -0.00068 0.00074
As2 -0.00020 0.00003 -0.00069
As3 0.00009 0.00018 0.00035
As4 0.00020 -0.00011 -0.00048
As5 0.00302 0.00029 0.00038
As6 0.00010 -0.00020 -0.00048
As7 -0.04592 0.01343 -0.00255
As8 0.00038 -0.00027 -0.00067
Rb1 -0.00004 0.00017 -0.00018
Rb2 0.00078 -0.00022 0.00008
Rb3 -0.00010 0.00000 -0.00018
Rb4 0.00041 -0.00015 0.00019
Rb5 -0.00035 0.00021 -0.00018
Rb6 0.00007 -0.00004 0.00019
Rb7 0.00028 0.00017 -0.00006
Rb8 -0.00036 -0.00010 0.00011
Rb9 0.00005 -0.00010 -0.00018
Rb10 0.00099 0.00053 -0.00020
Rb11 -0.00009 -0.00004 0.00000
Rb12 -0.00086 0.00002 0.00063
Rb13 0.00002 -0.00022 -0.00005
Rb14 0.00061 0.00008 -0.00075
Rb15 0.00045 -0.00036 0.00034
Rb16 -0.00032 0.00019 0.00027
Sr1 0.00030 -0.00094 0.00032
Sr2 0.00105 0.00013 0.00065
Sr3 0.01166 -0.00942 -0.00901
Sr4 -0.00088 -0.00014 0.00001
Sr5 0.00810 0.00399 0.00403
Sr6 0.00098 -0.00023 -0.00004
Sr7 -0.00027 0.00079 -0.00030
Sr8 -0.00133 0.00134 0.00109
Sr9 0.01346 -0.00916 0.00931
Sr10 0.00032 0.00002 -0.00007
Sr11 -0.00017 -0.00042 0.00003
Sr12 -0.00076 -0.00075 0.00015
Sr13 0.00017 0.00080 0.00062
Sr14 0.00022 -0.00036 0.00056
Sr15 0.00584 0.00301 -0.00122
Sr16 -0.00023 -0.00005 -0.00054

As7 moved by -0.01500 0.00004 -0.00001
N1 0.00512 -0.00021 0.00006
N2 0.00015 -0.00057 0.00332
N3 -0.00380 -0.00161 -0.00081
N4 -0.00235 0.00157 0.00410
N5 0.00348 -0.00018 -0.00010
N6 0.00007 0.00082 0.00000
N7 -0.00370 -0.00142 -0.00366
N8 0.00196 0.00303 -0.00075
As1 -0.00279 0.00075 0.00040
As2 -0.00029 -0.00010 -0.00044
As3 -0.00053 0.00047 0.00048
As4 0.00024 -0.00052 -0.00036
As5 -0.00317 -0.00021 0.00047
As6 0.00005 0.00012 -0.00036
As7 0.04549 -0.01344 0.00237
As8 0.00010 0.00021 -0.00012
Rb1 0.00000 0.00016 -0.00036
Rb2 -0.00134 -0.00018 0.00025
Rb3 -0.00008 0.00004 -0.00032
Rb4 0.00027 -0.00031 0.00026
Rb5 -0.00033 0.00024 -0.00027
Rb6 0.00011 -0.00001 0.00031
Rb7 0.00028 0.00025 -0.00028
Rb8 0.00040 -0.00024 0.00044
Rb9 0.00007 -0.00010 -0.00031
Rb10 -0.00189 0.00024 -0.00036
Rb11 -0.00011 -0.00006 -0.00018
Rb12 0.00078 0.00037 -0.00019
Rb13 -0.00008 -0.00017 -0.00046
Rb14 -0.00042 0.00001 0.00098
Rb15 0.00046 -0.00041 0.00021
Rb16 0.00020 0.00002 0.00023
Sr1 0.00043 0.00015 -0.00012
Sr2 -0.00015 0.00023 0.00001
Sr3 -0.01271 0.00942 0.00865
Sr4 0.00016 0.00092 -0.00021
Sr5 -0.00671 -0.00500 -0.00452
Sr6 -0.00002 0.00059 0.00069
Sr7 -0.00069 -0.00116 -0.00034
Sr8 0.00018 -0.00001 -0.00036
Sr9 -0.01198 0.01077 -0.00896
Sr10 0.00016 -0.00009 -0.00002
Sr11 -0.00032 0.00049 0.00005
Sr12 -0.00052 -0.00126 -0.00020
Sr13 0.00010 -0.00064 0.00036
Sr14 0.00010 -0.00084 0.00090
Sr15 -0.00633 -0.00202 -0.00007
Sr16 -0.00003 -0.00011 -0.00042

As7 moved by 0.00031 0.01500 0.00003
N1 0.00169 0.00687 0.00462
N2 0.00044 -0.00032 -0.00356
N3 0.00219 0.00287 0.00020
N4 0.00026 -0.00202 0.00258
N5 0.00050 0.00633 -0.00444
N6 -0.00069 0.00123 0.00116
N7 -0.00157 -0.00495 -0.00165
N8 -0.00238 -0.00243 0.00166
As1 -0.00040 0.00334 -0.00006
As2 -0.00051 -0.00002 -0.00107
As3 -0.00045 0.00322 0.00055
As4 0.00042 0.00028 -0.00066
As5 -0.00040 0.00315 0.00096
As6 0.00021 0.00006 -0.00027
As7 0.01205 -0.06446 -0.00347
As8 0.00001 -0.00061 -0.00034
Rb1 -0.00004 0.00020 0.00007
Rb2 -0.00029 -0.00287 0.00155
Rb3 -0.00009 -0.00004 -0.00018
Rb4 0.00033 -0.00106 0.00022
Rb5 -0.00033 0.00006 -0.00024
Rb6 0.00010 -0.00031 0.00016
Rb7 0.00027 0.00023 -0.00002
Rb8 0.00006 -0.00053 0.00125
Rb9 0.00006 -0.00011 -0.00042
Rb10 -0.00024 0.00460 0.00008
Rb11 -0.00009 -0.00002 0.00000
Rb12 0.00021 0.00351 0.00016
Rb13 -0.00012 0.00002 -0.00003
Rb14 0.00011 0.00080 -0.00103
Rb15 0.00048 -0.00040 0.00024
Rb16 -0.00004 -0.00026 -0.00075
Sr1 -0.00022 -0.00205 -0.00022
Sr2 0.00050 0.00103 0.00076
Sr3 -0.00984 0.01862 0.01056
Sr4 -0.00087 -0.00042 0.00077
Sr5 0.00409 0.00848 0.00132
Sr6 0.00089 -0.00047 0.00175
Sr7 0.00028 -0.00228 -0.00088
Sr8 -0.00065 0.00066 0.00003
Sr9 -0.00779 0.01718 -0.01004
Sr10 0.00021 -0.00074 -0.00018
Sr11 -0.00084 -0.00163 0.00051
Sr12 0.00018 -0.00051 -0.00062
Sr13 0.00058 -0.00180 0.00084
Sr14 -0.00012 -0.00023 -0.00088
Sr15 0.00198 0.00778 -0.00039
Sr16 -0.00012 0.00002 -0.00056

As7 moved by -0.00031 -0.01500 -0.00003
N1 -0.00134 -0.00668 -0.00459
N2 -0.00077 0.00015 0.00357
N3 -0.00392 -0.00306 -0.00182
N4 0.00151 0.00222 -0.00096
N5 -0.00056 -0.00752 0.00441
N6 0.00074 -0.00005 -0.00109
N7 0.00077 0.00191 0.00081
N8 0.00312 0.00543 -0.00085
As1 0.00090 -0.00326 0.00120
As2 0.00001 -0.00006 -0.00006
As3 0.00001 -0.00258 0.00029
As4 0.00002 -0.00092 -0.00017
As5 0.00025 -0.00307 -0.00012
As6 -0.00006 -0.00014 -0.00057
As7 -0.01258 0.06460 0.00295
As8 0.00048 0.00055 -0.00044
Rb1 0.00000 0.00013 -0.00061
Rb2 -0.00027 0.00251 -0.00122
Rb3 -0.00009 0.00008 -0.00032
Rb4 0.00035 0.00060 0.00023
Rb5 -0.00035 0.00040 -0.00021
Rb6 0.00007 0.00027 0.00035
Rb7 0.00030 0.00019 -0.00032
Rb8 -0.00002 0.00020 -0.00070
Rb9 0.00006 -0.00010 -0.00007
Rb10 -0.00070 -0.00417 -0.00076
Rb11 -0.00010 -0.00008 -0.00018
Rb12 -0.00014 -0.00313 0.00034
Rb13 0.00005 -0.00040 -0.00048
Rb14 0.00008 -0.00073 0.00127
Rb15 0.00043 -0.00038 0.00032
Rb16 -0.00008 0.00047 0.00125
Sr1 0.00095 0.00126 0.00042
Sr2 0.00040 -0.00067 -0.00012
Sr3 0.00846 -0.01847 -0.01068
Sr4 0.00014 0.00120 -0.00098
Sr5 -0.00264 -0.00954 -0.00181
Sr6 0.00007 0.00084 -0.00110
Sr7 -0.00123 0.00191 0.00023
Sr8 -0.00049 0.00065 0.00068
Sr9 0.00952 -0.01556 0.01052
Sr10 0.00027 0.00067 0.00009
Sr11 0.00037 0.00170 -0.00043
Sr12 -0.00145 -0.00150 0.00056
Sr13 -0.00032 0.00197 0.00012
Sr14 0.00044 -0.00097 0.00234
Sr15 -0.00250 -0.00672 -0.00089
Sr16 -0.00015 -0.00018 -0.00040

As7 moved by 0.00189 0.00154 0.01480
N1 0.00063 0.00382 0.00108
N2 -0.00111 0.00019 0.00137
N3 0.00398 0.00365 -0.00119
N4 -0.00638 -0.00612 0.00179
N5 -0.00089 -0.00384 -0.00024
N6 -0.00021 0.00063 0.00039
N7 0.00740 0.00495 0.00068
N8 -0.00201 -0.00118 0.00207
As1 0.00019 0.00024 -0.00204
As2 -0.00017 0.00027 -0.00055
As3 -0.00020 0.00048 0.00012
As4 0.00020 -0.00038 -0.00035
As5 0.00066 0.00017 -0.00218
As6 0.00010 -0.00009 -0.00040
As7 -0.00716 -0.00803 -0.05459
As8 -0.00004 -0.00006 -0.00059
Rb1 -0.00003 0.00020 0.00001
Rb2 -0.00018 0.00081 0.00115
Rb3 -0.00009 0.00003 -0.00029
Rb4 0.00033 -0.00024 0.00020
Rb5 -0.00034 0.00023 -0.00021
Rb6 0.00009 -0.00007 0.00017
Rb7 0.00027 0.00012 -0.00025
Rb8 -0.00009 0.00017 -0.00020
Rb9 0.00006 -0.00012 -0.00004
Rb10 -0.00018 0.00174 0.00181
Rb11 -0.00005 -0.00007 0.00038
Rb12 0.00071 0.00034 0.00231
Rb13 -0.00006 -0.00008 0.00010
Rb14 -0.00045 -0.00111 0.01665
Rb15 0.00047 -0.00034 0.00023
Rb16 0.00001 -0.00018 -0.00025
Sr1 0.00010 -0.00100 -0.00001
Sr2 -0.00017 -0.00049 -0.00287
Sr3 -0.00776 0.01191 0.01121
Sr4 -0.00014 0.00039 -0.00020
Sr5 0.00473 0.00484 0.00763
Sr6 0.00033 0.00040 -0.00035
Sr7 -0.00016 -0.00099 -0.00028
Sr8 -0.00017 -0.00012 0.00122
Sr9 0.00887 -0.00957 0.01231
Sr10 0.00019 -0.00007 -0.00016
Sr11 -0.00001 0.00027 0.00026
Sr12 -0.00022 -0.00064 -0.00019
Sr13 -0.00005 0.00056 0.00069
Sr14 0.00007 -0.00023 0.00009
Sr15 -0.00103 -0.00140 0.00399
Sr16 -0.00007 -0.00006 -0.00049

As7 moved by -0.00189 -0.00154 -0.01480
N1 -0.00030 -0.00365 -0.00111
N2 0.00076 -0.00039 -0.00136
N3 -0.00563 -0.00379 -0.00041
N4 0.00809 0.00632 -0.00020
N5 0.00083 0.00268 0.00016
N6 0.00027 0.00053 -0.00033
N7 -0.00815 -0.00797 -0.00152
N8 0.00271 0.00416 -0.00125
As1 0.00031 -0.00018 0.00316
As2 -0.00032 -0.00034 -0.00058
As3 -0.00024 0.00016 0.00071
As4 0.00024 -0.00026 -0.00049
As5 -0.00081 -0.00008 0.00301
As6 0.00005 0.00000 -0.00043
As7 0.00646 0.00789 0.05591
As8 0.00052 0.00001 -0.00019
Rb1 -0.00001 0.00012 -0.00055
Rb2 -0.00039 -0.00121 -0.00083
Rb3 -0.00009 0.00001 -0.00022
Rb4 0.00035 -0.00022 0.00025
Rb5 -0.00034 0.00022 -0.00023
Rb6 0.00008 0.00002 0.00033
Rb7 0.00030 0.00029 -0.00009
Rb8 0.00013 -0.00050 0.00074
Rb9 0.00006 -0.00008 -0.00045
Rb10 -0.00073 -0.00103 -0.00238
Rb11 -0.00014 -0.00002 -0.00056
Rb12 -0.00066 0.00005 -0.00181
Rb13 -0.00001 -0.00030 -0.00061
Rb14 0.00069 0.00130 -0.01739
Rb15 0.00043 -0.00044 0.00032
Rb16 -0.00013 0.00038 0.00075
Sr1 0.00062 0.00022 0.00022
Sr2 0.00105 0.00084 0.00343
Sr3 0.00660 -0.01195 -0.01172
Sr4 -0.00058 0.00039 0.00000
Sr5 -0.00329 -0.00587 -0.00817
Sr6 0.00062 -0.00003 0.00100
Sr7 -0.00080 0.00062 -0.00036
Sr8 -0.00097 0.00143 -0.00051
Sr9 -0.00733 0.01120 -0.01211
Sr10 0.00029 0.00000 0.00008
Sr11 -0.00047 -0.00021 -0.00017
Sr12 -0.00104 -0.00135 0.00014
Sr13 0.00032 -0.00040 0.00027
Sr14 0.00024 -0.00097 0.00137
Sr15 0.00061 0.00249 -0.00534
Sr16 -0.00019 -0.00010 -0.00048

Rb1 moved by 0.01500 -0.00004 0.00001
N1 0.00018 0.00007 0.00001
N2 -0.00004 -0.00007 -0.00004
N3 -0.00088 -0.00007 -0.00079
N4 0.00084 0.00008 0.00081
N5 -0.00003 -0.00059 -0.00002
N6 0.00005 0.00059 0.00002
N7 -0.00038 -0.00151 -0.00046
N8 0.00034 0.00147 0.00039
As1 0.00024 0.00003 0.00056
As2 0.00026 -0.00002 -0.00014
As3 -0.00025 0.00033 0.00042
As4 0.00006 -0.00032 -0.00042
As5 -0.00004 0.00005 0.00036
As6 0.00005 -0.00004 -0.00041
As7 -0.00026 0.00001 0.00039
As8 -0.00014 0.00002 -0.00046
Rb1 -0.00717 0.00002 -0.00123
Rb2 -0.00030 -0.00021 0.00017
Rb3 0.00044 -0.00013 -0.00025
Rb4 0.00030 -0.00024 0.00023
Rb5 -0.00092 0.00047 -0.00008
Rb6 0.00001 -0.00005 0.00026
Rb7 0.00485 0.00022 0.00008
Rb8 0.00001 -0.00015 0.00027
Rb9 0.00007 -0.00010 -0.00025
Rb10 -0.00045 0.00038 -0.00029
Rb11 0.00146 -0.00013 -0.00011
Rb12 -0.00004 0.00020 0.00027
Rb13 -0.00050 -0.00019 -0.00024
Rb14 -0.00001 0.00011 0.00013
Rb15 0.00045 -0.00039 0.00028
Rb16 0.00173 0.00007 0.00061
Sr1 0.00036 -0.00038 0.00010
Sr2 0.00045 0.00013 0.00054
Sr3 -0.00046 -0.00017 -0.00030
Sr4 -0.00031 0.00034 -0.00020
Sr5 0.00058 -0.00065 -0.00037
Sr6 0.00049 0.00022 0.00033
Sr7 -0.00048 -0.00018 -0.00032
Sr8 -0.00048 0.00074 0.00015
Sr9 0.00064 0.00101 0.00002
Sr10 0.00022 -0.00002 -0.00002
Sr11 -0.00024 0.00002 0.00005
Sr12 -0.00067 -0.00097 -0.00006
Sr13 0.00013 0.00006 0.00049
Sr14 0.00011 -0.00061 0.00073
Sr15 -0.00016 0.00061 -0.00072
Sr16 -0.00015 -0.00009 -0.00049

Rb1 moved by -0.01500 0.00004 -0.00001
N1 0.00016 0.00010 -0.00002
N2 -0.00030 -0.00010 0.00006
N3 -0.00084 -0.00011 -0.00084
N4 0.00088 0.00011 0.00081
N5 -0.00003 -0.00059 -0.00004
N6 0.00001 0.00058 0.00004
N7 -0.00037 -0.00150 -0.00037
N8 0.00042 0.00154 0.00044
As1 0.00025 0.00005 0.00057
As2 -0.00075 -0.00005 -0.00092
As3 -0.00020 0.00031 0.00041
As4 0.00038 -0.00031 -0.00040
As5 -0.00011 0.00003 0.00047
As6 0.00010 -0.00004 -0.00043
As7 -0.00023 0.00005 0.00040
As8 0.00063 -0.00008 -0.00032
Rb1 0.00713 0.00031 0.00062
Rb2 -0.00027 -0.00021 0.00017
Rb3 -0.00062 0.00015 -0.00025
Rb4 0.00038 -0.00022 0.00022
Rb5 0.00024 0.00000 -0.00037
Rb6 0.00016 0.00001 0.00024
Rb7 -0.00429 0.00019 -0.00048
Rb8 0.00003 -0.00017 0.00027
Rb9 0.00004 -0.00010 -0.00024
Rb10 -0.00045 0.00040 -0.00027
Rb11 -0.00165 0.00006 -0.00007
Rb12 0.00010 0.00018 0.00023
Rb13 0.00043 -0.00021 -0.00026
Rb14 0.00020 -0.00002 0.00005
Rb15 0.00046 -0.00039 0.00028
Rb16 -0.00186 0.00013 -0.00008
Sr1 0.00036 -0.00040 0.00010
Sr2 0.00044 0.00023 0.00007
Sr3 -0.00043 -0.00018 -0.00032
Sr4 -0.00042 0.00044 0.00000
Sr5 0.00056 -0.00066 -0.00036
Sr6 0.00047 0.00014 0.00032
Sr7 -0.00047 -0.00019 -0.00033
Sr8 -0.00067 0.00057 0.00057
Sr9 0.00063 0.00099 0.00003
Sr10 0.00026 -0.00005 -0.00006
Sr11 -0.00024 0.00005 0.00003
Sr12 -0.00060 -0.00103 0.00001
Sr13 0.00014 0.00010 0.00048
Sr14 0.00021 -0.00059 0.00073
Sr15 -0.00016 0.00058 -0.00074
Sr16 -0.00012 -0.00007 -0.00047

Rb1 moved by 0.00031 0.01500 0.00003
N1 0.00017 0.00008 0.00006
N2 -0.00019 -0.00011 -0.00006
N3 -0.00103 -0.00018 -0.00080
N4 0.00081 0.00005 0.00081
N5 -0.00003 -0.00059 -0.00003
N6 0.00001 0.00044 0.00005
N7 -0.00031 -0.00144 -0.00044
N8 0.00052 0.00164 0.00051
As1 0.00025 -0.00002 0.00056
As2 -0.00023 0.00083 0.00082
As3 -0.00022 0.00031 0.00040
As4 0.00019 -0.00058 -0.00061
As5 -0.00008 0.00007 0.00043
As6 0.00009 -0.00028 -0.00046
As7 -0.00024 0.00006 0.00043
As8 0.00031 -0.00039 -0.00002
Rb1 -0.00034 -0.00698 -0.00235
Rb2 -0.00029 -0.00018 0.00016
Rb3 -0.00021 0.00067 -0.00042
Rb4 0.00033 -0.00028 0.00028
Rb5 -0.00008 0.00293 0.00161
Rb6 0.00008 0.00089 -0.00047
Rb7 0.00040 -0.00074 0.00012
Rb8 0.00003 -0.00012 0.00024
Rb9 0.00005 -0.00040 -0.00023
Rb10 -0.00046 0.00033 -0.00027
Rb11 -0.00016 0.00119 0.00015
Rb12 0.00003 0.00014 0.00019
Rb13 -0.00001 0.00192 -0.00173
Rb14 0.00014 0.00108 0.00098
Rb15 0.00046 -0.00039 0.00034
Rb16 -0.00004 -0.00010 0.00015
Sr1 0.00037 -0.00036 0.00008
Sr2 0.00041 0.00009 0.00006
Sr3 -0.00044 -0.00019 -0.00033
Sr4 -0.00036 0.00041 0.00006
Sr5 0.00058 -0.00067 -0.00032
Sr6 0.00048 0.00021 0.00041
Sr7 -0.00049 -0.00017 -0.00035
Sr8 -0.00051 0.00058 0.00012
Sr9 0.00063 0.00098 0.00002
Sr10 0.00022 0.00003 -0.00002
Sr11 -0.00025 0.00004 0.00005
Sr12 -0.00068 -0.00092 -0.00008
Sr13 0.00014 0.00008 0.00047
Sr14 0.00019 -0.00054 0.00061
Sr15 -0.00014 0.00058 -0.00072
Sr16 -0.00011 -0.00001 -0.00046

Rb1 moved by -0.00031 -0.01500 -0.00003
N1 0.00016 0.00009 -0.00007
N2 -0.00015 -0.00006 0.00006
N3 -0.00070 -0.00001 -0.00082
N4 0.00090 0.00013 0.00081
N5 -0.00003 -0.00059 -0.00003
N6 0.00005 0.00074 0.00001
N7 -0.00044 -0.00156 -0.00038
N8 0.00023 0.00137 0.00031
As1 0.00025 0.00009 0.00057
As2 -0.00026 -0.00089 -0.00189
As3 -0.00022 0.00033 0.00043
As4 0.00026 -0.00006 -0.00021
As5 -0.00007 0.00001 0.00041
As6 0.00006 0.00019 -0.00038
As7 -0.00025 0.00000 0.00036
As8 0.00018 0.00033 -0.00076
Rb1 0.00029 0.00730 0.00176
Rb2 -0.00028 -0.00024 0.00018
Rb3 0.00004 -0.00064 -0.00008
Rb4 0.00035 -0.00018 0.00017
Rb5 -0.00061 -0.00250 -0.00209
Rb6 0.00010 -0.00094 0.00099
Rb7 0.00017 0.00116 -0.00045
Rb8 0.00001 -0.00021 0.00031
Rb9 0.00007 0.00020 -0.00026
Rb10 -0.00044 0.00044 -0.00029
Rb11 -0.00003 -0.00127 -0.00034
Rb12 0.00003 0.00025 0.00032
Rb13 -0.00006 -0.00228 0.00120
Rb14 0.00005 -0.00098 -0.00078
Rb15 0.00044 -0.00039 0.00022
Rb16 -0.00008 0.00031 0.00035
Sr1 0.00035 -0.00042 0.00013
Sr2 0.00048 0.00026 0.00056
Sr3 -0.00045 -0.00017 -0.00029
Sr4 -0.00036 0.00037 -0.00027
Sr5 0.00056 -0.00064 -0.00041
Sr6 0.00047 0.00016 0.00023
Sr7 -0.00047 -0.00019 -0.00030
Sr8 -0.00063 0.00072 0.00060
Sr9 0.00065 0.00102 0.00003
Sr10 0.00026 -0.00010 -0.00006
Sr11 -0.00023 0.00004 0.00003
Sr12 -0.00059 -0.00108 0.00003
Sr13 0.00013 0.00009 0.00050
Sr14 0.00013 -0.00065 0.00085
Sr15 -0.00019 0.00061 -0.00074
Sr16 -0.00016 -0.00015 -0.00051

Rb1 moved by 0.00189 0.00154 0.01480
N1 0.00032 -0.00022 -0.00002
N2 -0.00032 0.00022 -0.00102
N3 0.00082 0.00161 -0.00124
N4 -0.00030 -0.00078 0.00078
N5 0.00019 -0.00072 -0.00042
N6 0.00002 0.00052 -0.00012
N7 0.00066 -0.00031 -0.00048
N8 -0.00126 -0.00001 0.00025
As1 0.00023 -0.00014 0.00053
As2 0.00016 0.00131 0.01502
As3 -0.00018 0.00011 0.00051
As4 0.00016 -0.00116 -0.00073
As5 -0.00014 0.00005 0.00077
As6 0.00010 0.00000 -0.00045
As7 -0.00016 0.00036 0.00063
As8 0.00004 0.00090 -0.00091
Rb1 -0.00185 -0.00250 -0.02280
Rb2 -0.00028 -0.00020 0.00020
Rb3 -0.00004 0.00030 -0.00052
Rb4 0.00034 -0.00007 0.00017
Rb5 -0.00024 0.00259 0.00052
Rb6 0.00008 -0.00067 0.00101
Rb7 0.00106 0.00038 0.00082
Rb8 0.00002 -0.00019 0.00032
Rb9 0.00006 -0.00014 -0.00040
Rb10 -0.00048 0.00036 0.00037
Rb11 0.00010 -0.00015 -0.00052
Rb12 0.00006 -0.00001 0.00002
Rb13 -0.00012 -0.00173 0.00031
Rb14 0.00012 0.00102 0.00106
Rb15 0.00044 -0.00040 0.00016
Rb16 0.00053 -0.00003 0.00190
Sr1 0.00031 -0.00021 0.00008
Sr2 0.00023 -0.00053 0.00127
Sr3 -0.00027 -0.00006 -0.00035
Sr4 -0.00044 0.00066 0.00053
Sr5 0.00034 -0.00049 -0.00073
Sr6 0.00034 0.00047 0.00125
Sr7 -0.00047 -0.00006 -0.00027
Sr8 -0.00011 -0.00009 0.00154
Sr9 0.00038 0.00061 0.00005
Sr10 0.00008 0.00006 0.00006
Sr11 -0.00020 0.00021 0.00012
Sr12 -0.00032 -0.00081 0.00022
Sr13 0.00007 0.00018 0.00031
Sr14 -0.00013 -0.00040 0.00113
Sr15 0.00003 0.00023 -0.00057
Sr16 0.00003 -0.00007 -0.00039

Rb1 moved by -0.00189 -0.00154 -0.01480
N1 0.00002 0.00040 0.00001
N2 -0.00002 -0.00040 0.00104
N3 -0.00255 -0.00181 -0.00038
N4 0.00202 0.00096 0.00084
N5 -0.00025 -0.00045 0.00035
N6 0.00004 0.00065 0.00018
N7 -0.00141 -0.00269 -0.00034
N8 0.00202 0.00303 0.00057
As1 0.00027 0.00022 0.00060
As2 -0.00065 -0.00145 -0.01708
As3 -0.00026 0.00053 0.00032
As4 0.00028 0.00053 -0.00009
As5 -0.00001 0.00003 0.00006
As6 0.00005 -0.00008 -0.00039
As7 -0.00033 -0.00030 0.00015
As8 0.00044 -0.00097 0.00013
Rb1 0.00181 0.00291 0.02314
Rb2 -0.00028 -0.00022 0.00014
Rb3 -0.00014 -0.00026 0.00002
Rb4 0.00034 -0.00039 0.00027
Rb5 -0.00044 -0.00215 -0.00097
Rb6 0.00009 0.00062 -0.00050
Rb7 -0.00051 0.00004 -0.00116
Rb8 0.00002 -0.00013 0.00023
Rb9 0.00006 -0.00007 -0.00010
Rb10 -0.00042 0.00041 -0.00090
Rb11 -0.00029 0.00006 0.00033
Rb12 0.00001 0.00040 0.00049
Rb13 0.00006 0.00135 -0.00081
Rb14 0.00007 -0.00091 -0.00087
Rb15 0.00046 -0.00037 0.00040
Rb16 -0.00064 0.00023 -0.00139
Sr1 0.00042 -0.00057 0.00012
Sr2 0.00067 0.00088 -0.00066
Sr3 -0.00062 -0.00030 -0.00027
Sr4 -0.00029 0.00012 -0.00074
Sr5 0.00080 -0.00082 0.00001
Sr6 0.00062 -0.00010 -0.00062
Sr7 -0.00048 -0.00030 -0.00038
Sr8 -0.00104 0.00140 -0.00083
Sr9 0.00089 0.00139 0.00002
Sr10 0.00040 -0.00013 -0.00015
Sr11 -0.00028 -0.00014 -0.00003
Sr12 -0.00096 -0.00119 -0.00027
Sr13 0.00020 -0.00001 0.00066
Sr14 0.00045 -0.00079 0.00033
Sr15 -0.00035 0.00096 -0.00089
Sr16 -0.00030 -0.00010 -0.00058

Rb2 moved by 0.01500 -0.00004 0.00001
N1 0.00352 0.00019 -0.00042
N2 -0.00018 -0.00006 -0.00006
N3 -0.00086 -0.00023 -0.00089
N4 0.00067 -0.00010 0.00089
N5 -0.00013 -0.00058 -0.00004
N6 0.00009 0.00054 0.00038
N7 -0.00043 -0.00138 -0.00042
N8 0.00039 0.00159 0.00036
As1 -0.00249 0.00013 -0.00003
As2 -0.00025 -0.00003 -0.00056
As3 0.00095 0.00026 0.00045
As4 0.00023 -0.00031 -0.00041
As5 0.00001 0.00005 0.00041
As6 0.00006 -0.00006 -0.00041
As7 0.00082 0.00000 0.00036
As8 0.00024 -0.00004 -0.00041
Rb1 -0.00003 0.00016 -0.00027
Rb2 -0.01237 -0.00165 -0.00002
Rb3 -0.00015 0.00002 -0.00025
Rb4 0.00158 -0.00080 0.00022
Rb5 -0.00034 0.00023 -0.00023
Rb6 -0.00041 0.00012 0.00018
Rb7 0.00029 0.00021 -0.00017
Rb8 0.00459 -0.00015 0.00046
Rb9 0.00007 -0.00010 -0.00027
Rb10 -0.00042 0.00039 -0.00028
Rb11 -0.00014 -0.00005 -0.00009
Rb12 0.00039 0.00020 0.00022
Rb13 -0.00002 -0.00019 -0.00026
Rb14 -0.00042 0.00004 0.00009
Rb15 0.00043 -0.00038 0.00026
Rb16 -0.00006 0.00010 0.00025
Sr1 0.00193 0.00272 0.00592
Sr2 0.00048 0.00017 0.00033
Sr3 0.00051 0.00318 -0.00502
Sr4 -0.00037 0.00037 -0.00009
Sr5 0.00161 -0.00336 0.00356
Sr6 0.00048 0.00018 0.00033
Sr7 -0.00008 -0.00199 -0.00463
Sr8 -0.00060 0.00064 0.00039
Sr9 0.00073 0.00094 0.00011
Sr10 0.00026 -0.00006 -0.00004
Sr11 -0.00012 -0.00004 -0.00004
Sr12 -0.00069 -0.00095 -0.00002
Sr13 0.00027 0.00012 0.00055
Sr14 0.00020 -0.00055 0.00083
Sr15 -0.00010 0.00061 -0.00071
Sr16 -0.00012 -0.00012 -0.00050

Rb2 moved by -0.01500 0.00004 -0.00001
N1 -0.00318 -0.00002 0.00045
N2 -0.00016 -0.00011 0.00007
N3 -0.00085 0.00005 -0.00073
N4 0.00105 0.00029 0.00073
N5 0.00007 -0.00060 -0.00002
N6 -0.00003 0.00064 -0.00032
N7 -0.00032 -0.00163 -0.00040
N8 0.00036 0.00141 0.00047
As1 0.00288 -0.00006 0.00124
As2 -0.00025 -0.00005 -0.00057
As3 -0.00139 0.00038 0.00037
As4 0.00021 -0.00033 -0.00042
As5 -0.00016 0.00003 0.00042
As6 0.00009 -0.00002 -0.00043
As7 -0.00131 0.00005 0.00043
As8 0.00024 -0.00002 -0.00038
Rb1 -0.00001 0.00017 -0.00027
Rb2 0.01190 0.00125 0.00022
Rb3 -0.00002 0.00002 -0.00025
Rb4 -0.00090 0.00037 0.00023
Rb5 -0.00034 0.00023 -0.00022
Rb6 0.00058 -0.00018 0.00033
Rb7 0.00027 0.00021 -0.00017
Rb8 -0.00455 -0.00019 0.00003
Rb9 0.00005 -0.00010 -0.00023
Rb10 -0.00048 0.00039 -0.00027
Rb11 -0.00005 -0.00005 -0.00009
Rb12 -0.00033 0.00017 0.00029
Rb13 -0.00004 -0.00019 -0.00025
Rb14 0.00062 0.00006 0.00010
Rb15 0.00047 -0.00039 0.00030
Rb16 -0.00006 0.00010 0.00025
Sr1 -0.00124 -0.00349 -0.00569
Sr2 0.00040 0.00018 0.00029
Sr3 -0.00136 -0.00354 0.00441
Sr4 -0.00035 0.00041 -0.00011
Sr5 -0.00050 0.00204 -0.00427
Sr6 0.00047 0.00019 0.00032
Sr7 -0.00083 0.00162 0.00399
Sr8 -0.00054 0.00066 0.00033
Sr9 0.00054 0.00106 -0.00006
Sr10 0.00022 -0.00001 -0.00005
Sr11 -0.00036 0.00011 0.00012
Sr12 -0.00058 -0.00105 -0.00002
Sr13 0.00000 0.00004 0.00041
Sr14 0.00012 -0.00064 0.00062
Sr15 -0.00022 0.00058 -0.00075
Sr16 -0.00015 -0.00004 -0.00046

Rb2 moved by 0.00031 0.01500 0.00003
N1 0.00045 0.00425 0.00045
N2 -0.00021 -0.00019 0.00019
N3 -0.00073 -0.00006 -0.00073
N4 -0.00017 -0.00081 0.00102
N5 -0.00016 -0.00156 -0.00004
N6 0.00007 0.00068 -0.00053
N7 0.00050 -0.00081 -0.00026
N8 0.00035 0.00155 0.00054
As1 0.00016 0.00296 0.00070
As2 -0.00022 -0.00010 -0.00056
As3 -0.00027 0.00109 0.00005
As4 0.00026 -0.00035 -0.00043
As5 -0.00001 -0.00055 0.00044
As6 0.00003 0.00002 -0.00043
As7 -0.00025 -0.00269 0.00171
As8 0.00020 -0.00001 -0.00048
Rb1 -0.00002 0.00020 -0.00026
Rb2 -0.00202 -0.01336 -0.00103
Rb3 -0.00008 -0.00003 -0.00005
Rb4 -0.00023 0.00077 0.00020
Rb5 -0.00035 0.00023 -0.00018
Rb6 0.00024 0.00241 -0.00156
Rb7 0.00028 0.00024 -0.00017
Rb8 0.00013 -0.00111 0.00056
Rb9 0.00006 -0.00014 -0.00023
Rb10 -0.00044 0.00072 -0.00027
Rb11 -0.00010 -0.00009 -0.00023
Rb12 0.00008 0.00063 0.00019
Rb13 -0.00004 -0.00020 -0.00025
Rb14 0.00008 0.00234 0.00195
Rb15 0.00045 -0.00042 0.00029
Rb16 -0.00006 0.00010 0.00023
Sr1 0.00355 -0.00035 0.00524
Sr2 0.00044 0.00016 0.00016
Sr3 0.00331 0.00148 -0.00604
Sr4 -0.00036 0.00046 -0.00012
Sr5 -0.00236 0.00060 -0.00473
Sr6 0.00046 0.00028 0.00033
Sr7 -0.00239 -0.00018 0.00410
Sr8 -0.00058 0.00065 0.00047
Sr9 0.00032 0.00132 -0.00020
Sr10 0.00036 -0.00009 0.00020
Sr11 -0.00043 0.00047 0.00026
Sr12 -0.00070 -0.00105 -0.00005
Sr13 0.00036 0.00048 0.00066
Sr14 0.00025 -0.00064 0.00062
Sr15 0.00005 0.00080 -0.00114
Sr16 -0.00026 -0.00007 -0.00057

Rb2 moved by -0.00031 -0.01500 -0.00003
N1 -0.00011 -0.00408 -0.00043
N2 -0.00013 0.00001 -0.00018
N3 -0.00098 -0.00012 -0.00089
N4 0.00189 0.00100 0.00060
N5 0.00011 0.00038 -0.00001
N6 -0.00001 0.00049 0.00059
N7 -0.00126 -0.00219 -0.00057
N8 0.00040 0.00145 0.00028
As1 0.00034 -0.00288 0.00044
As2 -0.00027 0.00003 -0.00057
As3 -0.00017 -0.00023 0.00086
As4 0.00019 -0.00029 -0.00040
As5 -0.00014 0.00063 0.00039
As6 0.00012 -0.00010 -0.00040
As7 -0.00024 0.00269 -0.00091
As8 0.00028 -0.00005 -0.00031
Rb1 -0.00002 0.00013 -0.00028
Rb2 0.00145 0.01280 0.00122
Rb3 -0.00009 0.00008 -0.00046
Rb4 0.00090 -0.00122 0.00026
Rb5 -0.00033 0.00023 -0.00027
Rb6 -0.00006 -0.00242 0.00204
Rb7 0.00029 0.00018 -0.00017
Rb8 -0.00009 0.00079 0.00000
Rb9 0.00006 -0.00006 -0.00026
Rb10 -0.00046 0.00005 -0.00028
Rb11 -0.00009 -0.00001 0.00005
Rb12 -0.00002 -0.00025 0.00032
Rb13 -0.00002 -0.00019 -0.00025
Rb14 0.00012 -0.00227 -0.00180
Rb15 0.00045 -0.00036 0.00027
Rb16 -0.00006 0.00010 0.00027
Sr1 -0.00282 -0.00048 -0.00503
Sr2 0.00045 0.00020 0.00046
Sr3 -0.00421 -0.00180 0.00545
Sr4 -0.00037 0.00032 -0.00008
Sr5 0.00351 -0.00188 0.00402
Sr6 0.00049 0.00009 0.00031
Sr7 0.00144 -0.00022 -0.00474
Sr8 -0.00056 0.00066 0.00025
Sr9 0.00095 0.00068 0.00025
Sr10 0.00012 0.00002 -0.00028
Sr11 -0.00005 -0.00039 -0.00017
Sr12 -0.00057 -0.00095 0.00000
Sr13 -0.00009 -0.00031 0.00031
Sr14 0.00008 -0.00056 0.00084
Sr15 -0.00037 0.00039 -0.00032
Sr16 -0.00001 -0.00009 -0.00040

Rb2 moved by 0.00189 0.00154 0.01480
N1 0.00028 0.00136 -0.00327
N2 -0.00004 -0.00041 -0.00001
N3 -0.00232 -0.00120 -0.00116
N4 0.00249 0.00190 0.00023
N5 -0.00006 -0.00084 -0.00027
N6 0.00052 0.00018 -0.00148
N7 -0.00173 -0.00262 -0.00053
N8 0.00167 0.00313 0.00021
As1 -0.00056 0.00048 0.00305
As2 -0.00025 -0.00023 -0.00054
As3 -0.00007 -0.00041 0.00205
As4 0.00027 -0.00040 -0.00061
As5 -0.00003 -0.00007 0.00035
As6 0.00001 -0.00005 -0.00047
As7 -0.00019 0.00111 0.00139
As8 0.00034 0.00011 -0.00051
Rb1 -0.00002 0.00016 -0.00024
Rb2 -0.00211 -0.00279 -0.02711
Rb3 -0.00010 0.00012 -0.00037
Rb4 0.00045 -0.00007 -0.00008
Rb5 -0.00035 0.00027 -0.00019
Rb6 -0.00006 -0.00140 0.00037
Rb7 0.00029 0.00021 -0.00017
Rb8 0.00086 0.00002 0.00126
Rb9 0.00005 -0.00011 0.00023
Rb10 -0.00046 0.00053 -0.00033
Rb11 -0.00010 -0.00011 -0.00021
Rb12 0.00008 0.00009 0.00023
Rb13 0.00000 -0.00027 -0.00032
Rb14 0.00001 0.00194 0.00080
Rb15 0.00042 -0.00042 0.00029
Rb16 -0.00005 0.00011 0.00013
Sr1 0.00684 0.00499 0.00812
Sr2 0.00061 0.00032 0.00025
Sr3 -0.00545 -0.00598 0.00423
Sr4 -0.00036 0.00054 -0.00010
Sr5 0.00461 -0.00549 0.00455
Sr6 0.00042 0.00030 0.00042
Sr7 -0.00499 0.00389 0.00656
Sr8 -0.00083 0.00092 0.00014
Sr9 0.00091 0.00119 0.00031
Sr10 0.00039 0.00029 0.00021
Sr11 -0.00045 0.00021 0.00031
Sr12 -0.00107 -0.00142 0.00018
Sr13 0.00039 0.00013 0.00068
Sr14 0.00041 -0.00103 0.00245
Sr15 -0.00039 0.00083 -0.00040
Sr16 -0.00027 0.00000 -0.00061

Rb2 moved by -0.00189 -0.00154 -0.01480
N1 0.00010 -0.00119 0.00362
N2 -0.00030 0.00023 0.00003
N3 0.00060 0.00101 -0.00047
N4 -0.00077 -0.00171 0.00139
N5 0.00000 -0.00033 0.00021
N6 -0.00046 0.00099 0.00153
N7 0.00098 -0.00039 -0.00029
N8 -0.00091 -0.00012 0.00061
As1 0.00106 -0.00040 -0.00189
As2 -0.00025 0.00016 -0.00059
As3 -0.00037 0.00109 -0.00119
As4 0.00017 -0.00024 -0.00022
As5 -0.00012 0.00015 0.00048
As6 0.00014 -0.00003 -0.00037
As7 -0.00029 -0.00106 -0.00059
As8 0.00014 -0.00018 -0.00028
Rb1 -0.00002 0.00017 -0.00030
Rb2 0.00148 0.00234 0.02682
Rb3 -0.00008 -0.00008 -0.00014
Rb4 0.00023 -0.00039 0.00053
Rb5 -0.00033 0.00018 -0.00026
Rb6 0.00024 0.00136 0.00014
Rb7 0.00028 0.00020 -0.00017
Rb8 -0.00084 -0.00034 -0.00070
Rb9 0.00007 -0.00009 -0.00075
Rb10 -0.00044 0.00025 -0.00022
Rb11 -0.00010 0.00002 0.00003
Rb12 -0.00001 0.00030 0.00028
Rb13 -0.00006 -0.00012 -0.00019
Rb14 0.00018 -0.00187 -0.00062
Rb15 0.00048 -0.00036 0.00027
Rb16 -0.00007 0.00009 0.00036
Sr1 -0.00600 -0.00568 -0.00783
Sr2 0.00028 0.00004 0.00037
Sr3 0.00451 0.00556 -0.00485
Sr4 -0.00036 0.00024 -0.00010
Sr5 -0.00342 0.00412 -0.00524
Sr6 0.00053 0.00006 0.00023
Sr7 0.00396 -0.00420 -0.00713
Sr8 -0.00031 0.00039 0.00059
Sr9 0.00036 0.00082 -0.00026
Sr10 0.00009 -0.00036 -0.00030
Sr11 -0.00003 -0.00014 -0.00022
Sr12 -0.00020 -0.00058 -0.00023
Sr13 -0.00012 0.00003 0.00029
Sr14 -0.00008 -0.00017 -0.00094
Sr15 0.00007 0.00036 -0.00106
Sr16 0.00001 -0.00016 -0.00036

Rb3 moved by 0.01500 -0.00004 0.00001
N1 0.00017 0.00009 -0.00002
N2 -0.00026 -0.00008 0.00003
N3 -0.00085 -0.00010 -0.00082
N4 0.00087 0.00010 0.00081
N5 -0.00003 -0.00058 -0.00006
N6 -0.00007 0.00057 0.00003
N7 -0.00038 -0.00151 -0.00040
N8 0.00038 0.00151 0.00042
As1 0.00022 0.00003 0.00056
As2 -0.00052 -0.00004 -0.00059
As3 -0.00018 0.00031 0.00045
As4 0.00086 -0.00030 -0.00111
As5 -0.00010 0.00004 0.00041
As6 -0.00029 -0.00003 -0.00043
As7 -0.00025 0.00003 0.00040
As8 0.00022 -0.00002 -0.00039
Rb1 0.00051 0.00004 -0.00028
Rb2 -0.00035 -0.00020 0.00017
Rb3 -0.00764 -0.00034 0.00134
Rb4 0.00035 -0.00023 0.00025
Rb5 0.00463 0.00040 -0.00077
Rb6 0.00181 -0.00005 -0.00016
Rb7 -0.00021 0.00036 -0.00027
Rb8 -0.00005 -0.00018 0.00028
Rb9 0.00146 0.00025 -0.00024
Rb10 -0.00049 0.00038 -0.00028
Rb11 -0.00008 -0.00005 -0.00009
Rb12 0.00002 0.00019 0.00025
Rb13 -0.00003 -0.00019 -0.00025
Rb14 0.00009 0.00005 0.00009
Rb15 0.00007 -0.00059 0.00016
Rb16 -0.00012 0.00009 0.00025
Sr1 0.00036 -0.00040 0.00010
Sr2 0.00044 0.00018 0.00028
Sr3 -0.00044 -0.00018 -0.00031
Sr4 -0.00028 0.00031 0.00001
Sr5 0.00057 -0.00065 -0.00037
Sr6 0.00055 0.00020 0.00031
Sr7 -0.00047 -0.00018 -0.00033
Sr8 -0.00059 0.00066 0.00037
Sr9 0.00063 0.00100 0.00002
Sr10 0.00030 -0.00008 -0.00024
Sr11 -0.00022 0.00004 0.00005
Sr12 -0.00066 -0.00099 0.00001
Sr13 0.00014 0.00009 0.00049
Sr14 0.00014 -0.00060 0.00074
Sr15 -0.00015 0.00059 -0.00074
Sr16 -0.00005 0.00004 -0.00013

Rb3 moved by -0.01500 0.00004 -0.00001
N1 0.00017 0.00008 0.00001
N2 -0.00008 -0.00009 -0.00002
N3 -0.00087 -0.00009 -0.00081
N4 0.00085 0.00009 0.00081
N5 -0.00003 -0.00059 -0.00001
N6 0.00013 0.00060 0.00003
N7 -0.00037 -0.00150 -0.00042
N8 0.00038 0.00151 0.00040
As1 0.00027 0.00004 0.00058
As2 0.00003 -0.00004 -0.00054
As3 -0.00026 0.00033 0.00038
As4 -0.00042 -0.00035 0.00034
As5 -0.00005 0.00004 0.00043
As6 0.00044 -0.00004 -0.00040
As7 -0.00024 0.00003 0.00039
As8 0.00026 -0.00004 -0.00040
Rb1 -0.00055 0.00031 -0.00027
Rb2 -0.00022 -0.00021 0.00017
Rb3 0.00746 0.00038 -0.00189
Rb4 0.00033 -0.00023 0.00020
Rb5 -0.00531 0.00007 0.00026
Rb6 -0.00163 0.00001 0.00070
Rb7 0.00078 0.00005 -0.00007
Rb8 0.00009 -0.00015 0.00026
Rb9 -0.00134 -0.00048 -0.00025
Rb10 -0.00041 0.00039 -0.00027
Rb11 -0.00011 -0.00004 -0.00010
Rb12 0.00004 0.00019 0.00025
Rb13 -0.00004 -0.00020 -0.00025
Rb14 0.00011 0.00004 0.00009
Rb15 0.00083 -0.00017 0.00040
Rb16 0.00000 0.00011 0.00024
Sr1 0.00037 -0.00038 0.00010
Sr2 0.00045 0.00018 0.00035
Sr3 -0.00045 -0.00018 -0.00031
Sr4 -0.00044 0.00047 -0.00021
Sr5 0.00058 -0.00066 -0.00036
Sr6 0.00040 0.00016 0.00033
Sr7 -0.00049 -0.00018 -0.00032
Sr8 -0.00055 0.00065 0.00035
Sr9 0.00064 0.00101 0.00002
Sr10 0.00017 0.00001 0.00015
Sr11 -0.00026 0.00003 0.00003
Sr12 -0.00061 -0.00101 -0.00006
Sr13 0.00013 0.00008 0.00048
Sr14 0.00018 -0.00059 0.00072
Sr15 -0.00017 0.00060 -0.00073
Sr16 -0.00022 -0.00020 -0.00084

Rb3 moved by 0.00031 0.01500 0.00003
N1 0.00018 0.00007 -0.00006
N2 -0.00014 -0.00004 0.00024
N3 -0.00082 -0.00011 -0.00077
N4 0.00092 0.00016 0.00083
N5 -0.00006 -0.00055 -0.00003
N6 0.00003 0.00069 -0.00013
N7 -0.00042 -0.00158 -0.00040
N8 0.00036 0.00143 0.00037
As1 0.00025 0.00002 0.00048
As2 -0.00023 -0.00032 -0.00031
As3 -0.00022 0.00034 0.00039
As4 0.00026 0.00057 -0.00141
As5 -0.00005 0.00005 0.00048
As6 0.00007 -0.00029 -0.00076
As7 -0.00026 -0.00003 0.00042
As8 0.00023 -0.00032 -0.00041
Rb1 -0.00015 0.00083 -0.00004
Rb2 -0.00028 -0.00026 0.00027
Rb3 -0.00062 -0.00673 0.00115
Rb4 0.00034 -0.00026 0.00022
Rb5 -0.00015 -0.00078 -0.00061
Rb6 0.00009 -0.00019 0.00034
Rb7 0.00043 0.00264 -0.00186
Rb8 -0.00001 0.00075 -0.00046
Rb9 0.00045 0.00109 -0.00048
Rb10 -0.00046 0.00033 -0.00034
Rb11 -0.00010 -0.00032 -0.00009
Rb12 0.00003 0.00023 0.00026
Rb13 -0.00003 -0.00018 -0.00027
Rb14 0.00010 0.00008 0.00011
Rb15 0.00029 0.00167 0.00153
Rb16 -0.00005 0.00094 0.00095
Sr1 0.00035 -0.00040 0.00015
Sr2 0.00045 0.00029 0.00025
Sr3 -0.00042 -0.00018 -0.00031
Sr4 -0.00039 0.00030 -0.00034
Sr5 0.00053 -0.00064 -0.00038
Sr6 0.00052 0.00013 0.00022
Sr7 -0.00046 -0.00018 -0.00029
Sr8 -0.00058 0.00077 0.00031
Sr9 0.00067 0.00101 0.00002
Sr10 0.00023 -0.00012 0.00023
Sr11 -0.00026 0.00003 0.00004
Sr12 -0.00066 -0.00093 0.00002
Sr13 0.00016 0.00008 0.00049
Sr14 0.00017 -0.00054 0.00081
Sr15 -0.00019 0.00060 -0.00076
Sr16 -0.00009 -0.00013 -0.00007

Rb3 moved by -0.00031 -0.01500 -0.00003
N1 0.00016 0.00011 0.00006
N2 -0.00019 -0.00013 -0.00023
N3 -0.00090 -0.00008 -0.00085
N4 0.00080 0.00003 0.00079
N5 0.00000 -0.00062 -0.00003
N6 0.00003 0.00048 0.00020
N7 -0.00033 -0.00143 -0.00042
N8 0.00039 0.00159 0.00045
As1 0.00025 0.00005 0.00065
As2 -0.00027 0.00024 -0.00081
As3 -0.00022 0.00030 0.00044
As4 0.00018 -0.00122 0.00064
As5 -0.00010 0.00003 0.00036
As6 0.00008 0.00021 -0.00007
As7 -0.00023 0.00009 0.00037
As8 0.00026 0.00026 -0.00038
Rb1 0.00011 -0.00048 -0.00050
Rb2 -0.00028 -0.00015 0.00007
Rb3 0.00044 0.00678 -0.00170
Rb4 0.00034 -0.00020 0.00023
Rb5 -0.00054 0.00123 0.00017
Rb6 0.00008 0.00014 0.00016
Rb7 0.00014 -0.00219 0.00149
Rb8 0.00005 -0.00109 0.00103
Rb9 -0.00034 -0.00131 -0.00002
Rb10 -0.00044 0.00045 -0.00022
Rb11 -0.00009 0.00023 -0.00009
Rb12 0.00004 0.00016 0.00025
Rb13 -0.00003 -0.00021 -0.00024
Rb14 0.00009 0.00002 0.00007
Rb15 0.00062 -0.00247 -0.00100
Rb16 -0.00006 -0.00073 -0.00043
Sr1 0.00037 -0.00037 0.00005
Sr2 0.00044 0.00007 0.00037
Sr3 -0.00047 -0.00018 -0.00031
Sr4 -0.00033 0.00048 0.00013
Sr5 0.00061 -0.00067 -0.00034
Sr6 0.00043 0.00024 0.00043
Sr7 -0.00049 -0.00018 -0.00036
Sr8 -0.00057 0.00055 0.00042
Sr9 0.00061 0.00099 0.00003
Sr10 0.00025 0.00005 -0.00032
Sr11 -0.00022 0.00004 0.00004
Sr12 -0.00061 -0.00108 -0.00007
Sr13 0.00011 0.00008 0.00047
Sr14 0.00015 -0.00066 0.00065
Sr15 -0.00014 0.00059 -0.00070
Sr16 -0.00018 -0.00003 -0.00090

Rb3 moved by 0.00189 0.00154 0.01480
N1 0.00038 -0.00034 -0.00009
N2 -0.00026 0.00083 -0.00065
N3 0.00031 0.00098 -0.00099
N4 0.00000 -0.00062 0.00081
N5 0.00015 -0.00056 -0.00051
N6 -0.00014 -0.00013 -0.00053
N7 0.00042 -0.00062 -0.00038
N8 -0.00075 0.00030 0.00020
As1 0.00022 -0.00037 0.00073
As2 -0.00034 0.00085 -0.00087
As3 -0.00011 0.00033 0.00075
As4 -0.00034 -0.00109 0.01307
As5 -0.00015 0.00026 0.00049
As6 0.00009 -0.00084 -0.00081
As7 -0.00018 0.00009 0.00035
As8 0.00018 -0.00015 -0.00046
Rb1 0.00003 0.00005 -0.00050
Rb2 -0.00029 -0.00001 0.00004
Rb3 0.00050 0.00066 -0.01989
Rb4 0.00036 -0.00021 0.00077
Rb5 -0.00018 -0.00028 0.00054
Rb6 -0.00012 0.00005 0.00185
Rb7 0.00016 -0.00130 -0.00004
Rb8 0.00001 -0.00080 0.00103
Rb9 0.00028 0.00027 -0.00071
Rb10 -0.00046 0.00021 -0.00032
Rb11 -0.00009 -0.00009 -0.00026
Rb12 0.00005 0.00017 0.00024
Rb13 -0.00005 -0.00016 -0.00024
Rb14 0.00010 0.00007 0.00015
Rb15 0.00030 0.00132 0.00065
Rb16 -0.00006 0.00087 0.00114
Sr1 0.00028 -0.00026 0.00012
Sr2 0.00022 -0.00028 0.00060
Sr3 -0.00032 0.00011 -0.00036
Sr4 -0.00003 0.00000 0.00060
Sr5 0.00037 -0.00036 -0.00065
Sr6 0.00021 0.00008 0.00125
Sr7 -0.00045 -0.00003 -0.00021
Sr8 -0.00026 0.00017 0.00081
Sr9 0.00046 0.00065 0.00010
Sr10 -0.00014 0.00023 0.00064
Sr11 -0.00016 -0.00002 0.00011
Sr12 -0.00042 -0.00047 0.00017
Sr13 0.00002 0.00008 0.00027
Sr14 -0.00009 -0.00012 0.00105
Sr15 -0.00001 0.00030 -0.00062
Sr16 0.00030 0.00018 0.00055

Rb3 moved by -0.00189 -0.00154 -0.01480
N1 -0.00005 0.00052 0.00008
N2 -0.00008 -0.00101 0.00066
N3 -0.00204 -0.00117 -0.00063
N4 0.00172 0.00081 0.00081
N5 -0.00021 -0.00061 0.00044
N6 0.00020 0.00131 0.00060
N7 -0.00117 -0.00240 -0.00044
N8 0.00152 0.00272 0.00062
As1 0.00027 0.00045 0.00040
As2 -0.00015 -0.00093 -0.00025
As3 -0.00033 0.00031 0.00008
As4 0.00083 0.00052 -0.01470
As5 0.00000 -0.00018 0.00035
As6 0.00007 0.00077 -0.00002
As7 -0.00031 -0.00003 0.00044
As8 0.00031 0.00009 -0.00033
Rb1 -0.00007 0.00028 -0.00004
Rb2 -0.00027 -0.00041 0.00029
Rb3 -0.00073 -0.00070 0.02014
Rb4 0.00032 -0.00025 -0.00030
Rb5 -0.00051 0.00074 -0.00098
Rb6 0.00030 -0.00009 -0.00133
Rb7 0.00041 0.00172 -0.00029
Rb8 0.00003 0.00046 -0.00048
Rb9 -0.00016 -0.00047 0.00022
Rb10 -0.00044 0.00056 -0.00024
Rb11 -0.00010 0.00000 0.00008
Rb12 0.00002 0.00021 0.00027
Rb13 -0.00001 -0.00023 -0.00026
Rb14 0.00010 0.00002 0.00003
Rb15 0.00060 -0.00211 -0.00009
Rb16 -0.00005 -0.00065 -0.00063
Sr1 0.00045 -0.00052 0.00008
Sr2 0.00067 0.00064 0.00002
Sr3 -0.00057 -0.00047 -0.00026
Sr4 -0.00069 0.00078 -0.00082
Sr5 0.00077 -0.00095 -0.00007
Sr6 0.00074 0.00028 -0.00062
Sr7 -0.00050 -0.00033 -0.00044
Sr8 -0.00088 0.00115 -0.00009
Sr9 0.00081 0.00135 -0.00005
Sr10 0.00061 -0.00030 -0.00074
Sr11 -0.00032 0.00009 -0.00001
Sr12 -0.00086 -0.00154 -0.00022
Sr13 0.00024 0.00008 0.00070
Sr14 0.00041 -0.00108 0.00041
Sr15 -0.00031 0.00089 -0.00084
Sr16 -0.00057 -0.00034 -0.00154

Rb4 moved by 0.01500 -0.00004 0.00001
N1 -0.00025 0.00001 -0.00004
N2 -0.00017 -0.00004 0.00003
N3 -0.00085 -0.00005 -0.00082
N4 0.00078 0.00005 0.00083
N5 -0.00056 -0.00057 -0.00010
N6 0.00007 0.00051 -0.00033
N7 -0.00037 -0.00148 -0.00042
N8 0.00036 0.00149 0.00039
As1 0.00159 0.00018 0.00062
As2 -0.00025 0.00000 -0.00056
As3 -0.00143 0.00049 0.00185
As4 0.00023 -0.00034 -0.00035
As5 0.00080 0.00010 0.00044
As6 0.00008 -0.00006 -0.00044
As7 -0.00017 0.00002 0.00038
As8 0.00024 -0.00001 -0.00039
Rb1 -0.00006 0.00016 -0.00027
Rb2 0.00096 -0.00082 0.00018
Rb3 -0.00007 0.00002 -0.00023
Rb4 -0.01075 -0.00084 -0.00088
Rb5 -0.00035 0.00023 -0.00022
Rb6 0.00506 0.00008 -0.00025
Rb7 0.00028 0.00020 -0.00018
Rb8 -0.00055 0.00012 0.00042
Rb9 -0.00001 -0.00009 -0.00024
Rb10 -0.00026 0.00063 -0.00026
Rb11 -0.00011 -0.00005 -0.00010
Rb12 0.00005 0.00020 0.00025
Rb13 -0.00003 -0.00020 -0.00025
Rb14 0.00010 0.00005 0.00009
Rb15 0.00045 -0.00038 0.00028
Rb16 -0.00047 -0.00010 0.00035
Sr1 0.00250 0.00228 -0.00314
Sr2 0.00042 0.00015 0.00032
Sr3 -0.00038 -0.00021 -0.00023
Sr4 -0.00037 0.00033 -0.00009
Sr5 0.00066 -0.00062 -0.00042
Sr6 0.00050 0.00014 0.00033
Sr7 0.00027 -0.00214 0.00290
Sr8 -0.00055 0.00063 0.00037
Sr9 0.00068 0.00094 -0.00003
Sr10 0.00022 0.00003 0.00008
Sr11 0.00068 0.00244 0.00250
Sr12 -0.00064 -0.00102 -0.00003
Sr13 0.00179 -0.00245 -0.00190
Sr14 0.00015 -0.00062 0.00071
Sr15 -0.00012 0.00061 -0.00071
Sr16 -0.00014 0.00001 -0.00042

Rb4 moved by -0.01500 0.00004 -0.00001
N1 0.00059 0.00018 0.00002
N2 -0.00016 -0.00013 -0.00002
N3 -0.00087 -0.00013 -0.00080
N4 0.00093 0.00013 0.00079
N5 0.00050 -0.00062 0.00003
N6 -0.00001 0.00066 0.00038
N7 -0.00038 -0.00153 -0.00040
N8 0.00039 0.00152 0.00044
As1 -0.00110 -0.00009 0.00052
As2 -0.00025 -0.00008 -0.00057
As3 0.00120 0.00016 -0.00092
As4 0.00022 -0.00030 -0.00048
As5 -0.00095 -0.00002 0.00040
As6 0.00007 -0.00002 -0.00040
As7 -0.00032 0.00004 0.00041
As8 0.00025 -0.00004 -0.00040
Rb1 0.00002 0.00017 -0.00027
Rb2 -0.00152 0.00037 0.00016
Rb3 -0.00010 0.00002 -0.00027
Rb4 0.01120 0.00035 0.00120
Rb5 -0.00033 0.00023 -0.00023
Rb6 -0.00488 -0.00011 0.00070
Rb7 0.00029 0.00022 -0.00016
Rb8 0.00060 -0.00043 0.00013
Rb9 0.00013 -0.00011 -0.00025
Rb10 -0.00064 0.00015 -0.00030
Rb11 -0.00008 -0.00005 -0.00008
Rb12 0.00001 0.00019 0.00026
Rb13 -0.00004 -0.00019 -0.00025
Rb14 0.00009 0.00005 0.00009
Rb15 0.00045 -0.00039 0.00027
Rb16 0.00036 0.00030 0.00015
Sr1 -0.00176 -0.00308 0.00337
Sr2 0.00047 0.00020 0.00030
Sr3 -0.00051 -0.00015 -0.00039
Sr4 -0.00035 0.00045 -0.00011
Sr5 0.00048 -0.00069 -0.00031
Sr6 0.00046 0.00023 0.00032
Sr7 -0.00125 0.00176 -0.00353
Sr8 -0.00059 0.00069 0.00036
Sr9 0.00059 0.00106 0.00008
Sr10 0.00027 -0.00010 -0.00016
Sr11 -0.00118 -0.00235 -0.00241
Sr12 -0.00063 -0.00099 -0.00002
Sr13 -0.00150 0.00263 0.00289
Sr14 0.00018 -0.00057 0.00075
Sr15 -0.00021 0.00059 -0.00075
Sr16 -0.00013 -0.00017 -0.00055

Rb4 moved by 0.00031 0.01500 0.00003
N1 0.00014 -0.00042 0.00053
N2 -0.00004 -0.00022 -0.00034
N3 -0.00033 0.00038 -0.00063
N4 0.00109 0.00013 0.00097
N5 -0.00008 -0.00110 -0.00050
N6 -0.00001 0.00082 0.00072
N7 -0.00064 -0.00218 -0.00064
N8 -0.00021 0.00070 0.00047
As1 0.00050 0.00360 0.00017
As2 -0.00026 -0.00006 -0.00061
As3 -0.00022 0.00336 0.00023
As4 0.00027 -0.00016 -0.00043
As5 0.00010 -0.00287 -0.00115
As6 0.00008 0.00000 -0.00043
As7 -0.00016 -0.00080 0.00046
As8 0.00023 -0.00020 -0.00037
Rb1 -0.00003 0.00012 -0.00010
Rb2 -0.00084 0.00078 0.00030
Rb3 -0.00009 -0.00001 -0.00023
Rb4 -0.00050 -0.01347 0.00245
Rb5 -0.00034 0.00017 -0.00021
Rb6 0.00035 -0.00103 -0.00018
Rb7 0.00028 0.00021 -0.00012
Rb8 0.00025 0.00253 0.00235
Rb9 0.00007 -0.00016 -0.00045
Rb10 -0.00020 0.00078 -0.00046
Rb11 -0.00010 -0.00001 -0.00009
Rb12 0.00004 0.00055 0.00022
Rb13 -0.00005 -0.00013 -0.00019
Rb14 0.00009 0.00005 0.00011
Rb15 0.00045 -0.00039 0.00022
Rb16 -0.00030 0.00234 -0.00143
Sr1 0.00309 0.00041 -0.00282
Sr2 0.00040 0.00029 0.00035
Sr3 -0.00059 0.00047 -0.00055
Sr4 -0.00041 0.00018 0.00013
Sr5 0.00058 -0.00002 -0.00085
Sr6 0.00050 0.00010 0.00061
Sr7 -0.00252 0.00024 -0.00378
Sr8 -0.00057 0.00070 0.00029
Sr9 0.00047 0.00146 0.00021
Sr10 0.00013 -0.00018 -0.00007
Sr11 0.00249 0.00173 0.00348
Sr12 -0.00045 -0.00080 -0.00036
Sr13 -0.00254 0.00158 0.00329
Sr14 0.00006 -0.00047 0.00045
Sr15 -0.00015 0.00105 -0.00041
Sr16 -0.00003 -0.00003 -0.00059

Rb4 moved by -0.00031 -0.01500 -0.00003
N1 0.00020 0.00060 -0.00054
N2 -0.00030 0.00004 0.00034
N3 -0.00139 -0.00057 -0.00099
N4 0.00062 0.00005 0.00066
N5 0.00001 -0.00008 0.00044
N6 0.00007 0.00035 -0.00066
N7 -0.00009 -0.00082 -0.00018
N8 0.00096 0.00231 0.00036
As1 -0.00003 -0.00387 0.00109
As2 -0.00024 -0.00001 -0.00053
As3 -0.00023 -0.00272 0.00060
As4 0.00018 -0.00048 -0.00040
As5 -0.00025 0.00298 0.00199
As6 0.00007 -0.00008 -0.00040
As7 -0.00033 0.00086 0.00033
As8 0.00026 0.00014 -0.00042
Rb1 -0.00001 0.00021 -0.00044
Rb2 0.00028 -0.00121 0.00004
Rb3 -0.00009 0.00005 -0.00027
Rb4 0.00122 0.01334 -0.00218
Rb5 -0.00034 0.00029 -0.00024
Rb6 -0.00018 0.00098 0.00070
Rb7 0.00028 0.00021 -0.00021
Rb8 -0.00021 -0.00289 -0.00184
Rb9 0.00005 -0.00004 -0.00005
Rb10 -0.00070 0.00000 -0.00010
Rb11 -0.00009 -0.00009 -0.00009
Rb12 0.00002 -0.00016 0.00029
Rb13 -0.00002 -0.00025 -0.00031
Rb14 0.00010 0.00004 0.00007
Rb15 0.00045 -0.00038 0.00034
Rb16 0.00017 -0.00211 0.00190
Sr1 -0.00238 -0.00117 0.00304
Sr2 0.00049 0.00007 0.00027
Sr3 -0.00030 -0.00084 -0.00007
Sr4 -0.00032 0.00060 -0.00033
Sr5 0.00056 -0.00130 0.00013
Sr6 0.00046 0.00026 0.00004
Sr7 0.00157 -0.00058 0.00315
Sr8 -0.00057 0.00061 0.00044
Sr9 0.00081 0.00054 -0.00016
Sr10 0.00035 0.00011 -0.00001
Sr11 -0.00294 -0.00166 -0.00337
Sr12 -0.00082 -0.00120 0.00031
Sr13 0.00278 -0.00142 -0.00230
Sr14 0.00027 -0.00072 0.00101
Sr15 -0.00017 0.00015 -0.00106
Sr16 -0.00024 -0.00013 -0.00038

Rb4 moved by 0.00189 0.00154 0.01480
N1 0.00012 0.00099 -0.00028
N2 -0.00003 -0.00056 -0.00007
N3 -0.00131 -0.00047 -0.00078
N4 0.00157 0.00066 0.00079
N5 -0.00007 -0.00152 -0.00008
N6 0.00056 0.00038 -0.00024
N7 -0.00106 -0.00222 -0.00058
N8 0.00075 0.00192 0.00040
As1 0.00035 -0.00052 0.00197
As2 -0.00024 -0.00031 -0.00077
As3 0.00078 0.00054 0.00241
As4 0.00038 -0.00019 -0.00043
As5 0.00008 -0.00104 0.00082
As6 -0.00004 0.00001 -0.00055
As7 -0.00026 -0.00006 0.00038
As8 0.00028 -0.00006 -0.00039
Rb1 -0.00002 0.00021 -0.00031
Rb2 -0.00019 -0.00021 -0.00012
Rb3 -0.00006 0.00001 0.00028
Rb4 -0.00215 0.00066 -0.01456
Rb5 -0.00034 0.00023 -0.00012
Rb6 0.00021 -0.00049 0.00102
Rb7 0.00028 0.00025 -0.00014
Rb8 0.00012 0.00196 0.00105
Rb9 0.00005 -0.00021 -0.00042
Rb10 -0.00043 0.00054 -0.00042
Rb11 -0.00010 -0.00004 -0.00005
Rb12 0.00003 0.00023 0.00031
Rb13 -0.00002 -0.00017 -0.00027
Rb14 0.00010 0.00001 -0.00001
Rb15 0.00045 -0.00043 0.00027
Rb16 -0.00001 -0.00098 0.00040
Sr1 -0.00196 -0.00263 0.00209
Sr2 0.00053 0.00035 0.00028
Sr3 -0.00062 -0.00043 -0.00010
Sr4 -0.00022 0.00056 -0.00020
Sr5 0.00080 -0.00093 -0.00006
Sr6 0.00021 0.00055 0.00066
Sr7 0.00186 -0.00285 0.00399
Sr8 -0.00072 0.00082 0.00018
Sr9 0.00083 0.00142 0.00017
Sr10 0.00002 -0.00029 -0.00021
Sr11 0.00223 0.00318 0.00295
Sr12 -0.00072 -0.00102 -0.00006
Sr13 -0.00190 0.00215 0.00181
Sr14 0.00020 -0.00066 0.00093
Sr15 -0.00037 0.00095 -0.00058
Sr16 0.00003 -0.00031 -0.00135

Rb4 moved by -0.00189 -0.00154 -0.01480
N1 0.00021 -0.00080 0.00027
N2 -0.00031 0.00038 0.00008
N3 -0.00041 0.00029 -0.00084
N4 0.00015 -0.00048 0.00083
N5 0.00001 0.00032 0.00002
N6 -0.00050 0.00080 0.00030
N7 0.00031 -0.00079 -0.00024
N8 0.00000 0.00109 0.00042
As1 0.00014 0.00059 -0.00085
As2 -0.00026 0.00024 -0.00037
As3 -0.00118 0.00010 -0.00155
As4 0.00006 -0.00045 -0.00040
As5 -0.00023 0.00113 0.00002
As6 0.00019 -0.00009 -0.00028
As7 -0.00023 0.00012 0.00041
As8 0.00021 0.00000 -0.00040
Rb1 -0.00002 0.00012 -0.00023
Rb2 -0.00038 -0.00021 0.00046
Rb3 -0.00011 0.00003 -0.00080
Rb4 0.00277 -0.00112 0.01496
Rb5 -0.00034 0.00022 -0.00032
Rb6 -0.00005 0.00045 -0.00051
Rb7 0.00029 0.00017 -0.00020
Rb8 -0.00008 -0.00231 -0.00050
Rb9 0.00007 0.00001 -0.00008
Rb10 -0.00047 0.00024 -0.00013
Rb11 -0.00009 -0.00005 -0.00013
Rb12 0.00003 0.00016 0.00020
Rb13 -0.00004 -0.00022 -0.00023
Rb14 0.00010 0.00008 0.00019
Rb15 0.00045 -0.00034 0.00029
Rb16 -0.00011 0.00119 0.00009
Sr1 0.00266 0.00183 -0.00190
Sr2 0.00036 0.00001 0.00034
Sr3 -0.00028 0.00007 -0.00052
Sr4 -0.00051 0.00022 0.00000
Sr5 0.00034 -0.00038 -0.00066
Sr6 0.00074 -0.00018 -0.00001
Sr7 -0.00276 0.00242 -0.00461
Sr8 -0.00042 0.00049 0.00054
Sr9 0.00045 0.00058 -0.00012
Sr10 0.00045 0.00022 0.00012
Sr11 -0.00266 -0.00305 -0.00285
Sr12 -0.00055 -0.00098 0.00001
Sr13 0.00214 -0.00197 -0.00085
Sr14 0.00012 -0.00054 0.00054
Sr15 0.00005 0.00024 -0.00089
Sr16 -0.00030 0.00015 0.00038

Rb9 moved by 0.01500 -0.00004 0.00001
N1 0.00018 0.00009 0.00001
N2 -0.00013 -0.00010 0.00002
N3 -0.00088 -0.00009 -0.00078
N4 0.00087 0.00011 0.00081
N5 -0.00004 -0.00059 -0.00001
N6 0.00013 0.00065 -0.00002
N7 -0.00039 -0.00153 -0.00041
N8 0.00035 0.00150 0.00038
As1 0.00028 0.00004 0.00054
As2 -0.00027 -0.00003 -0.00058
As3 -0.00024 0.00032 0.00043
As4 -0.00009 -0.00033 -0.00037
As5 -0.00008 0.00003 0.00042
As6 0.00062 0.00001 0.00075
As7 -0.00025 0.00003 0.00040
As8 -0.00001 0.00000 -0.00029
Rb1 -0.00001 0.00015 -0.00027
Rb2 -0.00027 -0.00021 0.00016
Rb3 0.00131 0.00040 -0.00024
Rb4 0.00027 -0.00022 0.00023
Rb5 -0.00076 -0.00001 -0.00009
Rb6 0.00002 -0.00002 0.00025
Rb7 0.00028 0.00021 -0.00016
Rb8 0.00181 -0.00019 0.00066
Rb9 -0.00749 -0.00045 -0.00219
Rb10 -0.00046 0.00039 -0.00028
Rb11 0.00045 -0.00036 -0.00007
Rb12 -0.00001 0.00019 0.00025
Rb13 -0.00045 0.00004 -0.00012
Rb14 0.00000 0.00011 0.00005
Rb15 0.00527 -0.00025 0.00073
Rb16 -0.00007 0.00010 0.00024
Sr1 0.00037 -0.00039 0.00008
Sr2 0.00043 0.00020 0.00034
Sr3 -0.00046 -0.00019 -0.00031
Sr4 -0.00040 0.00042 -0.00013
Sr5 0.00057 -0.00066 -0.00038
Sr6 0.00045 0.00016 0.00032
Sr7 -0.00048 -0.00019 -0.00032
Sr8 -0.00061 0.00066 0.00034
Sr9 0.00064 0.00100 0.00002
Sr10 0.00026 -0.00011 0.00017
Sr11 -0.00023 0.00003 0.00004
Sr12 -0.00056 -0.00106 -0.00019
Sr13 0.00012 0.00008 0.00048
Sr14 0.00019 -0.00057 0.00074
Sr15 -0.00017 0.00061 -0.00074
Sr16 -0.00008 0.00000 -0.00089

Rb9 moved by -0.01500 0.00004 -0.00001
N1 0.00016 0.00009 -0.00002
N2 -0.00021 -0.00007 -0.00001
N3 -0.00084 -0.00009 -0.00084
N4 0.00085 0.00007 0.00081
N5 -0.00002 -0.00058 -0.00005
N6 -0.00007 0.00053 0.00009
N7 -0.00036 -0.00148 -0.00041
N8 0.00040 0.00150 0.00045
As1 0.00021 0.00003 0.00059
As2 -0.00023 -0.00004 -0.00055
As3 -0.00020 0.00032 0.00040
As4 0.00053 -0.00032 -0.00045
As5 -0.00007 0.00005 0.00041
As6 -0.00046 -0.00008 -0.00152
As7 -0.00024 0.00003 0.00039
As8 0.00050 -0.00005 -0.00049
Rb1 -0.00004 0.00018 -0.00027
Rb2 -0.00029 -0.00021 0.00018
Rb3 -0.00149 -0.00033 -0.00026
Rb4 0.00041 -0.00024 0.00022
Rb5 0.00008 0.00046 -0.00035
Rb6 0.00015 -0.00003 0.00025
Rb7 0.00028 0.00021 -0.00018
Rb8 -0.00178 -0.00015 -0.00008
Rb9 0.00760 0.00026 0.00163
Rb10 -0.00044 0.00039 -0.00027
Rb11 -0.00064 0.00025 -0.00011
Rb12 0.00008 0.00019 0.00026
Rb13 0.00039 -0.00042 -0.00038
Rb14 0.00019 -0.00001 0.00013
Rb15 -0.00437 -0.00053 -0.00023
Rb16 -0.00005 0.00010 0.00026
Sr1 0.00036 -0.00039 0.00012
Sr2 0.00046 0.00016 0.00028
Sr3 -0.00043 -0.00017 -0.00032
Sr4 -0.00032 0.00036 -0.00007
Sr5 0.00057 -0.00065 -0.00035
Sr6 0.00051 0.00021 0.00033
Sr7 -0.00048 -0.00018 -0.00033
Sr8 -0.00054 0.00065 0.00039
Sr9 0.00063 0.00100 0.00003
Sr10 0.00022 0.00004 -0.00026
Sr11 -0.00025 0.00004 0.00005
Sr12 -0.00071 -0.00094 0.00013
Sr13 0.00015 0.00008 0.00049
Sr14 0.00013 -0.00062 0.00073
Sr15 -0.00015 0.00058 -0.00073
Sr16 -0.00020 -0.00016 -0.00008

Rb9 moved by 0.00031 0.01500 0.00003
N1 0.00018 0.00009 0.00000
N2 -0.00018 -0.00025 0.00002
N3 -0.00073 0.00000 -0.00089
N4 0.00086 0.00009 0.00081
N5 -0.00003 -0.00059 0.00002
N6 0.00002 0.00060 -0.00005
N7 -0.00040 -0.00151 -0.00042
N8 0.00024 0.00140 0.00040
As1 0.00024 0.00008 0.00058
As2 -0.00025 -0.00028 -0.00052
As3 -0.00022 0.00036 0.00046
As4 0.00020 -0.00059 -0.00007
As5 -0.00008 -0.00002 0.00040
As6 0.00013 0.00076 0.00054
As7 -0.00024 0.00002 0.00037
As8 0.00032 -0.00040 -0.00065
Rb1 -0.00002 -0.00014 -0.00027
Rb2 -0.00028 -0.00025 0.00016
Rb3 0.00031 0.00122 -0.00004
Rb4 0.00035 -0.00029 0.00012
Rb5 -0.00054 0.00247 -0.00154
Rb6 0.00008 0.00081 0.00095
Rb7 0.00028 0.00021 -0.00016
Rb8 0.00003 -0.00037 0.00018
Rb9 -0.00048 -0.00667 -0.00122
Rb10 -0.00045 0.00043 -0.00028
Rb11 -0.00040 0.00069 -0.00031
Rb12 0.00003 0.00016 0.00027
Rb13 0.00022 0.00197 0.00121
Rb14 0.00018 0.00102 -0.00075
Rb15 0.00063 -0.00136 0.00070
Rb16 -0.00006 0.00016 0.00024
Sr1 0.00036 -0.00041 0.00010
Sr2 0.00041 0.00025 0.00033
Sr3 -0.00046 -0.00018 -0.00031
Sr4 -0.00040 0.00047 -0.00013
Sr5 0.00059 -0.00066 -0.00041
Sr6 0.00049 0.00023 0.00025
Sr7 -0.00047 -0.00019 -0.00031
Sr8 -0.00050 0.00072 0.00042
Sr9 0.00065 0.00103 0.00001
Sr10 0.00019 -0.00008 -0.00023
Sr11 -0.00023 0.00002 0.00002
Sr12 -0.00061 -0.00100 0.00025
Sr13 0.00013 0.00009 0.00048
Sr14 0.00015 -0.00060 0.00083
Sr15 -0.00017 0.00062 -0.00073
Sr16 -0.00005 -0.00011 -0.00087

Rb9 moved by -0.00031 -0.01500 -0.00003
N1 0.00015 0.00008 -0.00001
N2 -0.00016 0.00007 -0.00001
N3 -0.00100 -0.00019 -0.00073
N4 0.00086 0.00010 0.00081
N5 -0.00003 -0.00058 -0.00008
N6 0.00004 0.00058 0.00011
N7 -0.00036 -0.00150 -0.00040
N8 0.00052 0.00161 0.00043
As1 0.00026 0.00000 0.00055
As2 -0.00025 0.00021 -0.00062
As3 -0.00023 0.00028 0.00037
As4 0.00024 -0.00005 -0.00075
As5 -0.00007 0.00010 0.00044
As6 0.00002 -0.00083 -0.00130
As7 -0.00024 0.00003 0.00041
As8 0.00017 0.00034 -0.00013
Rb1 -0.00002 0.00047 -0.00027
Rb2 -0.00029 -0.00017 0.00018
Rb3 -0.00048 -0.00117 -0.00046
Rb4 0.00033 -0.00017 0.00033
Rb5 -0.00014 -0.00198 0.00106
Rb6 0.00010 -0.00085 -0.00043
Rb7 0.00028 0.00021 -0.00018
Rb8 0.00001 0.00004 0.00036
Rb9 0.00059 0.00645 0.00066
Rb10 -0.00045 0.00035 -0.00028
Rb11 0.00021 -0.00080 0.00013
Rb12 0.00003 0.00023 0.00023
Rb13 -0.00029 -0.00238 -0.00174
Rb14 0.00001 -0.00093 0.00095
Rb15 0.00028 0.00059 -0.00014
Rb16 -0.00006 0.00005 0.00025
Sr1 0.00037 -0.00037 0.00010
Sr2 0.00048 0.00010 0.00029
Sr3 -0.00043 -0.00017 -0.00031
Sr4 -0.00032 0.00031 -0.00007
Sr5 0.00055 -0.00065 -0.00032
Sr6 0.00047 0.00014 0.00040
Sr7 -0.00049 -0.00017 -0.00034
Sr8 -0.00064 0.00059 0.00030
Sr9 0.00063 0.00097 0.00003
Sr10 0.00029 0.00000 0.00014
Sr11 -0.00025 0.00005 0.00006
Sr12 -0.00066 -0.00100 -0.00030
Sr13 0.00014 0.00007 0.00048
Sr14 0.00017 -0.00059 0.00063
Sr15 -0.00015 0.00058 -0.00073
Sr16 -0.00022 -0.00005 -0.00010

Rb9 moved by 0.00189 0.00154 0.01480
N1 0.00047 -0.00027 -0.00027
N2 -0.00028 0.00011 -0.00026
N3 0.00095 0.00146 -0.00097
N4 0.00017 -0.00049 0.00091
N5 0.00006 -0.00057 -0.00019
N6 -0.00004 0.00054 -0.00101
N7 0.00022 -0.00098 -0.00043
N8 -0.00143 -0.00056 -0.00005
As1 0.00022 -0.00017 0.00094
As2 -0.00023 0.00013 -0.00064
As3 -0.00016 0.00059 0.00049
As4 0.00013 0.00057 -0.00072
As5 -0.00011 0.00006 0.00029
As6 0.00108 0.00093 0.01511
As7 -0.00018 -0.00015 0.00061
As8 0.00023 -0.00105 -0.00080
Rb1 -0.00002 0.00014 -0.00042
Rb2 -0.00030 -0.00020 0.00067
Rb3 0.00013 -0.00003 -0.00067
Rb4 0.00034 -0.00043 0.00006
Rb5 -0.00032 -0.00122 -0.00003
Rb6 0.00009 0.00075 0.00114
Rb7 0.00028 0.00019 -0.00028
Rb8 0.00059 -0.00030 0.00193
Rb9 -0.00278 -0.00163 -0.02233
Rb10 -0.00044 0.00038 -0.00022
Rb11 -0.00006 0.00018 -0.00036
Rb12 0.00004 0.00031 0.00012
Rb13 0.00008 0.00182 0.00055
Rb14 0.00004 -0.00068 0.00088
Rb15 0.00145 -0.00001 0.00117
Rb16 -0.00007 0.00010 0.00031
Sr1 0.00027 -0.00045 0.00011
Sr2 0.00015 0.00004 0.00057
Sr3 -0.00031 0.00020 -0.00037
Sr4 -0.00017 0.00025 0.00008
Sr5 0.00036 -0.00032 -0.00079
Sr6 0.00031 0.00014 0.00057
Sr7 -0.00043 -0.00023 -0.00008
Sr8 -0.00019 0.00047 0.00079
Sr9 0.00048 0.00085 0.00004
Sr10 0.00037 -0.00042 0.00071
Sr11 -0.00015 -0.00006 0.00016
Sr12 -0.00046 -0.00016 0.00083
Sr13 0.00002 0.00010 0.00034
Sr14 -0.00013 0.00007 0.00183
Sr15 -0.00004 0.00048 -0.00076
Sr16 -0.00021 -0.00050 0.00043

Rb9 moved by -0.00189 -0.00154 -0.01480
N1 -0.00014 0.00045 0.00026
N2 -0.00006 -0.00029 0.00027
N3 -0.00268 -0.00165 -0.00065
N4 0.00155 0.00068 0.00071
N5 -0.00012 -0.00060 0.00013
N6 0.00010 0.00063 0.00109
N7 -0.00097 -0.00203 -0.00039
N8 0.00220 0.00358 0.00088
As1 0.00028 0.00025 0.00019
As2 -0.00027 -0.00020 -0.00049
As3 -0.00028 0.00005 0.00034
As4 0.00032 -0.00122 -0.00010
As5 -0.00004 0.00002 0.00054
As6 -0.00098 -0.00105 -0.01688
As7 -0.00031 0.00021 0.00018
As8 0.00025 0.00100 0.00002
Rb1 -0.00002 0.00018 -0.00012
Rb2 -0.00027 -0.00022 -0.00031
Rb3 -0.00030 0.00008 0.00016
Rb4 0.00034 -0.00003 0.00039
Rb5 -0.00036 0.00168 -0.00042
Rb6 0.00009 -0.00078 -0.00062
Rb7 0.00029 0.00023 -0.00006
Rb8 -0.00054 -0.00003 -0.00137
Rb9 0.00295 0.00149 0.02271
Rb10 -0.00046 0.00039 -0.00033
Rb11 -0.00013 -0.00027 0.00018
Rb12 0.00002 0.00007 0.00038
Rb13 -0.00014 -0.00223 -0.00106
Rb14 0.00015 0.00076 -0.00069
Rb15 -0.00056 -0.00076 -0.00060
Rb16 -0.00005 0.00010 0.00019
Sr1 0.00046 -0.00033 0.00010
Sr2 0.00074 0.00031 0.00005
Sr3 -0.00058 -0.00056 -0.00025
Sr4 -0.00055 0.00053 -0.00029
Sr5 0.00078 -0.00100 0.00007
Sr6 0.00065 0.00023 0.00008
Sr7 -0.00052 -0.00014 -0.00057
Sr8 -0.00095 0.00084 -0.00007
Sr9 0.00079 0.00115 0.00001
Sr10 0.00011 0.00035 -0.00081
Sr11 -0.00033 0.00013 -0.00008
Sr12 -0.00082 -0.00184 -0.00090
Sr13 0.00025 0.00007 0.00062
Sr14 0.00046 -0.00125 -0.00038
Sr15 -0.00028 0.00071 -0.00070
Sr16 -0.00006 0.00033 -0.00141

Rb10 moved by 0.01500 -0.00004 0.00001
N1 0.00005 0.00009 -0.00003
N2 -0.00008 -0.00017 0.00037
N3 -0.00085 -0.00008 -0.00079
N4 0.00082 0.00011 0.00078
N5 0.00299 -0.00041 -0.00077
N6 0.00003 0.00060 -0.00002
N7 -0.00060 -0.00168 -0.00047
N8 0.00036 0.00152 0.00040
As1 0.00033 0.00004 0.00059
As2 -0.00028 -0.00006 -0.00055
As3 0.00051 0.00043 0.00043
As4 0.00024 -0.00036 -0.00044
As5 -0.00091 0.00018 -0.00125
As6 0.00008 -0.00003 -0.00042
As7 0.00120 0.00021 0.00046
As8 0.00024 -0.00001 -0.00037
Rb1 -0.00002 0.00016 -0.00030
Rb2 -0.00026 -0.00020 0.00016
Rb3 -0.00012 0.00001 -0.00026
Rb4 0.00053 0.00001 0.00020
Rb5 -0.00034 0.00023 -0.00022
Rb6 -0.00029 -0.00018 0.00016
Rb7 0.00026 0.00021 -0.00020
Rb8 0.00002 -0.00015 0.00026
Rb9 0.00005 -0.00010 -0.00024
Rb10 -0.01427 -0.00111 0.00026
Rb11 -0.00017 -0.00004 -0.00011
Rb12 0.00134 -0.00062 0.00019
Rb13 -0.00002 -0.00020 -0.00025
Rb14 -0.00047 0.00043 -0.00014
Rb15 0.00046 -0.00039 0.00029
Rb16 0.00475 0.00017 0.00062
Sr1 0.00045 -0.00044 0.00016
Sr2 0.00045 0.00014 0.00033
Sr3 -0.00037 -0.00026 -0.00037
Sr4 -0.00043 0.00047 -0.00017
Sr5 0.00069 -0.00062 -0.00029
Sr6 0.00049 0.00027 0.00046
Sr7 -0.00040 -0.00014 -0.00033
Sr8 -0.00057 0.00059 0.00036
Sr9 0.00300 0.00427 0.00585
Sr10 0.00026 -0.00005 -0.00003
Sr11 -0.00021 0.00280 -0.00397
Sr12 -0.00066 -0.00101 -0.00001
Sr13 0.00162 -0.00285 0.00415
Sr14 0.00017 -0.00061 0.00075
Sr15 0.00008 -0.00107 -0.00476
Sr16 -0.00015 -0.00009 -0.00047

Rb10 moved by -0.01500 0.00004 -0.00001
N1 0.00028 0.00008 0.00002
N2 -0.00026 0.00000 -0.00036
N3 -0.00086 -0.00010 -0.00083
N4 0.00090 0.00007 0.00084
N5 -0.00305 -0.00077 0.00075
N6 0.00003 0.00058 0.00008
N7 -0.00015 -0.00133 -0.00036
N8 0.00038 0.00148 0.00042
As1 0.00017 0.00004 0.00054
As2 -0.00021 -0.00002 -0.00059
As3 -0.00095 0.00020 0.00040
As4 0.00020 -0.00028 -0.00039
As5 0.00051 -0.00011 0.00220
As6 0.00007 -0.00005 -0.00041
As7 -0.00169 -0.00017 0.00032
As8 0.00025 -0.00005 -0.00042
Rb1 -0.00002 0.00017 -0.00024
Rb2 -0.00031 -0.00022 0.00018
Rb3 -0.00005 0.00003 -0.00025
Rb4 0.00015 -0.00048 0.00025
Rb5 -0.00034 0.00023 -0.00023
Rb6 0.00046 0.00014 0.00034
Rb7 0.00031 0.00021 -0.00014
Rb8 0.00002 -0.00018 0.00029
Rb9 0.00007 -0.00010 -0.00026
Rb10 0.01363 0.00193 -0.00099
Rb11 -0.00003 -0.00005 -0.00007
Rb12 -0.00128 0.00104 0.00032
Rb13 -0.00004 -0.00019 -0.00025
Rb14 0.00066 -0.00034 0.00033
Rb15 0.00044 -0.00039 0.00027
Rb16 -0.00488 0.00002 -0.00018
Sr1 0.00027 -0.00034 0.00004
Sr2 0.00043 0.00022 0.00029
Sr3 -0.00052 -0.00009 -0.00025
Sr4 -0.00029 0.00031 -0.00003
Sr5 0.00045 -0.00069 -0.00043
Sr6 0.00047 0.00010 0.00018
Sr7 -0.00055 -0.00023 -0.00032
Sr8 -0.00057 0.00072 0.00037
Sr9 -0.00177 -0.00225 -0.00577
Sr10 0.00021 -0.00002 -0.00006
Sr11 -0.00023 -0.00272 0.00406
Sr12 -0.00061 -0.00099 -0.00004
Sr13 -0.00138 0.00300 -0.00316
Sr14 0.00015 -0.00058 0.00071
Sr15 -0.00036 0.00226 0.00330
Sr16 -0.00012 -0.00007 -0.00050

Rb10 moved by 0.00031 0.01500 0.00003
N1 0.00011 -0.00079 0.00019
N2 -0.00020 0.00015 -0.00040
N3 -0.00097 -0.00016 -0.00084
N4 0.00182 0.00078 0.00068
N5 0.00034 0.00321 0.00119
N6 -0.00006 0.00055 0.00030
N7 -0.00144 -0.00237 -0.00063
N8 0.00033 0.00148 0.00034
As1 0.00032 -0.00051 0.00046
As2 -0.00027 0.00006 -0.00050
As3 0.00008 -0.00281 0.00194
As4 0.00017 -0.00032 -0.00042
As5 0.00005 0.00277 0.00045
As6 0.00011 -0.00009 -0.00039
As7 -0.00004 0.00460 0.00140
As8 0.00027 -0.00004 -0.00035
Rb1 -0.00003 0.00011 -0.00029
Rb2 -0.00028 0.00013 0.00028
Rb3 -0.00010 -0.00004 -0.00042
Rb4 0.00058 0.00016 0.00031
Rb5 -0.00034 0.00022 -0.00027
Rb6 -0.00012 0.00204 0.00179
Rb7 0.00029 0.00018 -0.00020
Rb8 0.00002 -0.00017 0.00026
Rb9 0.00006 -0.00006 -0.00026
Rb10 -0.00233 -0.01620 -0.00198
Rb11 -0.00009 -0.00010 0.00008
Rb12 -0.00081 0.00128 0.00044
Rb13 -0.00003 -0.00020 -0.00025
Rb14 0.00047 0.00267 -0.00197
Rb15 0.00045 -0.00035 0.00025
Rb16 0.00018 -0.00087 0.00073
Sr1 0.00005 -0.00007 -0.00009
Sr2 0.00049 0.00011 0.00049
Sr3 -0.00057 0.00032 -0.00003
Sr4 -0.00040 0.00038 -0.00016
Sr5 0.00074 -0.00029 -0.00013
Sr6 0.00054 0.00011 0.00014
Sr7 -0.00022 0.00004 -0.00073
Sr8 -0.00058 0.00064 0.00023
Sr9 0.00381 0.00083 0.00445
Sr10 0.00018 -0.00006 -0.00024
Sr11 0.00291 0.00209 -0.00608
Sr12 -0.00061 -0.00093 -0.00002
Sr13 -0.00289 0.00162 -0.00367
Sr14 0.00011 -0.00052 0.00071
Sr15 -0.00208 0.00049 0.00361
Sr16 -0.00006 -0.00010 -0.00040

Rb10 moved by -0.00031 -0.01500 -0.00003
N1 0.00023 0.00097 -0.00019
N2 -0.00014 -0.00032 0.00041
N3 -0.00075 -0.00003 -0.00078
N4 -0.00010 -0.00059 0.00094
N5 -0.00039 -0.00440 -0.00122
N6 0.00012 0.00063 -0.00024
N7 0.00068 -0.00064 -0.00020
N8 0.00042 0.00152 0.00049
As1 0.00018 0.00059 0.00068
As2 -0.00023 -0.00014 -0.00063
As3 -0.00053 0.00344 -0.00111
As4 0.00027 -0.00033 -0.00041
As5 -0.00019 -0.00269 0.00039
As6 0.00004 0.00001 -0.00045
As7 -0.00041 -0.00417 -0.00047
As8 0.00022 -0.00002 -0.00044
Rb1 -0.00001 0.00022 -0.00025
Rb2 -0.00028 -0.00055 0.00006
Rb3 -0.00008 0.00008 -0.00008
Rb4 0.00009 -0.00062 0.00014
Rb5 -0.00034 0.00024 -0.00018
Rb6 0.00030 -0.00211 -0.00131
Rb7 0.00028 0.00024 -0.00014
Rb8 0.00002 -0.00016 0.00029
Rb9 0.00006 -0.00014 -0.00024
Rb10 0.00137 0.01660 0.00121
Rb11 -0.00011 0.00000 -0.00026
Rb12 0.00086 -0.00088 0.00006
Rb13 -0.00003 -0.00018 -0.00026
Rb14 -0.00027 -0.00254 0.00212
Rb15 0.00045 -0.00042 0.00030
Rb16 -0.00030 0.00108 -0.00022
Sr1 0.00067 -0.00071 0.00029
Sr2 0.00040 0.00025 0.00013
Sr3 -0.00031 -0.00066 -0.00059
Sr4 -0.00032 0.00039 -0.00005
Sr5 0.00039 -0.00101 -0.00060
Sr6 0.00041 0.00026 0.00051
Sr7 -0.00073 -0.00041 0.00008
Sr8 -0.00056 0.00067 0.00049
Sr9 -0.00254 0.00114 -0.00440
Sr10 0.00030 -0.00001 0.00015
Sr11 -0.00341 -0.00199 0.00621
Sr12 -0.00066 -0.00107 -0.00003
Sr13 0.00317 -0.00144 0.00466
Sr14 0.00021 -0.00067 0.00075
Sr15 0.00176 0.00067 -0.00507
Sr16 -0.00021 -0.00006 -0.00056

Rb10 moved by 0.00189 0.00154 0.01480
N1 0.00008 0.00025 -0.00028
N2 0.00048 -0.00066 -0.00142
N3 -0.00123 -0.00039 -0.00067
N4 0.00272 0.00148 0.00074
N5 -0.00029 0.00053 -0.00462
N6 0.00008 0.00056 -0.00012
N7 -0.00256 -0.00395 -0.00106
N8 0.00064 0.00171 0.00036
As1 0.00025 0.00007 0.00046
As2 -0.00031 -0.00021 -0.00062
As3 -0.00024 0.00154 0.00119
As4 0.00038 -0.00017 -0.00075
As5 -0.00142 0.00051 0.00278
As6 0.00005 -0.00004 -0.00047
As7 0.00004 0.00094 0.00255
As8 0.00031 -0.00007 -0.00044
Rb1 -0.00003 0.00017 0.00035
Rb2 -0.00029 -0.00017 0.00013
Rb3 -0.00010 -0.00004 -0.00030
Rb4 0.00041 -0.00033 0.00010
Rb5 -0.00034 0.00017 -0.00023
Rb6 -0.00010 0.00141 0.00066
Rb7 0.00026 0.00022 -0.00016
Rb8 0.00002 -0.00010 0.00015
Rb9 0.00005 -0.00010 -0.00019
Rb10 -0.00178 -0.00303 -0.02463
Rb11 -0.00012 0.00006 -0.00025
Rb12 0.00005 0.00042 0.00010
Rb13 -0.00001 -0.00017 -0.00028
Rb14 -0.00018 -0.00156 0.00039
Rb15 0.00046 -0.00041 0.00031
Rb16 0.00102 0.00041 0.00113
Sr1 0.00052 -0.00048 0.00032
Sr2 0.00056 0.00065 0.00042
Sr3 -0.00072 -0.00018 0.00010
Sr4 -0.00062 0.00022 0.00014
Sr5 0.00098 -0.00078 0.00007
Sr6 0.00057 0.00012 0.00188
Sr7 -0.00059 -0.00019 -0.00009
Sr8 -0.00079 0.00093 0.00002
Sr9 0.00772 0.00667 0.00726
Sr10 0.00031 -0.00017 0.00008
Sr11 -0.00418 -0.00516 0.00451
Sr12 -0.00070 -0.00110 0.00001
Sr13 0.00360 -0.00405 0.00410
Sr14 0.00021 -0.00067 0.00074
Sr15 -0.00493 0.00508 0.00615
Sr16 -0.00023 0.00007 -0.00062

Rb10 moved by -0.00189 -0.00154 -0.01480
N1 0.00026 -0.00007 0.00027
N2 -0.00082 0.00048 0.00141
N3 -0.00048 0.00021 -0.00095
N4 -0.00100 -0.00130 0.00089
N5 0.00027 -0.00175 0.00480
N6 -0.00002 0.00061 0.00019
N7 0.00180 0.00092 0.00023
N8 0.00011 0.00129 0.00047
As1 0.00024 0.00000 0.00067
As2 -0.00018 0.00014 -0.00052
As3 -0.00021 -0.00090 -0.00035
As4 0.00006 -0.00047 -0.00008
As5 0.00127 -0.00043 -0.00193
As6 0.00011 -0.00004 -0.00036
As7 -0.00052 -0.00082 -0.00174
As8 0.00018 0.00001 -0.00036
Rb1 -0.00001 0.00016 -0.00092
Rb2 -0.00028 -0.00025 0.00022
Rb3 -0.00008 0.00009 -0.00020
Rb4 0.00027 -0.00012 0.00035
Rb5 -0.00034 0.00029 -0.00021
Rb6 0.00027 -0.00147 -0.00015
Rb7 0.00031 0.00020 -0.00018
Rb8 0.00002 -0.00023 0.00040
Rb9 0.00007 -0.00010 -0.00030
Rb10 0.00081 0.00377 0.02361
Rb11 -0.00007 -0.00016 0.00007
Rb12 0.00002 -0.00004 0.00041
Rb13 -0.00005 -0.00022 -0.00023
Rb14 0.00037 0.00166 -0.00020
Rb15 0.00044 -0.00036 0.00024
Rb16 -0.00116 -0.00021 -0.00063
Sr1 0.00020 -0.00030 -0.00012
Sr2 0.00033 -0.00029 0.00020
Sr3 -0.00016 -0.00017 -0.00073
Sr4 -0.00011 0.00056 -0.00034
Sr5 0.00016 -0.00053 -0.00080
Sr6 0.00038 0.00024 -0.00119
Sr7 -0.00037 -0.00018 -0.00056
Sr8 -0.00035 0.00039 0.00071
Sr9 -0.00633 -0.00457 -0.00714
Sr10 0.00017 0.00010 -0.00017
Sr11 0.00366 0.00517 -0.00442
Sr12 -0.00057 -0.00090 -0.00006
Sr13 -0.00330 0.00417 -0.00311
Sr14 0.00011 -0.00052 0.00072
Sr15 0.00452 -0.00381 -0.00755
Sr16 -0.00004 -0.00023 -0.00035

Rb11 moved by 0.01500 -0.00004 0.00001
N1 0.00016 0.00010 -0.00004
N2 -0.00026 -0.00011 0.00001
N3 -0.00086 -0.00012 -0.00088
N4 0.00088 0.00009 0.00083
N5 -0.00002 -0.00059 -0.00003
N6 -0.00002 0.00058 0.00006
N7 -0.00037 -0.00151 -0.00041
N8 0.00041 0.00151 0.00049
As1 0.00023 0.00004 0.00056
As2 -0.00057 0.00000 -0.00052
As3 -0.00022 0.00032 0.00042
As4 0.00020 -0.00031 -0.00041
As5 -0.00010 0.00003 0.00042
As6 -0.00011 -0.00001 -0.00045
As7 -0.00023 0.00004 0.00043
As8 0.00076 -0.00003 -0.00099
Rb1 0.00153 0.00005 -0.00026
Rb2 -0.00033 -0.00021 0.00017
Rb3 -0.00007 0.00001 -0.00025
Rb4 0.00033 -0.00023 0.00022
Rb5 -0.00034 0.00023 -0.00022
Rb6 0.00008 -0.00001 0.00025
Rb7 -0.00024 0.00020 -0.00019
Rb8 -0.00009 -0.00012 0.00030
Rb9 0.00061 -0.00041 -0.00025
Rb10 -0.00052 0.00040 -0.00030
Rb11 -0.00677 -0.00021 0.00097
Rb12 0.00004 0.00019 0.00025
Rb13 0.00389 -0.00015 -0.00044
Rb14 0.00213 0.00003 -0.00013
Rb15 -0.00011 -0.00002 0.00004
Rb16 -0.00016 0.00018 0.00020
Sr1 0.00035 -0.00040 0.00011
Sr2 0.00050 0.00016 0.00012
Sr3 -0.00042 -0.00018 -0.00032
Sr4 -0.00039 0.00040 -0.00006
Sr5 0.00056 -0.00067 -0.00033
Sr6 0.00044 0.00017 0.00032
Sr7 -0.00047 -0.00019 -0.00033
Sr8 -0.00050 0.00075 0.00055
Sr9 0.00062 0.00101 0.00002
Sr10 0.00023 -0.00002 -0.00007
Sr11 -0.00024 0.00004 0.00004
Sr12 -0.00058 -0.00105 0.00006
Sr13 0.00013 0.00009 0.00048
Sr14 0.00021 -0.00057 0.00075
Sr15 -0.00015 0.00059 -0.00075
Sr16 -0.00016 -0.00008 -0.00047

Rb11 moved by -0.01500 0.00004 -0.00001
N1 0.00018 0.00007 0.00003
N2 -0.00008 -0.00007 0.00000
N3 -0.00087 -0.00007 -0.00074
N4 0.00084 0.00009 0.00079
N5 -0.00004 -0.00058 -0.00003
N6 0.00008 0.00060 0.00000
N7 -0.00038 -0.00150 -0.00041
N8 0.00034 0.00150 0.00033
As1 0.00026 0.00003 0.00057
As2 0.00008 -0.00007 -0.00061
As3 -0.00022 0.00032 0.00041
As4 0.00024 -0.00033 -0.00042
As5 -0.00005 0.00005 0.00042
As6 0.00026 -0.00008 -0.00038
As7 -0.00025 0.00002 0.00035
As8 -0.00028 -0.00004 0.00028
Rb1 -0.00158 0.00025 -0.00028
Rb2 -0.00024 -0.00021 0.00016
Rb3 -0.00010 0.00003 -0.00025
Rb4 0.00035 -0.00023 0.00023
Rb5 -0.00034 0.00023 -0.00023
Rb6 0.00010 -0.00003 0.00025
Rb7 0.00080 0.00023 -0.00014
Rb8 0.00013 -0.00021 0.00024
Rb9 -0.00049 0.00023 -0.00024
Rb10 -0.00038 0.00038 -0.00026
Rb11 0.00658 0.00013 -0.00123
Rb12 0.00002 0.00020 0.00026
Rb13 -0.00396 -0.00023 -0.00011
Rb14 -0.00193 0.00006 0.00035
Rb15 0.00101 -0.00077 0.00052
Rb16 0.00004 0.00002 0.00030
Sr1 0.00037 -0.00038 0.00010
Sr2 0.00039 0.00020 0.00050
Sr3 -0.00046 -0.00018 -0.00030
Sr4 -0.00033 0.00038 -0.00014
Sr5 0.00058 -0.00064 -0.00039
Sr6 0.00051 0.00020 0.00033
Sr7 -0.00049 -0.00018 -0.00032
Sr8 -0.00064 0.00056 0.00017
Sr9 0.00065 0.00099 0.00002
Sr10 0.00024 -0.00005 -0.00001
Sr11 -0.00024 0.00003 0.00005
Sr12 -0.00069 -0.00095 -0.00011
Sr13 0.00013 0.00007 0.00049
Sr14 0.00011 -0.00062 0.00072
Sr15 -0.00017 0.00060 -0.00072
Sr16 -0.00011 -0.00009 -0.00050

Rb11 moved by 0.00031 0.01500 0.00003
N1 0.00013 0.00010 -0.00002
N2 -0.00017 0.00004 -0.00024
N3 -0.00093 -0.00015 -0.00082
N4 0.00082 0.00006 0.00082
N5 0.00000 -0.00062 -0.00010
N6 0.00008 0.00057 0.00028
N7 -0.00035 -0.00147 -0.00041
N8 0.00042 0.00156 0.00042
As1 0.00026 0.00005 0.00058
As2 -0.00022 -0.00032 -0.00090
As3 -0.00023 0.00026 0.00044
As4 0.00023 -0.00059 -0.00045
As5 -0.00009 0.00005 0.00038
As6 0.00006 -0.00027 -0.00023
As7 -0.00023 0.00006 0.00037
As8 0.00029 0.00073 -0.00163
Rb1 -0.00008 0.00139 -0.00050
Rb2 -0.00028 -0.00025 0.00010
Rb3 -0.00009 -0.00026 -0.00027
Rb4 0.00034 -0.00019 0.00023
Rb5 -0.00034 0.00023 -0.00026
Rb6 0.00009 0.00001 0.00027
Rb7 0.00027 0.00250 0.00151
Rb8 0.00008 0.00087 0.00115
Rb9 -0.00023 0.00065 -0.00006
Rb10 -0.00045 0.00034 -0.00016
Rb11 -0.00042 -0.00759 0.00138
Rb12 0.00003 0.00013 0.00027
Rb13 0.00006 -0.00100 -0.00048
Rb14 0.00012 -0.00023 0.00022
Rb15 0.00083 0.00223 -0.00170
Rb16 0.00000 0.00107 -0.00059
Sr1 0.00037 -0.00037 0.00009
Sr2 0.00038 0.00010 0.00059
Sr3 -0.00046 -0.00018 -0.00030
Sr4 -0.00034 0.00047 -0.00004
Sr5 0.00058 -0.00065 -0.00034
Sr6 0.00045 0.00024 0.00044
Sr7 -0.00048 -0.00018 -0.00034
Sr8 -0.00049 0.00059 0.00061
Sr9 0.00061 0.00098 0.00005
Sr10 0.00025 0.00006 -0.00008
Sr11 -0.00022 0.00005 0.00005
Sr12 -0.00069 -0.00107 -0.00024
Sr13 0.00011 0.00006 0.00048
Sr14 0.00021 -0.00064 0.00064
Sr15 -0.00015 0.00058 -0.00070
Sr16 -0.00014 0.00000 -0.00050

Rb11 moved by -0.00031 -0.01500 -0.00003
N1 0.00021 0.00008 0.00001
N2 -0.00016 -0.00021 0.00026
N3 -0.00079 -0.00004 -0.00081
N4 0.00090 0.00012 0.00080
N5 -0.00006 -0.00056 0.00004
N6 -0.00001 0.00061 -0.00021
N7 -0.00040 -0.00154 -0.00041
N8 0.00033 0.00145 0.00040
As1 0.00023 0.00003 0.00055
As2 -0.00027 0.00024 -0.00022
As3 -0.00021 0.00038 0.00039
As4 0.00021 -0.00005 -0.00038
As5 -0.00007 0.00003 0.00046
As6 0.00009 0.00019 -0.00060
As7 -0.00025 0.00000 0.00042
As8 0.00019 -0.00080 0.00092
Rb1 0.00004 -0.00107 -0.00005
Rb2 -0.00028 -0.00017 0.00023
Rb3 -0.00008 0.00030 -0.00024
Rb4 0.00034 -0.00027 0.00022
Rb5 -0.00034 0.00022 -0.00019
Rb6 0.00009 -0.00005 0.00023
Rb7 0.00030 -0.00211 -0.00188
Rb8 -0.00004 -0.00119 -0.00058
Rb9 0.00035 -0.00084 -0.00044
Rb10 -0.00045 0.00044 -0.00039
Rb11 0.00023 0.00752 -0.00162
Rb12 0.00003 0.00025 0.00024
Rb13 -0.00012 0.00061 -0.00002
Rb14 0.00007 0.00032 -0.00004
Rb15 0.00007 -0.00298 0.00222
Rb16 -0.00012 -0.00088 0.00110
Sr1 0.00035 -0.00040 0.00011
Sr2 0.00051 0.00026 0.00003
Sr3 -0.00043 -0.00018 -0.00032
Sr4 -0.00038 0.00031 -0.00017
Sr5 0.00056 -0.00066 -0.00039
Sr6 0.00051 0.00013 0.00021
Sr7 -0.00047 -0.00019 -0.00031
Sr8 -0.00065 0.00073 0.00011
Sr9 0.00066 0.00103 0.00000
Sr10 0.00023 -0.00013 0.00000
Sr11 -0.00026 0.00002 0.00003
Sr12 -0.00058 -0.00094 0.00019
Sr13 0.00015 0.00010 0.00048
Sr14 0.00012 -0.00055 0.00083
Sr15 -0.00017 0.00061 -0.00077
Sr16 -0.00013 -0.00016 -0.00047

Rb11 moved by 0.00189 0.00154 0.01480
N1 0.00040 -0.00014 -0.00025
N2 -0.00041 -0.00038 -0.00061
N3 0.00150 0.00196 -0.00114
N4 -0.00013 -0.00074 0.00073
N5 0.00008 -0.00073 -0.00019
N6 0.00008 0.00109 -0.00050
N7 0.00054 -0.00046 -0.00028
N8 -0.00189 -0.00063 0.00003
As1 0.00020 0.00007 0.00076
As2 -0.00022 -0.00066 -0.00112
As3 -0.00017 0.00033 0.00029
As4 0.00018 -0.00043 -0.00042
As5 -0.00012 -0.00013 0.00061
As6 0.00005 0.00060 -0.00077
As7 -0.00015 0.00012 0.00085
As8 -0.00052 -0.00106 0.01617
Rb1 0.00015 0.00052 -0.00074
Rb2 -0.00029 -0.00035 0.00006
Rb3 -0.00008 -0.00001 -0.00042
Rb4 0.00033 -0.00023 0.00027
Rb5 -0.00034 0.00025 -0.00033
Rb6 0.00009 0.00000 0.00031
Rb7 0.00021 0.00228 0.00052
Rb8 0.00005 0.00083 0.00124
Rb9 0.00012 -0.00028 -0.00047
Rb10 -0.00048 0.00056 -0.00044
Rb11 0.00012 0.00062 -0.02335
Rb12 0.00007 0.00017 0.00045
Rb13 0.00031 -0.00052 0.00103
Rb14 0.00012 0.00015 0.00181
Rb15 0.00018 -0.00208 0.00058
Rb16 -0.00011 -0.00063 0.00104
Sr1 0.00033 -0.00038 0.00017
Sr2 -0.00003 -0.00003 0.00122
Sr3 -0.00032 -0.00005 -0.00040
Sr4 -0.00025 0.00055 0.00003
Sr5 0.00037 -0.00054 -0.00087
Sr6 0.00035 0.00040 0.00055
Sr7 -0.00048 -0.00021 -0.00018
Sr8 0.00007 0.00028 0.00160
Sr9 0.00041 0.00083 0.00004
Sr10 0.00012 -0.00020 0.00009
Sr11 -0.00021 0.00012 0.00010
Sr12 -0.00008 -0.00082 0.00078
Sr13 0.00010 0.00017 0.00040
Sr14 -0.00023 -0.00032 0.00183
Sr15 -0.00001 0.00045 -0.00071
Sr16 -0.00003 -0.00032 -0.00039

Rb11 moved by -0.00189 -0.00154 -0.01480
N1 -0.00006 0.00032 0.00024
N2 0.00007 0.00021 0.00062
N3 -0.00323 -0.00216 -0.00048
N4 0.00184 0.00092 0.00089
N5 -0.00014 -0.00044 0.00013
N6 -0.00002 0.00009 0.00057
N7 -0.00129 -0.00255 -0.00055
N8 0.00265 0.00365 0.00080
As1 0.00030 0.00000 0.00037
As2 -0.00027 0.00059 -0.00001
As3 -0.00027 0.00031 0.00054
As4 0.00026 -0.00020 -0.00041
As5 -0.00003 0.00021 0.00023
As6 0.00010 -0.00068 -0.00006
As7 -0.00034 -0.00006 -0.00006
As8 0.00106 0.00109 -0.01789
Rb1 -0.00019 -0.00019 0.00020
Rb2 -0.00028 -0.00007 0.00028
Rb3 -0.00009 0.00005 -0.00008
Rb4 0.00035 -0.00023 0.00018
Rb5 -0.00034 0.00021 -0.00012
Rb6 0.00009 -0.00004 0.00019
Rb7 0.00035 -0.00188 -0.00086
Rb8 -0.00001 -0.00113 -0.00069
Rb9 0.00000 0.00008 -0.00002
Rb10 -0.00042 0.00022 -0.00011
Rb11 -0.00036 -0.00081 0.02407
Rb12 -0.00001 0.00021 0.00008
Rb13 -0.00038 0.00014 -0.00154
Rb14 0.00008 -0.00005 -0.00162
Rb15 0.00072 0.00131 -0.00002
Rb16 -0.00001 0.00082 -0.00054
Sr1 0.00040 -0.00040 0.00003
Sr2 0.00091 0.00040 -0.00062
Sr3 -0.00057 -0.00031 -0.00021
Sr4 -0.00047 0.00023 -0.00024
Sr5 0.00077 -0.00077 0.00015
Sr6 0.00061 -0.00004 0.00009
Sr7 -0.00047 -0.00016 -0.00047
Sr8 -0.00121 0.00105 -0.00089
Sr9 0.00086 0.00118 0.00001
Sr10 0.00036 0.00013 -0.00018
Sr11 -0.00027 -0.00005 -0.00002
Sr12 -0.00119 -0.00119 -0.00085
Sr13 0.00016 -0.00001 0.00057
Sr14 0.00055 -0.00088 -0.00038
Sr15 -0.00032 0.00075 -0.00076
Sr16 -0.00024 0.00015 -0.00058

Rb12 moved by 0.01500 -0.00004 0.00001
N1 -0.00042 0.00016 -0.00013
N2 -0.00023 0.00013 -0.00064
N3 -0.00051 -0.00025 -0.00087
N4 0.00087 -0.00108 0.00048
N5 -0.00031 -0.00058 -0.00004
N6 0.00003 0.00055 0.00007
N7 0.00157 -0.00069 -0.00004
N8 0.00030 0.00146 0.00046
As1 0.00131 -0.00016 0.00056
As2 -0.00022 -0.00003 -0.00069
As3 -0.00013 0.00030 0.00040
As4 0.00022 -0.00026 -0.00044
As5 0.00115 0.00002 0.00055
As6 0.00008 -0.00010 -0.00043
As7 -0.00098 0.00022 0.00122
As8 0.00029 -0.00012 -0.00042
Rb1 -0.00009 0.00017 -0.00024
Rb2 0.00008 -0.00016 0.00017
Rb3 -0.00010 0.00002 -0.00023
Rb4 0.00036 -0.00022 0.00022
Rb5 -0.00034 0.00021 -0.00021
Rb6 0.00009 -0.00002 0.00023
Rb7 0.00029 0.00020 -0.00014
Rb8 -0.00045 -0.00014 0.00025
Rb9 0.00001 -0.00010 -0.00024
Rb10 0.00086 -0.00049 -0.00034
Rb11 -0.00009 -0.00004 -0.00005
Rb12 -0.01401 0.00039 -0.00012
Rb13 -0.00003 -0.00020 -0.00019
Rb14 0.00402 0.00006 -0.00008
Rb15 0.00046 -0.00039 0.00030
Rb16 -0.00048 0.00037 0.00038
Sr1 0.00041 -0.00048 0.00005
Sr2 0.00053 0.00023 0.00039
Sr3 0.00154 0.00323 0.00309
Sr4 -0.00039 0.00021 -0.00007
Sr5 0.00185 -0.00364 -0.00419
Sr6 0.00053 0.00006 0.00028
Sr7 -0.00043 -0.00012 -0.00029
Sr8 -0.00071 0.00089 0.00082
Sr9 0.00283 0.00384 -0.00384
Sr10 0.00026 -0.00002 -0.00005
Sr11 -0.00019 -0.00009 0.00014
Sr12 -0.00062 -0.00099 -0.00004
Sr13 0.00022 0.00014 0.00043
Sr14 0.00010 -0.00053 0.00062
Sr15 0.00062 -0.00186 0.00344
Sr16 -0.00016 -0.00007 -0.00050

Rb12 moved by -0.01500 0.00004 -0.00001
N1 0.00075 0.00000 0.00011
N2 -0.00011 -0.00030 0.00064
N3 -0.00122 0.00006 -0.00075
N4 0.00079 0.00121 0.00114
N5 0.00025 -0.00058 -0.00003
N6 0.00003 0.00062 -0.00001
N7 -0.00226 -0.00226 -0.00077
N8 0.00046 0.00156 0.00037
As1 -0.00081 0.00024 0.00058
As2 -0.00028 -0.00004 -0.00044
As3 -0.00031 0.00034 0.00043
As4 0.00023 -0.00038 -0.00039
As5 -0.00130 0.00007 0.00029
As6 0.00007 0.00002 -0.00040
As7 0.00065 -0.00015 -0.00034
As8 0.00019 0.00006 -0.00037
Rb1 0.00005 0.00016 -0.00031
Rb2 -0.00064 -0.00025 0.00017
Rb3 -0.00008 0.00003 -0.00027
Rb4 0.00032 -0.00024 0.00023
Rb5 -0.00034 0.00024 -0.00024
Rb6 0.00008 -0.00002 0.00027
Rb7 0.00028 0.00022 -0.00020
Rb8 0.00049 -0.00020 0.00030
Rb9 0.00011 -0.00010 -0.00026
Rb10 -0.00176 0.00124 -0.00022
Rb11 -0.00011 -0.00005 -0.00013
Rb12 0.01393 -0.00003 0.00045
Rb13 -0.00003 -0.00019 -0.00031
Rb14 -0.00383 0.00004 0.00022
Rb15 0.00044 -0.00039 0.00026
Rb16 0.00037 -0.00015 0.00012
Sr1 0.00032 -0.00030 0.00015
Sr2 0.00036 0.00013 0.00024
Sr3 -0.00244 -0.00356 -0.00368
Sr4 -0.00034 0.00057 -0.00013
Sr5 -0.00069 0.00235 0.00350
Sr6 0.00042 0.00030 0.00037
Sr7 -0.00053 -0.00024 -0.00035
Sr8 -0.00044 0.00042 -0.00009
Sr9 -0.00155 -0.00187 0.00392
Sr10 0.00022 -0.00005 -0.00004
Sr11 -0.00029 0.00016 -0.00006
Sr12 -0.00065 -0.00102 -0.00001
Sr13 0.00005 0.00002 0.00053
Sr14 0.00022 -0.00066 0.00084
Sr15 -0.00097 0.00304 -0.00487
Sr16 -0.00011 -0.00009 -0.00047

Rb12 moved by 0.00031 0.01500 0.00003
N1 0.00024 -0.00036 -0.00029
N2 -0.00016 -0.00013 0.00093
N3 -0.00136 -0.00041 -0.00107
N4 0.00170 0.00190 0.00011
N5 -0.00009 -0.00101 0.00046
N6 0.00007 0.00048 -0.00031
N7 -0.00137 -0.00115 0.00004
N8 0.00073 0.00250 0.00052
As1 0.00022 -0.00219 -0.00063
As2 -0.00028 -0.00004 -0.00048
As3 -0.00015 -0.00052 0.00040
As4 0.00019 -0.00051 -0.00038
As5 -0.00012 0.00154 0.00064
As6 0.00006 -0.00002 -0.00039
As7 -0.00043 0.00336 0.00024
As8 0.00022 0.00018 -0.00030
Rb1 -0.00001 0.00011 -0.00048
Rb2 -0.00026 0.00023 0.00001
Rb3 -0.00009 0.00005 -0.00028
Rb4 0.00034 0.00013 0.00022
Rb5 -0.00034 0.00029 -0.00021
Rb6 0.00009 -0.00001 0.00028
Rb7 0.00028 0.00021 -0.00024
Rb8 0.00003 0.00195 -0.00152
Rb9 0.00006 -0.00013 -0.00012
Rb10 -0.00124 0.00146 -0.00005
Rb11 -0.00010 -0.00011 -0.00010
Rb12 -0.00008 -0.01413 0.00138
Rb13 -0.00004 -0.00025 -0.00034
Rb14 0.00022 -0.00076 -0.00016
Rb15 0.00045 -0.00040 0.00030
Rb16 0.00017 0.00226 0.00204
Sr1 0.00015 -0.00014 0.00017
Sr2 0.00033 0.00007 0.00029
Sr3 0.00262 0.00140 0.00354
Sr4 -0.00022 0.00069 -0.00055
Sr5 -0.00235 0.00049 0.00399
Sr6 0.00034 0.00033 0.00010
Sr7 -0.00041 0.00005 -0.00004
Sr8 -0.00039 0.00057 -0.00011
Sr9 0.00399 0.00213 -0.00357
Sr10 0.00025 0.00010 -0.00001
Sr11 -0.00045 0.00051 -0.00018
Sr12 -0.00075 -0.00125 0.00021
Sr13 0.00032 0.00046 0.00027
Sr14 0.00025 -0.00082 0.00110
Sr15 -0.00246 0.00100 -0.00506
Sr16 -0.00014 -0.00012 -0.00042

Rb12 moved by -0.00031 -0.01500 -0.00003
N1 0.00010 0.00052 0.00027
N2 -0.00018 -0.00005 -0.00093
N3 -0.00036 0.00022 -0.00056
N4 -0.00003 -0.00175 0.00152
N5 0.00003 -0.00015 -0.00053
N6 -0.00001 0.00069 0.00037
N7 0.00067 -0.00181 -0.00088
N8 0.00003 0.00052 0.00030
As1 0.00028 0.00234 0.00178
As2 -0.00021 -0.00003 -0.00065
As3 -0.00029 0.00116 0.00043
As4 0.00025 -0.00013 -0.00045
As5 -0.00003 -0.00173 0.00027
As6 0.00009 -0.00007 -0.00045
As7 -0.00006 -0.00330 0.00055
As8 0.00026 -0.00024 -0.00049
Rb1 -0.00003 0.00022 -0.00007
Rb2 -0.00031 -0.00064 0.00033
Rb3 -0.00009 -0.00001 -0.00023
Rb4 0.00034 -0.00058 0.00023
Rb5 -0.00034 0.00017 -0.00025
Rb6 0.00008 -0.00004 0.00022
Rb7 0.00028 0.00021 -0.00010
Rb8 0.00001 -0.00226 0.00204
Rb9 0.00006 -0.00007 -0.00037
Rb10 0.00035 -0.00070 -0.00051
Rb11 -0.00009 0.00001 -0.00008
Rb12 0.00016 0.01471 -0.00105
Rb13 -0.00002 -0.00014 -0.00017
Rb14 -0.00003 0.00085 0.00035
Rb15 0.00046 -0.00038 0.00025
Rb16 -0.00029 -0.00209 -0.00157
Sr1 0.00058 -0.00063 0.00003
Sr2 0.00056 0.00029 0.00033
Sr3 -0.00347 -0.00176 -0.00413
Sr4 -0.00050 0.00009 0.00035
Sr5 0.00346 -0.00182 -0.00468
Sr6 0.00062 0.00003 0.00055
Sr7 -0.00055 -0.00042 -0.00061
Sr8 -0.00075 0.00074 0.00084
Sr9 -0.00275 -0.00011 0.00364
Sr10 0.00023 -0.00017 -0.00007
Sr11 -0.00003 -0.00044 0.00027
Sr12 -0.00052 -0.00076 -0.00026
Sr13 -0.00005 -0.00031 0.00070
Sr14 0.00008 -0.00038 0.00036
Sr15 0.00215 0.00022 0.00362
Sr16 -0.00013 -0.00004 -0.00055

Rb12 moved by 0.00189 0.00154 0.01480
N1 0.00039 -0.00053 0.00011
N2 0.00024 -0.00033 -0.00036
N3 0.00022 0.00107 -0.00087
N4 0.01244 0.01114 0.00168
N5 -0.00020 -0.00031 -0.00005
N6 0.00011 0.00045 -0.00002
N7 -0.01199 -0.01260 0.00123
N8 -0.00077 0.00058 0.00035
As1 0.00034 -0.00005 0.00116
As2 -0.00039 -0.00022 -0.00038
As3 -0.00021 0.00023 0.00036
As4 0.00022 -0.00040 -0.00039
As5 0.00018 -0.00066 0.00164
As6 0.00007 -0.00015 -0.00055
As7 0.00005 0.00029 0.00250
As8 0.00045 0.00020 -0.00008
Rb1 -0.00001 0.00010 -0.00052
Rb2 -0.00027 -0.00022 0.00014
Rb3 -0.00009 0.00003 -0.00027
Rb4 0.00034 -0.00022 0.00028
Rb5 -0.00034 0.00029 -0.00025
Rb6 0.00009 -0.00003 0.00027
Rb7 0.00028 0.00021 -0.00024
Rb8 -0.00003 -0.00139 0.00080
Rb9 0.00005 -0.00008 -0.00037
Rb10 -0.00044 0.00058 -0.00043
Rb11 -0.00010 -0.00004 0.00008
Rb12 -0.00199 -0.00004 -0.01815
Rb13 0.00003 -0.00028 -0.00028
Rb14 0.00042 -0.00026 0.00138
Rb15 0.00045 -0.00038 0.00026
Rb16 0.00004 0.00180 0.00109
Sr1 0.00046 -0.00028 0.00010
Sr2 0.00018 -0.00012 0.00025
Sr3 0.00175 0.00222 0.00259
Sr4 -0.00051 0.00064 -0.00023
Sr5 -0.00175 0.00144 0.00213
Sr6 0.00051 0.00024 0.00037
Sr7 -0.00057 -0.00009 -0.00030
Sr8 -0.00053 0.00052 -0.00169
Sr9 -0.00076 -0.00007 0.00158
Sr10 0.00026 0.00003 -0.00002
Sr11 -0.00030 0.00002 0.00009
Sr12 -0.00040 -0.00096 0.00006
Sr13 0.00021 0.00013 0.00052
Sr14 -0.00032 -0.00018 0.00089
Sr15 0.00234 -0.00225 0.00401
Sr16 -0.00015 -0.00006 -0.00050

Rb12 moved by -0.00189 -0.00154 -0.01480
N1 -0.00005 0.00070 -0.00011
N2 -0.00058 0.00016 0.00036
N3 -0.00190 -0.00123 -0.00075
N4 -0.01067 -0.01088 0.00022
N5 0.00013 -0.00087 -0.00001
N6 -0.00005 0.00073 0.00009
N7 0.01117 0.00954 -0.00178
N8 0.00149 0.00240 0.00048
As1 0.00016 0.00015 -0.00001
As2 -0.00011 0.00014 -0.00075
As3 -0.00023 0.00041 0.00047
As4 0.00022 -0.00024 -0.00044
As5 -0.00033 0.00073 -0.00080
As6 0.00008 0.00007 -0.00029
As7 -0.00051 -0.00023 -0.00170
As8 0.00004 -0.00025 -0.00071
Rb1 -0.00004 0.00023 -0.00003
Rb2 -0.00030 -0.00020 0.00020
Rb3 -0.00009 0.00001 -0.00024
Rb4 0.00034 -0.00023 0.00017
Rb5 -0.00034 0.00017 -0.00020
Rb6 0.00009 -0.00001 0.00024
Rb7 0.00029 0.00021 -0.00010
Rb8 0.00007 0.00106 -0.00024
Rb9 0.00007 -0.00012 -0.00013
Rb10 -0.00047 0.00020 -0.00012
Rb11 -0.00009 -0.00005 -0.00029
Rb12 0.00203 0.00038 0.01812
Rb13 -0.00009 -0.00010 -0.00022
Rb14 -0.00024 0.00036 -0.00119
Rb15 0.00045 -0.00039 0.00030
Rb16 -0.00016 -0.00161 -0.00058
Sr1 0.00026 -0.00050 0.00010
Sr2 0.00070 0.00047 0.00037
Sr3 -0.00262 -0.00256 -0.00322
Sr4 -0.00022 0.00014 0.00002
Sr5 0.00286 -0.00273 -0.00287
Sr6 0.00045 0.00012 0.00028
Sr7 -0.00039 -0.00027 -0.00035
Sr8 -0.00061 0.00079 0.00240
Sr9 0.00203 0.00208 -0.00157
Sr10 0.00022 -0.00010 -0.00006
Sr11 -0.00018 0.00005 -0.00001
Sr12 -0.00087 -0.00104 -0.00011
Sr13 0.00006 0.00004 0.00045
Sr14 0.00064 -0.00100 0.00057
Sr15 -0.00262 0.00339 -0.00546
Sr16 -0.00012 -0.00010 -0.00047

Sr1 moved by 0.01500 -0.00004 0.00001
N1 0.02637 0.01599 -0.00403
N2 -0.00042 -0.00025 0.00030
N3 0.00112 0.00098 -0.00070
N4 0.00073 -0.00033 0.00116
N5 0.00033 0.00040 0.00161
N6 -0.00551 0.00112 0.00359
N7 -0.00009 -0.00129 -0.00029
N8 -0.00015 0.00021 0.00077
As1 0.01546 -0.01078 -0.01137
As2 -0.00020 -0.00030 -0.00060
As3 0.01286 -0.00772 0.00692
As4 0.00032 0.00023 -0.00041
As5 -0.00005 0.00075 0.00026
As6 0.00068 0.00027 -0.00008
As7 -0.00030 -0.00054 0.00020
As8 -0.00027 -0.00052 -0.00005
Rb1 -0.00002 0.00017 -0.00033
Rb2 0.00132 0.00292 0.00612
Rb3 -0.00009 0.00001 -0.00034
Rb4 0.00247 0.00248 -0.00268
Rb5 -0.00035 0.00018 -0.00007
Rb6 0.00017 -0.00005 0.00058
Rb7 0.00027 0.00022 -0.00017
Rb8 0.00008 -0.00016 0.00018
Rb9 0.00006 -0.00011 -0.00034
Rb10 -0.00036 0.00007 -0.00010
Rb11 -0.00011 -0.00004 -0.00013
Rb12 0.00008 -0.00003 0.00037
Rb13 -0.00006 -0.00005 -0.00041
Rb14 0.00006 0.00006 0.00020
Rb15 0.00038 -0.00043 0.00004
Rb16 -0.00010 0.00006 0.00045
Sr1 -0.09208 -0.00576 0.01167
Sr2 0.00034 0.00024 0.00026
Sr3 0.00367 0.00329 0.00065
Sr4 0.00009 0.00075 -0.00039
Sr5 -0.00432 0.00040 -0.00081
Sr6 -0.00005 0.00075 0.00025
Sr7 0.03304 -0.00043 -0.00252
Sr8 -0.00036 0.00052 0.00049
Sr9 0.00049 0.00085 -0.00026
Sr10 0.00057 -0.00413 -0.00588
Sr11 -0.00037 -0.00147 -0.00062
Sr12 0.00157 -0.00242 0.00299
Sr13 -0.00058 -0.00032 -0.00090
Sr14 0.00141 0.00365 -0.00540
Sr15 0.00007 0.00031 -0.00111
Sr16 0.00182 0.00025 0.00090

Sr1 moved by -0.01500 0.00004 -0.00001
N1 -0.02734 -0.01743 0.00434
N2 0.00008 0.00008 -0.00029
N3 -0.00286 -0.00116 -0.00093
N4 0.00098 0.00053 0.00046
N5 -0.00038 -0.00156 -0.00166
N6 0.00561 0.00004 -0.00367
N7 -0.00067 -0.00172 -0.00053
N8 0.00093 0.00282 0.00007
As1 -0.01449 0.01038 0.01206
As2 -0.00030 0.00023 -0.00053
As3 -0.01365 0.00879 -0.00642
As4 0.00013 -0.00089 -0.00042
As5 -0.00011 -0.00066 0.00058
As6 -0.00053 -0.00035 -0.00074
As7 -0.00018 0.00061 0.00059
As8 0.00076 0.00048 -0.00074
Rb1 -0.00002 0.00016 -0.00022
Rb2 -0.00185 -0.00335 -0.00581
Rb3 -0.00008 0.00003 -0.00017
Rb4 -0.00179 -0.00291 0.00310
Rb5 -0.00033 0.00028 -0.00038
Rb6 0.00000 0.00001 -0.00007
Rb7 0.00030 0.00020 -0.00017
Rb8 -0.00004 -0.00016 0.00036
Rb9 0.00005 -0.00009 -0.00015
Rb10 -0.00054 0.00069 -0.00046
Rb11 -0.00009 -0.00006 -0.00005
Rb12 -0.00001 0.00041 0.00013
Rb13 -0.00001 -0.00033 -0.00009
Rb14 0.00013 0.00003 -0.00002
Rb15 0.00052 -0.00035 0.00053
Rb16 -0.00002 0.00014 0.00005
Sr1 0.09410 0.00659 -0.01098
Sr2 0.00055 0.00012 0.00036
Sr3 -0.00460 -0.00370 -0.00129
Sr4 -0.00082 0.00003 0.00018
Sr5 0.00546 -0.00157 0.00008
Sr6 0.00100 -0.00039 0.00039
Sr7 -0.03420 0.00007 0.00192
Sr8 -0.00078 0.00079 0.00024
Sr9 0.00079 0.00115 0.00031
Sr10 -0.00005 0.00411 0.00582
Sr11 -0.00012 0.00153 0.00068
Sr12 -0.00287 0.00037 -0.00299
Sr13 0.00085 0.00043 0.00186
Sr14 -0.00103 -0.00489 0.00689
Sr15 -0.00039 0.00088 -0.00035
Sr16 -0.00210 -0.00037 -0.00185

Sr1 moved by 0.00031 0.01500 0.00003
N1 0.01725 0.02739 -0.00247
N2 -0.00040 -0.00043 0.00034
N3 0.00524 0.00484 0.00034
N4 -0.00074 -0.00121 0.00152
N5 0.00001 -0.00127 0.00024
N6 -0.00047 0.00197 0.00163
N7 0.00078 -0.00105 -0.00010
N8 -0.00522 -0.00665 0.00163
As1 -0.01071 0.01401 0.00959
As2 -0.00017 -0.00022 -0.00090
As3 -0.00709 0.01282 -0.00748
As4 0.00024 0.00041 -0.00077
As5 0.00009 -0.00027 0.00088
As6 0.00022 0.00069 0.00026
As7 -0.00078 -0.00163 0.00002
As8 -0.00030 -0.00084 -0.00023
Rb1 -0.00001 0.00019 -0.00009
Rb2 0.00287 -0.00012 0.00532
Rb3 -0.00009 0.00001 -0.00012
Rb4 0.00307 0.00055 -0.00252
Rb5 -0.00040 0.00002 -0.00001
Rb6 0.00001 -0.00011 -0.00012
Rb7 0.00026 0.00028 -0.00002
Rb8 -0.00003 -0.00015 0.00055
Rb9 0.00006 -0.00012 -0.00030
Rb10 -0.00050 0.00071 -0.00039
Rb11 -0.00011 -0.00003 -0.00008
Rb12 -0.00006 0.00044 0.00035
Rb13 -0.00021 0.00011 -0.00002
Rb14 0.00011 0.00013 0.00024
Rb15 0.00053 -0.00040 0.00009
Rb16 -0.00003 0.00018 0.00010
Sr1 -0.00711 -0.08571 0.00139
Sr2 -0.00040 -0.00021 0.00040
Sr3 0.00315 0.00449 0.00026
Sr4 0.00001 0.00084 -0.00041
Sr5 -0.00076 0.02400 -0.00324
Sr6 0.00009 0.00044 0.00032
Sr7 -0.00005 -0.00611 -0.00036
Sr8 0.00067 -0.00050 0.00030
Sr9 0.00042 0.00144 -0.00035
Sr10 -0.00146 -0.00015 0.00331
Sr11 -0.00118 -0.00032 0.00041
Sr12 -0.00064 0.00119 -0.00240
Sr13 0.00027 0.00746 -0.00010
Sr14 0.00302 0.00265 -0.00560
Sr15 0.00007 0.00070 -0.00118
Sr16 0.00046 -0.00046 -0.00021

Sr1 moved by -0.00031 -0.01500 -0.00003
N1 -0.01866 -0.02860 0.00283
N2 0.00006 0.00022 -0.00033
N3 -0.00706 -0.00512 -0.00198
N4 0.00248 0.00141 0.00010
N5 -0.00004 0.00005 -0.00031
N6 0.00052 -0.00075 -0.00157
N7 -0.00156 -0.00198 -0.00073
N8 0.00606 0.00980 -0.00084
As1 0.01164 -0.01417 -0.00883
As2 -0.00032 0.00012 -0.00024
As3 0.00627 -0.01183 0.00802
As4 0.00019 -0.00106 -0.00008
As5 -0.00025 0.00032 -0.00002
As6 -0.00006 -0.00074 -0.00108
As7 0.00032 0.00168 0.00078
As8 0.00079 0.00078 -0.00055
Rb1 -0.00003 0.00014 -0.00045
Rb2 -0.00343 -0.00025 -0.00498
Rb3 -0.00008 0.00004 -0.00038
Rb4 -0.00238 -0.00103 0.00294
Rb5 -0.00028 0.00044 -0.00043
Rb6 0.00017 0.00007 0.00062
Rb7 0.00030 0.00014 -0.00031
Rb8 0.00007 -0.00019 -0.00001
Rb9 0.00006 -0.00008 -0.00019
Rb10 -0.00041 0.00007 -0.00017
Rb11 -0.00008 -0.00006 -0.00010
Rb12 0.00012 -0.00004 0.00016
Rb13 0.00015 -0.00050 -0.00049
Rb14 0.00008 -0.00004 -0.00006
Rb15 0.00037 -0.00038 0.00047
Rb16 -0.00009 0.00003 0.00039
Sr1 0.00950 0.08637 -0.00083
Sr2 0.00131 0.00059 0.00021
Sr3 -0.00410 -0.00488 -0.00092
Sr4 -0.00073 -0.00003 0.00021
Sr5 0.00194 -0.02574 0.00256
Sr6 0.00085 -0.00006 0.00034
Sr7 -0.00081 0.00567 -0.00031
Sr8 -0.00184 0.00184 0.00042
Sr9 0.00086 0.00058 0.00040
Sr10 0.00192 0.00005 -0.00336
Sr11 0.00071 0.00041 -0.00033
Sr12 -0.00065 -0.00321 0.00233
Sr13 -0.00004 -0.00705 0.00104
Sr14 -0.00271 -0.00383 0.00707
Sr15 -0.00040 0.00052 -0.00028
Sr16 -0.00072 0.00028 -0.00074

Sr1 moved by 0.00189 0.00154 0.01480
N1 0.00348 0.00352 0.00981
N2 -0.00045 0.00009 0.00020
N3 -0.00321 -0.00203 -0.00073
N4 -0.00094 -0.00205 0.00102
N5 0.00004 0.00061 0.00068
N6 0.00050 0.00073 -0.00064
N7 0.00165 0.00013 -0.00020
N8 0.00278 0.00525 0.00060
As1 -0.01044 0.00907 0.01272
As2 -0.00015 -0.00010 -0.00047
As3 0.00728 -0.00724 0.01046
As4 0.00038 -0.00107 -0.00035
As5 -0.00005 0.00055 0.00030
As6 -0.00012 -0.00019 -0.00524
As7 -0.00009 -0.00054 0.00022
As8 0.00023 0.00070 -0.00054
Rb1 -0.00002 0.00014 -0.00028
Rb2 0.00592 0.00507 0.00813
Rb3 -0.00009 0.00006 -0.00024
Rb4 -0.00232 -0.00263 0.00229
Rb5 -0.00034 0.00043 -0.00031
Rb6 0.00019 -0.00027 0.00098
Rb7 0.00029 0.00020 -0.00015
Rb8 -0.00007 0.00000 0.00092
Rb9 0.00004 -0.00010 -0.00026
Rb10 -0.00038 0.00019 -0.00003
Rb11 -0.00009 -0.00006 -0.00003
Rb12 -0.00002 0.00026 0.00027
Rb13 -0.00002 -0.00059 -0.00033
Rb14 0.00014 0.00012 0.00024
Rb15 0.00038 -0.00045 0.00048
Rb16 -0.00009 0.00007 0.00045
Sr1 -0.00098 -0.00918 -0.04197
Sr2 0.00096 0.00049 -0.00003
Sr3 -0.00025 0.00059 -0.00037
Sr4 -0.00055 0.00018 -0.00033
Sr5 -0.00073 0.00336 -0.00396
Sr6 0.00075 -0.00010 -0.00018
Sr7 0.00241 -0.00177 -0.00791
Sr8 -0.00137 0.00123 0.00065
Sr9 0.00017 0.00047 -0.00032
Sr10 -0.00336 0.00527 0.00465
Sr11 0.00028 -0.00027 0.00021
Sr12 0.00183 -0.00510 0.00210
Sr13 -0.00067 -0.00019 -0.00012
Sr14 -0.00487 -0.00789 0.00645
Sr15 0.00020 0.00022 -0.00118
Sr16 0.00176 0.00281 0.00234

Sr1 moved by -0.00189 -0.00154 -0.01480
N1 -0.00297 -0.00318 -0.00979
N2 0.00011 -0.00027 -0.00019
N3 0.00150 0.00184 -0.00089
N4 0.00264 0.00222 0.00060
N5 -0.00010 -0.00177 -0.00074
N6 -0.00045 0.00046 0.00071
N7 -0.00239 -0.00312 -0.00062
N8 -0.00202 -0.00222 0.00023
As1 0.01130 -0.00921 -0.01168
As2 -0.00034 0.00002 -0.00066
As3 -0.00792 0.00818 -0.00971
As4 0.00007 0.00041 -0.00048
As5 -0.00011 -0.00047 0.00054
As6 0.00027 0.00011 0.00435
As7 -0.00039 0.00059 0.00057
As8 0.00025 -0.00074 -0.00025
Rb1 -0.00002 0.00018 -0.00026
Rb2 -0.00659 -0.00557 -0.00786
Rb3 -0.00009 -0.00002 -0.00026
Rb4 0.00303 0.00220 -0.00184
Rb5 -0.00034 0.00003 -0.00014
Rb6 -0.00002 0.00023 -0.00047
Rb7 0.00028 0.00022 -0.00019
Rb8 0.00012 -0.00033 -0.00038
Rb9 0.00008 -0.00010 -0.00023
Rb10 -0.00052 0.00058 -0.00052
Rb11 -0.00010 -0.00004 -0.00015
Rb12 0.00008 0.00013 0.00023
Rb13 -0.00004 0.00020 -0.00018
Rb14 0.00006 -0.00003 -0.00006
Rb15 0.00052 -0.00033 0.00007
Rb16 -0.00003 0.00013 0.00004
Sr1 0.00138 0.00810 0.04230
Sr2 -0.00007 -0.00014 0.00065
Sr3 -0.00061 -0.00092 -0.00024
Sr4 -0.00018 0.00060 0.00012
Sr5 0.00186 -0.00455 0.00325
Sr6 0.00021 0.00046 0.00083
Sr7 -0.00326 0.00139 0.00722
Sr8 0.00023 0.00008 0.00008
Sr9 0.00110 0.00153 0.00037
Sr10 0.00377 -0.00527 -0.00467
Sr11 -0.00076 0.00035 -0.00013
Sr12 -0.00306 0.00304 -0.00212
Sr13 0.00093 0.00033 0.00107
Sr14 0.00512 0.00661 -0.00496
Sr15 -0.00052 0.00097 -0.00028
Sr16 -0.00198 -0.00292 -0.00326

Sr2 moved by 0.01500 -0.00004 0.00001
N1 -0.00057 0.00072 -0.00179
N2 0.01279 0.00382 0.00066
N3 0.01191 0.00433 -0.00800
N4 -0.01062 -0.00582 0.00184
N5 0.00135 -0.00114 -0.00095
N6 0.00012 0.00208 -0.00080
N7 0.00588 0.00308 -0.00252
N8 0.02092 0.02142 -0.00185
As1 0.00047 -0.00025 0.00007
As2 0.01257 -0.01032 0.00887
As3 -0.00018 0.00047 0.00022
As4 0.00033 -0.00101 0.00000
As5 -0.00047 -0.00005 0.00009
As6 0.00018 0.00077 0.00020
As7 0.00035 0.00007 -0.00032
As8 0.01230 -0.00925 -0.00810
Rb1 -0.00001 0.00013 -0.00049
Rb2 -0.00024 -0.00021 0.00033
Rb3 -0.00009 0.00003 -0.00048
Rb4 0.00032 -0.00027 0.00032
Rb5 -0.00027 0.00008 -0.00039
Rb6 0.00009 0.00000 0.00038
Rb7 0.00125 0.00395 -0.00570
Rb8 0.00001 -0.00016 0.00045
Rb9 0.00004 -0.00014 -0.00054
Rb10 -0.00044 0.00043 -0.00017
Rb11 -0.00004 -0.00011 -0.00057
Rb12 0.00011 0.00008 -0.00001
Rb13 0.00195 0.00282 0.00140
Rb14 0.00012 0.00003 0.00022
Rb15 0.00052 -0.00052 0.00000
Rb16 -0.00007 0.00009 0.00038
Sr1 0.00026 -0.00124 0.00073
Sr2 -0.10214 -0.01974 0.00575
Sr3 0.00232 -0.00023 0.00149
Sr4 0.00375 0.00390 -0.00081
Sr5 -0.00147 0.00210 0.00179
Sr6 -0.00452 0.00173 0.00049
Sr7 -0.00018 -0.00039 -0.00002
Sr8 0.02990 0.00241 0.00412
Sr9 0.00020 -0.00084 -0.00262
Sr10 -0.00007 -0.00032 0.00011
Sr11 0.00002 0.00052 0.00046
Sr12 -0.00194 -0.00316 0.00000
Sr13 -0.00002 0.00015 0.00044
Sr14 0.00020 -0.00189 0.00054
Sr15 0.00294 0.00235 0.00510
Sr16 0.00021 -0.00050 -0.00032

Sr2 moved by -0.01500 0.00004 -0.00001
N1 0.00092 -0.00054 0.00179
N2 -0.01419 -0.00509 -0.00092
N3 -0.01229 -0.00340 0.00576
N4 0.01245 0.00610 -0.00017
N5 -0.00141 -0.00003 0.00089
N6 -0.00005 -0.00089 0.00086
N7 -0.00674 -0.00620 0.00173
N8 -0.02006 -0.01814 0.00266
As1 0.00002 0.00033 0.00106
As2 -0.01264 0.00980 -0.00966
As3 -0.00026 0.00017 0.00061
As4 0.00012 0.00038 -0.00083
As5 0.00032 0.00013 0.00075
As6 -0.00003 -0.00084 -0.00104
As7 -0.00084 -0.00001 0.00109
As8 -0.01207 0.00961 0.00765
Rb1 -0.00003 0.00020 -0.00006
Rb2 -0.00032 -0.00021 0.00001
Rb3 -0.00008 0.00001 -0.00003
Rb4 0.00036 -0.00019 0.00013
Rb5 -0.00040 0.00038 -0.00006
Rb6 0.00008 -0.00005 0.00013
Rb7 -0.00063 -0.00354 0.00538
Rb8 0.00003 -0.00017 0.00010
Rb9 0.00008 -0.00007 0.00004
Rb10 -0.00046 0.00035 -0.00039
Rb11 -0.00015 0.00002 0.00038
Rb12 -0.00005 0.00031 0.00052
Rb13 -0.00203 -0.00318 -0.00188
Rb14 0.00008 0.00006 -0.00003
Rb15 0.00037 -0.00026 0.00056
Rb16 -0.00005 0.00011 0.00011
Sr1 0.00047 0.00046 -0.00052
Sr2 0.10264 0.01973 -0.00499
Sr3 -0.00322 -0.00015 -0.00211
Sr4 -0.00452 -0.00316 0.00062
Sr5 0.00263 -0.00344 -0.00253
Sr6 0.00547 -0.00122 0.00018
Sr7 -0.00077 0.00002 -0.00063
Sr8 -0.03122 -0.00101 -0.00347
Sr9 0.00108 0.00286 0.00267
Sr10 0.00055 0.00025 -0.00020
Sr11 -0.00050 -0.00044 -0.00037
Sr12 0.00067 0.00114 -0.00003
Sr13 0.00029 0.00002 0.00052
Sr14 0.00010 0.00064 0.00094
Sr15 -0.00323 -0.00117 -0.00658
Sr16 -0.00048 0.00033 -0.00064

Sr2 moved by 0.00031 0.01500 0.00003
N1 -0.00102 -0.00003 -0.00026
N2 0.00457 0.01361 0.00047
N3 0.00393 0.00905 -0.00838
N4 -0.00549 -0.00342 0.00031
N5 0.00113 -0.00463 -0.00481
N6 0.00009 0.00038 0.00002
N7 0.00523 0.00407 -0.00092
N8 0.02287 0.02112 -0.00075
As1 0.00050 -0.00016 0.00016
As2 -0.00853 0.01251 -0.00648
As3 -0.00009 -0.00018 0.00013
As4 -0.00040 -0.00274 0.00062
As5 -0.00039 -0.00031 -0.00036
As6 -0.00009 -0.00028 -0.00016
As7 -0.00028 0.00088 -0.00039
As8 -0.00916 0.01878 0.01105
Rb1 -0.00007 0.00008 -0.00098
Rb2 -0.00029 -0.00023 0.00031
Rb3 -0.00009 0.00013 -0.00074
Rb4 0.00032 -0.00012 0.00039
Rb5 -0.00037 0.00088 -0.00054
Rb6 0.00009 -0.00002 0.00055
Rb7 0.00365 0.00187 -0.00670
Rb8 0.00003 -0.00018 0.00040
Rb9 0.00008 -0.00003 -0.00040
Rb10 -0.00049 0.00032 0.00021
Rb11 -0.00012 -0.00013 -0.00031
Rb12 0.00009 0.00008 -0.00004
Rb13 0.00343 0.00138 0.00164
Rb14 0.00010 0.00005 0.00022
Rb15 0.00037 0.00010 0.00023
Rb16 -0.00007 0.00010 0.00063
Sr1 0.00042 -0.00081 0.00047
Sr2 -0.02181 -0.10901 0.00023
Sr3 -0.00043 0.00137 -0.00243
Sr4 0.00320 0.00506 -0.00027
Sr5 0.00044 0.00080 0.00160
Sr6 -0.00041 0.02571 0.00429
Sr7 -0.00048 -0.00007 -0.00031
Sr8 -0.00199 -0.00419 0.00221
Sr9 -0.00375 0.00088 0.00484
Sr10 -0.00018 0.00017 0.00012
Sr11 0.00061 0.00125 0.00061
Sr12 -0.00289 -0.00266 -0.00070
Sr13 -0.00069 0.00072 0.00037
Sr14 0.00363 0.00770 -0.00165
Sr15 0.00449 0.00020 0.00573
Sr16 0.00030 -0.00008 -0.00022

Sr2 moved by -0.00031 -0.01500 -0.00003
N1 0.00135 0.00019 0.00027
N2 -0.00596 -0.01464 -0.00072
N3 -0.00463 -0.00850 0.00625
N4 0.00722 0.00365 0.00130
N5 -0.00118 0.00352 0.00484
N6 -0.00002 0.00080 0.00005
N7 -0.00599 -0.00712 0.00009
N8 -0.02184 -0.01800 0.00158
As1 -0.00001 0.00024 0.00097
As2 0.00848 -0.01293 0.00568
As3 -0.00035 0.00082 0.00071
As4 0.00087 0.00211 -0.00148
As5 0.00024 0.00039 0.00120
As6 0.00023 0.00020 -0.00069
As7 -0.00021 -0.00083 0.00117
As8 0.00912 -0.01830 -0.01136
Rb1 0.00003 0.00024 0.00043
Rb2 -0.00028 -0.00019 0.00002
Rb3 -0.00009 -0.00008 0.00023
Rb4 0.00036 -0.00034 0.00006
Rb5 -0.00031 -0.00042 0.00009
Rb6 0.00009 -0.00002 -0.00004
Rb7 -0.00310 -0.00142 0.00639
Rb8 0.00002 -0.00015 0.00015
Rb9 0.00004 -0.00018 -0.00009
Rb10 -0.00041 0.00046 -0.00077
Rb11 -0.00007 0.00003 0.00012
Rb12 -0.00002 0.00031 0.00055
Rb13 -0.00346 -0.00178 -0.00211
Rb14 0.00010 0.00005 -0.00004
Rb15 0.00053 -0.00088 0.00033
Rb16 -0.00005 0.00011 -0.00014
Sr1 0.00031 0.00003 -0.00026
Sr2 0.02245 0.10924 0.00033
Sr3 -0.00049 -0.00174 0.00179
Sr4 -0.00399 -0.00432 0.00009
Sr5 0.00072 -0.00211 -0.00231
Sr6 0.00137 -0.02575 -0.00371
Sr7 -0.00048 -0.00030 -0.00033
Sr8 0.00092 0.00549 -0.00145
Sr9 0.00506 0.00116 -0.00482
Sr10 0.00066 -0.00024 -0.00020
Sr11 -0.00110 -0.00119 -0.00053
Sr12 0.00160 0.00065 0.00065
Sr13 0.00097 -0.00056 0.00060
Sr14 -0.00326 -0.00863 0.00306
Sr15 -0.00485 0.00104 -0.00720
Sr16 -0.00056 -0.00009 -0.00075

Sr2 moved by 0.00189 0.00154 0.01480
N1 0.00013 0.00042 0.00064
N2 0.00614 0.00648 0.01292
N3 -0.01140 -0.01074 0.00950
N4 -0.00294 -0.00325 -0.00003
N5 -0.00018 -0.00342 -0.00083
N6 -0.00013 -0.00032 0.00066
N7 0.00374 0.00277 0.00019
N8 0.00308 0.00461 -0.00094
As1 0.00025 0.00020 0.00071
As2 0.00956 -0.00716 0.01040
As3 -0.00026 0.00003 0.00048
As4 0.00003 -0.00006 -0.00019
As5 -0.00011 -0.00042 0.00024
As6 0.00008 -0.00084 -0.00056
As7 0.00014 0.00055 -0.00296
As8 -0.00802 0.01151 0.01130
Rb1 0.00021 -0.00010 0.00060
Rb2 -0.00026 -0.00036 0.00015
Rb3 -0.00012 -0.00003 -0.00003
Rb4 0.00034 -0.00019 0.00022
Rb5 -0.00026 0.00004 -0.00006
Rb6 0.00009 -0.00002 0.00025
Rb7 -0.00394 -0.00477 0.00417
Rb8 0.00003 -0.00019 0.00027
Rb9 0.00009 -0.00008 -0.00004
Rb10 -0.00044 0.00056 -0.00013
Rb11 -0.00029 0.00022 0.00075
Rb12 0.00012 0.00015 0.00012
Rb13 0.00394 0.00408 0.00225
Rb14 0.00009 0.00006 0.00003
Rb15 0.00039 -0.00008 0.00063
Rb16 -0.00006 0.00010 0.00024
Sr1 0.00031 -0.00044 -0.00013
Sr2 -0.00906 -0.01340 -0.05166
Sr3 0.00164 -0.00213 0.00111
Sr4 0.00148 0.00186 -0.00046
Sr5 -0.00103 -0.00128 0.00049
Sr6 0.00063 0.00549 -0.00439
Sr7 -0.00040 -0.00027 -0.00074
Sr8 0.00362 0.00089 -0.00424
Sr9 -0.00451 0.00318 0.00411
Sr10 0.00040 0.00019 -0.00026
Sr11 0.00012 0.00040 -0.00013
Sr12 -0.00101 -0.00073 -0.00010
Sr13 -0.00015 0.00046 0.00055
Sr14 0.00038 -0.00009 -0.00131
Sr15 0.00779 0.00593 0.00663
Sr16 -0.00028 0.00018 -0.00043

Sr2 moved by -0.00189 -0.00154 -0.01480
N1 0.00021 -0.00027 -0.00063
N2 -0.00669 -0.00688 -0.01284
N3 0.00975 0.01054 -0.01101
N4 0.00478 0.00356 0.00164
N5 0.00012 0.00230 0.00078
N6 0.00020 0.00149 -0.00060
N7 -0.00463 -0.00588 -0.00101
N8 -0.00243 -0.00170 0.00182
As1 0.00025 -0.00012 0.00043
As2 -0.00978 0.00684 -0.01142
As3 -0.00019 0.00062 0.00035
As4 0.00042 -0.00059 -0.00064
As5 -0.00003 0.00051 0.00060
As6 0.00007 0.00074 -0.00029
As7 -0.00064 -0.00050 0.00384
As8 0.00822 -0.01124 -0.01199
Rb1 -0.00024 0.00042 -0.00113
Rb2 -0.00031 -0.00006 0.00018
Rb3 -0.00005 0.00007 -0.00047
Rb4 0.00034 -0.00027 0.00023
Rb5 -0.00042 0.00041 -0.00039
Rb6 0.00009 -0.00002 0.00026
Rb7 0.00447 0.00514 -0.00454
Rb8 0.00001 -0.00014 0.00027
Rb9 0.00003 -0.00013 -0.00045
Rb10 -0.00047 0.00021 -0.00043
Rb11 0.00009 -0.00031 -0.00092
Rb12 -0.00006 0.00024 0.00038
Rb13 -0.00395 -0.00440 -0.00273
Rb14 0.00010 0.00003 0.00015
Rb15 0.00051 -0.00069 -0.00007
Rb16 -0.00006 0.00010 0.00025
Sr1 0.00042 -0.00033 0.00033
Sr2 0.01019 0.01399 0.05182
Sr3 -0.00260 0.00180 -0.00175
Sr4 -0.00220 -0.00110 0.00025
Sr5 0.00224 0.00000 -0.00126
Sr6 0.00031 -0.00504 0.00513
Sr7 -0.00057 -0.00009 0.00009
Sr8 -0.00466 0.00036 0.00501
Sr9 0.00589 -0.00121 -0.00412
Sr10 0.00007 -0.00025 0.00017
Sr11 -0.00061 -0.00033 0.00022
Sr12 -0.00025 -0.00125 0.00005
Sr13 0.00043 -0.00030 0.00042
Sr14 -0.00008 -0.00110 0.00279
Sr15 -0.00829 -0.00485 -0.00820
Sr16 0.00001 -0.00034 -0.00054

Sr5 moved by 0.01500 -0.00004 0.00001
N1 0.01505 -0.00473 0.00038
N2 0.00154 -0.00159 0.00236
N3 0.00493 0.00494 -0.00196
N4 0.03841 0.01581 0.00273
N5 -0.00008 -0.00238 0.00072
N6 -0.00124 0.00169 0.00153
N7 -0.02167 -0.02915 0.00096
N8 -0.00048 -0.00048 0.00875
As1 0.00750 0.00610 -0.00373
As2 -0.00047 0.00048 -0.00002
As3 -0.00008 0.00116 -0.00011
As4 0.00015 -0.00048 -0.00008
As5 0.00003 -0.00084 -0.00038
As6 0.00044 0.00025 0.00017
As7 0.00698 0.00306 0.00304
As8 -0.00051 -0.00009 0.00012
Rb1 -0.00001 0.00017 -0.00051
Rb2 0.00078 -0.00318 0.00442
Rb3 -0.00009 -0.00002 -0.00045
Rb4 0.00043 -0.00022 0.00045
Rb5 -0.00032 0.00023 -0.00038
Rb6 0.00007 -0.00003 0.00057
Rb7 0.00026 0.00020 -0.00043
Rb8 0.00012 -0.00011 0.00073
Rb9 0.00006 -0.00008 -0.00047
Rb10 -0.00033 0.00056 0.00010
Rb11 -0.00011 -0.00003 -0.00029
Rb12 0.00128 -0.00274 -0.00195
Rb13 -0.00017 -0.00001 -0.00021
Rb14 0.00017 0.00012 0.00073
Rb15 0.00045 -0.00039 0.00006
Rb16 -0.00009 0.00017 0.00063
Sr1 -0.00453 -0.00177 -0.00046
Sr2 -0.00162 0.00007 -0.00107
Sr3 0.03002 -0.00229 0.00019
Sr4 -0.00015 0.00165 -0.00107
Sr5 -0.08324 0.01344 -0.00661
Sr6 0.00004 0.00054 -0.00011
Sr7 0.00270 -0.00327 -0.00041
Sr8 0.00189 -0.00168 -0.00336
Sr9 0.00149 0.00505 0.00005
Sr10 -0.00004 -0.00067 -0.00048
Sr11 0.00022 0.00043 -0.00011
Sr12 0.00150 0.00061 0.00158
Sr13 -0.00023 0.00063 0.00034
Sr14 0.00095 -0.00387 -0.00620
Sr15 -0.00209 0.00302 0.00058
Sr16 0.00009 -0.00027 -0.00036

Sr5 moved by -0.01500 0.00004 -0.00001
N1 -0.01558 0.00597 -0.00017
N2 -0.00187 0.00139 -0.00233
N3 -0.00643 -0.00487 0.00037
N4 -0.03577 -0.01608 -0.00089
N5 0.00002 0.00119 -0.00078
N6 0.00130 -0.00052 -0.00146
N7 0.02088 0.02597 -0.00176
N8 0.00087 0.00332 -0.00789
As1 -0.00671 -0.00571 0.00469
As2 -0.00002 -0.00056 -0.00111
As3 -0.00035 -0.00052 0.00094
As4 0.00029 -0.00017 -0.00075
As5 -0.00019 0.00090 0.00122
As6 -0.00029 -0.00033 -0.00102
As7 -0.00782 -0.00330 -0.00253
As8 0.00100 0.00004 -0.00091
Rb1 -0.00003 0.00016 -0.00004
Rb2 -0.00132 0.00276 -0.00409
Rb3 -0.00008 0.00006 -0.00005
Rb4 0.00025 -0.00023 0.00000
Rb5 -0.00036 0.00023 -0.00007
Rb6 0.00010 -0.00001 -0.00006
Rb7 0.00031 0.00021 0.00009
Rb8 -0.00008 -0.00022 -0.00018
Rb9 0.00006 -0.00012 -0.00003
Rb10 -0.00058 0.00022 -0.00066
Rb11 -0.00008 -0.00006 0.00011
Rb12 -0.00125 0.00312 0.00245
Rb13 0.00010 -0.00038 -0.00029
Rb14 0.00002 -0.00003 -0.00054
Rb15 0.00045 -0.00038 0.00050
Rb16 -0.00003 0.00003 -0.00013
Sr1 0.00526 0.00085 0.00066
Sr2 0.00248 0.00026 0.00171
Sr3 -0.03108 0.00187 -0.00083
Sr4 -0.00057 -0.00086 0.00086
Sr5 0.08473 -0.01525 0.00580
Sr6 0.00091 -0.00017 0.00075
Sr7 -0.00368 0.00294 -0.00024
Sr8 -0.00302 0.00301 0.00399
Sr9 -0.00020 -0.00295 -0.00003
Sr10 0.00052 0.00060 0.00039
Sr11 -0.00070 -0.00036 0.00019
Sr12 -0.00274 -0.00257 -0.00157
Sr13 0.00049 -0.00046 0.00063
Sr14 -0.00061 0.00271 0.00771
Sr15 0.00178 -0.00181 -0.00206
Sr16 -0.00036 0.00011 -0.00061

Sr5 moved by 0.00031 0.01500 0.00003
N1 -0.00705 0.01622 -0.00067
N2 -0.00194 0.00154 -0.00196
N3 -0.00224 -0.00111 -0.00943
N4 -0.02752 -0.01950 -0.00150
N5 -0.00031 -0.00042 0.00004
N6 0.00167 -0.00064 -0.00207
N7 0.01769 0.03687 -0.00017
N8 0.00576 0.00750 0.00080
As1 0.00451 0.00811 -0.00270
As2 -0.00003 -0.00050 -0.00100
As3 0.00024 -0.00200 0.00123
As4 0.00028 -0.00024 -0.00071
As5 0.00019 -0.00018 0.00099
As6 -0.00041 -0.00054 -0.00091
As7 0.00428 0.00888 0.00429
As8 0.00091 -0.00004 -0.00126
Rb1 -0.00001 0.00015 -0.00011
Rb2 -0.00296 0.00101 -0.00440
Rb3 -0.00008 0.00003 0.00004
Rb4 0.00038 0.00041 -0.00012
Rb5 -0.00037 0.00027 -0.00006
Rb6 0.00009 0.00009 -0.00025
Rb7 0.00027 0.00020 0.00009
Rb8 0.00011 -0.00023 -0.00048
Rb9 0.00005 -0.00011 0.00009
Rb10 -0.00042 0.00075 -0.00044
Rb11 -0.00011 -0.00004 0.00003
Rb12 -0.00294 0.00137 0.00258
Rb13 0.00020 -0.00028 -0.00041
Rb14 0.00020 -0.00002 -0.00028
Rb15 0.00039 -0.00040 0.00056
Rb16 -0.00005 0.00017 0.00007
Sr1 0.00132 0.02464 0.00138
Sr2 0.00316 0.00157 -0.00085
Sr3 0.00193 -0.00511 0.00023
Sr4 -0.00049 -0.00075 0.00060
Sr5 0.01317 -0.09016 0.00493
Sr6 0.00077 -0.00020 0.00050
Sr7 -0.00368 0.00336 0.00088
Sr8 -0.00287 0.00263 0.00461
Sr9 -0.00165 0.00927 -0.00112
Sr10 0.00066 0.00074 0.00044
Sr11 -0.00066 0.00015 0.00023
Sr12 -0.00149 -0.00201 0.00167
Sr13 0.00056 -0.00007 0.00069
Sr14 -0.00296 0.00034 0.00782
Sr15 0.00206 -0.00165 -0.00316
Sr16 -0.00062 -0.00005 -0.00072

Sr5 moved by -0.00031 -0.01500 -0.00003
N1 0.00630 -0.01499 0.00091
N2 0.00161 -0.00172 0.00198
N3 0.00067 0.00129 0.00786
N4 0.02940 0.01970 0.00314
N5 0.00026 -0.00075 -0.00011
N6 -0.00160 0.00181 0.00215
N7 -0.01795 -0.04080 -0.00042
N8 -0.00524 -0.00470 0.00003
As1 -0.00368 -0.00768 0.00357
As2 -0.00047 0.00042 -0.00013
As3 -0.00066 0.00263 -0.00038
As4 0.00016 -0.00040 -0.00012
As5 -0.00035 0.00026 -0.00014
As6 0.00055 0.00046 0.00008
As7 -0.00509 -0.00907 -0.00371
As8 -0.00042 -0.00002 0.00046
Rb1 -0.00003 0.00018 -0.00043
Rb2 0.00238 -0.00146 0.00472
Rb3 -0.00010 0.00001 -0.00054
Rb4 0.00030 -0.00087 0.00057
Rb5 -0.00031 0.00019 -0.00038
Rb6 0.00008 -0.00013 0.00075
Rb7 0.00030 0.00022 -0.00043
Rb8 -0.00007 -0.00010 0.00103
Rb9 0.00006 -0.00010 -0.00059
Rb10 -0.00049 0.00003 -0.00012
Rb11 -0.00008 -0.00005 -0.00021
Rb12 0.00301 -0.00095 -0.00208
Rb13 -0.00026 -0.00011 -0.00009
Rb14 0.00000 0.00012 0.00047
Rb15 0.00051 -0.00037 0.00000
Rb16 -0.00006 0.00004 0.00043
Sr1 -0.00057 -0.02499 -0.00118
Sr2 -0.00230 -0.00124 0.00151
Sr3 -0.00276 0.00472 -0.00088
Sr4 -0.00023 0.00154 -0.00080
Sr5 -0.01153 0.08834 -0.00575
Sr6 0.00019 0.00057 0.00016
Sr7 0.00268 -0.00369 -0.00154
Sr8 0.00172 -0.00130 -0.00396
Sr9 0.00292 -0.00756 0.00118
Sr10 -0.00018 -0.00081 -0.00053
Sr11 0.00018 -0.00008 -0.00015
Sr12 0.00023 0.00003 -0.00170
Sr13 -0.00029 0.00023 0.00027
Sr14 0.00324 -0.00156 -0.00632
Sr15 -0.00238 0.00285 0.00169
Sr16 0.00035 -0.00012 -0.00025

Sr5 moved by 0.00189 0.00154 0.01480
N1 -0.00511 0.00868 0.01048
N2 -0.00089 -0.00075 0.00001
N3 -0.03496 -0.03606 0.02074
N4 0.00425 -0.01004 0.00388
N5 0.00020 -0.00159 0.00045
N6 0.00021 0.00210 0.00113
N7 0.00869 -0.00277 0.00225
N8 0.03869 0.03406 0.02512
As1 -0.00120 -0.00149 0.00675
As2 0.00013 -0.00125 -0.00060
As3 0.00001 0.00122 0.00008
As4 0.00009 -0.00029 -0.00012
As5 -0.00011 -0.00092 0.00038
As6 0.00003 0.00052 0.00015
As7 0.00521 0.00262 0.00825
As8 0.00094 -0.00038 0.00039
Rb1 -0.00002 0.00021 -0.00066
Rb2 0.00340 -0.00483 0.00508
Rb3 -0.00009 0.00000 -0.00053
Rb4 0.00030 -0.00065 0.00057
Rb5 -0.00033 0.00016 -0.00040
Rb6 0.00009 -0.00006 0.00070
Rb7 0.00031 0.00031 -0.00041
Rb8 -0.00016 -0.00040 0.00149
Rb9 0.00005 -0.00014 -0.00066
Rb10 -0.00036 0.00067 0.00015
Rb11 -0.00007 -0.00002 -0.00062
Rb12 -0.00387 0.00428 0.00275
Rb13 0.00043 -0.00066 -0.00233
Rb14 0.00030 0.00029 0.00132
Rb15 0.00044 -0.00052 -0.00005
Rb16 -0.00009 0.00018 0.00071
Sr1 -0.00061 -0.00093 -0.00310
Sr2 0.00262 0.00220 0.00044
Sr3 0.00740 0.00082 -0.00547
Sr4 -0.00023 0.00036 0.00013
Sr5 -0.01468 -0.00218 -0.08345
Sr6 0.00038 0.00030 0.00034
Sr7 -0.00065 -0.00063 -0.00058
Sr8 -0.00417 0.00492 0.00330
Sr9 -0.00115 0.00200 -0.00223
Sr10 -0.00002 -0.00055 -0.00029
Sr11 0.00015 0.00021 -0.00008
Sr12 -0.00207 -0.00262 0.00035
Sr13 -0.00023 0.00039 0.00027
Sr14 -0.00408 0.00282 0.00658
Sr15 0.00071 0.00097 -0.00226
Sr16 0.00012 -0.00057 -0.00040

Sr5 moved by -0.00189 -0.00154 -0.01480
N1 0.00528 -0.00839 -0.01059
N2 0.00056 0.00057 -0.00002
N3 0.03277 0.03518 -0.02106
N4 -0.00263 0.00991 -0.00237
N5 -0.00025 0.00042 -0.00051
N6 -0.00015 -0.00091 -0.00104
N7 -0.00922 -0.00007 -0.00316
N8 -0.03717 -0.03068 -0.02261
As1 0.00181 0.00166 -0.00566
As2 -0.00062 0.00115 -0.00055
As3 -0.00045 -0.00056 0.00074
As4 0.00035 -0.00035 -0.00071
As5 -0.00005 0.00101 0.00046
As6 0.00013 -0.00059 -0.00099
As7 -0.00602 -0.00290 -0.00768
As8 -0.00044 0.00031 -0.00118
Rb1 -0.00002 0.00012 0.00011
Rb2 -0.00401 0.00447 -0.00475
Rb3 -0.00008 0.00004 0.00003
Rb4 0.00038 0.00019 -0.00013
Rb5 -0.00035 0.00029 -0.00005
Rb6 0.00008 0.00002 -0.00019
Rb7 0.00026 0.00010 0.00008
Rb8 0.00021 0.00008 -0.00095
Rb9 0.00007 -0.00006 0.00017
Rb10 -0.00054 0.00010 -0.00071
Rb11 -0.00013 -0.00008 0.00044
Rb12 0.00399 -0.00394 -0.00225
Rb13 -0.00048 0.00026 0.00180
Rb14 -0.00012 -0.00020 -0.00115
Rb15 0.00046 -0.00026 0.00061
Rb16 -0.00003 0.00002 -0.00021
Sr1 0.00130 -0.00001 0.00329
Sr2 -0.00170 -0.00182 0.00020
Sr3 -0.00814 -0.00113 0.00485
Sr4 -0.00050 0.00042 -0.00033
Sr5 0.01574 0.00144 0.08025
Sr6 0.00057 0.00006 0.00031
Sr7 -0.00027 0.00023 -0.00008
Sr8 0.00293 -0.00350 -0.00254
Sr9 0.00241 -0.00001 0.00227
Sr10 0.00050 0.00047 0.00020
Sr11 -0.00063 -0.00014 0.00016
Sr12 0.00079 0.00062 -0.00036
Sr13 0.00049 -0.00023 0.00069
Sr14 0.00431 -0.00395 -0.00504
Sr15 -0.00102 0.00021 0.00078
Sr16 -0.00039 0.00040 -0.00057

Sr6 moved by 0.01500 -0.00004 0.00001
N1 0.00042 0.00029 -0.00038
N2 0.01946 -0.00823 0.00204
N3 -0.00031 0.00098 -0.00153
N4 -0.00144 -0.00144 0.00074
N5 0.01182 -0.00044 -0.00088
N6 -0.00046 -0.00029 -0.00157
N7 0.00112 0.00051 -0.00106
N8 -0.00012 0.00070 0.00043
As1 0.00019 0.00029 0.00069
As2 0.00716 0.00561 0.00486
As3 -0.00043 -0.00002 0.00049
As4 0.00986 0.00551 -0.00613
As5 -0.00046 -0.00030 -0.00009
As6 0.00035 -0.00080 -0.00038
As7 0.00026 0.00044 0.00014
As8 0.00045 0.00072 -0.00017
Rb1 -0.00001 0.00017 -0.00041
Rb2 -0.00028 -0.00023 0.00012
Rb3 -0.00001 0.00006 -0.00053
Rb4 0.00036 -0.00021 -0.00005
Rb5 0.00041 -0.00185 0.00225
Rb6 0.00010 -0.00001 0.00028
Rb7 0.00068 -0.00170 -0.00456
Rb8 0.00001 -0.00018 0.00028
Rb9 0.00003 -0.00009 -0.00042
Rb10 -0.00044 0.00046 -0.00019
Rb11 -0.00013 -0.00007 -0.00022
Rb12 0.00009 0.00005 0.00029
Rb13 0.00002 -0.00012 -0.00036
Rb14 0.00010 0.00004 0.00009
Rb15 0.00052 -0.00013 0.00013
Rb16 -0.00006 0.00011 0.00030
Sr1 -0.00017 -0.00077 0.00048
Sr2 -0.00457 -0.00075 0.00117
Sr3 -0.00015 -0.00018 -0.00026
Sr4 0.03316 0.00010 -0.00144
Sr5 0.00014 -0.00036 -0.00043
Sr6 -0.08686 0.00375 -0.00298
Sr7 0.00014 -0.00083 -0.00021
Sr8 0.00260 -0.00258 0.00011
Sr9 0.00165 0.00438 -0.00626
Sr10 -0.00009 0.00103 0.00092
Sr11 0.00186 0.00463 0.00732
Sr12 -0.00045 -0.00094 0.00039
Sr13 0.00073 -0.00192 -0.00369
Sr14 -0.00008 -0.00029 0.00121
Sr15 0.00352 -0.00661 0.00889
Sr16 -0.00068 0.00148 0.00059

Sr6 moved by -0.01500 0.00004 -0.00001
N1 -0.00008 -0.00011 0.00037
N2 -0.02092 0.00941 -0.00209
N3 -0.00141 -0.00117 -0.00010
N4 0.00315 0.00162 0.00089
N5 -0.01188 -0.00069 0.00088
N6 0.00052 0.00146 0.00162
N7 -0.00187 -0.00352 0.00023
N8 0.00087 0.00231 0.00040
As1 0.00031 -0.00020 0.00044
As2 -0.00740 -0.00544 -0.00575
As3 -0.00001 0.00064 0.00035
As4 -0.00960 -0.00643 0.00559
As5 0.00031 0.00038 0.00093
As6 -0.00020 0.00071 -0.00046
As7 -0.00075 -0.00037 0.00065
As8 0.00004 -0.00078 -0.00062
Rb1 -0.00003 0.00016 -0.00012
Rb2 -0.00029 -0.00019 0.00022
Rb3 -0.00016 -0.00002 0.00003
Rb4 0.00032 -0.00025 0.00050
Rb5 -0.00111 0.00229 -0.00269
Rb6 0.00008 -0.00003 0.00023
Rb7 -0.00008 0.00212 0.00422
Rb8 0.00003 -0.00015 0.00027
Rb9 0.00009 -0.00011 -0.00008
Rb10 -0.00046 0.00032 -0.00036
Rb11 -0.00006 -0.00002 0.00003
Rb12 -0.00002 0.00033 0.00022
Rb13 -0.00008 -0.00026 -0.00015
Rb14 0.00009 0.00005 0.00010
Rb15 0.00038 -0.00064 0.00042
Rb16 -0.00006 0.00009 0.00020
Sr1 0.00089 -0.00003 -0.00028
Sr2 0.00543 0.00096 -0.00058
Sr3 -0.00074 -0.00018 -0.00036
Sr4 -0.03408 0.00070 0.00133
Sr5 0.00100 -0.00096 -0.00029
Sr6 0.08909 -0.00484 0.00310
Sr7 -0.00109 0.00046 -0.00044
Sr8 -0.00379 0.00394 0.00063
Sr9 -0.00042 -0.00236 0.00627
Sr10 0.00056 -0.00103 -0.00100
Sr11 -0.00227 -0.00456 -0.00726
Sr12 -0.00082 -0.00107 -0.00044
Sr13 -0.00049 0.00209 0.00465
Sr14 0.00040 -0.00090 0.00025
Sr15 -0.00379 0.00786 -0.01042
Sr16 0.00043 -0.00161 -0.00154

Sr6 moved by 0.00031 0.01500 0.00003
N1 0.00003 -0.00042 0.00022
N2 -0.01004 0.01961 -0.00135
N3 -0.00295 -0.00249 0.00054
N4 0.00292 0.00147 0.00158
N5 0.00081 0.01178 0.00141
N6 -0.00001 0.00002 0.00080
N7 -0.00231 -0.00396 -0.00024
N8 0.00150 0.00243 0.00026
As1 0.00032 -0.00034 0.00030
As2 0.00525 0.00856 0.00367
As3 0.00016 0.00049 0.00014
As4 0.00584 0.01123 -0.00626
As5 -0.00018 0.00085 0.00068
As6 0.00019 -0.00019 -0.00008
As7 -0.00065 -0.00060 0.00072
As8 0.00124 -0.00214 -0.00112
Rb1 0.00002 0.00019 0.00001
Rb2 -0.00029 -0.00011 0.00028
Rb3 -0.00007 -0.00003 -0.00035
Rb4 0.00029 -0.00031 0.00060
Rb5 -0.00226 0.00065 -0.00263
Rb6 0.00009 -0.00002 0.00040
Rb7 -0.00153 0.00021 0.00408
Rb8 0.00003 -0.00015 0.00039
Rb9 0.00004 -0.00006 -0.00030
Rb10 -0.00037 0.00031 -0.00033
Rb11 -0.00011 0.00001 0.00013
Rb12 -0.00009 0.00034 0.00031
Rb13 0.00003 0.00004 -0.00020
Rb14 0.00009 0.00005 0.00007
Rb15 0.00050 -0.00016 0.00024
Rb16 -0.00006 0.00009 0.00021
Sr1 0.00092 -0.00016 -0.00027
Sr2 0.00191 0.02606 0.00283
Sr3 -0.00064 -0.00006 -0.00039
Sr4 0.00011 -0.00547 -0.00112
Sr5 0.00092 -0.00105 -0.00024
Sr6 0.00344 -0.08586 0.00423
Sr7 -0.00110 0.00046 -0.00025
Sr8 -0.00362 0.00419 -0.00004
Sr9 0.00499 0.00291 -0.00685
Sr10 -0.00045 0.00717 -0.00117
Sr11 0.00289 0.00072 0.00674
Sr12 -0.00082 -0.00046 -0.00048
Sr13 -0.00193 0.00086 0.00433
Sr14 0.00028 -0.00051 0.00021
Sr15 -0.00692 0.00457 -0.01055
Sr16 0.00159 -0.00074 -0.00118

Sr6 moved by -0.00031 -0.01500 -0.00003
N1 0.00031 0.00062 -0.00023
N2 0.00839 -0.01881 0.00128
N3 0.00117 0.00227 -0.00215
N4 -0.00121 -0.00130 0.00004
N5 -0.00093 -0.01298 -0.00140
N6 0.00008 0.00118 -0.00074
N7 0.00158 0.00095 -0.00059
N8 -0.00073 0.00059 0.00056
As1 0.00017 0.00043 0.00084
As2 -0.00551 -0.00849 -0.00455
As3 -0.00061 0.00015 0.00070
As4 -0.00574 -0.01214 0.00573
As5 0.00003 -0.00077 0.00016
As6 -0.00005 0.00012 -0.00077
As7 0.00016 0.00066 0.00007
As8 -0.00071 0.00206 0.00031
Rb1 -0.00006 0.00014 -0.00055
Rb2 -0.00028 -0.00031 0.00006
Rb3 -0.00011 0.00008 -0.00015
Rb4 0.00039 -0.00015 -0.00015
Rb5 0.00159 -0.00016 0.00219
Rb6 0.00009 -0.00002 0.00010
Rb7 0.00209 0.00018 -0.00442
Rb8 0.00002 -0.00017 0.00015
Rb9 0.00008 -0.00014 -0.00020
Rb10 -0.00053 0.00046 -0.00022
Rb11 -0.00008 -0.00010 -0.00031
Rb12 0.00015 0.00004 0.00019
Rb13 -0.00009 -0.00043 -0.00031
Rb14 0.00010 0.00004 0.00011
Rb15 0.00040 -0.00062 0.00032
Rb16 -0.00005 0.00011 0.00029
Sr1 -0.00020 -0.00063 0.00048
Sr2 -0.00096 -0.02531 -0.00212
Sr3 -0.00025 -0.00030 -0.00023
Sr4 -0.00077 0.00630 0.00090
Sr5 0.00022 -0.00027 -0.00048
Sr6 -0.00102 0.08519 -0.00415
Sr7 0.00016 -0.00084 -0.00041
Sr8 0.00244 -0.00285 0.00079
Sr9 -0.00370 -0.00095 0.00687
Sr10 0.00092 -0.00743 0.00111
Sr11 -0.00337 -0.00058 -0.00670
Sr12 -0.00046 -0.00156 0.00043
Sr13 0.00219 -0.00066 -0.00337
Sr14 0.00005 -0.00070 0.00125
Sr15 0.00655 -0.00343 0.00903
Sr16 -0.00187 0.00058 0.00023

Sr6 moved by 0.00189 0.00154 0.01480
N1 -0.00003 0.00023 0.00051
N2 0.00077 -0.00002 0.01650
N3 -0.00276 -0.00257 -0.00029
N4 -0.00051 -0.00074 0.00099
N5 0.00260 -0.00030 0.03784
N6 0.00009 0.00186 0.00122
N7 0.00127 0.00011 0.00091
N8 0.00249 0.00359 0.00066
As1 0.00030 0.00001 0.00060
As2 0.00381 0.00328 0.00774
As3 0.00006 -0.00143 -0.00042
As4 -0.00176 -0.00171 0.00659
As5 -0.00005 0.00040 -0.00115
As6 0.00012 0.00061 -0.00032
As7 -0.00058 0.00143 -0.00037
As8 0.00039 -0.00070 -0.00035
Rb1 -0.00001 0.00026 0.00066
Rb2 -0.00028 -0.00019 0.00027
Rb3 -0.00009 -0.00009 0.00065
Rb4 0.00034 0.00005 0.00053
Rb5 0.00274 -0.00351 0.00410
Rb6 0.00008 0.00001 0.00038
Rb7 -0.00414 0.00444 0.00668
Rb8 0.00003 -0.00019 0.00034
Rb9 0.00005 -0.00017 -0.00002
Rb10 -0.00031 0.00020 0.00125
Rb11 -0.00011 0.00007 0.00013
Rb12 -0.00001 -0.00003 0.00034
Rb13 0.00001 0.00012 -0.00027
Rb14 0.00009 0.00003 0.00023
Rb15 0.00046 -0.00073 0.00054
Rb16 -0.00005 0.00012 0.00049
Sr1 0.00028 -0.00042 -0.00038
Sr2 0.00013 0.00662 -0.00454
Sr3 -0.00013 -0.00016 -0.00076
Sr4 0.00171 -0.00022 -0.00765
Sr5 0.00013 -0.00048 -0.00031
Sr6 -0.01327 -0.00372 -0.09956
Sr7 -0.00035 -0.00012 -0.00105
Sr8 -0.00056 0.00181 -0.00007
Sr9 -0.00508 -0.00476 0.00488
Sr10 0.00089 0.00024 -0.00206
Sr11 0.00642 0.00655 0.00919
Sr12 -0.00104 -0.00146 -0.00043
Sr13 -0.00419 0.00437 0.00721
Sr14 0.00053 -0.00107 0.00017
Sr15 0.00990 -0.01063 0.00883
Sr16 -0.00041 -0.00097 -0.00045

Sr6 moved by -0.00189 -0.00154 -0.01480
N1 0.00037 -0.00005 -0.00053
N2 -0.00113 -0.00011 -0.01660
N3 0.00105 0.00239 -0.00133
N4 0.00222 0.00092 0.00063
N5 -0.00258 -0.00096 -0.04166
N6 -0.00004 -0.00070 -0.00117
N7 -0.00202 -0.00312 -0.00175
N8 -0.00174 -0.00058 0.00016
As1 0.00019 0.00006 0.00053
As2 -0.00392 -0.00303 -0.00853
As3 -0.00051 0.00209 0.00126
As4 0.00205 0.00089 -0.00728
As5 -0.00010 -0.00032 0.00201
As6 0.00003 -0.00070 -0.00052
As7 0.00010 -0.00138 0.00118
As8 0.00010 0.00065 -0.00044
Rb1 -0.00003 0.00007 -0.00121
Rb2 -0.00029 -0.00023 0.00007
Rb3 -0.00009 0.00013 -0.00116
Rb4 0.00034 -0.00051 -0.00009
Rb5 -0.00338 0.00391 -0.00453
Rb6 0.00009 -0.00006 0.00012
Rb7 0.00463 -0.00396 -0.00696
Rb8 0.00002 -0.00014 0.00021
Rb9 0.00007 -0.00003 -0.00048
Rb10 -0.00060 0.00058 -0.00184
Rb11 -0.00009 -0.00016 -0.00032
Rb12 0.00008 0.00042 0.00016
Rb13 -0.00007 -0.00051 -0.00024
Rb14 0.00010 0.00006 -0.00005
Rb15 0.00044 -0.00004 0.00002
Rb16 -0.00006 0.00009 0.00000
Sr1 0.00044 -0.00037 0.00059
Sr2 0.00074 -0.00636 0.00511
Sr3 -0.00076 -0.00020 0.00015
Sr4 -0.00232 0.00100 0.00746
Sr5 0.00101 -0.00083 -0.00042
Sr6 0.01395 0.00394 0.10388
Sr7 -0.00060 -0.00025 0.00041
Sr8 -0.00057 -0.00051 0.00081
Sr9 0.00641 0.00682 -0.00487
Sr10 -0.00042 -0.00028 0.00199
Sr11 -0.00700 -0.00659 -0.00926
Sr12 -0.00023 -0.00054 0.00038
Sr13 0.00452 -0.00424 -0.00631
Sr14 -0.00020 -0.00012 0.00129
Sr15 -0.01038 0.01203 -0.01041
Sr16 0.00014 0.00082 -0.00051

Sr9 moved by 0.01500 -0.00004 0.00001
N1 0.00053 0.00127 0.00144
N2 -0.00431 -0.00017 0.00414
N3 0.00302 0.00491 -0.00063
N4 0.01954 0.02075 0.00272
N5 0.01290 0.00191 -0.00101
N6 -0.00014 0.00066 0.00050
N7 0.01140 0.00570 0.00634
N8 -0.00367 -0.00351 0.00036
As1 0.00020 0.00111 0.00024
As2 0.00019 0.00027 0.00051
As3 -0.00005 -0.00035 0.00008
As4 -0.00020 -0.00124 0.00029
As5 0.01372 -0.00896 -0.00905
As6 0.00017 -0.00011 -0.00044
As7 0.01233 -0.00874 0.00776
As8 0.00012 0.00078 -0.00005
Rb1 -0.00001 0.00015 -0.00053
Rb2 -0.00019 -0.00053 0.00047
Rb3 -0.00010 0.00005 -0.00043
Rb4 0.00038 -0.00040 0.00043
Rb5 -0.00034 0.00041 -0.00033
Rb6 0.00006 -0.00005 0.00048
Rb7 0.00023 0.00015 -0.00059
Rb8 -0.00001 -0.00021 0.00061
Rb9 0.00007 -0.00009 -0.00041
Rb10 0.00195 0.00350 0.00618
Rb11 -0.00011 -0.00007 -0.00031
Rb12 0.00221 0.00354 -0.00180
Rb13 -0.00002 -0.00031 -0.00001
Rb14 0.00015 -0.00001 0.00065
Rb15 0.00042 -0.00036 0.00022
Rb16 0.00002 0.00013 0.00042
Sr1 0.00021 -0.00061 -0.00033
Sr2 0.00001 -0.00418 -0.00444
Sr3 -0.00176 -0.00240 -0.00031
Sr4 0.00186 0.00032 0.00213
Sr5 0.00140 -0.00302 -0.00204
Sr6 0.00154 0.00449 -0.00606
Sr7 -0.00029 -0.00037 -0.00074
Sr8 0.00154 -0.00023 -0.00128
Sr9 -0.10398 -0.01989 -0.00546
Sr10 -0.00021 0.00025 -0.00039
Sr11 0.00408 0.00334 0.00116
Sr12 0.00028 -0.00053 -0.00006
Sr13 -0.00461 0.00126 0.00046
Sr14 -0.00043 -0.00008 0.00049
Sr15 0.02954 0.00160 -0.00096
Sr16 0.00034 -0.00012 -0.00045

Sr9 moved by -0.01500 0.00004 -0.00001
N1 -0.00018 -0.00108 -0.00144
N2 0.00401 -0.00001 -0.00423
N3 -0.00475 -0.00509 -0.00097
N4 -0.01762 -0.02024 -0.00109
N5 -0.01376 -0.00407 0.00114
N6 0.00019 0.00053 -0.00044
N7 -0.01119 -0.00765 -0.00664
N8 0.00441 0.00652 0.00047
As1 0.00028 -0.00102 0.00090
As2 -0.00069 -0.00035 -0.00163
As3 -0.00039 0.00099 0.00075
As4 0.00064 0.00061 -0.00113
As5 -0.01337 0.00858 0.00951
As6 -0.00001 0.00004 -0.00039
As7 -0.01312 0.00923 -0.00734
As8 0.00036 -0.00085 -0.00074
Rb1 -0.00003 0.00017 -0.00001
Rb2 -0.00038 0.00011 -0.00013
Rb3 -0.00008 -0.00001 -0.00008
Rb4 0.00030 -0.00006 0.00002
Rb5 -0.00034 0.00004 -0.00012
Rb6 0.00011 0.00000 0.00003
Rb7 0.00034 0.00027 0.00026
Rb8 0.00005 -0.00012 -0.00006
Rb9 0.00005 -0.00011 -0.00009
Rb10 -0.00282 -0.00274 -0.00678
Rb11 -0.00008 -0.00003 0.00013
Rb12 -0.00216 -0.00311 0.00227
Rb13 -0.00005 -0.00008 -0.00050
Rb14 0.00004 0.00010 -0.00047
Rb15 0.00048 -0.00041 0.00034
Rb16 -0.00013 0.00008 0.00008
Sr1 0.00051 -0.00018 0.00053
Sr2 0.00090 0.00458 0.00509
Sr3 0.00085 0.00202 -0.00033
Sr4 -0.00259 0.00043 -0.00229
Sr5 -0.00025 0.00162 0.00131
Sr6 -0.00053 -0.00417 0.00672
Sr7 -0.00066 -0.00001 0.00009
Sr8 -0.00269 0.00157 0.00197
Sr9 0.10481 0.02137 0.00553
Sr10 0.00069 -0.00031 0.00030
Sr11 -0.00458 -0.00330 -0.00109
Sr12 -0.00155 -0.00148 0.00000
Sr13 0.00485 -0.00092 0.00052
Sr14 0.00076 -0.00113 0.00097
Sr15 -0.03004 -0.00032 -0.00042
Sr16 -0.00061 -0.00004 -0.00052

Sr9 moved by 0.00031 0.01500 0.00003
N1 0.00061 -0.00057 0.00060
N2 -0.00069 0.00106 0.00255
N3 -0.00162 0.00013 -0.00033
N4 0.02190 0.01922 0.00248
N5 0.00585 0.01354 -0.00092
N6 -0.00008 0.00026 0.00043
N7 0.00457 0.01284 0.00543
N8 -0.00056 -0.00164 -0.00165
As1 0.00002 -0.00002 0.00040
As2 -0.00005 0.00070 0.00114
As3 -0.00052 -0.00198 -0.00068
As4 -0.00044 -0.00126 0.00041
As5 -0.00761 0.01075 0.00571
As6 0.00020 -0.00030 -0.00028
As7 -0.01011 0.01663 -0.01062
As8 0.00050 0.00048 -0.00011
Rb1 -0.00001 0.00015 -0.00067
Rb2 -0.00034 0.00010 0.00034
Rb3 -0.00009 0.00003 -0.00061
Rb4 0.00029 0.00023 0.00061
Rb5 -0.00036 0.00043 -0.00026
Rb6 0.00010 0.00005 0.00078
Rb7 0.00033 0.00016 -0.00060
Rb8 0.00005 -0.00009 0.00046
Rb9 0.00006 -0.00007 -0.00040
Rb10 0.00287 0.00025 0.00517
Rb11 -0.00008 -0.00007 -0.00027
Rb12 0.00293 0.00131 -0.00135
Rb13 -0.00002 -0.00044 -0.00019
Rb14 0.00004 -0.00002 0.00031
Rb15 0.00044 -0.00031 0.00017
Rb16 -0.00012 0.00010 0.00111
Sr1 0.00021 0.00002 -0.00047
Sr2 -0.00142 -0.00001 0.00270
Sr3 -0.00263 -0.00185 0.00039
Sr4 -0.00169 0.00263 -0.00422
Sr5 0.00464 0.00776 -0.00075
Sr6 0.00385 0.00216 -0.00628
Sr7 -0.00040 0.00035 -0.00087
Sr8 0.00106 -0.00040 -0.00141
Sr9 -0.02263 -0.10603 0.00027
Sr10 -0.00015 0.00041 -0.00038
Sr11 0.00368 0.00439 0.00026
Sr12 -0.00015 -0.00068 0.00004
Sr13 -0.00097 0.02537 0.00127
Sr14 -0.00046 -0.00011 0.00069
Sr15 -0.00131 -0.00504 -0.00024
Sr16 0.00031 -0.00060 -0.00017

Sr9 moved by -0.00031 -0.01500 -0.00003
N1 -0.00025 0.00077 -0.00061
N2 0.00035 -0.00124 -0.00255
N3 -0.00018 -0.00041 -0.00132
N4 -0.01989 -0.01893 -0.00085
N5 -0.00705 -0.01584 0.00113
N6 0.00013 0.00094 -0.00038
N7 -0.00413 -0.01463 -0.00571
N8 0.00138 0.00472 0.00247
As1 0.00047 0.00011 0.00074
As2 -0.00045 -0.00078 -0.00226
As3 0.00011 0.00264 0.00154
As4 0.00088 0.00061 -0.00125
As5 0.00784 -0.01095 -0.00517
As6 -0.00005 0.00024 -0.00057
As7 0.00915 -0.01615 0.01098
As8 -0.00001 -0.00053 -0.00068
Rb1 -0.00003 0.00018 0.00013
Rb2 -0.00023 -0.00052 0.00000
Rb3 -0.00008 0.00001 0.00011
Rb4 0.00040 -0.00068 -0.00017
Rb5 -0.00032 0.00003 -0.00019
Rb6 0.00008 -0.00009 -0.00028
Rb7 0.00024 0.00026 0.00027
Rb8 -0.00001 -0.00024 0.00008
Rb9 0.00006 -0.00013 -0.00009
Rb10 -0.00377 0.00057 -0.00573
Rb11 -0.00011 -0.00002 0.00009
Rb12 -0.00285 -0.00094 0.00184
Rb13 -0.00005 0.00005 -0.00032
Rb14 0.00015 0.00011 -0.00012
Rb15 0.00046 -0.00046 0.00039
Rb16 0.00000 0.00010 -0.00062
Sr1 0.00051 -0.00083 0.00067
Sr2 0.00231 0.00037 -0.00206
Sr3 0.00173 0.00148 -0.00102
Sr4 0.00098 -0.00183 0.00403
Sr5 -0.00344 -0.00880 0.00005
Sr6 -0.00292 -0.00174 0.00695
Sr7 -0.00054 -0.00074 0.00022
Sr8 -0.00222 0.00172 0.00213
Sr9 0.02356 0.10784 -0.00026
Sr10 0.00062 -0.00047 0.00030
Sr11 -0.00423 -0.00435 -0.00020
Sr12 -0.00113 -0.00135 -0.00010
Sr13 0.00126 -0.02563 -0.00036
Sr14 0.00079 -0.00110 0.00077
Sr15 0.00105 0.00621 -0.00125
Sr16 -0.00058 0.00044 -0.00078

Sr9 moved by 0.00189 0.00154 0.01480
N1 0.00040 0.00145 0.00108
N2 0.00169 0.00009 0.00092
N3 -0.00250 -0.00157 0.00006
N4 0.00681 0.00652 0.00043
N5 -0.00131 -0.00504 0.01175
N6 -0.00023 0.00080 0.00055
N7 0.01304 0.01209 0.01181
N8 0.00091 0.00028 -0.00050
As1 0.00013 0.00102 0.00037
As2 -0.00069 0.00017 -0.00445
As3 -0.00019 -0.00053 0.00021
As4 0.00012 0.00009 -0.00038
As5 -0.00761 0.00609 0.00969
As6 0.00015 -0.00007 -0.00031
As7 0.00918 -0.00956 0.01229
As8 0.00043 -0.00048 -0.00045
Rb1 -0.00003 0.00016 -0.00033
Rb2 -0.00020 -0.00044 0.00052
Rb3 -0.00009 0.00002 -0.00024
Rb4 0.00029 -0.00002 0.00042
Rb5 -0.00035 -0.00006 -0.00024
Rb6 0.00012 0.00003 0.00052
Rb7 0.00028 0.00017 -0.00005
Rb8 -0.00001 -0.00021 0.00059
Rb9 0.00006 -0.00011 -0.00027
Rb10 0.00588 0.00495 0.00708
Rb11 -0.00010 -0.00003 -0.00012
Rb12 -0.00323 -0.00275 0.00227
Rb13 -0.00004 0.00000 -0.00015
Rb14 0.00018 -0.00018 0.00101
Rb15 0.00046 -0.00038 0.00030
Rb16 -0.00021 0.00037 0.00121
Sr1 0.00005 -0.00074 -0.00028
Sr2 -0.00243 0.00447 0.00395
Sr3 -0.00082 -0.00128 -0.00025
Sr4 0.00275 -0.00182 0.00175
Sr5 0.00112 -0.00124 -0.00275
Sr6 -0.00529 -0.00578 0.00522
Sr7 -0.00004 -0.00061 -0.00084
Sr8 0.00144 0.00211 -0.00002
Sr9 -0.02024 -0.01238 -0.05121
Sr10 0.00032 0.00007 -0.00039
Sr11 -0.00037 0.00061 -0.00016
Sr12 -0.00051 -0.00084 -0.00030
Sr13 -0.00099 0.00524 -0.00335
Sr14 0.00017 -0.00056 0.00013
Sr15 0.00167 0.00003 -0.00680
Sr16 -0.00019 -0.00018 -0.00028

Sr9 moved by -0.00189 -0.00154 -0.01480
N1 -0.00007 -0.00126 -0.00109
N2 -0.00203 -0.00026 -0.00092
N3 0.00072 0.00129 -0.00169
N4 -0.00507 -0.00632 0.00109
N5 0.00128 0.00391 -0.01188
N6 0.00029 0.00038 -0.00048
N7 -0.01341 -0.01472 -0.01260
N8 -0.00010 0.00280 0.00133
As1 0.00036 -0.00094 0.00077
As2 0.00019 -0.00025 0.00324
As3 -0.00025 0.00116 0.00062
As4 0.00032 -0.00072 -0.00045
As5 0.00770 -0.00617 -0.00892
As6 0.00000 -0.00001 -0.00053
As7 -0.00994 0.01000 -0.01164
As8 0.00006 0.00040 -0.00034
Rb1 -0.00001 0.00017 -0.00021
Rb2 -0.00037 0.00002 -0.00018
Rb3 -0.00009 0.00002 -0.00026
Rb4 0.00040 -0.00043 0.00003
Rb5 -0.00033 0.00051 -0.00021
Rb6 0.00006 -0.00007 -0.00002
Rb7 0.00029 0.00025 -0.00028
Rb8 0.00006 -0.00012 -0.00004
Rb9 0.00006 -0.00010 -0.00023
Rb10 -0.00688 -0.00425 -0.00769
Rb11 -0.00010 -0.00007 -0.00006
Rb12 0.00332 0.00316 -0.00175
Rb13 -0.00002 -0.00038 -0.00036
Rb14 0.00001 0.00028 -0.00083
Rb15 0.00044 -0.00040 0.00026
Rb16 0.00010 -0.00018 -0.00072
Sr1 0.00068 -0.00005 0.00048
Sr2 0.00327 -0.00402 -0.00326
Sr3 -0.00008 0.00094 -0.00038
Sr4 -0.00341 0.00254 -0.00191
Sr5 0.00001 -0.00011 0.00202
Sr6 0.00616 0.00605 -0.00455
Sr7 -0.00091 0.00023 0.00019
Sr8 -0.00253 -0.00071 0.00077
Sr9 0.02113 0.01371 0.05162
Sr10 0.00016 -0.00014 0.00030
Sr11 -0.00009 -0.00055 0.00025
Sr12 -0.00078 -0.00117 0.00025
Sr13 0.00125 -0.00496 0.00434
Sr14 0.00016 -0.00064 0.00132
Sr15 -0.00191 0.00114 0.00530
Sr16 -0.00008 0.00002 -0.00068

Sr10 moved by 0.01500 -0.00004 0.00001
N1 0.00201 -0.00119 -0.00076
N2 -0.00044 0.00133 -0.00089
N3 -0.00012 0.00032 -0.00090
N4 0.00009 -0.00055 0.00087
N5 -0.00082 -0.00048 -0.00157
N6 0.02737 0.01610 0.00432
N7 0.00029 -0.00066 -0.00045
N8 -0.00041 0.00072 0.00049
As1 -0.00027 -0.00023 0.00007
As2 0.00002 0.00068 -0.00020
As3 0.00000 0.00072 -0.00072
As4 0.01228 -0.00938 -0.00773
As5 0.00014 -0.00018 0.00061
As6 0.01319 -0.01175 0.01040
As7 -0.00017 0.00000 0.00033
As8 0.00032 -0.00063 -0.00011
Rb1 -0.00004 0.00014 -0.00043
Rb2 -0.00027 -0.00009 0.00031
Rb3 -0.00002 0.00001 -0.00065
Rb4 0.00032 -0.00034 0.00003
Rb5 0.00058 0.00292 0.00185
Rb6 0.00010 -0.00004 0.00033
Rb7 0.00040 0.00001 -0.00037
Rb8 0.00002 -0.00018 0.00031
Rb9 0.00008 -0.00015 -0.00011
Rb10 -0.00043 0.00033 -0.00020
Rb11 -0.00010 -0.00003 -0.00021
Rb12 0.00005 0.00020 0.00027
Rb13 0.00002 -0.00041 -0.00030
Rb14 0.00010 0.00006 0.00012
Rb15 0.00049 0.00278 -0.00402
Rb16 -0.00005 0.00011 0.00034
Sr1 0.00068 -0.00209 -0.00340
Sr2 0.00014 -0.00023 0.00056
Sr3 -0.00019 0.00067 -0.00006
Sr4 -0.00047 -0.00056 0.00055
Sr5 0.00029 -0.00023 -0.00064
Sr6 0.00013 -0.00054 0.00111
Sr7 0.00160 0.00288 0.00588
Sr8 -0.00011 0.00022 0.00075
Sr9 0.00018 0.00062 0.00020
Sr10 -0.09180 -0.00191 -0.00760
Sr11 0.00192 -0.00152 0.00343
Sr12 0.00368 0.00282 -0.00111
Sr13 -0.00101 0.00060 0.00028
Sr14 -0.00464 -0.00015 0.00049
Sr15 0.00022 0.00031 -0.00047
Sr16 0.03467 -0.00104 -0.00101

Sr10 moved by -0.01500 0.00004 -0.00001
N1 -0.00166 0.00135 0.00076
N2 0.00010 -0.00149 0.00089
N3 -0.00159 -0.00050 -0.00072
N4 0.00163 0.00073 0.00075
N5 0.00078 -0.00069 0.00152
N6 -0.02885 -0.01660 -0.00468
N7 -0.00104 -0.00234 -0.00038
N8 0.00115 0.00229 0.00033
As1 0.00076 0.00030 0.00105
As2 -0.00052 -0.00075 -0.00094
As3 -0.00043 -0.00008 0.00152
As4 -0.01213 0.00916 0.00723
As5 -0.00030 0.00027 0.00023
As6 -0.01262 0.01122 -0.01087
As7 -0.00032 0.00006 0.00046
As8 0.00018 0.00058 -0.00068
Rb1 0.00000 0.00018 -0.00012
Rb2 -0.00030 -0.00032 0.00003
Rb3 -0.00016 0.00003 0.00013
Rb4 0.00037 -0.00012 0.00043
Rb5 -0.00128 -0.00245 -0.00228
Rb6 0.00007 0.00000 0.00017
Rb7 0.00016 0.00040 0.00004
Rb8 0.00003 -0.00015 0.00023
Rb9 0.00004 -0.00005 -0.00038
Rb10 -0.00048 0.00045 -0.00035
Rb11 -0.00009 -0.00006 0.00003
Rb12 0.00001 0.00019 0.00024
Rb13 -0.00008 0.00002 -0.00021
Rb14 0.00010 0.00003 0.00007
Rb15 0.00046 -0.00355 0.00456
Rb16 -0.00007 0.00009 0.00016
Sr1 0.00004 0.00130 0.00357
Sr2 0.00075 0.00059 0.00006
Sr3 -0.00071 -0.00102 -0.00056
Sr4 -0.00023 0.00132 -0.00074
Sr5 0.00085 -0.00108 -0.00009
Sr6 0.00079 0.00086 -0.00045
Sr7 -0.00252 -0.00326 -0.00654
Sr8 -0.00103 0.00109 -0.00002
Sr9 0.00109 0.00138 -0.00015
Sr10 0.09382 0.00354 0.00721
Sr11 -0.00239 0.00159 -0.00336
Sr12 -0.00498 -0.00488 0.00108
Sr13 0.00129 -0.00045 0.00069
Sr14 0.00493 -0.00093 0.00097
Sr15 -0.00054 0.00088 -0.00099
Sr16 -0.03511 0.00087 0.00009

Sr10 moved by 0.00031 0.01500 0.00003
N1 0.00161 -0.00361 -0.00433
N2 0.00029 -0.00087 -0.00004
N3 0.00149 0.00118 -0.00055
N4 0.00095 -0.00005 0.00117
N5 -0.00090 -0.00220 0.00106
N6 0.01635 0.02768 0.00316
N7 -0.00057 -0.00205 -0.00052
N8 -0.00179 -0.00124 -0.00010
As1 -0.00002 -0.00002 -0.00003
As2 -0.00033 -0.00037 -0.00060
As3 -0.00007 0.00167 0.00042
As4 -0.00745 0.01501 0.00840
As5 0.00023 -0.00023 0.00063
As6 -0.01093 0.01571 -0.00863
As7 -0.00018 -0.00068 0.00042
As8 -0.00020 -0.00170 0.00008
Rb1 0.00000 0.00023 -0.00019
Rb2 -0.00030 -0.00026 0.00051
Rb3 -0.00013 -0.00007 0.00003
Rb4 0.00040 -0.00038 -0.00003
Rb5 0.00209 0.00193 0.00252
Rb6 0.00009 -0.00003 0.00020
Rb7 0.00021 0.00064 -0.00003
Rb8 0.00001 -0.00017 0.00045
Rb9 -0.00001 -0.00014 -0.00062
Rb10 -0.00046 0.00036 -0.00041
Rb11 -0.00008 0.00005 -0.00028
Rb12 0.00004 0.00033 0.00030
Rb13 -0.00015 0.00028 -0.00030
Rb14 0.00010 0.00006 0.00017
Rb15 0.00320 0.00167 -0.00557
Rb16 -0.00006 0.00008 0.00015
Sr1 -0.00374 -0.00044 0.00589
Sr2 0.00016 0.00039 0.00055
Sr3 0.00004 0.00104 -0.00012
Sr4 -0.00187 0.00004 -0.00017
Sr5 -0.00006 0.00014 -0.00088
Sr6 0.00151 0.00755 -0.00029
Sr7 0.00415 0.00046 0.00583
Sr8 -0.00017 0.00076 0.00048
Sr9 0.00092 0.00143 0.00006
Sr10 -0.00393 -0.08718 -0.00793
Sr11 -0.00175 0.00127 -0.00291
Sr12 0.00277 0.00338 -0.00032
Sr13 0.00104 0.00163 -0.00066
Sr14 -0.00178 0.02126 0.00327
Sr15 -0.00051 0.00104 -0.00094
Sr16 -0.00015 -0.00561 0.00071

Sr10 moved by -0.00031 -0.01500 -0.00003
N1 -0.00126 0.00386 0.00439
N2 -0.00060 0.00068 0.00004
N3 -0.00323 -0.00136 -0.00107
N4 0.00079 0.00025 0.00045
N5 0.00084 0.00099 -0.00109
N6 -0.01787 -0.02762 -0.00347
N7 -0.00020 -0.00099 -0.00031
N8 0.00255 0.00425 0.00091
As1 0.00051 0.00010 0.00116
As2 -0.00017 0.00029 -0.00053
As3 -0.00036 -0.00102 0.00040
As4 0.00742 -0.01520 -0.00884
As5 -0.00038 0.00031 0.00021
As6 0.01158 -0.01613 0.00818
As7 -0.00030 0.00074 0.00037
As8 0.00071 0.00164 -0.00088
Rb1 -0.00004 0.00010 -0.00035
Rb2 -0.00026 -0.00016 -0.00017
Rb3 -0.00005 0.00011 -0.00053
Rb4 0.00028 -0.00008 0.00048
Rb5 -0.00275 -0.00148 -0.00294
Rb6 0.00008 -0.00002 0.00030
Rb7 0.00035 -0.00022 -0.00030
Rb8 0.00004 -0.00016 0.00009
Rb9 0.00013 -0.00006 0.00012
Rb10 -0.00044 0.00041 -0.00015
Rb11 -0.00011 -0.00014 0.00009
Rb12 0.00002 0.00006 0.00020
Rb13 0.00010 -0.00066 -0.00020
Rb14 0.00009 0.00003 0.00001
Rb15 -0.00232 -0.00242 0.00617
Rb16 -0.00006 0.00012 0.00034
Sr1 0.00450 -0.00032 -0.00571
Sr2 0.00074 -0.00002 0.00007
Sr3 -0.00094 -0.00141 -0.00049
Sr4 0.00113 0.00074 -0.00003
Sr5 0.00122 -0.00147 0.00016
Sr6 -0.00057 -0.00698 0.00094
Sr7 -0.00515 -0.00078 -0.00650
Sr8 -0.00098 0.00056 0.00024
Sr9 0.00037 0.00058 0.00000
Sr10 0.00587 0.08823 0.00741
Sr11 0.00124 -0.00120 0.00295
Sr12 -0.00408 -0.00539 0.00030
Sr13 -0.00075 -0.00146 0.00161
Sr14 0.00215 -0.02287 -0.00185
Sr15 0.00017 0.00016 -0.00053
Sr16 -0.00002 0.00541 -0.00167

Sr10 moved by 0.00189 0.00154 0.01480
N1 0.00074 -0.00360 -0.00153
N2 -0.00054 -0.00051 0.00056
N3 -0.00128 -0.00068 -0.00059
N4 0.00026 -0.00067 0.00115
N5 -0.00043 0.00098 -0.00040
N6 0.00800 0.00850 0.01163
N7 0.00027 -0.00085 -0.00024
N8 0.00083 0.00215 0.00087
As1 0.00027 -0.00046 0.00015
As2 -0.00017 -0.00025 -0.00052
As3 0.00008 0.00099 -0.00460
As4 -0.00630 0.00935 0.00982
As5 -0.00016 0.00019 0.00048
As6 0.01099 -0.00877 0.01133
As7 -0.00025 -0.00018 0.00029
As8 0.00020 0.00019 -0.00014
Rb1 0.00000 0.00019 -0.00018
Rb2 -0.00028 0.00003 0.00045
Rb3 -0.00028 0.00029 0.00042
Rb4 0.00046 -0.00029 0.00000
Rb5 0.00248 0.00409 0.00257
Rb6 0.00010 -0.00002 0.00032
Rb7 0.00021 0.00044 0.00007
Rb8 0.00003 -0.00016 0.00037
Rb9 0.00027 -0.00030 0.00049
Rb10 -0.00043 0.00018 -0.00014
Rb11 -0.00012 -0.00008 0.00002
Rb12 0.00003 0.00024 0.00028
Rb13 0.00006 -0.00039 -0.00020
Rb14 0.00009 0.00006 0.00016
Rb15 -0.00326 -0.00581 0.00473
Rb16 -0.00006 0.00008 0.00037
Sr1 -0.00574 0.00276 0.00528
Sr2 0.00053 0.00030 0.00012
Sr3 0.00004 0.00060 -0.00054
Sr4 -0.00117 0.00062 0.00018
Sr5 0.00005 -0.00004 -0.00069
Sr6 0.00149 -0.00032 -0.00166
Sr7 0.00739 0.00666 0.00864
Sr8 -0.00062 0.00080 0.00030
Sr9 0.00027 0.00068 -0.00021
Sr10 -0.01905 -0.01659 -0.04470
Sr11 0.00319 -0.00298 0.00253
Sr12 0.00136 0.00013 -0.00055
Sr13 -0.00262 -0.00123 0.00284
Sr14 -0.00069 0.00383 -0.00333
Sr15 0.00018 0.00027 -0.00106
Sr16 0.00361 -0.00045 -0.00509

Sr10 moved by -0.00189 -0.00154 -0.01480
N1 -0.00039 0.00384 0.00153
N2 0.00020 0.00034 -0.00056
N3 -0.00043 0.00051 -0.00104
N4 0.00147 0.00086 0.00047
N5 0.00038 -0.00218 0.00034
N6 -0.00812 -0.00749 -0.01148
N7 -0.00103 -0.00217 -0.00059
N8 -0.00009 0.00085 -0.00006
As1 0.00023 0.00055 0.00099
As2 -0.00033 0.00018 -0.00061
As3 -0.00053 -0.00036 0.00548
As4 0.00652 -0.00971 -0.01056
As5 0.00001 -0.00012 0.00036
As6 -0.01052 0.00839 -0.01205
As7 -0.00023 0.00024 0.00051
As8 0.00029 -0.00025 -0.00065
Rb1 -0.00004 0.00014 -0.00036
Rb2 -0.00029 -0.00045 -0.00011
Rb3 0.00010 -0.00024 -0.00091
Rb4 0.00022 -0.00017 0.00046
Rb5 -0.00311 -0.00358 -0.00299
Rb6 0.00008 -0.00002 0.00019
Rb7 0.00035 -0.00002 -0.00041
Rb8 0.00001 -0.00017 0.00017
Rb9 -0.00014 0.00009 -0.00098
Rb10 -0.00047 0.00059 -0.00042
Rb11 -0.00007 -0.00002 -0.00020
Rb12 0.00003 0.00015 0.00023
Rb13 -0.00012 0.00001 -0.00030
Rb14 0.00010 0.00003 0.00002
Rb15 0.00412 0.00498 -0.00419
Rb16 -0.00006 0.00012 0.00013
Sr1 0.00656 -0.00360 -0.00514
Sr2 0.00036 0.00005 0.00051
Sr3 -0.00094 -0.00097 -0.00008
Sr4 0.00045 0.00016 -0.00038
Sr5 0.00110 -0.00128 -0.00003
Sr6 -0.00054 0.00064 0.00233
Sr7 -0.00848 -0.00715 -0.00942
Sr8 -0.00052 0.00051 0.00042
Sr9 0.00100 0.00133 0.00027
Sr10 0.01952 0.01673 0.04436
Sr11 -0.00371 0.00309 -0.00248
Sr12 -0.00262 -0.00213 0.00051
Sr13 0.00292 0.00141 -0.00188
Sr14 0.00101 -0.00494 0.00485
Sr15 -0.00051 0.00092 -0.00039
Sr16 -0.00376 0.00028 0.00414

Sr13 moved by 0.01500 -0.00004 0.00001
N1 0.00056 -0.00141 0.00078
N2 -0.00103 0.00112 0.00028
N3 -0.00002 0.00058 -0.00088
N4 0.00038 -0.00039 0.00072
N5 0.02520 -0.01546 -0.00378
N6 0.00119 0.00019 0.00144
N7 0.00055 -0.00087 -0.00020
N8 -0.00032 0.00067 0.00044
As1 0.00034 -0.00067 0.00020
As2 -0.00004 0.00029 0.00002
As3 0.01367 0.00962 0.00740
As4 0.00079 -0.00077 0.00086
As5 0.01255 0.01084 -0.00818
As6 -0.00024 0.00012 -0.00058
As7 -0.00020 0.00048 0.00015
As8 0.00014 -0.00001 -0.00032
Rb1 -0.00002 0.00017 -0.00034
Rb2 -0.00015 0.00001 0.00039
Rb3 -0.00009 0.00005 -0.00036
Rb4 0.00198 -0.00294 -0.00177
Rb5 -0.00034 0.00033 -0.00006
Rb6 0.00017 0.00002 0.00068
Rb7 0.00030 0.00009 -0.00030
Rb8 0.00000 -0.00014 0.00044
Rb9 0.00004 -0.00010 -0.00036
Rb10 0.00106 -0.00268 0.00335
Rb11 -0.00010 -0.00007 -0.00012
Rb12 0.00012 0.00037 0.00030
Rb13 -0.00006 -0.00020 -0.00026
Rb14 0.00007 0.00005 0.00020
Rb15 0.00043 -0.00032 0.00018
Rb16 0.00000 0.00018 0.00016
Sr1 -0.00035 -0.00021 -0.00064
Sr2 0.00029 -0.00065 0.00012
Sr3 -0.00010 0.00024 -0.00054
Sr4 0.00161 0.00095 0.00149
Sr5 0.00021 -0.00022 -0.00072
Sr6 0.00109 -0.00187 -0.00396
Sr7 -0.00103 0.00157 -0.00072
Sr8 -0.00035 0.00016 0.00064
Sr9 -0.00410 -0.00015 -0.00040
Sr10 -0.00093 0.00088 -0.00279
Sr11 0.03455 -0.00072 -0.00059
Sr12 -0.00016 -0.00057 -0.00019
Sr13 -0.09194 0.00306 0.00866
Sr14 -0.00022 -0.00030 0.00049
Sr15 0.00251 -0.00139 -0.00030
Sr16 0.00197 0.00006 -0.00102

Sr13 moved by -0.01500 0.00004 -0.00001
N1 -0.00022 0.00159 -0.00078
N2 0.00068 -0.00130 -0.00025
N3 -0.00171 -0.00077 -0.00074
N4 0.00134 0.00058 0.00090
N5 -0.02650 0.01575 0.00419
N6 -0.00114 0.00099 -0.00135
N7 -0.00131 -0.00214 -0.00062
N8 0.00108 0.00235 0.00039
As1 0.00014 0.00074 0.00094
As2 -0.00046 -0.00037 -0.00116
As3 -0.01450 -0.00947 -0.00689
As4 -0.00035 0.00012 -0.00170
As5 -0.01224 -0.01028 0.00870
As6 0.00039 -0.00018 -0.00027
As7 -0.00028 -0.00043 0.00063
As8 0.00034 -0.00005 -0.00047
Rb1 -0.00002 0.00016 -0.00020
Rb2 -0.00042 -0.00043 -0.00005
Rb3 -0.00009 0.00000 -0.00014
Rb4 -0.00131 0.00245 0.00220
Rb5 -0.00034 0.00013 -0.00038
Rb6 0.00000 -0.00006 -0.00017
Rb7 0.00027 0.00034 -0.00004
Rb8 0.00004 -0.00019 0.00011
Rb9 0.00008 -0.00010 -0.00013
Rb10 -0.00194 0.00347 -0.00392
Rb11 -0.00010 -0.00003 -0.00006
Rb12 -0.00005 0.00002 0.00021
Rb13 0.00000 -0.00019 -0.00024
Rb14 0.00012 0.00005 -0.00002
Rb15 0.00047 -0.00046 0.00038
Rb16 -0.00012 0.00002 0.00034
Sr1 0.00107 -0.00053 0.00082
Sr2 0.00060 0.00101 0.00050
Sr3 -0.00079 -0.00060 -0.00008
Sr4 -0.00232 -0.00014 -0.00167
Sr5 0.00093 -0.00109 0.00000
Sr6 -0.00012 0.00227 0.00462
Sr7 0.00008 -0.00192 0.00005
Sr8 -0.00079 0.00115 0.00008
Sr9 0.00536 0.00201 0.00046
Sr10 0.00137 -0.00097 0.00272
Sr11 -0.03523 0.00084 0.00069
Sr12 -0.00111 -0.00144 0.00014
Sr13 0.09357 -0.00434 -0.00756
Sr14 0.00054 -0.00090 0.00097
Sr15 -0.00284 0.00261 -0.00116
Sr16 -0.00220 -0.00023 0.00006

Sr13 moved by 0.00031 0.01500 0.00003
N1 -0.00020 -0.00011 0.00023
N2 0.00160 -0.00041 -0.00107
N3 -0.00102 -0.00014 -0.00067
N4 0.00273 0.00178 0.00095
N5 -0.01596 0.02613 0.00336
N6 -0.00081 0.00130 -0.00002
N7 -0.00313 -0.00462 -0.00143
N8 0.00042 0.00147 0.00040
As1 0.00031 -0.00012 0.00078
As2 -0.00078 0.00020 -0.00083
As3 0.00791 0.01404 0.00820
As4 0.00071 -0.00068 -0.00065
As5 0.01104 0.01493 -0.00751
As6 0.00022 0.00030 -0.00127
As7 0.00049 -0.00186 0.00099
As8 0.00027 0.00007 -0.00038
Rb1 -0.00004 0.00016 -0.00018
Rb2 -0.00024 0.00019 0.00018
Rb3 -0.00008 0.00002 -0.00026
Rb4 -0.00215 0.00127 0.00242
Rb5 -0.00025 0.00028 -0.00047
Rb6 0.00021 -0.00007 0.00052
Rb7 0.00025 0.00022 -0.00009
Rb8 0.00001 -0.00009 0.00028
Rb9 0.00006 -0.00009 -0.00023
Rb10 -0.00334 0.00191 -0.00416
Rb11 -0.00009 -0.00006 0.00000
Rb12 0.00009 0.00057 0.00025
Rb13 -0.00003 -0.00023 -0.00023
Rb14 0.00010 0.00012 -0.00015
Rb15 0.00044 -0.00041 0.00043
Rb16 0.00003 0.00007 -0.00017
Sr1 -0.00003 0.00677 -0.00088
Sr2 0.00051 0.00080 0.00062
Sr3 -0.00086 -0.00016 0.00000
Sr4 0.00001 0.00004 0.00285
Sr5 0.00111 -0.00081 -0.00011
Sr6 -0.00154 0.00094 0.00478
Sr7 0.00105 -0.00084 -0.00137
Sr8 -0.00076 0.00068 -0.00011
Sr9 0.00171 0.02667 0.00239
Sr10 0.00073 0.00151 -0.00165
Sr11 -0.00042 -0.00544 0.00033
Sr12 -0.00067 -0.00151 -0.00007
Sr13 0.00234 -0.08935 -0.00670
Sr14 0.00026 -0.00096 0.00049
Sr15 -0.00228 0.00357 0.00013
Sr16 0.00007 0.00196 0.00007

Sr13 moved by -0.00031 -0.01500 -0.00003
N1 0.00056 0.00030 -0.00025
N2 -0.00194 0.00023 0.00111
N3 -0.00071 -0.00005 -0.00095
N4 -0.00101 -0.00158 0.00067
N5 0.01449 -0.02625 -0.00296
N6 0.00087 -0.00010 0.00010
N7 0.00235 0.00158 0.00060
N8 0.00034 0.00156 0.00043
As1 0.00018 0.00020 0.00036
As2 0.00029 -0.00028 -0.00030
As3 -0.00885 -0.01383 -0.00769
As4 -0.00028 0.00003 -0.00020
As5 -0.01065 -0.01447 0.00799
As6 -0.00007 -0.00037 0.00043
As7 -0.00095 0.00191 -0.00019
As8 0.00022 -0.00013 -0.00041
Rb1 0.00000 0.00017 -0.00037
Rb2 -0.00033 -0.00061 0.00016
Rb3 -0.00009 0.00002 -0.00024
Rb4 0.00286 -0.00172 -0.00200
Rb5 -0.00044 0.00018 0.00003
Rb6 -0.00003 0.00003 -0.00001
Rb7 0.00032 0.00020 -0.00025
Rb8 0.00003 -0.00024 0.00026
Rb9 0.00006 -0.00011 -0.00026
Rb10 0.00242 -0.00115 0.00358
Rb11 -0.00010 -0.00003 -0.00018
Rb12 -0.00003 -0.00020 0.00025
Rb13 -0.00004 -0.00015 -0.00027
Rb14 0.00009 -0.00003 0.00034
Rb15 0.00046 -0.00037 0.00013
Rb16 -0.00014 0.00013 0.00068
Sr1 0.00072 -0.00776 0.00109
Sr2 0.00038 -0.00044 0.00000
Sr3 -0.00004 -0.00020 -0.00062
Sr4 -0.00070 0.00078 -0.00304
Sr5 0.00004 -0.00051 -0.00061
Sr6 0.00245 -0.00058 -0.00414
Sr7 -0.00202 0.00047 0.00071
Sr8 -0.00038 0.00062 0.00082
Sr9 -0.00040 -0.02424 -0.00233
Sr10 -0.00028 -0.00160 0.00159
Sr11 0.00006 0.00556 -0.00027
Sr12 -0.00061 -0.00050 0.00002
Sr13 -0.00077 0.08831 0.00787
Sr14 0.00007 -0.00024 0.00098
Sr15 0.00193 -0.00238 -0.00161
Sr16 -0.00032 -0.00217 -0.00103

Sr13 moved by 0.00189 0.00154 0.01480
N1 0.00056 -0.00055 0.00009
N2 0.00070 0.00036 0.00021
N3 -0.00023 0.00046 -0.00084
N4 0.00000 -0.00060 0.00097
N5 -0.00219 0.00426 0.01060
N6 -0.00019 -0.00024 -0.00062
N7 0.00013 -0.00070 -0.00032
N8 -0.00025 0.00086 0.00034
As1 0.00024 -0.00006 0.00063
As2 -0.00036 0.00056 -0.00051
As3 0.00877 0.01015 0.01117
As4 0.00082 -0.00021 -0.00004
As5 -0.00539 -0.00436 0.00794
As6 0.00002 -0.00090 -0.00017
As7 -0.00004 0.00025 0.00058
As8 0.00017 -0.00010 -0.00037
Rb1 -0.00002 0.00015 -0.00044
Rb2 -0.00019 0.00003 0.00037
Rb3 -0.00008 0.00003 -0.00048
Rb4 -0.00206 0.00238 0.00154
Rb5 -0.00027 0.00014 -0.00109
Rb6 0.00045 0.00037 0.00128
Rb7 0.00026 0.00012 -0.00029
Rb8 0.00001 -0.00013 0.00039
Rb9 0.00005 -0.00010 -0.00040
Rb10 0.00301 -0.00400 0.00336
Rb11 -0.00010 -0.00005 -0.00017
Rb12 0.00000 0.00004 0.00032
Rb13 -0.00005 -0.00013 -0.00027
Rb14 0.00011 0.00004 0.00018
Rb15 0.00046 -0.00030 0.00013
Rb16 -0.00044 -0.00027 0.00120
Sr1 -0.00113 -0.00015 -0.00047
Sr2 0.00039 0.00003 0.00040
Sr3 -0.00029 0.00013 -0.00030
Sr4 0.00131 0.00068 0.00303
Sr5 0.00044 -0.00041 -0.00060
Sr6 -0.00381 0.00392 0.00716
Sr7 0.00066 -0.00076 -0.00052
Sr8 -0.00044 0.00036 0.00044
Sr9 0.00012 0.00424 -0.00374
Sr10 -0.00007 -0.00090 0.00197
Sr11 0.00357 0.00058 -0.00469
Sr12 -0.00055 -0.00071 0.00011
Sr13 -0.00309 -0.01564 -0.04057
Sr14 0.00006 -0.00027 0.00091
Sr15 -0.00075 0.00072 -0.00105
Sr16 -0.00037 0.00068 0.00264

Sr13 moved by -0.00189 -0.00154 -0.01480
N1 -0.00022 0.00073 -0.00009
N2 -0.00104 -0.00056 -0.00017
N3 -0.00151 -0.00067 -0.00078
N4 0.00171 0.00078 0.00065
N5 0.00212 -0.00546 -0.01069
N6 0.00025 0.00144 0.00069
N7 -0.00088 -0.00230 -0.00049
N8 0.00102 0.00217 0.00049
As1 0.00025 0.00014 0.00051
As2 -0.00013 -0.00065 -0.00063
As3 -0.00954 -0.00991 -0.01045
As4 -0.00038 -0.00044 -0.00081
As5 0.00530 0.00448 -0.00706
As6 0.00013 0.00084 -0.00068
As7 -0.00045 -0.00018 0.00020
As8 0.00031 0.00004 -0.00042
Rb1 -0.00002 0.00018 -0.00010
Rb2 -0.00038 -0.00045 -0.00003
Rb3 -0.00009 0.00001 -0.00002
Rb4 0.00277 -0.00287 -0.00109
Rb5 -0.00041 0.00032 0.00065
Rb6 -0.00029 -0.00043 -0.00079
Rb7 0.00031 0.00030 -0.00005
Rb8 0.00003 -0.00020 0.00016
Rb9 0.00007 -0.00010 -0.00009
Rb10 -0.00395 0.00483 -0.00391
Rb11 -0.00009 -0.00004 -0.00001
Rb12 0.00006 0.00034 0.00019
Rb13 -0.00002 -0.00025 -0.00023
Rb14 0.00008 0.00006 0.00001
Rb15 0.00044 -0.00047 0.00043
Rb16 0.00033 0.00048 -0.00072
Sr1 0.00185 -0.00061 0.00065
Sr2 0.00050 0.00033 0.00021
Sr3 -0.00060 -0.00049 -0.00032
Sr4 -0.00197 0.00017 -0.00317
Sr5 0.00070 -0.00090 -0.00013
Sr6 0.00466 -0.00346 -0.00645
Sr7 -0.00161 0.00038 -0.00015
Sr8 -0.00071 0.00095 0.00028
Sr9 0.00114 -0.00235 0.00373
Sr10 0.00052 0.00080 -0.00202
Sr11 -0.00394 -0.00049 0.00475
Sr12 -0.00073 -0.00131 -0.00016
Sr13 0.00356 0.01622 0.04158
Sr14 0.00027 -0.00094 0.00055
Sr15 0.00044 0.00046 -0.00043
Sr16 0.00013 -0.00088 -0.00355

Sr14 moved by 0.01500 -0.00004 0.00001
N1 0.01189 0.00123 -0.00168
N2 -0.00004 -0.00106 -0.00088
N3 -0.01889 -0.02146 -0.00185
N4 -0.00278 -0.00329 0.00081
N5 0.00023 -0.00056 -0.00047
N6 0.00100 0.01079 0.00023
N7 0.00270 0.00243 -0.00040
N8 0.02752 0.01898 0.00018
As1 -0.00024 -0.00029 -0.00010
As2 0.00001 -0.00074 -0.00033
As3 0.00023 0.00090 -0.00025
As4 0.00016 0.00049 0.00008
As5 -0.00023 0.00022 0.00038
As6 0.00760 0.00618 0.00523
As7 -0.00019 -0.00026 0.00033
As8 0.00623 0.00198 -0.00210
Rb1 -0.00007 0.00019 -0.00056
Rb2 -0.00024 -0.00013 0.00041
Rb3 -0.00011 0.00003 -0.00050
Rb4 0.00032 -0.00034 0.00028
Rb5 -0.00029 0.00024 -0.00044
Rb6 0.00010 -0.00005 0.00041
Rb7 0.00034 0.00042 -0.00043
Rb8 0.00002 -0.00014 0.00046
Rb9 0.00009 -0.00011 -0.00055
Rb10 -0.00044 0.00034 -0.00023
Rb11 -0.00005 0.00000 -0.00050
Rb12 -0.00003 0.00028 -0.00023
Rb13 0.00075 -0.00253 0.00242
Rb14 0.00010 0.00006 0.00025
Rb15 0.00068 -0.00230 -0.00434
Rb16 -0.00007 0.00009 0.00037
Sr1 0.00155 0.00245 -0.00540
Sr2 0.00051 0.00364 0.00018
Sr3 0.00266 0.00440 0.00693
Sr4 -0.00013 0.00063 0.00022
Sr5 0.00133 -0.00377 -0.00441
Sr6 0.00024 0.00031 0.00071
Sr7 0.00321 -0.00702 0.01019
Sr8 -0.00251 0.00292 0.00125
Sr9 0.00004 0.00039 0.00017
Sr10 -0.00455 -0.00201 -0.00012
Sr11 0.00014 -0.00032 0.00038
Sr12 0.02906 -0.00281 -0.00179
Sr13 -0.00025 0.00018 0.00041
Sr14 -0.07018 -0.00861 -0.00352
Sr15 0.00005 0.00023 0.00001
Sr16 0.00252 -0.00223 -0.00119

Sr14 moved by -0.01500 0.00004 -0.00001
N1 -0.01152 -0.00101 0.00171
N2 -0.00030 0.00087 0.00089
N3 0.01722 0.02119 0.00022
N4 0.00450 0.00347 0.00079
N5 -0.00029 -0.00062 0.00040
N6 -0.00139 -0.00918 -0.00019
N7 -0.00343 -0.00541 -0.00041
N8 -0.02606 -0.01632 0.00062
As1 0.00075 0.00038 0.00123
As2 -0.00051 0.00065 -0.00081
As3 -0.00067 -0.00025 0.00109
As4 0.00028 -0.00114 -0.00092
As5 0.00007 -0.00015 0.00046
As6 -0.00724 -0.00604 -0.00585
As7 -0.00030 0.00031 0.00046
As8 -0.00594 -0.00222 0.00154
Rb1 0.00003 0.00014 0.00002
Rb2 -0.00033 -0.00029 -0.00006
Rb3 -0.00007 0.00001 0.00000
Rb4 0.00036 -0.00012 0.00017
Rb5 -0.00038 0.00022 0.00000
Rb6 0.00008 0.00000 0.00010
Rb7 0.00023 0.00000 0.00010
Rb8 0.00002 -0.00019 0.00008
Rb9 0.00003 -0.00009 0.00006
Rb10 -0.00046 0.00043 -0.00033
Rb11 -0.00015 -0.00009 0.00032
Rb12 0.00009 0.00011 0.00074
Rb13 -0.00084 0.00213 -0.00292
Rb14 0.00009 0.00004 -0.00006
Rb15 0.00024 0.00152 0.00492
Rb16 -0.00005 0.00012 0.00012
Sr1 -0.00088 -0.00323 0.00558
Sr2 0.00039 -0.00321 0.00044
Sr3 -0.00352 -0.00478 -0.00761
Sr4 -0.00059 0.00016 -0.00042
Sr5 -0.00024 0.00244 0.00367
Sr6 0.00072 0.00006 -0.00006
Sr7 -0.00411 0.00669 -0.01091
Sr8 0.00137 -0.00161 -0.00052
Sr9 0.00123 0.00161 -0.00012
Sr10 0.00503 0.00183 0.00001
Sr11 -0.00061 0.00039 -0.00030
Sr12 -0.03051 0.00077 0.00182
Sr13 0.00051 -0.00002 0.00055
Sr14 0.07035 0.00738 0.00462
Sr15 -0.00036 0.00095 -0.00147
Sr16 -0.00283 0.00210 0.00024

Sr14 moved by 0.00031 0.01500 0.00003
N1 0.00179 0.01226 0.00130
N2 -0.00067 -0.00009 0.00008
N3 0.01938 0.02678 -0.00133
N4 0.00452 0.00342 0.00066
N5 -0.00028 -0.00072 0.00035
N6 0.00876 0.00174 0.00047
N7 -0.00399 -0.00454 -0.00021
N8 -0.02140 -0.01566 0.00106
As1 0.00048 0.00074 0.00138
As2 -0.00010 -0.00016 -0.00059
As3 -0.00072 -0.00061 0.00119
As4 0.00088 -0.00241 -0.00131
As5 0.00010 -0.00023 0.00054
As6 0.00509 0.00817 0.00303
As7 0.00000 0.00038 0.00070
As8 0.00281 0.00716 -0.00338
Rb1 -0.00003 0.00022 -0.00008
Rb2 -0.00024 -0.00025 -0.00026
Rb3 -0.00009 0.00008 0.00023
Rb4 0.00031 -0.00011 0.00015
Rb5 -0.00033 0.00068 0.00009
Rb6 0.00008 -0.00002 -0.00005
Rb7 0.00030 0.00041 0.00005
Rb8 0.00003 -0.00018 -0.00009
Rb9 0.00009 -0.00011 0.00042
Rb10 -0.00047 0.00046 -0.00036
Rb11 -0.00007 -0.00009 0.00019
Rb12 0.00009 -0.00002 0.00068
Rb13 -0.00245 0.00021 -0.00278
Rb14 0.00009 0.00003 -0.00005
Rb15 -0.00122 -0.00050 0.00493
Rb16 -0.00004 0.00012 0.00013
Sr1 0.00467 0.00279 -0.00824
Sr2 -0.00080 0.00832 0.00013
Sr3 0.00139 -0.00051 0.00513
Sr4 -0.00064 0.00050 -0.00045
Sr5 -0.00271 0.00033 0.00330
Sr6 0.00078 0.00028 -0.00020
Sr7 -0.00763 0.00380 -0.01112
Sr8 0.00179 -0.00160 0.00069
Sr9 0.00115 0.00148 -0.00005
Sr10 0.00058 0.02218 0.00208
Sr11 -0.00051 0.00048 -0.00029
Sr12 0.00096 -0.00669 -0.00018
Sr13 0.00042 -0.00029 0.00082
Sr14 -0.00954 -0.07165 0.00316
Sr15 -0.00051 0.00052 -0.00148
Sr16 -0.00210 0.00291 -0.00041

Sr14 moved by -0.00031 -0.01500 -0.00003
N1 -0.00147 -0.01208 -0.00128
N2 0.00035 -0.00010 -0.00006
N3 -0.02076 -0.02768 -0.00032
N4 -0.00280 -0.00323 0.00096
N5 0.00022 -0.00047 -0.00041
N6 -0.00912 -0.00001 -0.00045
N7 0.00325 0.00151 -0.00061
N8 0.02226 0.01863 -0.00026
As1 0.00001 -0.00065 -0.00025
As2 -0.00041 0.00007 -0.00055
As3 0.00027 0.00126 -0.00035
As4 -0.00041 0.00175 0.00045
As5 -0.00025 0.00030 0.00031
As6 -0.00465 -0.00801 -0.00358
As7 -0.00049 -0.00033 0.00008
As8 -0.00250 -0.00734 0.00276
Rb1 -0.00001 0.00011 -0.00046
Rb2 -0.00033 -0.00017 0.00060
Rb3 -0.00008 -0.00004 -0.00073
Rb4 0.00037 -0.00035 0.00029
Rb5 -0.00035 -0.00022 -0.00053
Rb6 0.00009 -0.00003 0.00055
Rb7 0.00027 0.00001 -0.00038
Rb8 0.00001 -0.00015 0.00064
Rb9 0.00003 -0.00009 -0.00091
Rb10 -0.00043 0.00031 -0.00020
Rb11 -0.00012 0.00000 -0.00037
Rb12 -0.00003 0.00041 -0.00017
Rb13 0.00240 -0.00057 0.00228
Rb14 0.00010 0.00006 0.00024
Rb15 0.00212 -0.00031 -0.00436
Rb16 -0.00008 0.00008 0.00036
Sr1 -0.00392 -0.00363 0.00839
Sr2 0.00169 -0.00820 0.00051
Sr3 -0.00228 0.00020 -0.00578
Sr4 -0.00008 0.00030 0.00024
Sr5 0.00387 -0.00160 -0.00403
Sr6 0.00018 0.00009 0.00085
Sr7 0.00662 -0.00422 0.01038
Sr8 -0.00295 0.00292 0.00002
Sr9 0.00012 0.00054 0.00010
Sr10 -0.00012 -0.02185 -0.00210
Sr11 0.00004 -0.00040 0.00038
Sr12 -0.00218 0.00467 0.00012
Sr13 -0.00016 0.00045 0.00014
Sr14 0.00975 0.07044 -0.00201
Sr15 0.00020 0.00068 0.00002
Sr16 0.00178 -0.00304 -0.00052

Sr14 moved by 0.00189 0.00154 0.01480
N1 0.00356 -0.00057 0.03232
N2 -0.00030 0.00136 0.00105
N3 0.00117 0.00365 0.00304
N4 -0.00094 -0.00180 0.00278
N5 -0.00041 -0.00017 0.00051
N6 0.00008 0.00155 0.01427
N7 0.00062 0.00043 0.00012
N8 -0.00205 -0.00051 0.00492
As1 0.00043 0.00017 -0.00083
As2 -0.00031 0.00126 -0.00047
As3 -0.00051 0.00181 -0.00030
As4 0.00024 -0.00099 -0.00035
As5 -0.00002 0.00024 0.00064
As6 0.00411 0.00291 0.00762
As7 -0.00039 -0.00154 -0.00003
As8 0.00063 0.00116 0.00385
Rb1 -0.00002 0.00005 0.00012
Rb2 -0.00017 -0.00032 0.00183
Rb3 -0.00008 0.00011 0.00008
Rb4 0.00032 -0.00050 0.00045
Rb5 -0.00031 0.00059 -0.00010
Rb6 0.00008 -0.00005 0.00035
Rb7 0.00031 -0.00015 0.00019
Rb8 0.00003 -0.00016 0.00041
Rb9 0.00007 -0.00001 0.00087
Rb10 -0.00043 0.00037 -0.00027
Rb11 -0.00007 -0.00014 0.00100
Rb12 -0.00008 0.00054 0.00037
Rb13 0.00393 -0.00486 0.00449
Rb14 0.00008 0.00008 0.00012
Rb15 -0.00369 0.00374 0.00712
Rb16 -0.00006 0.00010 0.00023
Sr1 -0.00509 -0.00581 0.00566
Sr2 0.00012 -0.00084 -0.00151
Sr3 0.00584 0.00654 0.00712
Sr4 -0.00074 -0.00001 -0.00045
Sr5 -0.00644 0.00611 0.00541
Sr6 0.00095 -0.00031 -0.00025
Sr7 0.00867 -0.01041 0.00924
Sr8 0.00074 -0.00171 -0.00092
Sr9 0.00038 0.00094 -0.00052
Sr10 -0.00055 0.00450 -0.00418
Sr11 0.00003 -0.00017 -0.00029
Sr12 0.00299 -0.00129 -0.00633
Sr13 -0.00012 -0.00018 0.00074
Sr14 -0.01357 -0.00631 -0.09790
Sr15 0.00055 -0.00021 -0.00119
Sr16 0.00043 0.00080 -0.00102

Sr14 moved by -0.00189 -0.00154 -0.01480
N1 -0.00324 0.00097 -0.03572
N2 -0.00004 -0.00154 -0.00105
N3 -0.00277 -0.00369 -0.00466
N4 0.00273 0.00205 -0.00119
N5 0.00035 -0.00101 -0.00058
N6 -0.00006 -0.00031 -0.01424
N7 -0.00142 -0.00350 -0.00095
N8 0.00260 0.00345 -0.00411
As1 0.00007 -0.00010 0.00199
As2 -0.00019 -0.00134 -0.00067
As3 0.00007 -0.00119 0.00114
As4 0.00020 0.00035 -0.00049
As5 -0.00013 -0.00016 0.00020
As6 -0.00360 -0.00264 -0.00811
As7 -0.00010 0.00163 0.00083
As8 -0.00028 -0.00135 -0.00448
Rb1 -0.00002 0.00028 -0.00066
Rb2 -0.00040 -0.00010 -0.00153
Rb3 -0.00009 -0.00007 -0.00058
Rb4 0.00036 0.00005 0.00000
Rb5 -0.00037 -0.00014 -0.00035
Rb6 0.00009 0.00001 0.00015
Rb7 0.00026 0.00057 -0.00053
Rb8 0.00001 -0.00017 0.00012
Rb9 0.00005 -0.00019 -0.00137
Rb10 -0.00047 0.00041 -0.00028
Rb11 -0.00012 0.00005 -0.00118
Rb12 0.00014 -0.00016 0.00014
Rb13 -0.00394 0.00440 -0.00498
Rb14 0.00011 0.00001 0.00006
Rb15 0.00452 -0.00446 -0.00650
Rb16 -0.00006 0.00010 0.00027
Sr1 0.00588 0.00510 -0.00550
Sr2 0.00076 0.00124 0.00213
Sr3 -0.00685 -0.00702 -0.00786
Sr4 0.00001 0.00079 0.00025
Sr5 0.00773 -0.00753 -0.00623
Sr6 0.00000 0.00068 0.00090
Sr7 -0.00976 0.01022 -0.01002
Sr8 -0.00187 0.00302 0.00166
Sr9 0.00090 0.00106 0.00058
Sr10 0.00103 -0.00463 0.00406
Sr11 -0.00051 0.00024 0.00038
Sr12 -0.00418 -0.00071 0.00628
Sr13 0.00039 0.00034 0.00023
Sr14 0.01375 0.00455 0.10269
Sr15 -0.00088 0.00141 -0.00027
Sr16 -0.00069 -0.00097 0.00005
```

### The stretched cell

Its vectors, as rows in Å, are:

```
 7.6799  -0.0220   0.0034
 0.3162  15.3788   0.0352
 2.1051   1.7117  16.5927
```

It returned this stress in GPa, positive in tension:

```
0.1369  0.0001  0.0000
0.0001  0.1367  0.0000
0.0000  0.0000  0.1350
```

So its pressure is -0.1360 GPa from the relaxed cell's -0.0001, at a volume +1.20% from it. The largest force left on an atom is 1.2 meV/Å. Its displaced cells returned these forces in eV/Å, with the shifts in Å:

```
at rest
N1 0.00020 -0.00004 -0.00002
N2 -0.00020 0.00004 0.00002
N3 -0.00047 0.00020 -0.00080
N4 0.00047 -0.00020 0.00080
N5 -0.00004 -0.00049 -0.00012
N6 0.00004 0.00049 0.00012
N7 -0.00003 -0.00116 -0.00037
N8 0.00003 0.00116 0.00037
As1 0.00025 -0.00012 0.00067
As2 -0.00025 0.00012 -0.00067
As3 -0.00027 0.00030 0.00049
As4 0.00027 -0.00030 -0.00049
As5 -0.00007 0.00016 0.00046
As6 0.00007 -0.00016 -0.00046
As7 -0.00021 0.00007 0.00051
As8 0.00021 -0.00007 -0.00051
Rb1 -0.00002 0.00015 -0.00023
Rb2 -0.00028 -0.00018 0.00012
Rb3 -0.00010 0.00001 -0.00020
Rb4 0.00034 -0.00020 0.00022
Rb5 -0.00034 0.00020 -0.00022
Rb6 0.00010 -0.00001 0.00020
Rb7 0.00028 0.00018 -0.00012
Rb8 0.00002 -0.00015 0.00023
Rb9 0.00006 -0.00007 -0.00023
Rb10 -0.00046 0.00037 -0.00032
Rb11 -0.00010 -0.00005 -0.00004
Rb12 0.00005 0.00019 0.00017
Rb13 -0.00005 -0.00019 -0.00017
Rb14 0.00010 0.00005 0.00004
Rb15 0.00046 -0.00037 0.00032
Rb16 -0.00006 0.00007 0.00023
Sr1 0.00040 -0.00023 0.00005
Sr2 0.00038 0.00008 0.00037
Sr3 -0.00038 -0.00008 -0.00037
Sr4 -0.00040 0.00023 -0.00005
Sr5 0.00044 -0.00052 -0.00059
Sr6 0.00052 0.00008 0.00048
Sr7 -0.00052 -0.00008 -0.00048
Sr8 -0.00044 0.00052 0.00059
Sr9 0.00059 0.00086 -0.00002
Sr10 0.00032 0.00004 -0.00003
Sr11 -0.00032 -0.00004 0.00003
Sr12 -0.00059 -0.00086 0.00002
Sr13 0.00021 -0.00002 0.00054
Sr14 0.00006 -0.00049 0.00088
Sr15 -0.00006 0.00049 -0.00088
Sr16 -0.00021 0.00002 -0.00054

N1 moved by 0.01500 -0.00004 0.00001
N1 -0.09841 -0.00081 0.00384
N2 -0.00021 0.00045 0.00039
N3 0.00873 0.00734 0.00048
N4 0.00596 0.00335 -0.00112
N5 0.00020 -0.00013 -0.00005
N6 0.00061 -0.00653 -0.01052
N7 0.00147 -0.00232 0.00113
N8 -0.00720 -0.00907 0.00444
As1 0.01501 -0.00127 0.00153
As2 -0.00041 0.00061 -0.00063
As3 -0.00568 0.00044 0.00107
As4 0.00040 -0.00126 -0.00066
As5 -0.00030 0.00042 0.00049
As6 -0.00003 -0.00043 -0.00070
As7 -0.00500 0.00166 0.00142
As8 -0.00011 0.00057 -0.00150
Rb1 -0.00001 0.00015 -0.00008
Rb2 0.00304 0.00002 -0.00027
Rb3 -0.00010 0.00002 0.00001
Rb4 -0.00007 -0.00021 0.00022
Rb5 -0.00034 0.00032 -0.00010
Rb6 0.00001 0.00002 0.00010
Rb7 0.00027 0.00013 0.00002
Rb8 0.00015 -0.00016 0.00006
Rb9 0.00006 -0.00006 0.00007
Rb10 -0.00057 0.00031 -0.00039
Rb11 -0.00011 -0.00009 0.00021
Rb12 -0.00051 0.00027 0.00045
Rb13 -0.00011 -0.00018 0.00026
Rb14 0.00001 0.00004 -0.00020
Rb15 0.00055 -0.00040 0.00097
Rb16 -0.00002 0.00006 0.00012
Sr1 0.02721 0.01694 -0.00204
Sr2 -0.00037 -0.00109 0.00052
Sr3 0.01169 0.00335 0.00332
Sr4 -0.00066 -0.00001 -0.00028
Sr5 0.01516 -0.00674 -0.00684
Sr6 0.00077 -0.00008 0.00026
Sr7 0.01852 -0.00837 -0.00107
Sr8 0.00126 -0.00128 -0.00019
Sr9 0.00093 0.00123 0.00013
Sr10 0.00217 0.00147 0.00017
Sr11 -0.00061 0.00029 -0.00032
Sr12 -0.00465 -0.00130 0.00240
Sr13 0.00057 -0.00035 0.00093
Sr14 0.01176 0.00085 0.00267
Sr15 0.00007 0.00000 -0.00096
Sr16 -0.00108 0.00181 0.00024

N1 moved by -0.01500 0.00004 -0.00001
N1 0.09880 0.00017 -0.00292
N2 -0.00020 -0.00036 -0.00035
N3 -0.00973 -0.00692 -0.00208
N4 -0.00515 -0.00384 0.00276
N5 -0.00028 -0.00086 -0.00019
N6 -0.00044 0.00748 0.01080
N7 -0.00143 0.00004 -0.00187
N8 0.00727 0.01141 -0.00369
As1 -0.01452 0.00103 -0.00020
As2 -0.00009 -0.00036 -0.00071
As3 0.00513 0.00012 -0.00009
As4 0.00015 0.00065 -0.00032
As5 0.00015 -0.00011 0.00043
As6 0.00016 0.00010 -0.00022
As7 0.00460 -0.00150 -0.00040
As8 0.00055 -0.00069 0.00047
Rb1 -0.00002 0.00014 -0.00038
Rb2 -0.00360 -0.00038 0.00049
Rb3 -0.00010 0.00000 -0.00041
Rb4 0.00075 -0.00020 0.00024
Rb5 -0.00034 0.00008 -0.00034
Rb6 0.00019 -0.00004 0.00029
Rb7 0.00029 0.00022 -0.00025
Rb8 -0.00012 -0.00013 0.00041
Rb9 0.00005 -0.00008 -0.00053
Rb10 -0.00035 0.00043 -0.00024
Rb11 -0.00009 0.00000 -0.00029
Rb12 0.00060 0.00012 -0.00011
Rb13 0.00001 -0.00021 -0.00060
Rb14 0.00019 0.00005 0.00028
Rb15 0.00036 -0.00034 -0.00033
Rb16 -0.00009 0.00008 0.00035
Sr1 -0.02522 -0.01595 0.00185
Sr2 0.00115 0.00126 0.00021
Sr3 -0.01337 -0.00456 -0.00437
Sr4 -0.00016 0.00046 0.00018
Sr5 -0.01348 0.00471 0.00545
Sr6 0.00028 0.00023 0.00070
Sr7 -0.02055 0.00940 0.00003
Sr8 -0.00216 0.00234 0.00137
Sr9 0.00024 0.00050 -0.00018
Sr10 -0.00153 -0.00137 -0.00023
Sr11 -0.00003 -0.00038 0.00038
Sr12 0.00345 -0.00043 -0.00243
Sr13 -0.00015 0.00029 0.00016
Sr14 -0.01164 -0.00183 -0.00096
Sr15 -0.00020 0.00098 -0.00080
Sr16 0.00067 -0.00177 -0.00134

N1 moved by 0.00031 0.01500 0.00003
N1 -0.00280 -0.09944 -0.00150
N2 0.00020 -0.00021 -0.00035
N3 -0.01166 -0.00663 -0.00478
N4 0.00978 0.01148 -0.00376
N5 0.00023 0.00108 -0.00066
N6 -0.00615 0.00158 0.01017
N7 -0.00799 -0.00659 -0.00158
N8 0.00759 0.00997 -0.00160
As1 0.00206 -0.01124 -0.00120
As2 -0.00027 0.00002 -0.00024
As3 -0.00093 0.00835 -0.00407
As4 0.00003 0.00010 0.00020
As5 -0.00026 0.00093 -0.00011
As6 -0.00030 -0.00061 0.00062
As7 -0.00003 0.00685 0.00354
As8 0.00070 -0.00031 -0.00027
Rb1 -0.00003 0.00015 -0.00053
Rb2 -0.00010 0.00397 0.00093
Rb3 -0.00009 -0.00001 -0.00062
Rb4 0.00026 -0.00070 0.00115
Rb5 -0.00030 0.00008 -0.00064
Rb6 0.00010 0.00004 0.00112
Rb7 0.00030 0.00009 -0.00042
Rb8 0.00003 -0.00018 0.00056
Rb9 0.00005 -0.00006 -0.00060
Rb10 -0.00046 -0.00050 -0.00007
Rb11 -0.00009 -0.00003 -0.00026
Rb12 0.00010 -0.00021 -0.00036
Rb13 0.00017 -0.00024 -0.00045
Rb14 0.00008 0.00017 -0.00027
Rb15 0.00037 -0.00014 -0.00025
Rb16 -0.00007 -0.00008 0.00045
Sr1 0.01749 0.02758 -0.00173
Sr2 0.00100 0.00000 0.00065
Sr3 0.00282 0.01295 0.00404
Sr4 -0.00055 -0.00002 0.00017
Sr5 -0.00274 0.01344 0.00648
Sr6 0.00068 -0.00038 0.00065
Sr7 -0.00868 0.01890 -0.00137
Sr8 -0.00189 0.00217 -0.00005
Sr9 0.00178 0.00022 0.00125
Sr10 -0.00093 -0.00366 -0.00322
Sr11 0.00107 -0.00078 -0.00051
Sr12 -0.00073 0.00022 0.00011
Sr13 -0.00129 -0.00015 0.00005
Sr14 0.00144 0.01165 -0.00122
Sr15 -0.00102 0.00054 0.00069
Sr16 0.00103 -0.00038 -0.00014

N1 moved by -0.00031 -0.01500 -0.00003
N1 0.00279 0.09886 0.00240
N2 -0.00061 0.00026 0.00040
N3 0.01067 0.00700 0.00319
N4 -0.00888 -0.01195 0.00539
N5 -0.00030 -0.00210 0.00043
N6 0.00626 -0.00063 -0.00990
N7 0.00798 0.00432 0.00084
N8 -0.00752 -0.00755 0.00234
As1 -0.00157 0.01100 0.00253
As2 -0.00023 0.00020 -0.00110
As3 0.00038 -0.00775 0.00506
As4 0.00051 -0.00072 -0.00121
As5 0.00011 -0.00064 0.00105
As6 0.00043 0.00029 -0.00157
As7 -0.00038 -0.00671 -0.00253
As8 -0.00026 0.00020 -0.00076
Rb1 0.00000 0.00015 0.00007
Rb2 -0.00046 -0.00433 -0.00071
Rb3 -0.00011 0.00003 0.00024
Rb4 0.00041 0.00030 -0.00071
Rb5 -0.00038 0.00033 0.00022
Rb6 0.00010 -0.00005 -0.00073
Rb7 0.00026 0.00027 0.00019
Rb8 0.00000 -0.00012 -0.00010
Rb9 0.00006 -0.00008 0.00014
Rb10 -0.00046 0.00124 -0.00057
Rb11 -0.00011 -0.00006 0.00018
Rb12 -0.00001 0.00060 0.00070
Rb13 -0.00026 -0.00015 0.00012
Rb14 0.00012 -0.00008 0.00035
Rb15 0.00054 -0.00061 0.00090
Rb16 -0.00004 0.00022 0.00002
Sr1 -0.01511 -0.02677 0.00153
Sr2 -0.00022 0.00020 0.00005
Sr3 -0.00456 -0.01386 -0.00501
Sr4 -0.00025 0.00050 -0.00028
Sr5 0.00465 -0.01539 -0.00787
Sr6 0.00036 0.00055 0.00031
Sr7 0.00647 -0.01816 0.00034
Sr8 0.00099 -0.00111 0.00122
Sr9 -0.00061 0.00152 -0.00130
Sr10 0.00157 0.00372 0.00313
Sr11 -0.00169 0.00071 0.00056
Sr12 -0.00048 -0.00198 -0.00008
Sr13 0.00169 0.00011 0.00101
Sr14 -0.00131 -0.01264 0.00295
Sr15 0.00089 0.00045 -0.00246
Sr16 -0.00144 0.00040 -0.00095

N1 moved by 0.00188 0.00153 0.01480
N1 -0.00870 -0.01177 -0.08343
N2 0.00021 -0.00031 -0.00044
N3 0.01393 0.00867 -0.00096
N4 0.00884 0.01057 -0.00241
N5 -0.00003 -0.00055 -0.00108
N6 -0.00929 0.00874 0.00122
N7 -0.00754 -0.00652 -0.00060
N8 -0.00929 -0.01347 0.00048
As1 0.00153 -0.00146 0.00132
As2 -0.00051 0.00025 -0.00086
As3 -0.00030 -0.00339 0.00005
As4 0.00041 0.00091 -0.00039
As5 -0.00006 0.00024 0.00036
As6 0.00274 0.00274 0.00248
As7 -0.00086 0.00556 0.00157
As8 -0.00309 -0.00348 0.00150
Rb1 0.00000 0.00021 -0.00026
Rb2 -0.00032 0.00072 -0.00348
Rb3 -0.00012 -0.00004 -0.00029
Rb4 0.00026 0.00028 -0.00002
Rb5 -0.00032 -0.00013 -0.00030
Rb6 0.00012 0.00021 -0.00039
Rb7 0.00021 0.00035 -0.00016
Rb8 -0.00001 -0.00020 -0.00075
Rb9 0.00007 -0.00006 -0.00048
Rb10 -0.00050 0.00046 -0.00059
Rb11 -0.00013 -0.00007 -0.00028
Rb12 -0.00014 -0.00011 0.00031
Rb13 -0.00066 0.00074 -0.00053
Rb14 0.00009 -0.00017 -0.00060
Rb15 0.00083 -0.00077 -0.00112
Rb16 -0.00004 0.00007 -0.00002
Sr1 0.00118 0.00203 0.01035
Sr2 -0.00142 -0.00030 0.00128
Sr3 0.00188 0.00195 0.01330
Sr4 -0.00016 0.00049 0.00006
Sr5 0.00245 -0.00092 0.00991
Sr6 0.00021 0.00023 0.00101
Sr7 0.00300 -0.00054 0.01575
Sr8 0.00191 -0.00150 0.00034
Sr9 0.00217 0.00140 0.00097
Sr10 -0.00032 -0.00439 -0.00128
Sr11 -0.00108 -0.00007 0.00060
Sr12 0.00296 0.00161 0.00052
Sr13 0.00088 0.00012 0.00052
Sr14 -0.00001 0.00206 0.03655
Sr15 -0.00103 0.00053 0.00044
Sr16 0.00006 -0.00089 -0.00015

N1 moved by -0.00188 -0.00153 -0.01480
N1 0.00941 0.01221 0.08023
N2 -0.00060 0.00038 0.00048
N3 -0.01479 -0.00822 -0.00066
N4 -0.00786 -0.01090 0.00400
N5 -0.00005 -0.00044 0.00085
N6 0.00930 -0.00771 -0.00107
N7 0.00741 0.00415 -0.00017
N8 0.00929 0.01571 0.00025
As1 -0.00104 0.00124 0.00010
As2 0.00001 -0.00001 -0.00048
As3 -0.00024 0.00397 0.00098
As4 0.00013 -0.00150 -0.00060
As5 -0.00009 0.00007 0.00055
As6 -0.00256 -0.00300 -0.00336
As7 0.00044 -0.00542 -0.00051
As8 0.00344 0.00330 -0.00249
Rb1 -0.00003 0.00008 -0.00021
Rb2 -0.00025 -0.00106 0.00343
Rb3 -0.00008 0.00006 -0.00011
Rb4 0.00043 -0.00068 0.00045
Rb5 -0.00036 0.00053 -0.00014
Rb6 0.00008 -0.00024 0.00078
Rb7 0.00034 0.00001 -0.00007
Rb8 0.00005 -0.00009 0.00122
Rb9 0.00004 -0.00008 0.00001
Rb10 -0.00042 0.00028 -0.00004
Rb11 -0.00007 -0.00002 0.00019
Rb12 0.00023 0.00048 0.00002
Rb13 0.00055 -0.00109 0.00017
Rb14 0.00011 0.00027 0.00068
Rb15 0.00010 0.00001 0.00173
Rb16 -0.00007 0.00007 0.00048
Sr1 -0.00049 -0.00262 -0.01025
Sr2 0.00218 0.00048 -0.00054
Sr3 -0.00282 -0.00229 -0.01400
Sr4 -0.00065 -0.00003 -0.00016
Sr5 -0.00158 -0.00010 -0.01102
Sr6 0.00083 -0.00007 -0.00005
Sr7 -0.00395 0.00030 -0.01674
Sr8 -0.00279 0.00255 0.00084
Sr9 -0.00099 0.00033 -0.00101
Sr10 0.00097 0.00443 0.00122
Sr11 0.00044 0.00000 -0.00053
Sr12 -0.00415 -0.00333 -0.00046
Sr13 -0.00046 -0.00016 0.00056
Sr14 0.00018 -0.00323 -0.03144
Sr15 0.00090 0.00045 -0.00220
Sr16 -0.00048 0.00093 -0.00093

N3 moved by 0.01500 -0.00004 0.00001
N1 0.00943 -0.01139 0.01452
N2 0.00533 0.00920 0.00683
N3 -0.50122 -0.40500 0.01223
N4 0.03969 0.02867 -0.00972
N5 -0.00079 0.00008 0.00154
N6 0.00229 -0.00865 0.00231
N7 -0.03351 -0.01233 0.01750
N8 0.43403 0.38136 0.00027
As1 -0.00162 -0.00079 0.00369
As2 -0.00205 0.00837 -0.00380
As3 -0.00071 -0.00185 0.00175
As4 0.00044 -0.00038 -0.00113
As5 0.00013 -0.00022 0.00070
As6 -0.00036 -0.00899 -0.00454
As7 0.00270 0.00304 0.00460
As8 0.00331 -0.00072 -0.00805
Rb1 -0.00003 -0.00002 0.00148
Rb2 -0.00029 -0.00004 -0.00137
Rb3 -0.00009 0.00005 0.00097
Rb4 0.00035 0.00033 -0.00028
Rb5 -0.00042 0.00044 0.00047
Rb6 0.00011 0.00005 -0.00068
Rb7 0.00009 -0.00086 0.00167
Rb8 -0.00001 -0.00018 -0.00095
Rb9 0.00004 0.00006 0.00160
Rb10 -0.00046 0.00025 -0.00068
Rb11 -0.00009 -0.00012 0.00239
Rb12 0.00039 -0.00032 0.00129
Rb13 -0.00003 0.00067 0.01172
Rb14 0.00013 0.00001 -0.00101
Rb15 0.00042 0.00059 0.00211
Rb16 -0.00005 0.00006 -0.00046
Sr1 0.00244 0.00582 -0.00316
Sr2 0.01098 0.00257 -0.01127
Sr3 -0.01163 -0.00612 -0.00213
Sr4 -0.00054 -0.00142 -0.00167
Sr5 0.00595 -0.00208 -0.03562
Sr6 0.00110 -0.00198 -0.00130
Sr7 -0.00284 0.00207 -0.00178
Sr8 0.03625 -0.02864 0.00181
Sr9 0.00440 0.00020 -0.00199
Sr10 0.00106 0.00241 -0.00081
Sr11 -0.00108 -0.00001 -0.00048
Sr12 0.01802 0.01973 0.00154
Sr13 0.00106 -0.00023 0.00112
Sr14 -0.01810 0.02026 0.00304
Sr15 -0.00353 0.00412 -0.00269
Sr16 -0.00070 0.00195 -0.00156

N3 moved by -0.01500 0.00004 -0.00001
N1 -0.00892 0.01135 -0.01455
N2 -0.00580 -0.00913 -0.00672
N3 0.47521 0.37083 -0.01494
N4 -0.03808 -0.02872 0.01089
N5 0.00070 -0.00110 -0.00174
N6 -0.00225 0.00962 -0.00205
N7 0.03318 0.00974 -0.01801
N8 -0.40889 -0.34292 0.00079
As1 0.00208 0.00059 -0.00233
As2 0.00157 -0.00807 0.00238
As3 0.00017 0.00245 -0.00072
As4 0.00011 -0.00023 0.00011
As5 -0.00028 0.00051 0.00025
As6 0.00053 0.00864 0.00357
As7 -0.00312 -0.00291 -0.00360
As8 -0.00298 0.00061 0.00707
Rb1 0.00000 0.00032 -0.00193
Rb2 -0.00027 -0.00032 0.00159
Rb3 -0.00011 -0.00003 -0.00135
Rb4 0.00033 -0.00073 0.00070
Rb5 -0.00027 -0.00003 -0.00089
Rb6 0.00009 -0.00007 0.00106
Rb7 0.00048 0.00123 -0.00189
Rb8 0.00004 -0.00012 0.00140
Rb9 0.00008 -0.00020 -0.00205
Rb10 -0.00046 0.00050 0.00004
Rb11 -0.00011 0.00003 -0.00245
Rb12 -0.00030 0.00071 -0.00091
Rb13 -0.00012 -0.00103 -0.01195
Rb14 0.00007 0.00008 0.00108
Rb15 0.00049 -0.00134 -0.00146
Rb16 -0.00007 0.00008 0.00092
Sr1 -0.00161 -0.00627 0.00324
Sr2 -0.01160 -0.00369 0.01263
Sr3 0.01084 0.00584 0.00149
Sr4 -0.00029 0.00189 0.00155
Sr5 -0.00509 0.00091 0.03431
Sr6 -0.00005 0.00215 0.00226
Sr7 0.00177 -0.00224 0.00079
Sr8 -0.03593 0.02876 -0.00045
Sr9 -0.00320 0.00153 0.00190
Sr10 -0.00044 -0.00233 0.00075
Sr11 0.00046 -0.00006 0.00052
Sr12 -0.01893 -0.02107 -0.00140
Sr13 -0.00066 0.00021 -0.00006
Sr14 0.01789 -0.02100 -0.00121
Sr15 0.00340 -0.00306 0.00091
Sr16 0.00030 -0.00192 0.00049

N3 moved by 0.00031 0.01500 0.00003
N1 0.00755 -0.00735 0.00875
N2 0.00353 0.01181 0.00938
N3 -0.41691 -0.45440 0.01608
N4 0.03005 0.03390 0.01027
N5 -0.00151 -0.00016 0.00210
N6 -0.00082 -0.00599 0.00177
N7 -0.03724 -0.03154 -0.00031
N8 0.39918 0.41190 0.00931
As1 -0.00134 -0.00058 0.00391
As2 -0.00153 0.01061 -0.00508
As3 -0.00063 -0.00128 0.00154
As4 0.00054 0.00019 -0.00105
As5 0.00041 -0.00050 0.00057
As6 0.00063 -0.00790 -0.00359
As7 0.00137 0.00303 0.00378
As8 -0.00126 -0.00205 -0.00647
Rb1 0.00000 0.00007 0.00154
Rb2 -0.00042 -0.00013 -0.00102
Rb3 -0.00010 0.00000 0.00091
Rb4 0.00038 0.00029 -0.00022
Rb5 -0.00038 0.00025 0.00036
Rb6 0.00010 0.00006 -0.00055
Rb7 0.00008 -0.00075 0.00186
Rb8 0.00000 -0.00018 -0.00069
Rb9 0.00006 0.00002 0.00137
Rb10 -0.00045 0.00030 -0.00061
Rb11 -0.00013 -0.00010 0.00211
Rb12 -0.00010 -0.00013 0.00145
Rb13 -0.00118 0.00168 0.01152
Rb14 0.00010 0.00002 -0.00087
Rb15 0.00048 0.00034 0.00170
Rb16 -0.00004 0.00006 -0.00038
Sr1 0.00158 0.00484 -0.00263
Sr2 0.00302 0.00785 -0.01108
Sr3 -0.00655 -0.00362 -0.00279
Sr4 -0.00084 -0.00116 -0.00203
Sr5 0.00528 -0.00186 -0.03796
Sr6 0.00161 -0.00236 -0.00196
Sr7 -0.00212 0.00142 -0.00131
Sr8 0.01682 -0.02007 -0.00937
Sr9 0.00555 0.00117 -0.00205
Sr10 0.00077 0.00141 -0.00084
Sr11 -0.00098 -0.00022 -0.00065
Sr12 0.02037 0.01817 0.00203
Sr13 0.00091 -0.00013 0.00107
Sr14 -0.02171 0.02738 0.00437
Sr15 -0.00341 0.00390 -0.00286
Sr16 -0.00072 0.00181 -0.00139

N3 moved by -0.00031 -0.01500 -0.00003
N1 -0.00705 0.00710 -0.00859
N2 -0.00393 -0.01179 -0.00931
N3 0.38128 0.43283 -0.01937
N4 -0.02906 -0.03407 -0.00868
N5 0.00142 -0.00087 -0.00233
N6 0.00091 0.00691 -0.00153
N7 0.03709 0.02896 -0.00045
N8 -0.36328 -0.38720 -0.00773
As1 0.00181 0.00036 -0.00249
As2 0.00102 -0.01041 0.00380
As3 0.00009 0.00185 -0.00052
As4 0.00000 -0.00082 0.00002
As5 -0.00054 0.00078 0.00036
As6 -0.00048 0.00747 0.00258
As7 -0.00180 -0.00285 -0.00278
As8 0.00171 0.00202 0.00539
Rb1 -0.00003 0.00023 -0.00199
Rb2 -0.00014 -0.00023 0.00122
Rb3 -0.00010 0.00003 -0.00129
Rb4 0.00030 -0.00068 0.00064
Rb5 -0.00030 0.00016 -0.00078
Rb6 0.00010 -0.00008 0.00093
Rb7 0.00048 0.00111 -0.00209
Rb8 0.00003 -0.00012 0.00114
Rb9 0.00006 -0.00016 -0.00182
Rb10 -0.00047 0.00045 -0.00003
Rb11 -0.00007 0.00001 -0.00218
Rb12 0.00019 0.00051 -0.00109
Rb13 0.00109 -0.00209 -0.01169
Rb14 0.00010 0.00007 0.00093
Rb15 0.00044 -0.00108 -0.00104
Rb16 -0.00008 0.00008 0.00084
Sr1 -0.00075 -0.00520 0.00267
Sr2 -0.00346 -0.00856 0.01234
Sr3 0.00567 0.00336 0.00198
Sr4 0.00002 0.00164 0.00192
Sr5 -0.00427 0.00041 0.03652
Sr6 -0.00055 0.00254 0.00292
Sr7 0.00105 -0.00155 0.00033
Sr8 -0.01744 0.02086 0.01048
Sr9 -0.00436 0.00071 0.00210
Sr10 -0.00014 -0.00130 0.00078
Sr11 0.00035 0.00016 0.00070
Sr12 -0.02112 -0.01969 -0.00186
Sr13 -0.00051 0.00011 0.00001
Sr14 0.02112 -0.02734 -0.00238
Sr15 0.00329 -0.00291 0.00109
Sr16 0.00032 -0.00175 0.00032

N3 moved by 0.00188 0.00153 0.01480
N1 0.00324 -0.00604 0.00270
N2 -0.00102 -0.00214 -0.00071
N3 -0.08575 -0.07364 -0.06591
N4 -0.00195 0.01612 0.00265
N5 0.00011 -0.00108 -0.00061
N6 -0.00013 -0.00156 0.00022
N7 -0.00844 -0.02187 -0.00117
N8 0.09465 0.09795 0.02995
As1 -0.00149 -0.00121 0.00303
As2 0.00011 -0.00109 -0.00049
As3 -0.00027 -0.00067 0.00076
As4 0.00036 -0.00102 -0.00052
As5 0.00009 -0.00015 0.00013
As6 0.00032 -0.00175 -0.00169
As7 0.00029 0.00172 0.00091
As8 -0.00277 0.00140 -0.00092
Rb1 0.00001 0.00013 -0.00028
Rb2 -0.00036 -0.00009 -0.00051
Rb3 -0.00010 0.00006 -0.00012
Rb4 0.00034 0.00009 0.00012
Rb5 -0.00034 0.00039 -0.00012
Rb6 0.00010 0.00002 0.00002
Rb7 0.00031 0.00016 -0.00031
Rb8 0.00001 -0.00016 -0.00004
Rb9 0.00008 -0.00013 0.00000
Rb10 -0.00044 0.00032 -0.00026
Rb11 -0.00017 -0.00006 0.00015
Rb12 0.00000 -0.00015 0.00041
Rb13 -0.00039 -0.00044 0.00387
Rb14 0.00012 0.00005 -0.00025
Rb15 0.00043 -0.00031 0.00062
Rb16 -0.00005 0.00007 0.00019
Sr1 0.00087 0.00215 -0.00066
Sr2 -0.00407 -0.00506 0.00934
Sr3 -0.00137 -0.00177 -0.00166
Sr4 -0.00015 0.00057 -0.00034
Sr5 0.00062 -0.00898 0.01250
Sr6 0.00001 0.00088 0.00050
Sr7 -0.00103 0.00108 -0.00060
Sr8 0.00710 -0.00715 0.00275
Sr9 0.00172 0.00131 0.00032
Sr10 0.00036 0.00072 0.00000
Sr11 -0.00041 0.00028 0.00019
Sr12 0.00560 0.00514 -0.00034
Sr13 0.00031 0.00008 0.00062
Sr14 -0.00521 0.00421 0.00545
Sr15 -0.00085 0.00107 0.00070
Sr16 -0.00040 0.00056 -0.00060

N3 moved by -0.00188 -0.00153 -0.01480
N1 -0.00301 0.00615 -0.00284
N2 0.00071 0.00212 0.00071
N3 0.08882 0.07752 0.06811
N4 0.00271 -0.01699 -0.00109
N5 -0.00017 0.00010 0.00035
N6 0.00018 0.00260 0.00001
N7 0.00876 0.01991 0.00021
N8 -0.09897 -0.09954 -0.03208
As1 0.00205 0.00099 -0.00172
As2 -0.00063 0.00124 -0.00084
As3 -0.00027 0.00129 0.00022
As4 0.00018 0.00042 -0.00047
As5 -0.00025 0.00048 0.00079
As6 -0.00017 0.00154 0.00081
As7 -0.00075 -0.00163 0.00016
As8 0.00320 -0.00156 -0.00010
Rb1 -0.00004 0.00017 -0.00020
Rb2 -0.00018 -0.00027 0.00076
Rb3 -0.00010 -0.00004 -0.00028
Rb4 0.00035 -0.00049 0.00032
Rb5 -0.00035 0.00001 -0.00033
Rb6 0.00010 -0.00004 0.00038
Rb7 0.00025 0.00020 0.00006
Rb8 0.00002 -0.00013 0.00051
Rb9 0.00003 -0.00002 -0.00049
Rb10 -0.00047 0.00042 -0.00037
Rb11 -0.00003 -0.00003 -0.00025
Rb12 0.00008 0.00054 -0.00009
Rb13 0.00034 0.00014 -0.00393
Rb14 0.00007 0.00004 0.00034
Rb15 0.00049 -0.00044 0.00000
Rb16 -0.00006 0.00007 0.00028
Sr1 -0.00008 -0.00268 0.00079
Sr2 0.00491 0.00538 -0.00852
Sr3 0.00067 0.00165 0.00094
Sr4 -0.00067 -0.00011 0.00024
Sr5 0.00051 0.00837 -0.01453
Sr6 0.00102 -0.00072 0.00049
Sr7 0.00002 -0.00125 -0.00036
Sr8 -0.00822 0.00844 -0.00161
Sr9 -0.00056 0.00038 -0.00037
Sr10 0.00027 -0.00065 -0.00005
Sr11 -0.00021 -0.00037 -0.00012
Sr12 -0.00696 -0.00700 0.00036
Sr13 0.00010 -0.00013 0.00046
Sr14 0.00562 -0.00541 -0.00376
Sr15 0.00072 -0.00015 -0.00242
Sr16 -0.00001 -0.00053 -0.00047

N5 moved by 0.01500 -0.00004 0.00001
N1 0.00044 0.00022 -0.00008
N2 0.00037 -0.00616 -0.00882
N3 -0.00123 -0.00126 -0.00041
N4 0.00274 -0.00111 0.00045
N5 -0.08863 -0.01124 0.00945
N6 0.00030 0.00064 0.00099
N7 0.00434 0.00099 0.00234
N8 0.00109 0.00234 0.00056
As1 0.00002 -0.00008 0.00063
As2 -0.00027 -0.00052 -0.00056
As3 -0.00642 0.00145 0.00095
As4 0.00029 0.00022 -0.00153
As5 0.01525 -0.00079 0.00138
As6 -0.00003 0.00019 -0.00058
As7 -0.00364 0.00062 0.00007
As8 0.00017 -0.00078 -0.00067
Rb1 -0.00002 0.00014 -0.00002
Rb2 -0.00037 -0.00031 0.00011
Rb3 -0.00010 -0.00002 0.00000
Rb4 -0.00016 -0.00023 0.00025
Rb5 -0.00030 0.00015 0.00032
Rb6 0.00000 -0.00001 0.00004
Rb7 0.00034 0.00022 0.00037
Rb8 0.00004 -0.00017 0.00022
Rb9 0.00005 -0.00007 -0.00015
Rb10 0.00254 0.00068 -0.00106
Rb11 -0.00009 -0.00001 0.00007
Rb12 -0.00022 0.00013 0.00004
Rb13 -0.00005 -0.00015 -0.00009
Rb14 0.00005 0.00009 0.00009
Rb15 0.00046 -0.00046 0.00038
Rb16 0.00005 0.00006 0.00015
Sr1 0.00073 -0.00027 0.00008
Sr2 0.00176 0.00122 -0.00006
Sr3 -0.00031 -0.00003 -0.00054
Sr4 -0.00572 -0.00014 0.00115
Sr5 0.00042 -0.00081 -0.00032
Sr6 0.01242 0.00065 0.00139
Sr7 -0.00101 -0.00004 -0.00036
Sr8 -0.00172 0.00218 0.00074
Sr9 0.01363 0.00649 -0.00349
Sr10 -0.00046 -0.00080 -0.00024
Sr11 0.02645 0.01487 0.00249
Sr12 -0.00076 -0.00097 -0.00021
Sr13 0.02589 -0.01559 -0.00328
Sr14 0.00032 -0.00074 0.00051
Sr15 0.00049 0.01004 -0.00189
Sr16 0.00090 -0.00082 -0.00083

N5 moved by -0.01500 0.00004 -0.00001
N1 -0.00004 -0.00029 0.00002
N2 -0.00069 0.00624 0.00891
N3 0.00027 0.00164 -0.00119
N4 -0.00186 0.00067 0.00115
N5 0.08852 0.01159 -0.00850
N6 -0.00023 0.00035 -0.00076
N7 -0.00432 -0.00326 -0.00304
N8 -0.00101 0.00001 0.00019
As1 0.00049 -0.00016 0.00072
As2 -0.00027 0.00075 -0.00079
As3 0.00589 -0.00082 0.00003
As4 0.00028 -0.00080 0.00053
As5 -0.01541 0.00110 -0.00048
As6 0.00018 -0.00049 -0.00035
As7 0.00321 -0.00050 0.00095
As8 0.00024 0.00065 -0.00035
Rb1 -0.00002 0.00015 -0.00044
Rb2 -0.00018 -0.00005 0.00012
Rb3 -0.00010 0.00004 -0.00040
Rb4 0.00084 -0.00015 0.00020
Rb5 -0.00038 0.00024 -0.00076
Rb6 0.00020 -0.00001 0.00035
Rb7 0.00021 0.00014 -0.00060
Rb8 -0.00001 -0.00013 0.00025
Rb9 0.00006 -0.00007 -0.00032
Rb10 -0.00347 0.00008 0.00041
Rb11 -0.00011 -0.00008 -0.00015
Rb12 0.00031 0.00024 0.00030
Rb13 -0.00004 -0.00023 -0.00024
Rb14 0.00015 0.00000 -0.00001
Rb15 0.00046 -0.00029 0.00026
Rb16 -0.00016 0.00008 0.00032
Sr1 0.00008 -0.00017 0.00002
Sr2 -0.00098 -0.00104 0.00079
Sr3 -0.00046 -0.00013 -0.00020
Sr4 0.00490 0.00057 -0.00132
Sr5 0.00046 -0.00024 -0.00085
Sr6 -0.01136 -0.00050 -0.00051
Sr7 -0.00002 -0.00010 -0.00060
Sr8 0.00082 -0.00112 0.00043
Sr9 -0.01176 -0.00381 0.00322
Sr10 0.00110 0.00089 0.00019
Sr11 -0.02845 -0.01641 -0.00280
Sr12 -0.00042 -0.00077 0.00025
Sr13 -0.02438 0.01425 0.00394
Sr14 -0.00019 -0.00024 0.00126
Sr15 -0.00102 -0.00868 0.00009
Sr16 -0.00131 0.00087 -0.00025

N5 moved by 0.00031 0.01500 0.00003
N1 0.00057 0.00156 -0.00029
N2 -0.00721 0.00111 0.00896
N3 0.00009 0.00049 -0.00150
N4 -0.00865 -0.00649 0.00049
N5 -0.01375 -0.09066 -0.01086
N6 0.00018 0.00028 -0.00076
N7 0.01196 0.01279 0.00360
N8 -0.00009 0.00169 0.00058
As1 0.00012 0.00076 0.00088
As2 -0.00025 0.00016 0.00053
As3 -0.00038 0.00783 0.00404
As4 0.00032 -0.00142 -0.00105
As5 0.00151 -0.01040 0.00086
As6 -0.00004 -0.00006 -0.00063
As7 -0.00063 0.00704 -0.00341
As8 -0.00002 0.00056 -0.00051
Rb1 -0.00002 0.00015 -0.00038
Rb2 -0.00027 -0.00116 -0.00004
Rb3 -0.00009 0.00004 -0.00016
Rb4 0.00033 -0.00069 -0.00061
Rb5 -0.00041 0.00044 -0.00046
Rb6 0.00009 0.00010 -0.00055
Rb7 0.00023 0.00027 -0.00052
Rb8 0.00002 -0.00030 0.00018
Rb9 0.00005 -0.00008 -0.00022
Rb10 -0.00020 0.00419 0.00040
Rb11 -0.00010 -0.00008 -0.00018
Rb12 0.00004 -0.00023 0.00046
Rb13 -0.00008 -0.00029 -0.00028
Rb14 0.00008 0.00004 0.00056
Rb15 0.00047 -0.00042 0.00029
Rb16 0.00000 0.00007 0.00018
Sr1 0.00139 -0.00086 0.00118
Sr2 -0.00015 -0.00389 -0.00199
Sr3 0.00111 -0.00030 -0.00144
Sr4 0.00001 0.00149 -0.00011
Sr5 -0.00133 -0.00031 -0.00140
Sr6 0.00095 0.01248 -0.00028
Sr7 -0.00142 -0.00060 0.00098
Sr8 0.00064 -0.00069 0.00210
Sr9 0.00346 0.01522 -0.00624
Sr10 0.00043 -0.00140 0.00160
Sr11 0.01504 0.02647 0.00291
Sr12 -0.00051 -0.00119 0.00026
Sr13 -0.01322 0.02505 0.00426
Sr14 0.00009 -0.00059 0.00132
Sr15 0.01025 0.00108 -0.00130
Sr16 -0.00059 0.00073 -0.00143

N5 moved by -0.00031 -0.01500 -0.00003
N1 -0.00018 -0.00161 0.00025
N2 0.00683 -0.00114 -0.00886
N3 -0.00107 -0.00014 -0.00009
N4 0.00955 0.00606 0.00110
N5 0.01319 0.09015 0.01183
N6 -0.00012 0.00075 0.00099
N7 -0.01194 -0.01504 -0.00428
N8 0.00020 0.00069 0.00017
As1 0.00039 -0.00098 0.00047
As2 -0.00028 0.00004 -0.00189
As3 -0.00015 -0.00721 -0.00305
As4 0.00023 0.00084 0.00002
As5 -0.00166 0.01071 0.00007
As6 0.00019 -0.00022 -0.00030
As7 0.00021 -0.00690 0.00440
As8 0.00044 -0.00070 -0.00051
Rb1 -0.00002 0.00015 -0.00008
Rb2 -0.00029 0.00080 0.00027
Rb3 -0.00010 -0.00002 -0.00022
Rb4 0.00035 0.00029 0.00105
Rb5 -0.00027 -0.00004 0.00004
Rb6 0.00011 -0.00012 0.00094
Rb7 0.00032 0.00009 0.00030
Rb8 0.00001 0.00000 0.00028
Rb9 0.00006 -0.00006 -0.00024
Rb10 -0.00072 -0.00342 -0.00106
Rb11 -0.00010 -0.00001 0.00011
Rb12 0.00005 0.00060 -0.00012
Rb13 -0.00001 -0.00009 -0.00006
Rb14 0.00011 0.00006 -0.00049
Rb15 0.00045 -0.00034 0.00035
Rb16 -0.00012 0.00007 0.00028
Sr1 -0.00060 0.00038 -0.00108
Sr2 0.00094 0.00405 0.00268
Sr3 -0.00188 0.00013 0.00070
Sr4 -0.00084 -0.00102 -0.00001
Sr5 0.00222 -0.00075 0.00024
Sr6 0.00009 -0.01230 0.00115
Sr7 0.00039 0.00042 -0.00195
Sr8 -0.00154 0.00177 -0.00094
Sr9 -0.00121 -0.01248 0.00589
Sr10 0.00020 0.00149 -0.00168
Sr11 -0.01711 -0.02756 -0.00317
Sr12 -0.00068 -0.00057 -0.00023
Sr13 0.01488 -0.02606 -0.00358
Sr14 0.00006 -0.00040 0.00044
Sr15 -0.01077 0.00035 -0.00050
Sr16 0.00019 -0.00070 0.00037

N5 moved by 0.00188 0.00153 0.01480
N1 0.00034 -0.00038 -0.00098
N2 -0.01138 0.00954 0.00120
N3 0.00113 0.00222 -0.00174
N4 0.00201 0.00065 0.00039
N5 -0.00322 -0.02229 -0.08478
N6 0.00094 -0.00039 -0.00026
N7 -0.00248 -0.00336 -0.00221
N8 -0.00168 -0.00027 0.00009
As1 0.00025 -0.00051 0.00045
As2 0.00291 0.00279 0.00270
As3 -0.00071 0.00609 0.00149
As4 -0.00247 -0.00451 0.00263
As5 0.00214 -0.00196 0.00144
As6 -0.00018 -0.00025 -0.00055
As7 -0.00061 -0.00353 0.00028
As8 0.00021 0.00101 -0.00030
Rb1 0.00000 0.00015 -0.00058
Rb2 -0.00030 -0.00031 -0.00014
Rb3 -0.00012 0.00001 -0.00065
Rb4 0.00020 -0.00070 0.00014
Rb5 -0.00070 0.00091 -0.00050
Rb6 0.00008 -0.00014 -0.00043
Rb7 0.00062 -0.00037 -0.00160
Rb8 0.00001 -0.00015 0.00008
Rb9 0.00007 -0.00002 -0.00038
Rb10 -0.00086 0.00205 -0.00515
Rb11 -0.00010 -0.00010 -0.00019
Rb12 0.00001 0.00062 0.00011
Rb13 -0.00001 -0.00053 -0.00019
Rb14 0.00012 0.00029 -0.00046
Rb15 0.00041 -0.00012 0.00014
Rb16 -0.00010 -0.00001 -0.00079
Sr1 0.00211 -0.00005 0.00065
Sr2 -0.00042 -0.00486 -0.00012
Sr3 -0.00106 -0.00010 0.00023
Sr4 0.00255 0.00183 -0.00110
Sr5 0.00101 -0.00048 -0.00025
Sr6 0.00116 0.00269 0.04127
Sr7 -0.00220 0.00065 0.00098
Sr8 0.00099 -0.00152 0.00189
Sr9 0.00152 0.00219 0.01099
Sr10 -0.00126 0.00077 -0.00008
Sr11 0.00879 0.00745 0.01143
Sr12 -0.00014 -0.00053 0.00043
Sr13 -0.00175 0.00358 0.01135
Sr14 -0.00032 -0.00015 0.00145
Sr15 0.00124 0.00216 0.01306
Sr16 0.00122 -0.00006 -0.00145

N5 moved by -0.00188 -0.00153 -0.01480
N1 0.00006 0.00030 0.00093
N2 0.01090 -0.00940 -0.00130
N3 -0.00206 -0.00180 0.00013
N4 -0.00101 -0.00101 0.00120
N5 0.00363 0.02137 0.08099
N6 -0.00087 0.00137 0.00048
N7 0.00235 0.00094 0.00144
N8 0.00172 0.00258 0.00065
As1 0.00026 0.00027 0.00089
As2 -0.00336 -0.00249 -0.00400
As3 0.00017 -0.00547 -0.00047
As4 0.00296 0.00385 -0.00360
As5 -0.00232 0.00226 -0.00045
As6 0.00033 -0.00006 -0.00037
As7 0.00021 0.00365 0.00078
As8 0.00020 -0.00114 -0.00072
Rb1 -0.00003 0.00014 0.00011
Rb2 -0.00026 -0.00005 0.00038
Rb3 -0.00008 0.00001 0.00025
Rb4 0.00048 0.00029 0.00029
Rb5 0.00001 -0.00050 0.00004
Rb6 0.00011 0.00012 0.00083
Rb7 -0.00005 0.00071 0.00135
Rb8 0.00002 -0.00015 0.00038
Rb9 0.00004 -0.00011 -0.00010
Rb10 -0.00007 -0.00129 0.00433
Rb11 -0.00010 0.00001 0.00010
Rb12 0.00009 -0.00024 0.00022
Rb13 -0.00008 0.00014 -0.00014
Rb14 0.00008 -0.00020 0.00055
Rb15 0.00050 -0.00063 0.00049
Rb16 -0.00001 0.00015 0.00126
Sr1 -0.00131 -0.00041 -0.00054
Sr2 0.00120 0.00498 0.00086
Sr3 0.00028 -0.00006 -0.00096
Sr4 -0.00338 -0.00137 0.00102
Sr5 -0.00012 -0.00057 -0.00092
Sr6 -0.00020 -0.00243 -0.03668
Sr7 0.00115 -0.00081 -0.00193
Sr8 -0.00188 0.00256 -0.00072
Sr9 -0.00039 -0.00054 -0.01097
Sr10 0.00189 -0.00067 0.00004
Sr11 -0.00958 -0.00770 -0.01130
Sr12 -0.00103 -0.00120 -0.00038
Sr13 0.00215 -0.00360 -0.01025
Sr14 0.00045 -0.00082 0.00032
Sr15 -0.00143 -0.00112 -0.01486
Sr16 -0.00162 0.00011 0.00036

N7 moved by 0.01500 -0.00004 0.00001
N1 0.00160 -0.00802 -0.00697
N2 -0.00749 0.00779 -0.00934
N3 -0.03403 -0.03626 -0.00141
N4 0.43445 0.38937 0.00720
N5 0.00429 0.01134 -0.00432
N6 0.00108 0.00034 -0.00173
N7 -0.48100 -0.40550 -0.03046
N8 0.03673 0.02733 -0.00915
As1 0.00001 -0.00893 0.00340
As2 0.00176 0.00078 -0.00558
As3 -0.00072 0.00062 0.00111
As4 0.00068 0.00167 -0.00164
As5 -0.00144 0.00807 0.00453
As6 -0.00027 0.00040 -0.00052
As7 0.00321 -0.00121 0.00796
As8 -0.00139 -0.00275 -0.00236
Rb1 -0.00002 0.00020 0.00084
Rb2 -0.00032 0.00071 -0.00134
Rb3 -0.00010 -0.00003 0.00061
Rb4 0.00034 -0.00047 -0.00043
Rb5 -0.00036 -0.00039 0.00021
Rb6 0.00010 -0.00003 -0.00094
Rb7 0.00030 0.00014 0.00118
Rb8 -0.00002 0.00000 -0.00142
Rb9 0.00004 -0.00008 0.00037
Rb10 -0.00068 -0.00067 -0.00237
Rb11 -0.00009 -0.00002 0.00093
Rb12 0.00200 -0.00082 -0.01200
Rb13 -0.00013 0.00017 -0.00137
Rb14 0.00014 0.00010 -0.00228
Rb15 0.00045 -0.00041 0.00058
Rb16 -0.00008 -0.00006 -0.00158
Sr1 0.00069 0.00100 0.00191
Sr2 0.00662 0.00546 0.00321
Sr3 0.02012 0.02188 -0.00237
Sr4 -0.00101 -0.00535 0.00299
Sr5 -0.02082 0.01810 0.00923
Sr6 0.00204 -0.00190 0.00215
Sr7 -0.00102 0.00107 0.00160
Sr8 -0.00098 0.00581 0.03861
Sr9 0.01044 0.00320 0.01050
Sr10 0.00098 -0.00010 0.00054
Sr11 -0.00112 -0.00224 0.00083
Sr12 -0.00454 -0.00181 0.00112
Sr13 0.00114 -0.00278 0.00124
Sr14 0.00302 -0.00408 0.00197
Sr15 0.02630 -0.02175 -0.00412
Sr16 -0.00091 0.00012 -0.00112

N7 moved by -0.01500 0.00004 -0.00001
N1 -0.00126 0.00795 0.00687
N2 0.00686 -0.00761 0.00917
N3 0.03279 0.03652 -0.00009
N4 -0.40853 -0.35366 -0.00509
N5 -0.00444 -0.01232 0.00411
N6 -0.00100 0.00068 0.00195
N7 0.45665 0.36831 0.03016
N8 -0.03645 -0.02496 0.00981
As1 0.00053 0.00865 -0.00204
As2 -0.00224 -0.00058 0.00424
As3 0.00018 -0.00001 -0.00009
As4 -0.00014 -0.00224 0.00060
As5 0.00132 -0.00768 -0.00350
As6 0.00041 -0.00069 -0.00043
As7 -0.00375 0.00133 -0.00697
As8 0.00178 0.00259 0.00129
Rb1 -0.00002 0.00010 -0.00128
Rb2 -0.00023 -0.00107 0.00156
Rb3 -0.00009 0.00005 -0.00098
Rb4 0.00034 0.00006 0.00085
Rb5 -0.00032 0.00079 -0.00063
Rb6 0.00010 0.00000 0.00131
Rb7 0.00026 0.00021 -0.00138
Rb8 0.00005 -0.00030 0.00187
Rb9 0.00008 -0.00006 -0.00082
Rb10 -0.00023 0.00142 0.00172
Rb11 -0.00011 -0.00007 -0.00099
Rb12 -0.00193 0.00121 0.01214
Rb13 0.00003 -0.00056 0.00101
Rb14 0.00006 -0.00001 0.00234
Rb15 0.00046 -0.00034 0.00006
Rb16 -0.00003 0.00020 0.00203
Sr1 0.00012 -0.00149 -0.00179
Sr2 -0.00561 -0.00526 -0.00251
Sr3 -0.02056 -0.02160 0.00148
Sr4 0.00016 0.00571 -0.00300
Sr5 0.02142 -0.01883 -0.01033
Sr6 -0.00096 0.00205 -0.00117
Sr7 -0.00002 -0.00124 -0.00256
Sr8 -0.00027 -0.00462 -0.03715
Sr9 -0.01039 -0.00275 -0.01114
Sr10 -0.00035 0.00017 -0.00060
Sr11 0.00048 0.00213 -0.00077
Sr12 0.00332 0.00006 -0.00106
Sr13 -0.00074 0.00275 -0.00017
Sr14 -0.00288 0.00307 -0.00021
Sr15 -0.02540 0.02201 0.00213
Sr16 0.00051 -0.00010 0.00005

N7 moved by 0.00031 0.01500 0.00003
N1 -0.00095 -0.00563 -0.00491
N2 -0.01054 0.00922 -0.01458
N3 -0.01242 -0.03067 -0.01755
N4 0.39027 0.41076 0.01513
N5 0.00221 0.01359 -0.00409
N6 0.00124 0.00100 -0.00158
N7 -0.41497 -0.48202 -0.02803
N8 0.02721 0.03819 0.01144
As1 0.00113 -0.00763 0.00210
As2 0.00145 0.00129 -0.00624
As3 -0.00073 0.00142 0.00119
As4 0.00073 0.00237 -0.00193
As5 -0.00134 0.01150 0.00649
As6 -0.00059 0.00130 -0.00028
As7 -0.00013 -0.00335 0.00744
As8 -0.00137 -0.00397 -0.00257
Rb1 -0.00002 0.00020 0.00103
Rb2 -0.00016 0.00055 -0.00114
Rb3 -0.00011 -0.00006 0.00073
Rb4 0.00036 -0.00088 -0.00045
Rb5 -0.00035 -0.00062 0.00028
Rb6 0.00010 -0.00009 -0.00103
Rb7 0.00037 0.00022 0.00153
Rb8 -0.00002 -0.00001 -0.00134
Rb9 0.00003 -0.00007 0.00031
Rb10 -0.00063 -0.00049 -0.00270
Rb11 -0.00011 -0.00001 0.00108
Rb12 0.00092 0.00050 -0.01168
Rb13 -0.00009 0.00079 -0.00124
Rb14 0.00010 0.00011 -0.00219
Rb15 0.00048 -0.00039 0.00053
Rb16 -0.00006 -0.00002 -0.00190
Sr1 0.00062 0.00033 0.00164
Sr2 0.00513 0.00564 0.00357
Sr3 0.01997 0.01949 -0.00162
Sr4 -0.00179 -0.00794 0.00468
Sr5 -0.02760 0.03894 -0.00179
Sr6 0.00259 -0.00247 0.00216
Sr7 -0.00135 0.00093 0.00167
Sr8 -0.00223 0.00669 0.03401
Sr9 0.00572 0.01296 0.01058
Sr10 0.00116 -0.00043 0.00058
Sr11 -0.00112 -0.00285 0.00110
Sr12 -0.00554 -0.00393 -0.00024
Sr13 0.00087 -0.00322 0.00164
Sr14 0.00389 -0.00358 0.00275
Sr15 0.01874 -0.01767 -0.00341
Sr16 -0.00107 0.00004 -0.00113

N7 moved by -0.00031 -0.01500 -0.00003
N1 0.00136 0.00554 0.00477
N2 0.01016 -0.00908 0.01463
N3 0.01110 0.03080 0.01581
N4 -0.35342 -0.38870 -0.01255
N5 -0.00232 -0.01466 0.00387
N6 -0.00115 0.00004 0.00178
N7 0.38070 0.45721 0.02698
N8 -0.02675 -0.03524 -0.01029
As1 -0.00063 0.00730 -0.00072
As2 -0.00195 -0.00108 0.00491
As3 0.00019 -0.00082 -0.00016
As4 -0.00019 -0.00297 0.00090
As5 0.00120 -0.01119 -0.00556
As6 0.00073 -0.00157 -0.00067
As7 -0.00025 0.00354 -0.00636
As8 0.00180 0.00381 0.00154
Rb1 -0.00002 0.00010 -0.00148
Rb2 -0.00040 -0.00090 0.00135
Rb3 -0.00009 0.00008 -0.00111
Rb4 0.00032 0.00048 0.00086
Rb5 -0.00033 0.00102 -0.00070
Rb6 0.00010 0.00007 0.00141
Rb7 0.00019 0.00015 -0.00175
Rb8 0.00005 -0.00029 0.00179
Rb9 0.00008 -0.00007 -0.00076
Rb10 -0.00028 0.00124 0.00206
Rb11 -0.00009 -0.00008 -0.00115
Rb12 -0.00081 -0.00017 0.01193
Rb13 0.00001 -0.00118 0.00087
Rb14 0.00009 -0.00002 0.00226
Rb15 0.00043 -0.00037 0.00011
Rb16 -0.00005 0.00017 0.00235
Sr1 0.00020 -0.00081 -0.00151
Sr2 -0.00431 -0.00543 -0.00279
Sr3 -0.02035 -0.01948 0.00081
Sr4 0.00093 0.00849 -0.00486
Sr5 0.02750 -0.03881 0.00047
Sr6 -0.00152 0.00264 -0.00117
Sr7 0.00030 -0.00110 -0.00262
Sr8 0.00123 -0.00563 -0.03273
Sr9 -0.00593 -0.01246 -0.01123
Sr10 -0.00054 0.00050 -0.00063
Sr11 0.00050 0.00276 -0.00104
Sr12 0.00429 0.00212 0.00028
Sr13 -0.00047 0.00320 -0.00057
Sr14 -0.00373 0.00256 -0.00097
Sr15 -0.01859 0.01833 0.00156
Sr16 0.00068 -0.00003 0.00007

N7 moved by 0.00188 0.00153 0.01480
N1 0.00170 -0.00275 -0.00162
N2 0.00194 -0.00019 -0.00275
N3 0.01195 -0.00757 -0.00532
N4 0.08788 0.09258 0.03151
N5 0.00341 0.00622 -0.00358
N6 0.00047 0.00072 -0.00059
N7 -0.12607 -0.12101 -0.07717
N8 -0.00231 0.01909 0.00356
As1 -0.00006 -0.00228 0.00096
As2 -0.00012 -0.00008 -0.00234
As3 -0.00047 0.00102 0.00071
As4 0.00037 0.00019 -0.00087
As5 -0.00111 0.00575 0.00278
As6 -0.00023 0.00051 -0.00038
As7 0.00348 -0.00173 0.00288
As8 0.00101 0.00044 0.00050
Rb1 -0.00006 0.00013 -0.00004
Rb2 -0.00028 0.00015 -0.00031
Rb3 -0.00009 0.00001 0.00002
Rb4 0.00033 -0.00053 -0.00006
Rb5 -0.00037 0.00009 -0.00013
Rb6 0.00011 -0.00006 -0.00026
Rb7 0.00024 0.00031 -0.00001
Rb8 -0.00002 -0.00002 -0.00028
Rb9 0.00005 -0.00008 -0.00013
Rb10 -0.00056 -0.00004 -0.00141
Rb11 -0.00009 -0.00003 0.00033
Rb12 0.00067 0.00050 -0.00086
Rb13 -0.00002 0.00007 -0.00047
Rb14 0.00019 0.00006 -0.00085
Rb15 0.00045 -0.00045 0.00032
Rb16 -0.00010 0.00004 -0.00064
Sr1 0.00058 0.00027 0.00058
Sr2 -0.00057 0.00086 0.00192
Sr3 0.00181 0.00337 -0.00174
Sr4 -0.00021 -0.00011 0.00079
Sr5 -0.00358 0.00589 0.00286
Sr6 0.00027 -0.00024 0.00221
Sr7 -0.00066 0.00001 0.00024
Sr8 0.00767 0.00201 0.03143
Sr9 0.00817 0.00722 0.01298
Sr10 0.00044 -0.00012 0.00028
Sr11 -0.00043 -0.00107 0.00073
Sr12 -0.00156 -0.00325 -0.00056
Sr13 0.00059 -0.00166 0.00090
Sr14 0.00082 -0.00105 0.00171
Sr15 0.00471 -0.00322 0.00295
Sr16 -0.00035 0.00003 -0.00075

N7 moved by -0.00188 -0.00153 -0.01480
N1 -0.00136 0.00280 0.00162
N2 -0.00220 0.00010 0.00288
N3 -0.01246 0.00824 0.00401
N4 -0.09116 -0.09702 -0.03318
N5 -0.00346 -0.00726 0.00338
N6 -0.00040 0.00027 0.00085
N7 0.13033 0.12270 0.07858
N8 0.00183 -0.01665 -0.00277
As1 0.00055 0.00217 0.00036
As2 -0.00040 0.00031 0.00090
As3 -0.00007 -0.00041 0.00028
As4 0.00017 -0.00079 -0.00011
As5 0.00094 -0.00553 -0.00186
As6 0.00039 -0.00082 -0.00054
As7 -0.00389 0.00184 -0.00191
As8 -0.00055 -0.00055 -0.00152
Rb1 0.00003 0.00017 -0.00043
Rb2 -0.00028 -0.00052 0.00056
Rb3 -0.00011 0.00001 -0.00042
Rb4 0.00035 0.00013 0.00050
Rb5 -0.00031 0.00031 -0.00031
Rb6 0.00009 0.00004 0.00067
Rb7 0.00031 0.00005 -0.00023
Rb8 0.00005 -0.00029 0.00076
Rb9 0.00006 -0.00006 -0.00034
Rb10 -0.00036 0.00080 0.00079
Rb11 -0.00011 -0.00006 -0.00041
Rb12 -0.00052 -0.00008 0.00097
Rb13 -0.00006 -0.00046 0.00015
Rb14 0.00001 0.00003 0.00095
Rb15 0.00046 -0.00029 0.00031
Rb16 -0.00002 0.00010 0.00112
Sr1 0.00023 -0.00076 -0.00048
Sr2 0.00116 -0.00068 -0.00115
Sr3 -0.00277 -0.00375 0.00095
Sr4 -0.00053 0.00055 -0.00088
Sr5 0.00482 -0.00724 -0.00401
Sr6 0.00072 0.00038 -0.00126
Sr7 -0.00037 -0.00019 -0.00123
Sr8 -0.00807 -0.00070 -0.02901
Sr9 -0.00735 -0.00587 -0.01324
Sr10 0.00018 0.00019 -0.00034
Sr11 -0.00021 0.00100 -0.00069
Sr12 0.00040 0.00154 0.00059
Sr13 -0.00018 0.00163 0.00016
Sr14 -0.00069 0.00009 -0.00001
Sr15 -0.00513 0.00454 -0.00471
Sr16 -0.00005 0.00001 -0.00032

As1 moved by 0.01500 -0.00004 0.00001
N1 0.01497 0.00151 -0.00072
N2 -0.00036 0.00003 -0.00022
N3 -0.00232 -0.00133 -0.00220
N4 -0.00137 -0.00146 0.00154
N5 -0.00028 -0.00063 -0.00007
N6 0.00003 0.00050 0.00329
N7 -0.00026 -0.00026 -0.00073
N8 0.00203 0.00282 0.00009
As1 -0.05914 0.01085 0.00259
As2 -0.00023 -0.00003 -0.00070
As3 0.00305 -0.00001 0.00071
As4 0.00024 -0.00009 -0.00052
As5 0.00017 0.00010 0.00053
As6 0.00001 -0.00017 -0.00050
As7 0.00282 -0.00065 0.00014
As8 0.00025 -0.00033 -0.00043
Rb1 -0.00002 0.00015 -0.00025
Rb2 -0.00321 -0.00021 -0.00038
Rb3 -0.00013 0.00001 -0.00021
Rb4 0.00171 0.00001 0.00014
Rb5 -0.00034 0.00019 -0.00021
Rb6 -0.00017 0.00002 0.00013
Rb7 0.00028 0.00020 -0.00012
Rb8 0.00066 -0.00015 0.00062
Rb9 0.00010 -0.00008 -0.00027
Rb10 -0.00038 0.00044 -0.00033
Rb11 -0.00012 -0.00003 -0.00009
Rb12 0.00110 0.00014 0.00012
Rb13 -0.00001 -0.00022 -0.00031
Rb14 -0.00021 0.00008 0.00011
Rb15 0.00042 -0.00039 0.00026
Rb16 -0.00008 0.00007 0.00026
Sr1 0.01492 -0.01116 -0.01099
Sr2 0.00063 0.00033 0.00031
Sr3 0.01195 -0.00861 0.00842
Sr4 -0.00035 0.00029 0.00003
Sr5 0.00695 0.00275 -0.00288
Sr6 0.00046 0.00015 0.00053
Sr7 0.00663 0.00489 0.00176
Sr8 -0.00066 0.00074 0.00099
Sr9 0.00053 0.00065 -0.00011
Sr10 -0.00019 -0.00023 0.00006
Sr11 -0.00006 -0.00010 0.00008
Sr12 -0.00014 -0.00068 -0.00047
Sr13 0.00031 0.00001 0.00052
Sr14 -0.00042 -0.00023 0.00110
Sr15 0.00020 0.00062 -0.00100
Sr16 0.00000 -0.00051 -0.00064

As1 moved by -0.01500 0.00004 -0.00001
N1 -0.01457 -0.00158 0.00074
N2 -0.00004 0.00005 0.00027
N3 0.00139 0.00173 0.00058
N4 0.00231 0.00109 0.00005
N5 0.00020 -0.00036 -0.00015
N6 0.00003 0.00048 -0.00305
N7 0.00019 -0.00208 0.00000
N8 -0.00196 -0.00048 0.00066
As1 0.05967 -0.01111 -0.00264
As2 -0.00028 0.00027 -0.00064
As3 -0.00360 0.00062 0.00027
As4 0.00030 -0.00051 -0.00047
As5 -0.00032 0.00021 0.00038
As6 0.00014 -0.00014 -0.00041
As7 -0.00323 0.00077 0.00088
As8 0.00016 0.00019 -0.00060
Rb1 -0.00001 0.00015 -0.00021
Rb2 0.00275 -0.00015 0.00057
Rb3 -0.00007 0.00001 -0.00018
Rb4 -0.00103 -0.00042 0.00030
Rb5 -0.00034 0.00021 -0.00023
Rb6 0.00037 -0.00004 0.00027
Rb7 0.00028 0.00015 -0.00011
Rb8 -0.00063 -0.00015 -0.00011
Rb9 0.00002 -0.00006 -0.00020
Rb10 -0.00054 0.00031 -0.00030
Rb11 -0.00008 -0.00006 0.00001
Rb12 -0.00101 0.00023 0.00021
Rb13 -0.00008 -0.00015 -0.00003
Rb14 0.00040 0.00002 -0.00002
Rb15 0.00049 -0.00035 0.00037
Rb16 -0.00004 0.00007 0.00022
Sr1 -0.01459 0.01119 0.01160
Sr2 0.00014 -0.00016 0.00042
Sr3 -0.01236 0.00800 -0.00880
Sr4 -0.00045 0.00016 -0.00014
Sr5 -0.00632 -0.00409 0.00190
Sr6 0.00058 0.00000 0.00043
Sr7 -0.00741 -0.00480 -0.00248
Sr8 -0.00022 0.00031 0.00019
Sr9 0.00064 0.00108 0.00006
Sr10 0.00082 0.00030 -0.00013
Sr11 -0.00057 0.00002 -0.00002
Sr12 -0.00104 -0.00106 0.00055
Sr13 0.00010 -0.00006 0.00056
Sr14 0.00055 -0.00074 0.00066
Sr15 -0.00033 0.00036 -0.00077
Sr16 -0.00042 0.00056 -0.00044

As1 moved by 0.00031 0.01500 0.00003
N1 -0.00068 -0.01110 -0.00013
N2 0.00028 -0.00006 0.00010
N3 -0.00121 -0.00030 -0.00181
N4 0.00866 0.01010 -0.00248
N5 -0.00001 0.00038 -0.00060
N6 -0.00060 0.00056 0.00293
N7 -0.00881 -0.00839 -0.00076
N8 0.00077 0.00238 -0.00004
As1 0.00989 -0.04674 0.00086
As2 -0.00040 0.00046 -0.00027
As3 0.00008 0.00334 0.00063
As4 0.00016 -0.00034 -0.00011
As5 -0.00016 0.00169 -0.00006
As6 0.00019 -0.00031 -0.00021
As7 -0.00083 0.00332 0.00044
As8 0.00027 -0.00005 -0.00020
Rb1 -0.00003 0.00009 -0.00041
Rb2 -0.00023 0.00270 0.00023
Rb3 -0.00010 -0.00001 -0.00061
Rb4 0.00052 0.00344 -0.00070
Rb5 -0.00030 0.00018 -0.00048
Rb6 0.00009 -0.00028 0.00110
Rb7 0.00029 0.00011 -0.00031
Rb8 0.00005 0.00081 0.00140
Rb9 0.00006 -0.00003 -0.00044
Rb10 -0.00045 -0.00016 -0.00023
Rb11 -0.00009 -0.00003 0.00000
Rb12 -0.00014 -0.00216 0.00032
Rb13 -0.00004 -0.00020 -0.00036
Rb14 0.00012 -0.00022 -0.00054
Rb15 0.00044 -0.00027 0.00014
Rb16 -0.00005 -0.00014 0.00042
Sr1 -0.00969 0.01354 0.00861
Sr2 0.00010 -0.00009 0.00057
Sr3 -0.00944 0.01209 -0.00678
Sr4 -0.00066 0.00010 -0.00007
Sr5 0.00582 0.00663 -0.00323
Sr6 0.00074 -0.00028 0.00047
Sr7 0.00495 0.00816 0.00103
Sr8 0.00007 0.00006 -0.00067
Sr9 0.00167 0.00080 0.00084
Sr10 0.00002 -0.00002 -0.00048
Sr11 0.00043 -0.00035 -0.00024
Sr12 -0.00029 -0.00014 0.00010
Sr13 -0.00053 -0.00011 0.00053
Sr14 -0.00028 0.00019 0.00097
Sr15 -0.00078 0.00043 0.00053
Sr16 0.00015 0.00022 0.00002

As1 moved by -0.00031 -0.01500 -0.00003
N1 0.00107 0.01103 0.00004
N2 -0.00068 0.00014 -0.00006
N3 0.00024 0.00066 0.00020
N4 -0.00775 -0.01053 0.00407
N5 -0.00007 -0.00137 0.00037
N6 0.00067 0.00043 -0.00271
N7 0.00881 0.00613 0.00003
N8 -0.00067 0.00000 0.00078
As1 -0.00936 0.04646 -0.00031
As2 -0.00010 -0.00023 -0.00108
As3 -0.00062 -0.00275 0.00038
As4 0.00038 -0.00026 -0.00088
As5 0.00001 -0.00138 0.00100
As6 -0.00004 0.00000 -0.00071
As7 0.00042 -0.00318 0.00060
As8 0.00014 -0.00008 -0.00082
Rb1 -0.00001 0.00021 -0.00006
Rb2 -0.00032 -0.00306 -0.00001
Rb3 -0.00010 0.00003 0.00022
Rb4 0.00019 -0.00352 0.00101
Rb5 -0.00038 0.00023 0.00005
Rb6 0.00011 0.00025 -0.00070
Rb7 0.00027 0.00024 0.00007
Rb8 -0.00002 -0.00110 -0.00090
Rb9 0.00005 -0.00011 -0.00002
Rb10 -0.00046 0.00090 -0.00041
Rb11 -0.00010 -0.00006 -0.00008
Rb12 0.00024 0.00247 0.00001
Rb13 -0.00005 -0.00018 0.00002
Rb14 0.00007 0.00031 0.00062
Rb15 0.00048 -0.00048 0.00050
Rb16 -0.00006 0.00028 0.00005
Sr1 0.01015 -0.01386 -0.00826
Sr2 0.00069 0.00026 0.00016
Sr3 0.00906 -0.01250 0.00632
Sr4 -0.00015 0.00036 -0.00003
Sr5 -0.00524 -0.00791 0.00229
Sr6 0.00030 0.00044 0.00049
Sr7 -0.00578 -0.00821 -0.00181
Sr8 -0.00097 0.00101 0.00186
Sr9 -0.00050 0.00093 -0.00089
Sr10 0.00061 0.00009 0.00042
Sr11 -0.00106 0.00027 0.00029
Sr12 -0.00090 -0.00161 -0.00003
Sr13 0.00094 0.00006 0.00054
Sr14 0.00042 -0.00117 0.00079
Sr15 0.00066 0.00054 -0.00230
Sr16 -0.00056 -0.00018 -0.00110

As1 moved by 0.00188 0.00153 0.01480
N1 0.00279 -0.00286 0.00055
N2 -0.00013 0.00045 -0.00024
N3 0.00222 0.00308 0.00059
N4 -0.00196 -0.00361 0.00156
N5 -0.00011 -0.00022 -0.00040
N6 0.00011 0.00169 0.00402
N7 0.00171 -0.00047 -0.00064
N8 -0.00453 -0.00394 -0.00014
As1 -0.00360 -0.00295 -0.04809
As2 -0.00029 0.00054 -0.00078
As3 0.00002 0.00172 -0.00221
As4 0.00016 -0.00002 -0.00019
As5 -0.00009 0.00039 0.00033
As6 0.00014 -0.00003 -0.00001
As7 0.00028 -0.00026 -0.00202
As8 0.00010 -0.00057 -0.00036
Rb1 -0.00002 0.00014 -0.00029
Rb2 -0.00130 0.00024 0.00252
Rb3 -0.00011 -0.00007 -0.00005
Rb4 0.00059 -0.00019 0.00155
Rb5 -0.00033 0.00017 -0.00044
Rb6 0.00004 0.00019 -0.00004
Rb7 0.00028 0.00018 -0.00010
Rb8 0.00049 0.00099 0.01390
Rb9 0.00004 -0.00005 0.00014
Rb10 -0.00042 0.00021 -0.00041
Rb11 -0.00011 -0.00003 0.00017
Rb12 0.00014 -0.00128 0.00088
Rb13 -0.00016 -0.00012 0.00000
Rb14 0.00010 -0.00029 -0.00051
Rb15 0.00047 -0.00030 0.00020
Rb16 -0.00008 0.00009 0.00017
Sr1 -0.01008 0.00872 0.01181
Sr2 -0.00009 -0.00031 0.00063
Sr3 0.00894 -0.00577 0.01012
Sr4 -0.00046 -0.00008 0.00009
Sr5 -0.00197 -0.00202 0.00555
Sr6 0.00066 -0.00020 0.00053
Sr7 0.00598 0.00511 0.00689
Sr8 0.00006 0.00009 0.00042
Sr9 0.00038 0.00065 -0.00007
Sr10 -0.00027 -0.00056 -0.00034
Sr11 0.00015 -0.00010 0.00002
Sr12 0.00056 0.00088 -0.00428
Sr13 -0.00021 0.00021 0.00061
Sr14 -0.00066 0.00042 -0.00048
Sr15 0.00013 0.00044 -0.00067
Sr16 0.00045 -0.00031 -0.00049

As1 moved by -0.00188 -0.00153 -0.01480
N1 -0.00236 0.00274 -0.00063
N2 -0.00027 -0.00038 0.00028
N3 -0.00314 -0.00264 -0.00221
N4 0.00293 0.00324 0.00002
N5 0.00003 -0.00077 0.00016
N6 0.00001 -0.00069 -0.00376
N7 -0.00180 -0.00188 -0.00011
N8 0.00455 0.00622 0.00090
As1 0.00386 0.00261 0.04991
As2 -0.00021 -0.00030 -0.00056
As3 -0.00057 -0.00112 0.00318
As4 0.00038 -0.00058 -0.00079
As5 -0.00006 -0.00008 0.00059
As6 0.00000 -0.00027 -0.00089
As7 -0.00070 0.00040 0.00305
As8 0.00032 0.00043 -0.00065
Rb1 -0.00001 0.00016 -0.00018
Rb2 0.00073 -0.00059 -0.00231
Rb3 -0.00009 0.00009 -0.00034
Rb4 0.00010 -0.00021 -0.00111
Rb5 -0.00035 0.00023 0.00000
Rb6 0.00016 -0.00022 0.00043
Rb7 0.00028 0.00018 -0.00013
Rb8 -0.00047 -0.00134 -0.01426
Rb9 0.00007 -0.00009 -0.00061
Rb10 -0.00049 0.00053 -0.00022
Rb11 -0.00009 -0.00007 -0.00026
Rb12 -0.00005 0.00164 -0.00055
Rb13 0.00007 -0.00026 -0.00034
Rb14 0.00010 0.00038 0.00060
Rb15 0.00044 -0.00045 0.00042
Rb16 -0.00004 0.00005 0.00030
Sr1 0.01058 -0.00897 -0.01162
Sr2 0.00085 0.00047 0.00011
Sr3 -0.00946 0.00536 -0.01075
Sr4 -0.00035 0.00054 -0.00020
Sr5 0.00280 0.00090 -0.00672
Sr6 0.00038 0.00036 0.00043
Sr7 -0.00668 -0.00497 -0.00756
Sr8 -0.00094 0.00096 0.00074
Sr9 0.00080 0.00108 0.00002
Sr10 0.00090 0.00064 0.00029
Sr11 -0.00078 0.00002 0.00004
Sr12 -0.00173 -0.00259 0.00425
Sr13 0.00062 -0.00025 0.00047
Sr14 0.00079 -0.00138 0.00224
Sr15 -0.00026 0.00053 -0.00109
Sr16 -0.00086 0.00034 -0.00061

As3 moved by 0.01500 -0.00004 0.00001
N1 -0.00522 -0.00059 0.00070
N2 -0.00007 -0.00021 0.00017
N3 -0.00090 -0.00014 -0.00071
N4 0.00064 0.00007 0.00085
N5 -0.00620 -0.00052 0.00020
N6 0.00004 0.00055 -0.00263
N7 -0.00048 -0.00161 -0.00047
N8 0.00043 0.00161 0.00037
As1 0.00358 0.00014 0.00052
As2 -0.00029 0.00001 -0.00077
As3 -0.04494 0.00234 -0.00152
As4 0.00051 -0.00065 -0.00061
As5 0.00308 -0.00030 0.00050
As6 -0.00003 0.00020 -0.00085
As7 0.00009 -0.00017 0.00051
As8 0.00018 0.00014 -0.00055
Rb1 -0.00004 0.00015 -0.00019
Rb2 0.00089 -0.00026 0.00012
Rb3 -0.00006 0.00001 -0.00009
Rb4 -0.00116 -0.00017 0.00135
Rb5 -0.00033 0.00025 -0.00005
Rb6 0.00087 0.00001 -0.00044
Rb7 0.00029 0.00021 -0.00007
Rb8 -0.00014 -0.00017 0.00020
Rb9 0.00004 -0.00006 -0.00017
Rb10 0.00022 0.00068 -0.00046
Rb11 -0.00010 -0.00006 0.00001
Rb12 0.00013 0.00025 0.00016
Rb13 -0.00005 -0.00022 -0.00017
Rb14 0.00008 0.00006 0.00000
Rb15 0.00047 -0.00042 0.00048
Rb16 -0.00034 0.00005 0.00018
Sr1 0.01348 -0.00725 0.00655
Sr2 0.00042 0.00021 0.00031
Sr3 -0.00029 -0.00067 -0.00051
Sr4 -0.00030 0.00026 0.00008
Sr5 0.00057 -0.00010 -0.00041
Sr6 0.00031 0.00047 0.00075
Sr7 0.00881 0.00496 -0.00379
Sr8 -0.00051 0.00059 0.00045
Sr9 0.00075 0.00058 0.00002
Sr10 0.00055 0.00016 0.00027
Sr11 0.01140 -0.00713 -0.00663
Sr12 -0.00100 -0.00152 0.00004
Sr13 0.01387 0.00767 0.00669
Sr14 0.00051 -0.00099 0.00058
Sr15 -0.00013 0.00110 -0.00092
Sr16 0.00035 0.00051 -0.00003

As3 moved by -0.01500 0.00004 -0.00001
N1 0.00560 0.00054 -0.00075
N2 -0.00033 0.00029 -0.00012
N3 -0.00004 0.00054 -0.00090
N4 0.00030 -0.00047 0.00076
N5 0.00611 -0.00050 -0.00044
N6 0.00004 0.00045 0.00285
N7 0.00042 -0.00071 -0.00027
N8 -0.00037 0.00072 0.00037
As1 -0.00307 -0.00040 0.00083
As2 -0.00022 0.00023 -0.00057
As3 0.04440 -0.00186 0.00166
As4 0.00004 0.00004 -0.00037
As5 -0.00322 0.00062 0.00043
As6 0.00017 -0.00051 -0.00007
As7 -0.00050 0.00030 0.00051
As8 0.00023 -0.00027 -0.00048
Rb1 0.00001 0.00014 -0.00027
Rb2 -0.00145 -0.00010 0.00011
Rb3 -0.00014 0.00001 -0.00031
Rb4 0.00163 -0.00024 -0.00099
Rb5 -0.00035 0.00015 -0.00038
Rb6 -0.00068 -0.00004 0.00087
Rb7 0.00027 0.00014 -0.00017
Rb8 0.00017 -0.00012 0.00027
Rb9 0.00008 -0.00007 -0.00030
Rb10 -0.00114 0.00007 -0.00018
Rb11 -0.00009 -0.00004 -0.00009
Rb12 -0.00004 0.00013 0.00018
Rb13 -0.00004 -0.00016 -0.00017
Rb14 0.00012 0.00003 0.00008
Rb15 0.00044 -0.00032 0.00015
Rb16 0.00022 0.00008 0.00029
Sr1 -0.01244 0.00641 -0.00619
Sr2 0.00035 -0.00005 0.00042
Sr3 -0.00049 0.00052 -0.00023
Sr4 -0.00051 0.00020 -0.00019
Sr5 0.00032 -0.00095 -0.00076
Sr6 0.00073 -0.00032 0.00021
Sr7 -0.00997 -0.00536 0.00302
Sr8 -0.00038 0.00046 0.00072
Sr9 0.00043 0.00115 -0.00006
Sr10 0.00008 -0.00007 -0.00029
Sr11 -0.01220 0.00741 0.00689
Sr12 -0.00017 -0.00021 0.00000
Sr13 -0.01320 -0.00729 -0.00537
Sr14 -0.00038 0.00002 0.00119
Sr15 -0.00001 -0.00014 -0.00084
Sr16 -0.00076 -0.00046 -0.00105

As3 moved by 0.00031 0.01500 0.00003
N1 0.00028 0.00799 -0.00458
N2 -0.00116 0.00046 0.00133
N3 -0.00264 -0.00133 -0.00136
N4 0.00040 0.00031 0.00003
N5 0.00099 0.00700 0.00484
N6 0.00056 -0.00063 -0.00412
N7 0.00028 -0.00006 0.00020
N8 0.00200 0.00380 0.00035
As1 0.00001 0.00294 0.00182
As2 -0.00004 0.00007 -0.00041
As3 0.00064 -0.06805 -0.00248
As4 -0.00007 -0.00099 -0.00034
As5 -0.00052 0.00344 -0.00064
As6 -0.00008 -0.00028 -0.00077
As7 -0.00034 0.00293 0.00038
As8 0.00041 0.00054 -0.00066
Rb1 -0.00001 0.00014 -0.00046
Rb2 -0.00032 -0.00011 -0.00091
Rb3 -0.00010 0.00004 -0.00019
Rb4 0.00051 0.00281 0.00012
Rb5 -0.00036 0.00037 -0.00009
Rb6 0.00013 0.00098 -0.00056
Rb7 0.00029 0.00014 -0.00019
Rb8 0.00001 -0.00039 -0.00059
Rb9 0.00006 -0.00003 0.00005
Rb10 -0.00033 -0.00278 0.00124
Rb11 -0.00010 -0.00012 -0.00003
Rb12 0.00003 -0.00064 0.00017
Rb13 0.00001 -0.00039 -0.00024
Rb14 0.00010 -0.00020 -0.00004
Rb15 0.00042 -0.00037 0.00047
Rb16 -0.00007 -0.00019 0.00115
Sr1 -0.00703 0.01180 -0.00735
Sr2 0.00054 -0.00042 0.00011
Sr3 -0.00108 -0.00251 0.00022
Sr4 0.00017 0.00098 -0.00092
Sr5 0.00128 -0.00285 0.00046
Sr6 0.00018 0.00027 -0.00131
Sr7 0.00511 0.01114 -0.00331
Sr8 -0.00060 0.00060 0.00063
Sr9 -0.00009 -0.00144 -0.00054
Sr10 0.00071 0.00139 0.00051
Sr11 -0.00911 0.01509 0.00888
Sr12 -0.00153 -0.00179 0.00062
Sr13 0.00969 0.01366 0.00780
Sr14 0.00065 -0.00145 0.00244
Sr15 0.00074 -0.00159 -0.00143
Sr16 -0.00064 -0.00030 -0.00033

As3 moved by -0.00031 -0.01500 -0.00003
N1 0.00012 -0.00809 0.00456
N2 0.00075 -0.00039 -0.00127
N3 0.00169 0.00173 -0.00024
N4 0.00054 -0.00072 0.00157
N5 -0.00107 -0.00798 -0.00505
N6 -0.00046 0.00164 0.00435
N7 -0.00034 -0.00226 -0.00094
N8 -0.00194 -0.00147 0.00039
As1 0.00050 -0.00318 -0.00048
As2 -0.00047 0.00017 -0.00093
As3 -0.00133 0.06854 0.00201
As4 0.00062 0.00039 -0.00065
As5 0.00037 -0.00312 0.00156
As6 0.00023 -0.00003 -0.00014
As7 -0.00007 -0.00279 0.00064
As8 0.00000 -0.00067 -0.00037
Rb1 -0.00003 0.00015 -0.00001
Rb2 -0.00024 -0.00041 0.00108
Rb3 -0.00009 -0.00002 -0.00020
Rb4 0.00018 -0.00321 0.00031
Rb5 -0.00032 0.00003 -0.00035
Rb6 0.00006 -0.00101 0.00098
Rb7 0.00026 0.00021 -0.00005
Rb8 0.00003 0.00010 0.00105
Rb9 0.00005 -0.00011 -0.00052
Rb10 -0.00059 0.00354 -0.00187
Rb11 -0.00009 0.00002 -0.00006
Rb12 0.00007 0.00102 0.00017
Rb13 -0.00011 0.00001 -0.00009
Rb14 0.00009 0.00029 0.00013
Rb15 0.00050 -0.00038 0.00016
Rb16 -0.00005 0.00032 -0.00068
Sr1 0.00827 -0.01259 0.00780
Sr2 0.00023 0.00058 0.00063
Sr3 0.00031 0.00235 -0.00096
Sr4 -0.00097 -0.00052 0.00080
Sr5 -0.00040 0.00181 -0.00163
Sr6 0.00086 -0.00012 0.00226
Sr7 -0.00647 -0.01158 0.00265
Sr8 -0.00029 0.00045 0.00054
Sr9 0.00126 0.00316 0.00049
Sr10 -0.00007 -0.00132 -0.00052
Sr11 0.00799 -0.01469 -0.00840
Sr12 0.00035 0.00007 -0.00059
Sr13 -0.00877 -0.01328 -0.00636
Sr14 -0.00052 0.00048 -0.00067
Sr15 -0.00087 0.00256 -0.00034
Sr16 0.00021 0.00033 -0.00075

As3 moved by 0.00188 0.00153 0.01480
N1 0.00010 -0.00379 -0.00048
N2 -0.00045 0.00074 0.00023
N3 0.00046 0.00098 -0.00083
N4 -0.00011 -0.00062 0.00083
N5 -0.00023 0.00375 0.00098
N6 -0.00095 -0.00013 0.00264
N7 0.00053 -0.00047 -0.00025
N8 -0.00082 0.00013 0.00027
As1 0.00086 0.00036 -0.00197
As2 -0.00026 0.00048 -0.00039
As3 -0.00730 -0.00862 -0.04446
As4 0.00014 -0.00026 0.00024
As5 0.00003 0.00063 -0.00238
As6 0.00032 -0.00008 -0.00032
As7 -0.00025 0.00046 0.00022
As8 0.00017 -0.00022 -0.00045
Rb1 -0.00002 0.00014 -0.00014
Rb2 -0.00010 -0.00079 0.00157
Rb3 -0.00007 -0.00001 0.00018
Rb4 0.00157 -0.00011 0.00211
Rb5 -0.00028 0.00021 -0.00021
Rb6 -0.00046 -0.00075 0.01192
Rb7 0.00028 0.00018 -0.00031
Rb8 -0.00001 -0.00035 -0.00014
Rb9 0.00007 -0.00003 -0.00011
Rb10 -0.00034 0.00161 0.00036
Rb11 -0.00009 -0.00003 -0.00017
Rb12 0.00004 0.00010 0.00012
Rb13 -0.00007 -0.00018 -0.00014
Rb14 0.00010 -0.00001 0.00002
Rb15 0.00043 -0.00040 0.00003
Rb16 -0.00005 0.00034 0.00000
Sr1 0.00742 -0.00755 0.00979
Sr2 0.00021 -0.00021 0.00045
Sr3 -0.00003 0.00058 -0.00024
Sr4 -0.00032 0.00003 -0.00002
Sr5 0.00004 0.00006 -0.00078
Sr6 0.00051 -0.00010 -0.00048
Sr7 -0.00419 -0.00384 0.00680
Sr8 -0.00015 0.00026 0.00084
Sr9 0.00021 -0.00043 -0.00011
Sr10 -0.00075 0.00022 -0.00492
Sr11 -0.00667 0.00892 0.00988
Sr12 -0.00004 -0.00027 -0.00003
Sr13 0.00938 0.00966 0.01064
Sr14 -0.00048 0.00010 0.00029
Sr15 0.00048 -0.00046 -0.00084
Sr16 0.00112 -0.00025 -0.00019

As3 moved by -0.00188 -0.00153 -0.01480
N1 0.00029 0.00374 0.00041
N2 0.00005 -0.00069 -0.00018
N3 -0.00143 -0.00061 -0.00077
N4 0.00108 0.00024 0.00077
N5 0.00015 -0.00476 -0.00123
N6 0.00099 0.00112 -0.00241
N7 -0.00061 -0.00189 -0.00049
N8 0.00090 0.00223 0.00047
As1 -0.00035 -0.00058 0.00331
As2 -0.00025 -0.00025 -0.00095
As3 0.00660 0.00898 0.04603
As4 0.00039 -0.00034 -0.00123
As5 -0.00017 -0.00034 0.00331
As6 -0.00016 -0.00022 -0.00060
As7 -0.00016 -0.00033 0.00081
As8 0.00024 0.00009 -0.00057
Rb1 -0.00002 0.00016 -0.00033
Rb2 -0.00046 0.00039 -0.00136
Rb3 -0.00013 0.00003 -0.00057
Rb4 -0.00093 -0.00030 -0.00170
Rb5 -0.00040 0.00019 -0.00022
Rb6 0.00071 0.00080 -0.01225
Rb7 0.00028 0.00018 0.00008
Rb8 0.00004 0.00006 0.00061
Rb9 0.00005 -0.00011 -0.00036
Rb10 -0.00057 -0.00085 -0.00100
Rb11 -0.00011 -0.00006 0.00009
Rb12 0.00006 0.00028 0.00022
Rb13 -0.00003 -0.00020 -0.00020
Rb14 0.00010 0.00010 0.00005
Rb15 0.00049 -0.00035 0.00060
Rb16 -0.00006 -0.00020 0.00047
Sr1 -0.00644 0.00683 -0.00961
Sr2 0.00056 0.00038 0.00029
Sr3 -0.00075 -0.00075 -0.00049
Sr4 -0.00048 0.00045 -0.00009
Sr5 0.00086 -0.00112 -0.00038
Sr6 0.00053 0.00026 0.00143
Sr7 0.00304 0.00354 -0.00768
Sr8 -0.00074 0.00080 0.00032
Sr9 0.00097 0.00217 0.00007
Sr10 0.00138 -0.00015 0.00482
Sr11 0.00585 -0.00875 -0.00976
Sr12 -0.00114 -0.00147 0.00008
Sr13 -0.00869 -0.00935 -0.00948
Sr14 0.00061 -0.00107 0.00147
Sr15 -0.00062 0.00145 -0.00092
Sr16 -0.00152 0.00027 -0.00089

As5 moved by 0.01500 -0.00004 0.00001
N1 -0.00002 -0.00023 0.00004
N2 -0.00030 -0.00033 0.00275
N3 -0.00025 0.00067 -0.00071
N4 0.00006 0.00039 0.00105
N5 0.01530 0.00080 0.00010
N6 -0.00006 0.00038 -0.00012
N7 -0.00144 -0.00245 -0.00112
N8 -0.00032 0.00050 0.00017
As1 0.00050 -0.00022 0.00063
As2 -0.00032 0.00023 -0.00061
As3 0.00288 -0.00023 0.00025
As4 0.00017 -0.00045 -0.00022
As5 -0.06617 0.00527 0.00163
As6 0.00011 -0.00030 -0.00037
As7 0.00286 -0.00031 0.00090
As8 0.00023 0.00007 -0.00051
Rb1 0.00002 0.00015 -0.00030
Rb2 -0.00020 -0.00011 0.00014
Rb3 -0.00012 0.00003 -0.00027
Rb4 0.00119 -0.00002 0.00026
Rb5 -0.00034 0.00020 -0.00034
Rb6 -0.00026 -0.00001 0.00026
Rb7 0.00026 0.00014 -0.00018
Rb8 -0.00001 -0.00014 0.00026
Rb9 0.00005 -0.00008 -0.00027
Rb10 -0.00126 0.00053 -0.00159
Rb11 -0.00012 -0.00006 -0.00008
Rb12 0.00128 0.00011 0.00028
Rb13 -0.00004 -0.00021 -0.00017
Rb14 -0.00008 0.00003 0.00004
Rb15 0.00046 -0.00034 0.00028
Rb16 0.00061 0.00011 0.00115
Sr1 0.00044 -0.00004 0.00006
Sr2 0.00000 -0.00023 0.00040
Sr3 -0.00029 -0.00023 -0.00035
Sr4 0.00022 0.00035 -0.00034
Sr5 0.00054 -0.00027 -0.00066
Sr6 0.00014 -0.00002 0.00056
Sr7 -0.00025 0.00001 -0.00049
Sr8 -0.00008 0.00003 0.00054
Sr9 0.01349 -0.00655 -0.00806
Sr10 0.00053 0.00034 -0.00017
Sr11 0.01248 -0.01138 0.01023
Sr12 -0.00050 -0.00075 0.00008
Sr13 0.01200 0.00971 -0.00689
Sr14 -0.00008 -0.00031 0.00093
Sr15 0.00719 0.00501 0.00139
Sr16 -0.00050 0.00018 -0.00056

As5 moved by -0.01500 0.00004 -0.00001
N1 0.00043 0.00014 -0.00009
N2 -0.00011 0.00041 -0.00271
N3 -0.00068 -0.00027 -0.00090
N4 0.00090 -0.00077 0.00056
N5 -0.01538 -0.00180 -0.00027
N6 0.00015 0.00061 0.00035
N7 0.00138 0.00010 0.00037
N8 0.00037 0.00182 0.00058
As1 0.00001 -0.00002 0.00071
As2 -0.00019 0.00001 -0.00073
As3 -0.00342 0.00081 0.00074
As4 0.00038 -0.00015 -0.00076
As5 0.06607 -0.00463 -0.00212
As6 0.00004 -0.00001 -0.00055
As7 -0.00328 0.00045 0.00013
As8 0.00018 -0.00020 -0.00052
Rb1 -0.00006 0.00015 -0.00017
Rb2 -0.00036 -0.00024 0.00009
Rb3 -0.00007 -0.00001 -0.00012
Rb4 -0.00050 -0.00039 0.00018
Rb5 -0.00034 0.00020 -0.00009
Rb6 0.00045 -0.00001 0.00014
Rb7 0.00030 0.00022 -0.00006
Rb8 0.00004 -0.00016 0.00020
Rb9 0.00006 -0.00006 -0.00020
Rb10 0.00057 0.00023 0.00088
Rb11 -0.00008 -0.00003 -0.00001
Rb12 -0.00118 0.00027 0.00005
Rb13 -0.00006 -0.00017 -0.00017
Rb14 0.00028 0.00006 0.00005
Rb15 0.00045 -0.00040 0.00035
Rb16 -0.00072 0.00003 -0.00064
Sr1 0.00037 -0.00041 0.00004
Sr2 0.00078 0.00039 0.00033
Sr3 -0.00048 0.00007 -0.00038
Sr4 -0.00102 0.00010 0.00027
Sr5 0.00035 -0.00079 -0.00051
Sr6 0.00091 0.00017 0.00039
Sr7 -0.00079 -0.00016 -0.00047
Sr8 -0.00081 0.00101 0.00063
Sr9 -0.01276 0.00872 0.00840
Sr10 0.00009 -0.00026 0.00010
Sr11 -0.01270 0.01080 -0.00976
Sr12 -0.00067 -0.00098 -0.00003
Sr13 -0.01204 -0.01025 0.00833
Sr14 0.00021 -0.00066 0.00083
Sr15 -0.00713 -0.00380 -0.00294
Sr16 0.00010 -0.00013 -0.00052

As5 moved by 0.00031 0.01500 0.00003
N1 0.00046 0.00075 -0.00005
N2 -0.00047 -0.00043 0.00308
N3 -0.00084 -0.00043 -0.00101
N4 -0.00840 -0.00772 0.00104
N5 -0.00070 -0.01098 -0.00105
N6 0.00037 0.00057 -0.00004
N7 0.00786 0.01001 0.00317
N8 0.00058 0.00259 0.00083
As1 0.00020 0.00141 0.00076
As2 -0.00027 -0.00004 -0.00053
As3 -0.00066 0.00357 0.00071
As4 0.00062 -0.00044 -0.00045
As5 0.00343 -0.05019 0.00381
As6 -0.00007 0.00016 -0.00059
As7 0.00012 0.00313 0.00032
As8 0.00004 0.00004 -0.00056
Rb1 -0.00001 0.00018 -0.00023
Rb2 -0.00027 -0.00075 0.00006
Rb3 -0.00010 0.00002 0.00002
Rb4 0.00042 -0.00321 -0.00059
Rb5 -0.00036 0.00024 -0.00019
Rb6 0.00009 -0.00025 -0.00056
Rb7 0.00026 0.00024 -0.00014
Rb8 0.00001 -0.00035 0.00030
Rb9 0.00005 -0.00013 -0.00021
Rb10 -0.00032 0.00308 -0.00016
Rb11 -0.00011 -0.00004 -0.00022
Rb12 0.00005 0.00148 -0.00062
Rb13 -0.00011 -0.00016 -0.00028
Rb14 0.00013 -0.00018 0.00069
Rb15 0.00047 -0.00042 0.00031
Rb16 0.00000 0.00097 0.00114
Sr1 0.00112 -0.00049 0.00049
Sr2 0.00028 -0.00027 -0.00003
Sr3 0.00045 -0.00030 -0.00123
Sr4 -0.00010 0.00089 -0.00033
Sr5 -0.00046 -0.00067 -0.00142
Sr6 0.00020 0.00086 0.00080
Sr7 -0.00128 -0.00017 0.00028
Sr8 -0.00013 0.00000 0.00118
Sr9 -0.00768 0.01152 0.00579
Sr10 0.00010 -0.00020 0.00017
Sr11 -0.01085 0.01526 -0.00803
Sr12 -0.00065 -0.00112 0.00004
Sr13 0.01031 0.01399 -0.00631
Sr14 0.00023 -0.00072 0.00111
Sr15 0.00607 0.00832 0.00022
Sr16 -0.00007 0.00038 -0.00149

As5 moved by -0.00031 -0.01500 -0.00003
N1 -0.00006 -0.00081 0.00000
N2 0.00006 0.00049 -0.00303
N3 -0.00012 0.00081 -0.00059
N4 0.00932 0.00728 0.00057
N5 0.00062 0.01002 0.00079
N6 -0.00030 0.00043 0.00027
N7 -0.00791 -0.01232 -0.00392
N8 -0.00050 -0.00023 -0.00008
As1 0.00030 -0.00164 0.00059
As2 -0.00024 0.00027 -0.00081
As3 0.00012 -0.00297 0.00031
As4 -0.00008 -0.00017 -0.00054
As5 -0.00347 0.05039 -0.00387
As6 0.00022 -0.00046 -0.00034
As7 -0.00053 -0.00300 0.00071
As8 0.00037 -0.00017 -0.00046
Rb1 -0.00003 0.00012 -0.00023
Rb2 -0.00029 0.00040 0.00017
Rb3 -0.00010 0.00000 -0.00041
Rb4 0.00026 0.00279 0.00102
Rb5 -0.00032 0.00016 -0.00024
Rb6 0.00011 0.00023 0.00096
Rb7 0.00030 0.00012 -0.00009
Rb8 0.00002 0.00005 0.00017
Rb9 0.00007 0.00000 -0.00026
Rb10 -0.00060 -0.00233 -0.00048
Rb11 -0.00009 -0.00006 0.00014
Rb12 0.00005 -0.00086 0.00090
Rb13 0.00001 -0.00022 -0.00006
Rb14 0.00007 0.00027 -0.00060
Rb15 0.00045 -0.00032 0.00032
Rb16 -0.00012 -0.00082 -0.00064
Sr1 -0.00031 0.00002 -0.00039
Sr2 0.00049 0.00044 0.00076
Sr3 -0.00122 0.00013 0.00050
Sr4 -0.00071 -0.00043 0.00026
Sr5 0.00136 -0.00039 0.00025
Sr6 0.00085 -0.00070 0.00016
Sr7 0.00025 0.00000 -0.00125
Sr8 -0.00076 0.00105 -0.00002
Sr9 0.00855 -0.00960 -0.00561
Sr10 0.00053 0.00028 -0.00023
Sr11 0.01066 -0.01558 0.00838
Sr12 -0.00053 -0.00063 0.00000
Sr13 -0.01036 -0.01430 0.00766
Sr14 -0.00009 -0.00027 0.00065
Sr15 -0.00594 -0.00716 -0.00176
Sr16 -0.00033 -0.00034 0.00042

As5 moved by 0.00188 0.00153 0.01480
N1 0.00022 -0.00055 -0.00006
N2 -0.00046 0.00104 0.00352
N3 -0.00027 0.00029 -0.00118
N4 -0.00450 -0.00386 0.00042
N5 0.00271 -0.00105 0.00058
N6 -0.00005 0.00033 0.00001
N7 0.00458 0.00569 0.00110
N8 0.00000 0.00142 0.00045
As1 0.00035 -0.00050 0.00059
As2 -0.00031 0.00037 -0.00022
As3 0.00011 -0.00051 -0.00225
As4 -0.00009 -0.00064 -0.00024
As5 -0.00615 -0.00058 -0.04614
As6 0.00015 -0.00026 -0.00031
As7 0.00016 0.00084 -0.00205
As8 0.00014 0.00010 -0.00049
Rb1 -0.00006 0.00016 0.00016
Rb2 -0.00027 -0.00020 0.00005
Rb3 -0.00011 0.00007 -0.00010
Rb4 0.00047 -0.00204 0.00065
Rb5 -0.00036 0.00017 -0.00035
Rb6 0.00003 -0.00035 -0.00021
Rb7 0.00028 0.00016 -0.00021
Rb8 0.00002 -0.00020 0.00021
Rb9 0.00006 -0.00010 -0.00036
Rb10 -0.00223 0.00073 0.00204
Rb11 -0.00010 -0.00009 0.00015
Rb12 0.00032 0.00062 0.00128
Rb13 -0.00007 -0.00015 -0.00031
Rb14 0.00005 0.00019 -0.00025
Rb15 0.00045 -0.00034 0.00027
Rb16 0.00101 0.00089 0.01407
Sr1 0.00033 0.00019 -0.00004
Sr2 -0.00001 -0.00073 0.00028
Sr3 0.00031 0.00015 -0.00068
Sr4 0.00006 0.00101 -0.00504
Sr5 -0.00040 0.00008 -0.00066
Sr6 -0.00009 0.00045 -0.00102
Sr7 -0.00052 0.00022 -0.00035
Sr8 0.00021 -0.00008 0.00116
Sr9 -0.00742 0.00630 0.00917
Sr10 0.00051 0.00022 0.00000
Sr11 0.01038 -0.00800 0.01132
Sr12 -0.00062 -0.00074 0.00013
Sr13 -0.00525 -0.00434 0.00782
Sr14 0.00002 -0.00038 0.00112
Sr15 0.00676 0.00481 0.00625
Sr16 -0.00037 -0.00078 -0.00027

As5 moved by -0.00188 -0.00153 -0.01480
N1 0.00018 0.00048 0.00001
N2 0.00009 -0.00094 -0.00345
N3 -0.00069 0.00010 -0.00043
N4 0.00543 0.00345 0.00118
N5 -0.00276 0.00003 -0.00086
N6 0.00013 0.00067 0.00022
N7 -0.00464 -0.00800 -0.00186
N8 0.00007 0.00091 0.00029
As1 0.00015 0.00026 0.00075
As2 -0.00021 -0.00013 -0.00110
As3 -0.00066 0.00111 0.00324
As4 0.00064 0.00003 -0.00075
As5 0.00566 0.00076 0.04764
As6 0.00000 -0.00004 -0.00061
As7 -0.00058 -0.00071 0.00306
As8 0.00027 -0.00023 -0.00053
Rb1 0.00002 0.00014 -0.00062
Rb2 -0.00029 -0.00016 0.00018
Rb3 -0.00009 -0.00005 -0.00029
Rb4 0.00021 0.00162 -0.00023
Rb5 -0.00032 0.00023 -0.00009
Rb6 0.00017 0.00033 0.00060
Rb7 0.00027 0.00019 -0.00004
Rb8 0.00001 -0.00010 0.00025
Rb9 0.00005 -0.00004 -0.00011
Rb10 0.00131 0.00002 -0.00268
Rb11 -0.00010 0.00000 -0.00023
Rb12 -0.00022 -0.00023 -0.00094
Rb13 -0.00003 -0.00023 -0.00003
Rb14 0.00015 -0.00010 0.00033
Rb15 0.00046 -0.00040 0.00036
Rb16 -0.00118 -0.00079 -0.01445
Sr1 0.00048 -0.00065 0.00015
Sr2 0.00077 0.00088 0.00046
Sr3 -0.00108 -0.00031 -0.00005
Sr4 -0.00086 -0.00054 0.00487
Sr5 0.00129 -0.00113 -0.00051
Sr6 0.00113 -0.00028 0.00197
Sr7 -0.00052 -0.00038 -0.00061
Sr8 -0.00110 0.00112 0.00000
Sr9 0.00839 -0.00442 -0.00914
Sr10 0.00012 -0.00015 -0.00005
Sr11 -0.01072 0.00766 -0.01116
Sr12 -0.00056 -0.00099 -0.00008
Sr13 0.00561 0.00428 -0.00680
Sr14 0.00011 -0.00059 0.00065
Sr15 -0.00656 -0.00351 -0.00772
Sr16 -0.00003 0.00082 -0.00081

As7 moved by 0.01500 -0.00004 0.00001
N1 -0.00461 0.00020 -0.00013
N2 -0.00053 0.00054 -0.00329
N3 0.00241 0.00170 -0.00080
N4 0.00356 -0.00178 -0.00246
N5 -0.00348 -0.00084 -0.00006
N6 0.00001 0.00026 0.00015
N7 0.00350 -0.00113 0.00293
N8 -0.00155 -0.00038 0.00152
As1 0.00328 -0.00082 0.00086
As2 -0.00021 0.00018 -0.00080
As3 0.00003 0.00015 0.00042
As4 0.00025 -0.00009 -0.00055
As5 0.00300 0.00041 0.00043
As6 0.00010 -0.00032 -0.00052
As7 -0.04459 0.01317 -0.00217
As8 0.00035 -0.00031 -0.00078
Rb1 -0.00003 0.00015 -0.00015
Rb2 0.00079 -0.00017 0.00002
Rb3 -0.00011 -0.00001 -0.00013
Rb4 0.00042 -0.00012 0.00019
Rb5 -0.00035 0.00019 -0.00018
Rb6 0.00008 -0.00002 0.00014
Rb7 0.00028 0.00014 -0.00001
Rb8 -0.00035 -0.00009 0.00008
Rb9 0.00005 -0.00007 -0.00017
Rb10 0.00101 0.00052 -0.00024
Rb11 -0.00009 -0.00003 0.00006
Rb12 -0.00136 0.00001 0.00048
Rb13 0.00000 -0.00021 0.00005
Rb14 0.00076 0.00008 -0.00071
Rb15 0.00045 -0.00035 0.00038
Rb16 -0.00030 0.00016 0.00025
Sr1 0.00035 -0.00074 0.00028
Sr2 0.00100 0.00003 0.00070
Sr3 0.01148 -0.00890 -0.00872
Sr4 -0.00091 -0.00032 0.00006
Sr5 0.00754 0.00374 0.00342
Sr6 0.00103 -0.00035 0.00013
Sr7 -0.00033 0.00086 -0.00046
Sr8 -0.00120 0.00122 0.00134
Sr9 0.01302 -0.00883 0.00873
Sr10 0.00039 0.00010 -0.00005
Sr11 -0.00026 -0.00047 0.00002
Sr12 -0.00070 -0.00062 0.00019
Sr13 0.00024 0.00066 0.00067
Sr14 0.00013 -0.00027 0.00070
Sr15 0.00575 0.00273 -0.00121
Sr16 -0.00031 0.00005 -0.00060

As7 moved by -0.01500 0.00004 -0.00001
N1 0.00500 -0.00031 0.00006
N2 0.00013 -0.00045 0.00333
N3 -0.00340 -0.00133 -0.00079
N4 -0.00272 0.00130 0.00407
N5 0.00338 -0.00010 -0.00019
N6 0.00008 0.00072 0.00008
N7 -0.00347 -0.00112 -0.00367
N8 0.00163 0.00272 -0.00078
As1 -0.00276 0.00058 0.00049
As2 -0.00030 0.00006 -0.00055
As3 -0.00057 0.00045 0.00056
As4 0.00029 -0.00051 -0.00044
As5 -0.00315 -0.00010 0.00051
As6 0.00005 0.00001 -0.00040
As7 0.04423 -0.01311 0.00225
As8 0.00006 0.00017 -0.00024
Rb1 0.00000 0.00015 -0.00032
Rb2 -0.00135 -0.00017 0.00020
Rb3 -0.00009 0.00003 -0.00027
Rb4 0.00027 -0.00028 0.00025
Rb5 -0.00033 0.00021 -0.00026
Rb6 0.00012 0.00000 0.00026
Rb7 0.00028 0.00022 -0.00022
Rb8 0.00038 -0.00021 0.00039
Rb9 0.00006 -0.00007 -0.00030
Rb10 -0.00193 0.00022 -0.00040
Rb11 -0.00011 -0.00006 -0.00014
Rb12 0.00132 0.00037 -0.00020
Rb13 -0.00010 -0.00017 -0.00039
Rb14 -0.00057 0.00001 0.00084
Rb15 0.00046 -0.00040 0.00025
Rb16 0.00019 -0.00001 0.00022
Sr1 0.00047 0.00028 -0.00017
Sr2 -0.00022 0.00014 0.00007
Sr3 -0.01240 0.00910 0.00824
Sr4 0.00010 0.00077 -0.00017
Sr5 -0.00641 -0.00450 -0.00436
Sr6 0.00002 0.00050 0.00084
Sr7 -0.00072 -0.00103 -0.00050
Sr8 0.00031 -0.00015 -0.00016
Sr9 -0.01163 0.01018 -0.00848
Sr10 0.00024 -0.00002 0.00000
Sr11 -0.00038 0.00039 0.00004
Sr12 -0.00048 -0.00111 -0.00015
Sr13 0.00017 -0.00070 0.00041
Sr14 0.00000 -0.00071 0.00106
Sr15 -0.00604 -0.00195 -0.00039
Sr16 -0.00011 -0.00001 -0.00048

As7 moved by 0.00031 0.01500 0.00003
N1 0.00170 0.00672 0.00466
N2 0.00043 -0.00021 -0.00353
N3 0.00258 0.00311 0.00022
N4 -0.00013 -0.00226 0.00253
N5 0.00047 0.00645 -0.00453
N6 -0.00067 0.00113 0.00123
N7 -0.00124 -0.00458 -0.00161
N8 -0.00270 -0.00272 0.00163
As1 -0.00039 0.00313 0.00009
As2 -0.00051 0.00015 -0.00114
As3 -0.00049 0.00316 0.00062
As4 0.00047 0.00031 -0.00074
As5 -0.00038 0.00323 0.00097
As6 0.00021 -0.00006 -0.00032
As7 0.01182 -0.06290 -0.00344
As8 -0.00003 -0.00065 -0.00046
Rb1 -0.00003 0.00018 0.00012
Rb2 -0.00027 -0.00286 0.00152
Rb3 -0.00010 -0.00006 -0.00013
Rb4 0.00033 -0.00102 0.00022
Rb5 -0.00033 0.00002 -0.00024
Rb6 0.00011 -0.00027 0.00011
Rb7 0.00027 0.00020 0.00002
Rb8 0.00005 -0.00050 0.00118
Rb9 0.00006 -0.00007 -0.00043
Rb10 -0.00025 0.00449 -0.00001
Rb11 -0.00009 -0.00002 0.00004
Rb12 0.00020 0.00350 0.00008
Rb13 -0.00013 0.00003 0.00006
Rb14 0.00012 0.00091 -0.00091
Rb15 0.00048 -0.00038 0.00028
Rb16 -0.00004 -0.00028 -0.00075
Sr1 -0.00020 -0.00187 -0.00027
Sr2 0.00043 0.00094 0.00081
Sr3 -0.00931 0.01809 0.00997
Sr4 -0.00093 -0.00057 0.00078
Sr5 0.00351 0.00824 0.00073
Sr6 0.00093 -0.00056 0.00193
Sr7 0.00023 -0.00214 -0.00104
Sr8 -0.00055 0.00054 0.00024
Sr9 -0.00730 0.01656 -0.00946
Sr10 0.00028 -0.00065 -0.00017
Sr11 -0.00094 -0.00172 0.00049
Sr12 0.00021 -0.00036 -0.00055
Sr13 0.00067 -0.00189 0.00088
Sr14 -0.00020 -0.00010 -0.00073
Sr15 0.00184 0.00750 -0.00037
Sr16 -0.00019 0.00012 -0.00062

As7 moved by -0.00031 -0.01500 -0.00003
N1 -0.00130 -0.00678 -0.00467
N2 -0.00082 0.00029 0.00358
N3 -0.00353 -0.00271 -0.00182
N4 0.00112 0.00187 -0.00093
N5 -0.00055 -0.00746 0.00433
N6 0.00076 -0.00014 -0.00100
N7 0.00114 0.00222 0.00085
N8 0.00274 0.00503 -0.00090
As1 0.00089 -0.00337 0.00125
As2 0.00000 0.00009 -0.00019
As3 -0.00005 -0.00256 0.00037
As4 0.00007 -0.00091 -0.00025
As5 0.00023 -0.00292 -0.00005
As6 -0.00006 -0.00025 -0.00060
As7 -0.01227 0.06313 0.00320
As8 0.00045 0.00052 -0.00056
Rb1 0.00000 0.00012 -0.00059
Rb2 -0.00029 0.00257 -0.00130
Rb3 -0.00010 0.00008 -0.00027
Rb4 0.00036 0.00062 0.00022
Rb5 -0.00036 0.00038 -0.00020
Rb6 0.00009 0.00025 0.00029
Rb7 0.00029 0.00015 -0.00026
Rb8 -0.00002 0.00020 -0.00071
Rb9 0.00006 -0.00007 -0.00004
Rb10 -0.00070 -0.00408 -0.00074
Rb11 -0.00011 -0.00008 -0.00013
Rb12 -0.00010 -0.00312 0.00025
Rb13 0.00004 -0.00041 -0.00040
Rb14 0.00008 -0.00083 0.00104
Rb15 0.00043 -0.00037 0.00035
Rb16 -0.00007 0.00042 0.00122
Sr1 0.00100 0.00141 0.00037
Sr2 0.00034 -0.00078 -0.00005
Sr3 0.00806 -0.01776 -0.01023
Sr4 0.00012 0.00103 -0.00090
Sr5 -0.00232 -0.00905 -0.00168
Sr6 0.00012 0.00072 -0.00097
Sr7 -0.00127 0.00197 0.00008
Sr8 -0.00034 0.00051 0.00092
Sr9 0.00892 -0.01521 0.00984
Sr10 0.00035 0.00073 0.00012
Sr11 0.00031 0.00164 -0.00044
Sr12 -0.00138 -0.00137 0.00059
Sr13 -0.00026 0.00185 0.00019
Sr14 0.00033 -0.00087 0.00249
Sr15 -0.00216 -0.00666 -0.00123
Sr16 -0.00022 -0.00008 -0.00046

As7 moved by 0.00188 0.00153 0.01480
N1 0.00066 0.00365 0.00105
N2 -0.00116 0.00032 0.00134
N3 0.00429 0.00386 -0.00115
N4 -0.00668 -0.00630 0.00169
N5 -0.00086 -0.00367 -0.00036
N6 -0.00020 0.00053 0.00046
N7 0.00766 0.00514 0.00067
N8 -0.00228 -0.00143 0.00208
As1 0.00019 0.00005 -0.00185
As2 -0.00019 0.00043 -0.00063
As3 -0.00026 0.00044 0.00021
As4 0.00026 -0.00036 -0.00045
As5 0.00066 0.00031 -0.00207
As6 0.00010 -0.00022 -0.00043
As7 -0.00671 -0.00796 -0.05147
As8 -0.00007 -0.00010 -0.00066
Rb1 -0.00003 0.00019 0.00007
Rb2 -0.00018 0.00087 0.00110
Rb3 -0.00010 0.00002 -0.00024
Rb4 0.00033 -0.00021 0.00019
Rb5 -0.00034 0.00020 -0.00020
Rb6 0.00010 -0.00005 0.00011
Rb7 0.00026 0.00008 -0.00020
Rb8 -0.00007 0.00017 -0.00022
Rb9 0.00005 -0.00009 -0.00001
Rb10 -0.00019 0.00167 0.00177
Rb11 -0.00007 -0.00006 0.00048
Rb12 0.00061 0.00034 0.00222
Rb13 -0.00007 -0.00008 0.00016
Rb14 -0.00035 -0.00092 0.01477
Rb15 0.00048 -0.00031 0.00026
Rb16 0.00001 -0.00019 -0.00025
Sr1 0.00014 -0.00080 -0.00005
Sr2 -0.00021 -0.00059 -0.00289
Sr3 -0.00732 0.01150 0.01084
Sr4 -0.00017 0.00021 -0.00013
Sr5 0.00415 0.00462 0.00706
Sr6 0.00037 0.00029 -0.00019
Sr7 -0.00020 -0.00084 -0.00043
Sr8 -0.00010 -0.00022 0.00141
Sr9 0.00832 -0.00915 0.01174
Sr10 0.00026 0.00000 -0.00015
Sr11 -0.00008 0.00017 0.00025
Sr12 -0.00019 -0.00051 -0.00013
Sr13 0.00001 0.00042 0.00074
Sr14 0.00000 -0.00010 0.00024
Sr15 -0.00073 -0.00140 0.00376
Sr16 -0.00014 0.00005 -0.00055

As7 moved by -0.00188 -0.00153 -0.01480
N1 -0.00027 -0.00374 -0.00112
N2 0.00074 -0.00026 -0.00130
N3 -0.00516 -0.00341 -0.00043
N4 0.00762 0.00591 -0.00012
N5 0.00078 0.00269 0.00011
N6 0.00028 0.00045 -0.00023
N7 -0.00772 -0.00747 -0.00143
N8 0.00228 0.00373 -0.00134
As1 0.00031 -0.00030 0.00318
As2 -0.00032 -0.00019 -0.00071
As3 -0.00029 0.00015 0.00077
As4 0.00029 -0.00025 -0.00054
As5 -0.00080 0.00001 0.00299
As6 0.00005 -0.00010 -0.00049
As7 0.00609 0.00791 0.05297
As8 0.00048 -0.00003 -0.00035
Rb1 -0.00001 0.00011 -0.00054
Rb2 -0.00038 -0.00120 -0.00088
Rb3 -0.00010 0.00000 -0.00016
Rb4 0.00035 -0.00019 0.00025
Rb5 -0.00034 0.00020 -0.00024
Rb6 0.00009 0.00003 0.00028
Rb7 0.00029 0.00028 -0.00003
Rb8 0.00011 -0.00047 0.00068
Rb9 0.00006 -0.00005 -0.00046
Rb10 -0.00073 -0.00099 -0.00241
Rb11 -0.00013 -0.00003 -0.00056
Rb12 -0.00053 0.00004 -0.00188
Rb13 -0.00002 -0.00030 -0.00050
Rb14 0.00059 0.00109 -0.01554
Rb15 0.00044 -0.00044 0.00037
Rb16 -0.00013 0.00034 0.00072
Sr1 0.00067 0.00035 0.00016
Sr2 0.00097 0.00074 0.00356
Sr3 0.00628 -0.01135 -0.01146
Sr4 -0.00063 0.00024 0.00002
Sr5 -0.00298 -0.00540 -0.00806
Sr6 0.00067 -0.00012 0.00115
Sr7 -0.00085 0.00069 -0.00052
Sr8 -0.00079 0.00127 -0.00025
Sr9 -0.00689 0.01053 -0.01164
Sr10 0.00037 0.00008 0.00009
Sr11 -0.00055 -0.00025 -0.00020
Sr12 -0.00098 -0.00121 0.00018
Sr13 0.00040 -0.00047 0.00034
Sr14 0.00013 -0.00088 0.00152
Sr15 0.00051 0.00228 -0.00541
Sr16 -0.00027 -0.00001 -0.00053

Rb1 moved by 0.01500 -0.00004 0.00001
N1 0.00021 -0.00005 -0.00001
N2 -0.00006 0.00006 -0.00002
N3 -0.00049 0.00022 -0.00078
N4 0.00045 -0.00021 0.00080
N5 -0.00004 -0.00049 -0.00010
N6 0.00006 0.00049 0.00011
N7 -0.00003 -0.00116 -0.00041
N8 -0.00001 0.00113 0.00034
As1 0.00025 -0.00013 0.00067
As2 0.00039 0.00014 -0.00023
As3 -0.00030 0.00031 0.00049
As4 0.00012 -0.00030 -0.00049
As5 -0.00003 0.00016 0.00041
As6 0.00005 -0.00016 -0.00045
As7 -0.00022 0.00005 0.00051
As8 -0.00016 -0.00003 -0.00056
Rb1 -0.00694 0.00000 -0.00123
Rb2 -0.00029 -0.00017 0.00012
Rb3 0.00041 -0.00015 -0.00019
Rb4 0.00031 -0.00021 0.00023
Rb5 -0.00089 0.00047 -0.00005
Rb6 0.00007 -0.00003 0.00020
Rb7 0.00468 0.00019 0.00013
Rb8 0.00001 -0.00014 0.00023
Rb9 0.00007 -0.00007 -0.00024
Rb10 -0.00043 0.00037 -0.00032
Rb11 0.00135 -0.00009 -0.00006
Rb12 -0.00001 0.00020 0.00019
Rb13 -0.00049 -0.00020 -0.00015
Rb14 0.00005 0.00009 0.00006
Rb15 0.00045 -0.00037 0.00031
Rb16 0.00141 0.00004 0.00058
Sr1 0.00041 -0.00021 0.00005
Sr2 0.00039 0.00003 0.00058
Sr3 -0.00039 -0.00007 -0.00036
Sr4 -0.00035 0.00018 -0.00017
Sr5 0.00045 -0.00052 -0.00059
Sr6 0.00054 0.00012 0.00048
Sr7 -0.00053 -0.00007 -0.00048
Sr8 -0.00036 0.00060 0.00039
Sr9 0.00060 0.00087 -0.00003
Sr10 0.00030 0.00005 -0.00001
Sr11 -0.00032 -0.00005 0.00003
Sr12 -0.00062 -0.00084 -0.00001
Sr13 0.00020 -0.00004 0.00055
Sr14 0.00002 -0.00049 0.00088
Sr15 -0.00007 0.00050 -0.00087
Sr16 -0.00022 0.00001 -0.00055

Rb1 moved by -0.01500 0.00004 -0.00001
N1 0.00019 -0.00003 -0.00004
N2 -0.00034 0.00002 0.00008
N3 -0.00046 0.00018 -0.00083
N4 0.00050 -0.00018 0.00080
N5 -0.00004 -0.00049 -0.00013
N6 0.00002 0.00049 0.00012
N7 -0.00003 -0.00116 -0.00033
N8 0.00007 0.00120 0.00040
As1 0.00026 -0.00011 0.00067
As2 -0.00090 0.00011 -0.00104
As3 -0.00025 0.00029 0.00049
As4 0.00043 -0.00029 -0.00049
As5 -0.00011 0.00015 0.00051
As6 0.00010 -0.00015 -0.00047
As7 -0.00019 0.00008 0.00052
As8 0.00057 -0.00011 -0.00046
Rb1 0.00690 0.00029 0.00070
Rb2 -0.00027 -0.00018 0.00012
Rb3 -0.00061 0.00016 -0.00020
Rb4 0.00037 -0.00019 0.00021
Rb5 0.00021 -0.00005 -0.00038
Rb6 0.00012 0.00001 0.00019
Rb7 -0.00413 0.00016 -0.00042
Rb8 0.00002 -0.00016 0.00023
Rb9 0.00004 -0.00007 -0.00023
Rb10 -0.00048 0.00038 -0.00031
Rb11 -0.00154 0.00003 -0.00002
Rb12 0.00011 0.00018 0.00015
Rb13 0.00039 -0.00019 -0.00018
Rb14 0.00015 0.00000 0.00001
Rb15 0.00046 -0.00037 0.00032
Rb16 -0.00152 0.00010 -0.00008
Sr1 0.00040 -0.00024 0.00005
Sr2 0.00038 0.00013 0.00015
Sr3 -0.00038 -0.00008 -0.00037
Sr4 -0.00046 0.00027 0.00005
Sr5 0.00043 -0.00053 -0.00058
Sr6 0.00051 0.00003 0.00048
Sr7 -0.00051 -0.00008 -0.00048
Sr8 -0.00053 0.00045 0.00078
Sr9 0.00058 0.00086 -0.00002
Sr10 0.00034 0.00003 -0.00005
Sr11 -0.00031 -0.00003 0.00002
Sr12 -0.00056 -0.00089 0.00005
Sr13 0.00021 -0.00001 0.00053
Sr14 0.00011 -0.00048 0.00088
Sr15 -0.00006 0.00047 -0.00089
Sr16 -0.00019 0.00003 -0.00053

Rb1 moved by 0.00031 0.01500 0.00003
N1 0.00021 -0.00004 0.00004
N2 -0.00021 0.00001 -0.00003
N3 -0.00064 0.00012 -0.00080
N4 0.00044 -0.00023 0.00079
N5 -0.00004 -0.00049 -0.00011
N6 0.00002 0.00035 0.00013
N7 0.00002 -0.00111 -0.00040
N8 0.00018 0.00130 0.00047
As1 0.00025 -0.00018 0.00066
As2 -0.00024 0.00108 0.00048
As3 -0.00027 0.00029 0.00048
As4 0.00024 -0.00054 -0.00067
As5 -0.00007 0.00019 0.00046
As6 0.00009 -0.00036 -0.00049
As7 -0.00020 0.00010 0.00055
As8 0.00026 -0.00042 -0.00016
Rb1 -0.00032 -0.00670 -0.00211
Rb2 -0.00028 -0.00014 0.00011
Rb3 -0.00024 0.00063 -0.00036
Rb4 0.00033 -0.00024 0.00025
Rb5 -0.00005 0.00280 0.00157
Rb6 0.00009 0.00072 -0.00034
Rb7 0.00039 -0.00072 0.00014
Rb8 0.00002 -0.00009 0.00020
Rb9 0.00005 -0.00038 -0.00022
Rb10 -0.00046 0.00034 -0.00031
Rb11 -0.00013 0.00113 0.00020
Rb12 0.00005 0.00014 0.00012
Rb13 -0.00004 0.00183 -0.00158
Rb14 0.00013 0.00090 0.00073
Rb15 0.00047 -0.00038 0.00038
Rb16 -0.00005 -0.00006 0.00016
Sr1 0.00041 -0.00020 0.00003
Sr2 0.00036 0.00000 0.00014
Sr3 -0.00038 -0.00009 -0.00039
Sr4 -0.00041 0.00025 0.00010
Sr5 0.00045 -0.00054 -0.00054
Sr6 0.00054 0.00011 0.00056
Sr7 -0.00053 -0.00007 -0.00051
Sr8 -0.00040 0.00046 0.00036
Sr9 0.00058 0.00085 -0.00002
Sr10 0.00030 0.00010 -0.00001
Sr11 -0.00033 -0.00004 0.00004
Sr12 -0.00064 -0.00079 -0.00003
Sr13 0.00021 -0.00003 0.00053
Sr14 0.00009 -0.00043 0.00076
Sr15 -0.00004 0.00048 -0.00087
Sr16 -0.00018 0.00009 -0.00052

Rb1 moved by -0.00031 -0.01500 -0.00003
N1 0.00020 -0.00004 -0.00009
N2 -0.00019 0.00007 0.00008
N3 -0.00031 0.00027 -0.00081
N4 0.00051 -0.00017 0.00081
N5 -0.00004 -0.00049 -0.00012
N6 0.00006 0.00064 0.00010
N7 -0.00008 -0.00121 -0.00034
N8 -0.00011 0.00103 0.00027
As1 0.00025 -0.00006 0.00068
As2 -0.00027 -0.00083 -0.00176
As3 -0.00028 0.00030 0.00050
As4 0.00031 -0.00006 -0.00031
As5 -0.00007 0.00012 0.00046
As6 0.00006 0.00005 -0.00042
As7 -0.00021 0.00004 0.00047
As8 0.00016 0.00028 -0.00085
Rb1 0.00029 0.00699 0.00160
Rb2 -0.00027 -0.00021 0.00013
Rb3 0.00004 -0.00062 -0.00003
Rb4 0.00035 -0.00016 0.00018
Rb5 -0.00063 -0.00243 -0.00204
Rb6 0.00011 -0.00075 0.00075
Rb7 0.00017 0.00108 -0.00037
Rb8 0.00001 -0.00021 0.00027
Rb9 0.00007 0.00025 -0.00025
Rb10 -0.00045 0.00040 -0.00032
Rb11 -0.00006 -0.00121 -0.00029
Rb12 0.00005 0.00024 0.00021
Rb13 -0.00006 -0.00219 0.00122
Rb14 0.00007 -0.00080 -0.00063
Rb15 0.00045 -0.00037 0.00025
Rb16 -0.00007 0.00020 0.00031
Sr1 0.00040 -0.00025 0.00007
Sr2 0.00041 0.00015 0.00060
Sr3 -0.00039 -0.00007 -0.00035
Sr4 -0.00040 0.00020 -0.00021
Sr5 0.00044 -0.00050 -0.00063
Sr6 0.00051 0.00005 0.00040
Sr7 -0.00051 -0.00009 -0.00045
Sr8 -0.00049 0.00058 0.00081
Sr9 0.00060 0.00088 -0.00002
Sr10 0.00034 -0.00002 -0.00004
Sr11 -0.00030 -0.00004 0.00002
Sr12 -0.00053 -0.00094 0.00007
Sr13 0.00020 -0.00002 0.00056
Sr14 0.00004 -0.00054 0.00100
Sr15 -0.00009 0.00049 -0.00089
Sr16 -0.00023 -0.00005 -0.00056

Rb1 moved by 0.00188 0.00153 0.01480
N1 0.00035 -0.00034 -0.00003
N2 -0.00036 0.00037 -0.00098
N3 0.00119 0.00190 -0.00123
N4 -0.00070 -0.00108 0.00076
N5 0.00016 -0.00065 -0.00047
N6 0.00003 0.00043 -0.00003
N7 0.00103 0.00006 -0.00044
N8 -0.00158 -0.00033 0.00022
As1 0.00023 -0.00030 0.00063
As2 0.00018 0.00129 0.01299
As3 -0.00024 0.00008 0.00061
As4 0.00021 -0.00113 -0.00080
As5 -0.00013 0.00016 0.00085
As6 0.00010 -0.00012 -0.00049
As7 -0.00012 0.00042 0.00077
As8 0.00002 0.00084 -0.00101
Rb1 -0.00185 -0.00230 -0.02026
Rb2 -0.00028 -0.00017 0.00015
Rb3 -0.00006 0.00027 -0.00045
Rb4 0.00034 -0.00004 0.00017
Rb5 -0.00022 0.00253 0.00055
Rb6 0.00010 -0.00049 0.00087
Rb7 0.00103 0.00032 0.00087
Rb8 0.00002 -0.00017 0.00027
Rb9 0.00006 -0.00011 -0.00038
Rb10 -0.00047 0.00034 0.00006
Rb11 0.00009 -0.00015 -0.00042
Rb12 0.00007 -0.00002 -0.00006
Rb13 -0.00012 -0.00168 0.00039
Rb14 0.00012 0.00081 0.00089
Rb15 0.00044 -0.00039 0.00021
Rb16 0.00047 -0.00002 0.00170
Sr1 0.00034 -0.00005 0.00003
Sr2 0.00020 -0.00066 0.00127
Sr3 -0.00020 0.00004 -0.00041
Sr4 -0.00049 0.00052 0.00055
Sr5 0.00021 -0.00036 -0.00095
Sr6 0.00041 0.00038 0.00136
Sr7 -0.00051 0.00004 -0.00043
Sr8 -0.00002 -0.00025 0.00174
Sr9 0.00032 0.00046 0.00003
Sr10 0.00015 0.00013 0.00007
Sr11 -0.00027 0.00015 0.00009
Sr12 -0.00026 -0.00068 0.00026
Sr13 0.00013 0.00009 0.00037
Sr14 -0.00022 -0.00029 0.00127
Sr15 0.00013 0.00012 -0.00073
Sr16 -0.00003 0.00003 -0.00045

Rb1 moved by -0.00188 -0.00153 -0.01480
N1 0.00005 0.00026 -0.00002
N2 -0.00004 -0.00029 0.00104
N3 -0.00215 -0.00151 -0.00037
N4 0.00164 0.00068 0.00084
N5 -0.00025 -0.00034 0.00024
N6 0.00005 0.00056 0.00026
N7 -0.00108 -0.00238 -0.00030
N8 0.00166 0.00267 0.00052
As1 0.00027 0.00006 0.00071
As2 -0.00069 -0.00110 -0.01517
As3 -0.00031 0.00052 0.00038
As4 0.00033 0.00054 -0.00018
As5 -0.00001 0.00015 0.00007
As6 0.00005 -0.00020 -0.00043
As7 -0.00029 -0.00029 0.00025
As8 0.00039 -0.00098 -0.00001
Rb1 0.00182 0.00266 0.02059
Rb2 -0.00028 -0.00019 0.00009
Rb3 -0.00014 -0.00025 0.00006
Rb4 0.00034 -0.00036 0.00027
Rb5 -0.00047 -0.00215 -0.00098
Rb6 0.00010 0.00046 -0.00048
Rb7 -0.00049 0.00003 -0.00110
Rb8 0.00001 -0.00012 0.00019
Rb9 0.00006 -0.00003 -0.00009
Rb10 -0.00045 0.00040 -0.00066
Rb11 -0.00028 0.00006 0.00034
Rb12 0.00002 0.00040 0.00039
Rb13 0.00003 0.00131 -0.00073
Rb14 0.00007 -0.00070 -0.00080
Rb15 0.00047 -0.00036 0.00043
Rb16 -0.00057 0.00016 -0.00122
Sr1 0.00046 -0.00041 0.00008
Sr2 0.00058 0.00081 -0.00055
Sr3 -0.00057 -0.00020 -0.00033
Sr4 -0.00032 -0.00006 -0.00067
Sr5 0.00068 -0.00069 -0.00022
Sr6 0.00064 -0.00022 -0.00042
Sr7 -0.00053 -0.00020 -0.00053
Sr8 -0.00088 0.00130 -0.00058
Sr9 0.00085 0.00127 -0.00006
Sr10 0.00048 -0.00005 -0.00013
Sr11 -0.00036 -0.00023 -0.00004
Sr12 -0.00091 -0.00105 -0.00022
Sr13 0.00028 -0.00013 0.00071
Sr14 0.00035 -0.00068 0.00050
Sr15 -0.00026 0.00086 -0.00104
Sr16 -0.00038 0.00002 -0.00063

Rb2 moved by 0.01500 -0.00004 0.00001
N1 0.00352 0.00006 -0.00047
N2 -0.00021 0.00006 -0.00005
N3 -0.00048 0.00006 -0.00088
N4 0.00028 -0.00039 0.00088
N5 -0.00013 -0.00048 -0.00012
N6 0.00010 0.00045 0.00045
N7 -0.00008 -0.00104 -0.00038
N8 0.00005 0.00125 0.00032
As1 -0.00278 -0.00002 0.00005
As2 -0.00025 0.00013 -0.00067
As3 0.00090 0.00024 0.00053
As4 0.00028 -0.00029 -0.00049
As5 0.00001 0.00016 0.00046
As6 0.00005 -0.00018 -0.00045
As7 0.00086 0.00006 0.00048
As8 0.00021 -0.00008 -0.00053
Rb1 -0.00003 0.00014 -0.00023
Rb2 -0.01194 -0.00171 0.00000
Rb3 -0.00016 0.00001 -0.00020
Rb4 0.00153 -0.00081 0.00021
Rb5 -0.00035 0.00020 -0.00022
Rb6 -0.00036 0.00014 0.00012
Rb7 0.00029 0.00017 -0.00011
Rb8 0.00442 -0.00013 0.00042
Rb9 0.00009 -0.00007 -0.00024
Rb10 -0.00043 0.00037 -0.00032
Rb11 -0.00014 -0.00005 -0.00004
Rb12 0.00040 0.00021 0.00014
Rb13 -0.00004 -0.00019 -0.00018
Rb14 -0.00040 0.00003 0.00003
Rb15 0.00044 -0.00037 0.00029
Rb16 -0.00006 0.00007 0.00023
Sr1 0.00202 0.00291 0.00588
Sr2 0.00043 0.00007 0.00039
Sr3 0.00056 0.00328 -0.00509
Sr4 -0.00042 0.00021 -0.00004
Sr5 0.00152 -0.00317 0.00329
Sr6 0.00053 0.00007 0.00048
Sr7 -0.00016 -0.00186 -0.00472
Sr8 -0.00047 0.00052 0.00062
Sr9 0.00068 0.00081 0.00006
Sr10 0.00033 0.00002 -0.00002
Sr11 -0.00020 -0.00011 -0.00005
Sr12 -0.00065 -0.00082 0.00002
Sr13 0.00033 0.00002 0.00061
Sr14 0.00011 -0.00044 0.00099
Sr15 -0.00001 0.00050 -0.00086
Sr16 -0.00019 -0.00001 -0.00056

Rb2 moved by -0.01500 0.00004 -0.00001
N1 -0.00312 -0.00014 0.00046
N2 -0.00019 0.00002 0.00009
N3 -0.00046 0.00034 -0.00073
N4 0.00066 0.00000 0.00073
N5 0.00005 -0.00051 -0.00010
N6 -0.00002 0.00054 -0.00022
N7 0.00002 -0.00128 -0.00036
N8 0.00001 0.00107 0.00042
As1 0.00318 -0.00022 0.00137
As2 -0.00025 0.00011 -0.00067
As3 -0.00144 0.00037 0.00045
As4 0.00026 -0.00031 -0.00049
As5 -0.00016 0.00015 0.00046
As6 0.00009 -0.00013 -0.00047
As7 -0.00128 0.00007 0.00055
As8 0.00021 -0.00005 -0.00050
Rb1 0.00000 0.00015 -0.00024
Rb2 0.01149 0.00137 0.00010
Rb3 -0.00004 0.00001 -0.00019
Rb4 -0.00084 0.00043 0.00023
Rb5 -0.00034 0.00020 -0.00022
Rb6 0.00056 -0.00017 0.00028
Rb7 0.00027 0.00018 -0.00012
Rb8 -0.00439 -0.00017 0.00000
Rb9 0.00003 -0.00007 -0.00023
Rb10 -0.00048 0.00037 -0.00031
Rb11 -0.00005 -0.00005 -0.00004
Rb12 -0.00031 0.00015 0.00020
Rb13 -0.00005 -0.00019 -0.00016
Rb14 0.00060 0.00007 0.00006
Rb15 0.00048 -0.00038 0.00034
Rb16 -0.00006 0.00007 0.00024
Sr1 -0.00126 -0.00336 -0.00574
Sr2 0.00034 0.00008 0.00035
Sr3 -0.00129 -0.00344 0.00437
Sr4 -0.00039 0.00025 -0.00007
Sr5 -0.00067 0.00212 -0.00445
Sr6 0.00051 0.00008 0.00048
Sr7 -0.00085 0.00170 0.00376
Sr8 -0.00041 0.00053 0.00056
Sr9 0.00049 0.00093 -0.00011
Sr10 0.00030 0.00006 -0.00003
Sr11 -0.00043 0.00003 0.00010
Sr12 -0.00053 -0.00091 0.00003
Sr13 0.00007 -0.00006 0.00047
Sr14 0.00002 -0.00053 0.00077
Sr15 -0.00012 0.00047 -0.00091
Sr16 -0.00022 0.00006 -0.00052

Rb2 moved by 0.00031 0.01500 0.00003
N1 0.00048 0.00411 0.00042
N2 -0.00025 -0.00005 0.00021
N3 -0.00033 0.00024 -0.00073
N4 -0.00058 -0.00111 0.00101
N5 -0.00017 -0.00147 -0.00013
N6 0.00008 0.00058 -0.00044
N7 0.00086 -0.00046 -0.00022
N8 -0.00001 0.00120 0.00050
As1 0.00017 0.00276 0.00079
As2 -0.00023 0.00005 -0.00067
As3 -0.00033 0.00055 -0.00007
As4 0.00031 -0.00033 -0.00049
As5 -0.00001 -0.00042 0.00049
As6 0.00003 -0.00010 -0.00047
As7 -0.00019 -0.00268 0.00185
As8 0.00017 -0.00004 -0.00061
Rb1 -0.00001 0.00018 -0.00023
Rb2 -0.00210 -0.01261 -0.00090
Rb3 -0.00010 -0.00004 0.00000
Rb4 -0.00027 0.00078 0.00019
Rb5 -0.00035 0.00021 -0.00019
Rb6 0.00026 0.00232 -0.00155
Rb7 0.00028 0.00021 -0.00011
Rb8 0.00012 -0.00105 0.00049
Rb9 0.00006 -0.00009 -0.00022
Rb10 -0.00044 0.00071 -0.00031
Rb11 -0.00010 -0.00008 -0.00018
Rb12 0.00011 0.00061 0.00011
Rb13 -0.00006 -0.00019 -0.00016
Rb14 0.00007 0.00226 0.00186
Rb15 0.00046 -0.00041 0.00033
Rb16 -0.00005 0.00006 0.00022
Sr1 0.00362 -0.00016 0.00518
Sr2 0.00038 0.00005 0.00022
Sr3 0.00339 0.00159 -0.00614
Sr4 -0.00040 0.00029 -0.00008
Sr5 -0.00244 0.00069 -0.00484
Sr6 0.00051 0.00017 0.00049
Sr7 -0.00244 -0.00005 0.00394
Sr8 -0.00045 0.00052 0.00070
Sr9 0.00025 0.00118 -0.00025
Sr10 0.00044 -0.00002 0.00021
Sr11 -0.00051 0.00039 0.00023
Sr12 -0.00065 -0.00091 0.00000
Sr13 0.00044 0.00037 0.00071
Sr14 0.00015 -0.00052 0.00078
Sr15 0.00016 0.00068 -0.00130
Sr16 -0.00034 0.00003 -0.00062

Rb2 moved by -0.00031 -0.01500 -0.00003
N1 -0.00008 -0.00419 -0.00044
N2 -0.00015 0.00013 -0.00016
N3 -0.00061 0.00016 -0.00087
N4 0.00152 0.00071 0.00060
N5 0.00009 0.00049 -0.00010
N6 0.00000 0.00040 0.00067
N7 -0.00092 -0.00187 -0.00052
N8 0.00006 0.00112 0.00024
As1 0.00034 -0.00300 0.00055
As2 -0.00028 0.00019 -0.00067
As3 -0.00022 0.00024 0.00113
As4 0.00024 -0.00027 -0.00049
As5 -0.00014 0.00073 0.00043
As6 0.00011 -0.00022 -0.00044
As7 -0.00022 0.00275 -0.00081
As8 0.00025 -0.00009 -0.00041
Rb1 -0.00002 0.00012 -0.00024
Rb2 0.00153 0.01213 0.00100
Rb3 -0.00010 0.00006 -0.00040
Rb4 0.00095 -0.00117 0.00025
Rb5 -0.00034 0.00019 -0.00025
Rb6 -0.00006 -0.00231 0.00192
Rb7 0.00028 0.00014 -0.00012
Rb8 -0.00009 0.00076 -0.00001
Rb9 0.00006 -0.00005 -0.00025
Rb10 -0.00047 0.00004 -0.00032
Rb11 -0.00010 -0.00001 0.00010
Rb12 -0.00002 -0.00023 0.00023
Rb13 -0.00004 -0.00019 -0.00018
Rb14 0.00013 -0.00219 -0.00181
Rb15 0.00046 -0.00034 0.00030
Rb16 -0.00006 0.00008 0.00025
Sr1 -0.00281 -0.00034 -0.00506
Sr2 0.00039 0.00010 0.00052
Sr3 -0.00418 -0.00171 0.00543
Sr4 -0.00041 0.00016 -0.00003
Sr5 0.00334 -0.00171 0.00369
Sr6 0.00053 -0.00001 0.00047
Sr7 0.00139 -0.00014 -0.00489
Sr8 -0.00044 0.00053 0.00047
Sr9 0.00091 0.00055 0.00020
Sr10 0.00020 0.00010 -0.00026
Sr11 -0.00011 -0.00047 -0.00017
Sr12 -0.00052 -0.00082 0.00004
Sr13 -0.00004 -0.00041 0.00037
Sr14 -0.00002 -0.00045 0.00098
Sr15 -0.00028 0.00028 -0.00047
Sr16 -0.00007 0.00001 -0.00046

Rb2 moved by 0.00188 0.00153 0.01480
N1 0.00028 0.00122 -0.00335
N2 -0.00007 -0.00027 0.00000
N3 -0.00192 -0.00089 -0.00115
N4 0.00210 0.00160 0.00023
N5 -0.00007 -0.00075 -0.00036
N6 0.00053 0.00008 -0.00140
N7 -0.00138 -0.00228 -0.00048
N8 0.00130 0.00277 0.00016
As1 -0.00059 0.00031 0.00307
As2 -0.00025 -0.00007 -0.00064
As3 -0.00013 -0.00066 0.00201
As4 0.00033 -0.00037 -0.00069
As5 -0.00003 0.00005 0.00040
As6 0.00001 -0.00017 -0.00054
As7 -0.00016 0.00118 0.00150
As8 0.00031 0.00007 -0.00064
Rb1 -0.00002 0.00014 -0.00020
Rb2 -0.00198 -0.00253 -0.02656
Rb3 -0.00011 0.00009 -0.00030
Rb4 0.00044 -0.00004 -0.00007
Rb5 -0.00035 0.00023 -0.00018
Rb6 -0.00005 -0.00132 0.00032
Rb7 0.00028 0.00018 -0.00012
Rb8 0.00083 0.00000 0.00121
Rb9 0.00006 -0.00008 -0.00001
Rb10 -0.00047 0.00052 -0.00037
Rb11 -0.00010 -0.00009 -0.00016
Rb12 0.00009 0.00008 0.00015
Rb13 -0.00002 -0.00025 -0.00022
Rb14 0.00001 0.00188 0.00075
Rb15 0.00043 -0.00040 0.00036
Rb16 -0.00005 0.00008 0.00013
Sr1 0.00689 0.00514 0.00797
Sr2 0.00054 0.00022 0.00031
Sr3 -0.00543 -0.00594 0.00420
Sr4 -0.00040 0.00037 -0.00005
Sr5 0.00443 -0.00525 0.00425
Sr6 0.00047 0.00019 0.00058
Sr7 -0.00499 0.00399 0.00637
Sr8 -0.00069 0.00078 0.00037
Sr9 0.00086 0.00105 0.00026
Sr10 0.00048 0.00036 0.00023
Sr11 -0.00053 0.00012 0.00028
Sr12 -0.00102 -0.00128 0.00023
Sr13 0.00047 0.00002 0.00073
Sr14 0.00031 -0.00091 0.00264
Sr15 -0.00030 0.00073 -0.00055
Sr16 -0.00036 0.00011 -0.00067

Rb2 moved by -0.00188 -0.00153 -0.01480
N1 0.00015 -0.00130 0.00365
N2 -0.00033 0.00035 0.00005
N3 0.00098 0.00128 -0.00046
N4 -0.00116 -0.00199 0.00138
N5 -0.00001 -0.00024 0.00013
N6 -0.00045 0.00090 0.00162
N7 0.00132 -0.00005 -0.00026
N8 -0.00124 -0.00044 0.00058
As1 0.00110 -0.00055 -0.00171
As2 -0.00025 0.00031 -0.00070
As3 -0.00041 0.00129 -0.00100
As4 0.00022 -0.00023 -0.00030
As5 -0.00012 0.00027 0.00052
As6 0.00014 -0.00014 -0.00038
As7 -0.00025 -0.00105 -0.00047
As8 0.00010 -0.00021 -0.00039
Rb1 -0.00001 0.00016 -0.00027
Rb2 0.00136 0.00214 0.02617
Rb3 -0.00009 -0.00007 -0.00009
Rb4 0.00025 -0.00036 0.00051
Rb5 -0.00033 0.00017 -0.00026
Rb6 0.00025 0.00130 0.00009
Rb7 0.00027 0.00017 -0.00011
Rb8 -0.00082 -0.00030 -0.00073
Rb9 0.00006 -0.00006 -0.00048
Rb10 -0.00045 0.00023 -0.00026
Rb11 -0.00010 0.00000 0.00007
Rb12 0.00000 0.00030 0.00018
Rb13 -0.00008 -0.00013 -0.00011
Rb14 0.00019 -0.00181 -0.00067
Rb15 0.00049 -0.00035 0.00027
Rb16 -0.00007 0.00006 0.00034
Sr1 -0.00597 -0.00551 -0.00778
Sr2 0.00023 -0.00006 0.00043
Sr3 0.00461 0.00572 -0.00494
Sr4 -0.00040 0.00009 -0.00006
Sr5 -0.00350 0.00415 -0.00539
Sr6 0.00057 -0.00003 0.00038
Sr7 0.00387 -0.00409 -0.00726
Sr8 -0.00020 0.00027 0.00080
Sr9 0.00031 0.00068 -0.00030
Sr10 0.00016 -0.00028 -0.00028
Sr11 -0.00010 -0.00020 -0.00023
Sr12 -0.00015 -0.00045 -0.00019
Sr13 -0.00006 -0.00006 0.00035
Sr14 -0.00018 -0.00006 -0.00082
Sr15 0.00017 0.00025 -0.00121
Sr16 -0.00006 -0.00006 -0.00041

Rb3 moved by 0.01500 -0.00004 0.00001
N1 0.00020 -0.00003 -0.00004
N2 -0.00029 0.00004 0.00005
N3 -0.00046 0.00020 -0.00081
N4 0.00048 -0.00020 0.00080
N5 -0.00004 -0.00049 -0.00014
N6 -0.00006 0.00048 0.00011
N7 -0.00003 -0.00117 -0.00036
N8 0.00003 0.00116 0.00038
As1 0.00022 -0.00012 0.00066
As2 -0.00052 0.00012 -0.00070
As3 -0.00023 0.00029 0.00052
As4 0.00105 -0.00028 -0.00115
As5 -0.00010 0.00016 0.00045
As6 -0.00028 -0.00015 -0.00048
As7 -0.00021 0.00007 0.00051
As8 0.00018 -0.00005 -0.00051
Rb1 0.00049 0.00000 -0.00024
Rb2 -0.00034 -0.00017 0.00012
Rb3 -0.00735 -0.00035 0.00139
Rb4 0.00038 -0.00020 0.00023
Rb5 0.00443 0.00038 -0.00079
Rb6 0.00146 -0.00004 -0.00020
Rb7 -0.00018 0.00034 -0.00022
Rb8 -0.00001 -0.00016 0.00024
Rb9 0.00137 0.00029 -0.00024
Rb10 -0.00049 0.00037 -0.00032
Rb11 -0.00009 -0.00005 -0.00004
Rb12 0.00004 0.00019 0.00017
Rb13 -0.00005 -0.00018 -0.00017
Rb14 0.00009 0.00005 0.00004
Rb15 0.00012 -0.00058 0.00020
Rb16 -0.00008 0.00007 0.00024
Sr1 0.00040 -0.00023 0.00006
Sr2 0.00038 0.00008 0.00033
Sr3 -0.00038 -0.00008 -0.00037
Sr4 -0.00032 0.00014 0.00005
Sr5 0.00044 -0.00052 -0.00059
Sr6 0.00060 0.00010 0.00047
Sr7 -0.00051 -0.00008 -0.00048
Sr8 -0.00046 0.00053 0.00059
Sr9 0.00058 0.00086 -0.00002
Sr10 0.00039 0.00000 -0.00022
Sr11 -0.00030 -0.00003 0.00004
Sr12 -0.00061 -0.00086 0.00005
Sr13 0.00021 -0.00001 0.00054
Sr14 0.00004 -0.00049 0.00089
Sr15 -0.00006 0.00048 -0.00089
Sr16 -0.00012 0.00014 -0.00020

Rb3 moved by -0.01500 0.00004 -0.00001
N1 0.00020 -0.00005 0.00000
N2 -0.00011 0.00004 0.00000
N3 -0.00049 0.00020 -0.00080
N4 0.00047 -0.00020 0.00080
N5 -0.00004 -0.00050 -0.00009
N6 0.00014 0.00050 0.00012
N7 -0.00002 -0.00116 -0.00038
N8 0.00003 0.00117 0.00036
As1 0.00028 -0.00012 0.00068
As2 0.00001 0.00012 -0.00063
As3 -0.00031 0.00031 0.00047
As4 -0.00051 -0.00032 0.00022
As5 -0.00005 0.00015 0.00046
As6 0.00043 -0.00015 -0.00043
As7 -0.00020 0.00007 0.00051
As8 0.00023 -0.00008 -0.00052
Rb1 -0.00052 0.00031 -0.00022
Rb2 -0.00022 -0.00018 0.00012
Rb3 0.00716 0.00038 -0.00183
Rb4 0.00030 -0.00020 0.00021
Rb5 -0.00511 0.00004 0.00029
Rb6 -0.00126 0.00002 0.00062
Rb7 0.00074 0.00001 -0.00001
Rb8 0.00004 -0.00013 0.00022
Rb9 -0.00125 -0.00045 -0.00023
Rb10 -0.00043 0.00038 -0.00031
Rb11 -0.00011 -0.00004 -0.00005
Rb12 0.00006 0.00019 0.00017
Rb13 -0.00005 -0.00020 -0.00017
Rb14 0.00010 0.00004 0.00004
Rb15 0.00080 -0.00016 0.00044
Rb16 -0.00004 0.00007 0.00022
Sr1 0.00041 -0.00022 0.00005
Sr2 0.00039 0.00008 0.00040
Sr3 -0.00039 -0.00008 -0.00037
Sr4 -0.00048 0.00031 -0.00017
Sr5 0.00045 -0.00053 -0.00058
Sr6 0.00044 0.00005 0.00049
Sr7 -0.00053 -0.00007 -0.00047
Sr8 -0.00043 0.00052 0.00058
Sr9 0.00059 0.00087 -0.00002
Sr10 0.00024 0.00008 0.00016
Sr11 -0.00033 -0.00005 0.00002
Sr12 -0.00056 -0.00087 -0.00001
Sr13 0.00020 -0.00003 0.00054
Sr14 0.00008 -0.00048 0.00087
Sr15 -0.00007 0.00049 -0.00088
Sr16 -0.00028 -0.00009 -0.00088

Rb3 moved by 0.00031 0.01500 0.00003
N1 0.00021 -0.00006 -0.00007
N2 -0.00018 0.00009 0.00024
N3 -0.00043 0.00018 -0.00076
N4 0.00053 -0.00014 0.00082
N5 -0.00007 -0.00046 -0.00012
N6 0.00004 0.00060 -0.00003
N7 -0.00007 -0.00123 -0.00036
N8 0.00001 0.00108 0.00033
As1 0.00025 -0.00014 0.00059
As2 -0.00023 -0.00014 -0.00043
As3 -0.00027 0.00033 0.00047
As4 0.00031 0.00069 -0.00134
As5 -0.00005 0.00017 0.00051
As6 0.00006 -0.00040 -0.00077
As7 -0.00022 0.00000 0.00053
As8 0.00019 -0.00032 -0.00052
Rb1 -0.00016 0.00078 -0.00001
Rb2 -0.00028 -0.00023 0.00020
Rb3 -0.00062 -0.00642 0.00110
Rb4 0.00034 -0.00021 0.00022
Rb5 -0.00015 -0.00075 -0.00060
Rb6 0.00010 -0.00010 0.00025
Rb7 0.00044 0.00251 -0.00172
Rb8 0.00000 0.00059 -0.00031
Rb9 0.00046 0.00106 -0.00046
Rb10 -0.00047 0.00032 -0.00035
Rb11 -0.00011 -0.00033 -0.00004
Rb12 0.00004 0.00022 0.00018
Rb13 -0.00005 -0.00018 -0.00018
Rb14 0.00010 0.00010 0.00006
Rb15 0.00030 0.00156 0.00145
Rb16 -0.00005 0.00074 0.00075
Sr1 0.00039 -0.00024 0.00010
Sr2 0.00039 0.00018 0.00031
Sr3 -0.00036 -0.00007 -0.00037
Sr4 -0.00043 0.00014 -0.00029
Sr5 0.00040 -0.00051 -0.00061
Sr6 0.00056 0.00003 0.00038
Sr7 -0.00051 -0.00008 -0.00045
Sr8 -0.00044 0.00063 0.00054
Sr9 0.00061 0.00087 -0.00003
Sr10 0.00031 -0.00003 0.00024
Sr11 -0.00034 -0.00004 0.00003
Sr12 -0.00062 -0.00080 0.00006
Sr13 0.00023 -0.00002 0.00055
Sr14 0.00008 -0.00043 0.00096
Sr15 -0.00009 0.00049 -0.00091
Sr16 -0.00017 -0.00001 -0.00013

Rb3 moved by -0.00031 -0.01500 -0.00003
N1 0.00019 -0.00002 0.00003
N2 -0.00022 -0.00001 -0.00019
N3 -0.00051 0.00021 -0.00084
N4 0.00042 -0.00026 0.00078
N5 -0.00001 -0.00053 -0.00011
N6 0.00004 0.00039 0.00026
N7 0.00001 -0.00110 -0.00038
N8 0.00005 0.00125 0.00041
As1 0.00026 -0.00010 0.00075
As2 -0.00028 0.00038 -0.00090
As3 -0.00027 0.00027 0.00052
As4 0.00023 -0.00130 0.00041
As5 -0.00010 0.00015 0.00041
As6 0.00008 0.00009 -0.00014
As7 -0.00019 0.00013 0.00049
As8 0.00022 0.00019 -0.00050
Rb1 0.00013 -0.00047 -0.00045
Rb2 -0.00028 -0.00012 0.00004
Rb3 0.00043 0.00647 -0.00153
Rb4 0.00034 -0.00019 0.00022
Rb5 -0.00053 0.00114 0.00017
Rb6 0.00010 0.00008 0.00014
Rb7 0.00012 -0.00212 0.00145
Rb8 0.00004 -0.00089 0.00079
Rb9 -0.00035 -0.00121 -0.00001
Rb10 -0.00045 0.00042 -0.00028
Rb11 -0.00009 0.00024 -0.00004
Rb12 0.00005 0.00015 0.00016
Rb13 -0.00005 -0.00020 -0.00016
Rb14 0.00009 -0.00001 0.00002
Rb15 0.00062 -0.00234 -0.00085
Rb16 -0.00006 -0.00059 -0.00027
Sr1 0.00042 -0.00021 0.00001
Sr2 0.00038 -0.00002 0.00042
Sr3 -0.00041 -0.00009 -0.00037
Sr4 -0.00038 0.00031 0.00018
Sr5 0.00048 -0.00054 -0.00056
Sr6 0.00048 0.00012 0.00058
Sr7 -0.00053 -0.00008 -0.00051
Sr8 -0.00044 0.00042 0.00063
Sr9 0.00056 0.00086 -0.00002
Sr10 0.00032 0.00012 -0.00030
Sr11 -0.00030 -0.00004 0.00003
Sr12 -0.00056 -0.00094 -0.00002
Sr13 0.00018 -0.00002 0.00053
Sr14 0.00005 -0.00054 0.00080
Sr15 -0.00004 0.00048 -0.00086
Sr16 -0.00024 0.00006 -0.00095

Rb3 moved by 0.00188 0.00153 0.01480
N1 0.00041 -0.00047 -0.00010
N2 -0.00030 0.00096 -0.00062
N3 0.00068 0.00126 -0.00097
N4 -0.00038 -0.00090 0.00081
N5 0.00015 -0.00046 -0.00060
N6 -0.00013 -0.00022 -0.00043
N7 0.00075 -0.00028 -0.00034
N8 -0.00108 -0.00002 0.00017
As1 0.00023 -0.00053 0.00085
As2 -0.00035 0.00098 -0.00097
As3 -0.00016 0.00030 0.00085
As4 -0.00025 -0.00094 0.01121
As5 -0.00015 0.00037 0.00055
As6 0.00008 -0.00093 -0.00083
As7 -0.00014 0.00013 0.00046
As8 0.00014 -0.00017 -0.00058
Rb1 0.00003 0.00003 -0.00045
Rb2 -0.00029 0.00002 0.00000
Rb3 0.00053 0.00058 -0.01740
Rb4 0.00034 -0.00017 0.00048
Rb5 -0.00023 -0.00029 0.00055
Rb6 -0.00014 0.00004 0.00158
Rb7 0.00015 -0.00128 0.00001
Rb8 0.00001 -0.00062 0.00091
Rb9 0.00027 0.00029 -0.00066
Rb10 -0.00047 0.00020 -0.00035
Rb11 -0.00010 -0.00009 -0.00020
Rb12 0.00006 0.00017 0.00015
Rb13 -0.00007 -0.00016 -0.00015
Rb14 0.00010 0.00007 0.00010
Rb15 0.00031 0.00124 0.00065
Rb16 -0.00006 0.00064 0.00100
Sr1 0.00032 -0.00010 0.00006
Sr2 0.00017 -0.00038 0.00064
Sr3 -0.00027 0.00021 -0.00042
Sr4 -0.00004 -0.00017 0.00063
Sr5 0.00025 -0.00023 -0.00087
Sr6 0.00024 -0.00004 0.00137
Sr7 -0.00049 0.00007 -0.00036
Sr8 -0.00015 0.00004 0.00103
Sr9 0.00042 0.00052 0.00005
Sr10 -0.00008 0.00033 0.00062
Sr11 -0.00022 -0.00010 0.00013
Sr12 -0.00037 -0.00034 0.00020
Sr13 0.00008 -0.00002 0.00033
Sr14 -0.00018 -0.00001 0.00119
Sr15 0.00009 0.00019 -0.00077
Sr16 0.00027 0.00031 0.00048

Rb3 moved by -0.00188 -0.00153 -0.01480
N1 -0.00001 0.00039 0.00006
N2 -0.00010 -0.00088 0.00067
N3 -0.00163 -0.00087 -0.00063
N4 0.00133 0.00051 0.00080
N5 -0.00023 -0.00053 0.00037
N6 0.00021 0.00121 0.00067
N7 -0.00082 -0.00205 -0.00040
N8 0.00115 0.00236 0.00058
As1 0.00027 0.00029 0.00049
As2 -0.00016 -0.00075 -0.00037
As3 -0.00038 0.00030 0.00013
As4 0.00085 0.00040 -0.01293
As5 0.00000 -0.00006 0.00037
As6 0.00007 0.00062 -0.00009
As7 -0.00027 0.00001 0.00056
As8 0.00027 0.00004 -0.00044
Rb1 -0.00007 0.00027 -0.00001
Rb2 -0.00027 -0.00037 0.00024
Rb3 -0.00078 -0.00063 0.01769
Rb4 0.00034 -0.00023 -0.00002
Rb5 -0.00046 0.00070 -0.00098
Rb6 0.00034 -0.00006 -0.00117
Rb7 0.00040 0.00164 -0.00024
Rb8 0.00002 0.00031 -0.00044
Rb9 -0.00016 -0.00043 0.00020
Rb10 -0.00045 0.00054 -0.00028
Rb11 -0.00010 0.00000 0.00012
Rb12 0.00003 0.00021 0.00018
Rb13 -0.00003 -0.00022 -0.00019
Rb14 0.00010 0.00002 -0.00001
Rb15 0.00060 -0.00200 -0.00002
Rb16 -0.00006 -0.00049 -0.00052
Sr1 0.00049 -0.00035 0.00005
Sr2 0.00060 0.00055 0.00009
Sr3 -0.00050 -0.00037 -0.00032
Sr4 -0.00076 0.00062 -0.00075
Sr5 0.00064 -0.00082 -0.00030
Sr6 0.00080 0.00019 -0.00043
Sr7 -0.00055 -0.00023 -0.00060
Sr8 -0.00074 0.00101 0.00014
Sr9 0.00076 0.00121 -0.00009
Sr10 0.00071 -0.00025 -0.00069
Sr11 -0.00040 0.00002 -0.00007
Sr12 -0.00080 -0.00139 -0.00016
Sr13 0.00033 -0.00002 0.00076
Sr14 0.00031 -0.00096 0.00057
Sr15 -0.00021 0.00078 -0.00099
Sr16 -0.00068 -0.00027 -0.00158

Rb4 moved by 0.01500 -0.00004 0.00001
N1 -0.00021 -0.00010 -0.00006
N2 -0.00020 0.00008 0.00004
N3 -0.00046 0.00024 -0.00081
N4 0.00040 -0.00024 0.00082
N5 -0.00055 -0.00050 -0.00019
N6 0.00008 0.00042 -0.00025
N7 -0.00003 -0.00114 -0.00038
N8 0.00001 0.00115 0.00035
As1 0.00163 0.00001 0.00073
As2 -0.00026 0.00016 -0.00066
As3 -0.00155 0.00049 0.00197
As4 0.00028 -0.00032 -0.00043
As5 0.00077 0.00023 0.00048
As6 0.00008 -0.00018 -0.00048
As7 -0.00013 0.00005 0.00049
As8 0.00020 -0.00005 -0.00051
Rb1 -0.00005 0.00014 -0.00023
Rb2 0.00091 -0.00083 0.00013
Rb3 -0.00006 0.00001 -0.00020
Rb4 -0.01053 -0.00084 -0.00099
Rb5 -0.00034 0.00020 -0.00022
Rb6 0.00487 0.00009 -0.00033
Rb7 0.00027 0.00017 -0.00013
Rb8 -0.00054 0.00015 0.00040
Rb9 0.00000 -0.00006 -0.00022
Rb10 -0.00029 0.00061 -0.00030
Rb11 -0.00011 -0.00005 -0.00005
Rb12 0.00007 0.00019 0.00017
Rb13 -0.00004 -0.00019 -0.00017
Rb14 0.00010 0.00005 0.00004
Rb15 0.00046 -0.00037 0.00032
Rb16 -0.00043 -0.00013 0.00034
Sr1 0.00260 0.00243 -0.00315
Sr2 0.00036 0.00006 0.00038
Sr3 -0.00033 -0.00011 -0.00029
Sr4 -0.00042 0.00017 -0.00005
Sr5 0.00053 -0.00049 -0.00064
Sr6 0.00054 0.00003 0.00049
Sr7 0.00021 -0.00203 0.00275
Sr8 -0.00043 0.00050 0.00059
Sr9 0.00063 0.00081 -0.00008
Sr10 0.00029 0.00011 0.00009
Sr11 0.00058 0.00234 0.00244
Sr12 -0.00059 -0.00088 0.00001
Sr13 0.00186 -0.00249 -0.00175
Sr14 0.00005 -0.00052 0.00087
Sr15 -0.00002 0.00050 -0.00087
Sr16 -0.00021 0.00012 -0.00047

Rb4 moved by -0.01500 0.00004 -0.00001
N1 0.00061 0.00003 0.00001
N2 -0.00020 0.00000 0.00000
N3 -0.00048 0.00017 -0.00079
N4 0.00054 -0.00016 0.00079
N5 0.00046 -0.00050 -0.00004
N6 0.00000 0.00057 0.00047
N7 -0.00003 -0.00119 -0.00036
N8 0.00004 0.00117 0.00039
As1 -0.00112 -0.00024 0.00061
As2 -0.00025 0.00008 -0.00068
As3 0.00124 0.00012 -0.00088
As4 0.00027 -0.00028 -0.00055
As5 -0.00092 0.00009 0.00044
As6 0.00007 -0.00013 -0.00044
As7 -0.00028 0.00008 0.00053
As8 0.00021 -0.00008 -0.00051
Rb1 0.00001 0.00016 -0.00024
Rb2 -0.00146 0.00045 0.00011
Rb3 -0.00014 0.00001 -0.00019
Rb4 0.01097 0.00041 0.00130
Rb5 -0.00034 0.00020 -0.00022
Rb6 -0.00466 -0.00010 0.00067
Rb7 0.00028 0.00018 -0.00011
Rb8 0.00057 -0.00044 0.00008
Rb9 0.00012 -0.00008 -0.00024
Rb10 -0.00062 0.00014 -0.00033
Rb11 -0.00009 -0.00004 -0.00003
Rb12 0.00003 0.00019 0.00017
Rb13 -0.00005 -0.00019 -0.00017
Rb14 0.00010 0.00004 0.00004
Rb15 0.00046 -0.00038 0.00031
Rb16 0.00032 0.00026 0.00014
Sr1 -0.00178 -0.00291 0.00329
Sr2 0.00041 0.00010 0.00036
Sr3 -0.00045 -0.00005 -0.00044
Sr4 -0.00039 0.00028 -0.00006
Sr5 0.00036 -0.00056 -0.00054
Sr6 0.00050 0.00012 0.00047
Sr7 -0.00127 0.00187 -0.00369
Sr8 -0.00046 0.00055 0.00058
Sr9 0.00055 0.00092 0.00003
Sr10 0.00035 -0.00003 -0.00014
Sr11 -0.00123 -0.00241 -0.00237
Sr12 -0.00058 -0.00085 0.00003
Sr13 -0.00143 0.00246 0.00285
Sr14 0.00008 -0.00046 0.00090
Sr15 -0.00011 0.00047 -0.00090
Sr16 -0.00021 -0.00007 -0.00061

Rb4 moved by 0.00031 0.01500 0.00003
N1 0.00019 -0.00054 0.00051
N2 -0.00008 -0.00008 -0.00031
N3 0.00006 0.00067 -0.00062
N4 0.00070 -0.00017 0.00096
N5 -0.00010 -0.00099 -0.00057
N6 0.00000 0.00073 0.00080
N7 -0.00029 -0.00183 -0.00060
N8 -0.00056 0.00036 0.00042
As1 0.00049 0.00318 0.00036
As2 -0.00026 0.00010 -0.00070
As3 -0.00026 0.00331 0.00031
As4 0.00032 -0.00013 -0.00050
As5 0.00012 -0.00284 -0.00111
As6 0.00007 -0.00012 -0.00049
As7 -0.00012 -0.00075 0.00058
As8 0.00019 -0.00024 -0.00049
Rb1 -0.00003 0.00011 -0.00007
Rb2 -0.00087 0.00080 0.00025
Rb3 -0.00010 0.00000 -0.00017
Rb4 -0.00053 -0.01294 0.00235
Rb5 -0.00034 0.00013 -0.00021
Rb6 0.00036 -0.00096 -0.00023
Rb7 0.00028 0.00018 -0.00009
Rb8 0.00027 0.00245 0.00229
Rb9 0.00006 -0.00013 -0.00043
Rb10 -0.00021 0.00073 -0.00050
Rb11 -0.00010 -0.00001 -0.00005
Rb12 0.00006 0.00055 0.00013
Rb13 -0.00006 -0.00013 -0.00011
Rb14 0.00010 0.00005 0.00006
Rb15 0.00046 -0.00038 0.00027
Rb16 -0.00029 0.00215 -0.00136
Sr1 0.00313 0.00056 -0.00280
Sr2 0.00034 0.00019 0.00040
Sr3 -0.00053 0.00057 -0.00060
Sr4 -0.00045 0.00001 0.00018
Sr5 0.00046 0.00011 -0.00108
Sr6 0.00054 0.00000 0.00076
Sr7 -0.00258 0.00036 -0.00396
Sr8 -0.00044 0.00057 0.00052
Sr9 0.00040 0.00132 0.00015
Sr10 0.00020 -0.00011 -0.00005
Sr11 0.00241 0.00171 0.00345
Sr12 -0.00040 -0.00067 -0.00031
Sr13 -0.00242 0.00146 0.00324
Sr14 -0.00004 -0.00036 0.00061
Sr15 -0.00004 0.00093 -0.00056
Sr16 -0.00010 0.00008 -0.00065

Rb4 moved by -0.00031 -0.01500 -0.00003
N1 0.00022 0.00046 -0.00056
N2 -0.00032 0.00017 0.00036
N3 -0.00101 -0.00027 -0.00098
N4 0.00023 -0.00024 0.00065
N5 0.00001 -0.00001 0.00033
N6 0.00008 0.00026 -0.00057
N7 0.00024 -0.00048 -0.00014
N8 0.00062 0.00197 0.00032
As1 -0.00001 -0.00377 0.00110
As2 -0.00024 0.00014 -0.00064
As3 -0.00030 -0.00271 0.00068
As4 0.00022 -0.00047 -0.00048
As5 -0.00026 0.00317 0.00202
As6 0.00007 -0.00019 -0.00043
As7 -0.00029 0.00089 0.00045
As8 0.00022 0.00011 -0.00054
Rb1 0.00000 0.00019 -0.00040
Rb2 0.00032 -0.00116 -0.00002
Rb3 -0.00010 0.00002 -0.00023
Rb4 0.00125 0.01286 -0.00208
Rb5 -0.00034 0.00027 -0.00023
Rb6 -0.00017 0.00093 0.00063
Rb7 0.00028 0.00017 -0.00015
Rb8 -0.00024 -0.00278 -0.00186
Rb9 0.00005 -0.00001 -0.00003
Rb10 -0.00070 0.00002 -0.00013
Rb11 -0.00010 -0.00009 -0.00004
Rb12 0.00003 -0.00017 0.00020
Rb13 -0.00003 -0.00025 -0.00023
Rb14 0.00010 0.00004 0.00002
Rb15 0.00045 -0.00037 0.00036
Rb16 0.00017 -0.00198 0.00180
Sr1 -0.00233 -0.00100 0.00292
Sr2 0.00043 -0.00003 0.00033
Sr3 -0.00024 -0.00074 -0.00013
Sr4 -0.00036 0.00044 -0.00028
Sr5 0.00043 -0.00117 -0.00009
Sr6 0.00050 0.00016 0.00020
Sr7 0.00155 -0.00050 0.00302
Sr8 -0.00045 0.00048 0.00066
Sr9 0.00077 0.00041 -0.00020
Sr10 0.00043 0.00019 0.00000
Sr11 -0.00302 -0.00179 -0.00337
Sr12 -0.00077 -0.00107 0.00036
Sr13 0.00281 -0.00151 -0.00214
Sr14 0.00017 -0.00062 0.00116
Sr15 -0.00009 0.00004 -0.00120
Sr16 -0.00031 -0.00003 -0.00043

Rb4 moved by 0.00188 0.00153 0.01480
N1 0.00014 0.00083 -0.00031
N2 -0.00007 -0.00040 -0.00006
N3 -0.00090 -0.00016 -0.00078
N4 0.00116 0.00035 0.00078
N5 -0.00009 -0.00137 -0.00016
N6 0.00058 0.00025 -0.00017
N7 -0.00069 -0.00186 -0.00053
N8 0.00038 0.00156 0.00036
As1 0.00037 -0.00060 0.00206
As2 -0.00024 -0.00014 -0.00087
As3 0.00073 0.00051 0.00243
As4 0.00044 -0.00016 -0.00052
As5 0.00009 -0.00093 0.00083
As6 -0.00005 -0.00012 -0.00058
As7 -0.00022 -0.00002 0.00049
As8 0.00024 -0.00010 -0.00049
Rb1 -0.00001 0.00018 -0.00027
Rb2 -0.00020 -0.00018 -0.00015
Rb3 -0.00008 0.00001 0.00004
Rb4 -0.00222 0.00064 -0.01403
Rb5 -0.00034 0.00020 -0.00009
Rb6 0.00017 -0.00047 0.00097
Rb7 0.00028 0.00020 -0.00008
Rb8 0.00014 0.00192 0.00103
Rb9 0.00005 -0.00016 -0.00040
Rb10 -0.00044 0.00052 -0.00045
Rb11 -0.00010 -0.00004 0.00000
Rb12 0.00005 0.00023 0.00022
Rb13 -0.00004 -0.00016 -0.00020
Rb14 0.00010 0.00001 -0.00005
Rb15 0.00046 -0.00040 0.00031
Rb16 -0.00001 -0.00092 0.00040
Sr1 -0.00185 -0.00237 0.00197
Sr2 0.00046 0.00024 0.00034
Sr3 -0.00056 -0.00032 -0.00017
Sr4 -0.00025 0.00037 -0.00015
Sr5 0.00067 -0.00080 -0.00029
Sr6 0.00026 0.00042 0.00081
Sr7 0.00181 -0.00276 0.00386
Sr8 -0.00058 0.00068 0.00041
Sr9 0.00077 0.00127 0.00011
Sr10 0.00010 -0.00021 -0.00019
Sr11 0.00208 0.00307 0.00286
Sr12 -0.00067 -0.00086 -0.00001
Sr13 -0.00170 0.00192 0.00176
Sr14 0.00010 -0.00053 0.00108
Sr15 -0.00027 0.00083 -0.00073
Sr16 -0.00005 -0.00019 -0.00142

Rb4 moved by -0.00188 -0.00153 -0.01480
N1 0.00026 -0.00089 0.00026
N2 -0.00033 0.00047 0.00010
N3 -0.00004 0.00056 -0.00082
N4 -0.00022 -0.00075 0.00082
N5 0.00000 0.00037 -0.00007
N6 -0.00049 0.00073 0.00039
N7 0.00063 -0.00046 -0.00021
N8 -0.00032 0.00077 0.00038
As1 0.00014 0.00035 -0.00073
As2 -0.00026 0.00038 -0.00047
As3 -0.00123 0.00009 -0.00142
As4 0.00010 -0.00044 -0.00047
As5 -0.00023 0.00125 0.00011
As6 0.00020 -0.00019 -0.00034
As7 -0.00019 0.00015 0.00054
As8 0.00017 -0.00003 -0.00053
Rb1 -0.00002 0.00012 -0.00020
Rb2 -0.00035 -0.00017 0.00039
Rb3 -0.00012 0.00001 -0.00046
Rb4 0.00284 -0.00105 0.01441
Rb5 -0.00034 0.00020 -0.00035
Rb6 0.00001 0.00045 -0.00056
Rb7 0.00028 0.00015 -0.00016
Rb8 -0.00011 -0.00224 -0.00056
Rb9 0.00006 0.00002 -0.00006
Rb10 -0.00048 0.00022 -0.00018
Rb11 -0.00010 -0.00005 -0.00008
Rb12 0.00005 0.00016 0.00011
Rb13 -0.00006 -0.00022 -0.00014
Rb14 0.00010 0.00008 0.00013
Rb15 0.00045 -0.00034 0.00032
Rb16 -0.00011 0.00107 0.00008
Sr1 0.00264 0.00189 -0.00187
Sr2 0.00031 -0.00008 0.00039
Sr3 -0.00022 0.00016 -0.00057
Sr4 -0.00055 0.00008 0.00004
Sr5 0.00021 -0.00025 -0.00088
Sr6 0.00078 -0.00027 0.00015
Sr7 -0.00281 0.00255 -0.00479
Sr8 -0.00031 0.00037 0.00076
Sr9 0.00041 0.00046 -0.00016
Sr10 0.00053 0.00029 0.00013
Sr11 -0.00267 -0.00310 -0.00279
Sr12 -0.00050 -0.00087 0.00006
Sr13 0.00208 -0.00194 -0.00069
Sr14 0.00003 -0.00044 0.00069
Sr15 0.00014 0.00015 -0.00104
Sr16 -0.00036 0.00023 0.00034

Rb9 moved by 0.01500 -0.00004 0.00001
N1 0.00021 -0.00004 -0.00001
N2 -0.00017 0.00002 0.00003
N3 -0.00049 0.00020 -0.00077
N4 0.00048 -0.00018 0.00080
N5 -0.00005 -0.00050 -0.00010
N6 0.00015 0.00055 0.00006
N7 -0.00005 -0.00119 -0.00037
N8 0.00000 0.00116 0.00034
As1 0.00029 -0.00012 0.00065
As2 -0.00027 0.00013 -0.00069
As3 -0.00029 0.00030 0.00051
As4 -0.00001 -0.00031 -0.00045
As5 -0.00008 0.00015 0.00047
As6 0.00074 -0.00011 0.00060
As7 -0.00021 0.00007 0.00051
As8 -0.00004 -0.00004 -0.00041
Rb1 0.00000 0.00014 -0.00023
Rb2 -0.00025 -0.00018 0.00011
Rb3 0.00121 0.00039 -0.00018
Rb4 0.00028 -0.00019 0.00022
Rb5 -0.00071 -0.00004 -0.00009
Rb6 0.00008 -0.00001 0.00019
Rb7 0.00028 0.00018 -0.00011
Rb8 0.00148 -0.00017 0.00059
Rb9 -0.00725 -0.00043 -0.00209
Rb10 -0.00047 0.00037 -0.00032
Rb11 0.00042 -0.00034 -0.00002
Rb12 0.00001 0.00019 0.00016
Rb13 -0.00044 0.00003 -0.00004
Rb14 0.00006 0.00010 0.00000
Rb15 0.00510 -0.00023 0.00081
Rb16 -0.00006 0.00007 0.00023
Sr1 0.00041 -0.00023 0.00004
Sr2 0.00037 0.00009 0.00040
Sr3 -0.00040 -0.00008 -0.00036
Sr4 -0.00044 0.00026 -0.00008
Sr5 0.00045 -0.00053 -0.00060
Sr6 0.00050 0.00006 0.00048
Sr7 -0.00052 -0.00008 -0.00047
Sr8 -0.00047 0.00053 0.00056
Sr9 0.00060 0.00087 -0.00003
Sr10 0.00034 -0.00003 0.00018
Sr11 -0.00031 -0.00004 0.00002
Sr12 -0.00051 -0.00092 -0.00014
Sr13 0.00019 -0.00002 0.00054
Sr14 0.00010 -0.00046 0.00089
Sr15 -0.00007 0.00050 -0.00089
Sr16 -0.00015 0.00010 -0.00094

Rb9 moved by -0.01500 0.00004 -0.00001
N1 0.00019 -0.00004 -0.00004
N2 -0.00023 0.00006 0.00001
N3 -0.00046 0.00020 -0.00083
N4 0.00046 -0.00022 0.00080
N5 -0.00004 -0.00049 -0.00013
N6 -0.00006 0.00043 0.00019
N7 -0.00001 -0.00114 -0.00037
N8 0.00006 0.00117 0.00041
As1 0.00021 -0.00012 0.00069
As2 -0.00023 0.00012 -0.00065
As3 -0.00025 0.00030 0.00048
As4 0.00055 -0.00030 -0.00053
As5 -0.00007 0.00017 0.00045
As6 -0.00059 -0.00020 -0.00146
As7 -0.00020 0.00006 0.00051
As8 0.00045 -0.00009 -0.00061
Rb1 -0.00003 0.00016 -0.00023
Rb2 -0.00031 -0.00018 0.00012
Rb3 -0.00141 -0.00035 -0.00021
Rb4 0.00040 -0.00021 0.00022
Rb5 0.00003 0.00043 -0.00034
Rb6 0.00012 -0.00002 0.00020
Rb7 0.00028 0.00017 -0.00013
Rb8 -0.00145 -0.00013 -0.00009
Rb9 0.00736 0.00030 0.00158
Rb10 -0.00045 0.00037 -0.00031
Rb11 -0.00061 0.00024 -0.00006
Rb12 0.00009 0.00019 0.00017
Rb13 0.00035 -0.00040 -0.00029
Rb14 0.00014 0.00000 0.00008
Rb15 -0.00418 -0.00053 -0.00024
Rb16 -0.00005 0.00007 0.00024
Sr1 0.00040 -0.00023 0.00007
Sr2 0.00040 0.00007 0.00033
Sr3 -0.00037 -0.00007 -0.00037
Sr4 -0.00037 0.00019 -0.00003
Sr5 0.00044 -0.00052 -0.00057
Sr6 0.00055 0.00010 0.00048
Sr7 -0.00052 -0.00007 -0.00049
Sr8 -0.00041 0.00052 0.00061
Sr9 0.00058 0.00086 -0.00002
Sr10 0.00030 0.00011 -0.00024
Sr11 -0.00032 -0.00004 0.00003
Sr12 -0.00067 -0.00081 0.00017
Sr13 0.00022 -0.00002 0.00054
Sr14 0.00004 -0.00051 0.00088
Sr15 -0.00006 0.00047 -0.00088
Sr16 -0.00027 -0.00005 -0.00015

Rb9 moved by 0.00031 0.01500 0.00003
N1 0.00022 -0.00004 -0.00002
N2 -0.00021 -0.00011 0.00004
N3 -0.00034 0.00029 -0.00088
N4 0.00046 -0.00021 0.00081
N5 -0.00004 -0.00050 -0.00007
N6 0.00003 0.00050 0.00003
N7 -0.00004 -0.00116 -0.00038
N8 -0.00011 0.00107 0.00036
As1 0.00025 -0.00008 0.00069
As2 -0.00025 -0.00009 -0.00063
As3 -0.00027 0.00034 0.00053
As4 0.00025 -0.00055 -0.00019
As5 -0.00008 0.00009 0.00044
As6 0.00013 0.00074 0.00038
As7 -0.00021 0.00006 0.00049
As8 0.00028 -0.00042 -0.00075
Rb1 -0.00002 -0.00017 -0.00024
Rb2 -0.00027 -0.00020 0.00011
Rb3 0.00031 0.00115 0.00000
Rb4 0.00035 -0.00026 0.00014
Rb5 -0.00054 0.00228 -0.00143
Rb6 0.00010 0.00066 0.00071
Rb7 0.00028 0.00017 -0.00011
Rb8 0.00002 -0.00028 0.00017
Rb9 -0.00048 -0.00630 -0.00115
Rb10 -0.00046 0.00041 -0.00031
Rb11 -0.00039 0.00065 -0.00026
Rb12 0.00005 0.00016 0.00017
Rb13 0.00019 0.00187 0.00122
Rb14 0.00016 0.00085 -0.00061
Rb15 0.00064 -0.00128 0.00075
Rb16 -0.00006 0.00014 0.00023
Sr1 0.00040 -0.00025 0.00006
Sr2 0.00034 0.00015 0.00039
Sr3 -0.00039 -0.00008 -0.00036
Sr4 -0.00044 0.00030 -0.00008
Sr5 0.00046 -0.00053 -0.00063
Sr6 0.00053 0.00012 0.00041
Sr7 -0.00051 -0.00009 -0.00046
Sr8 -0.00037 0.00058 0.00065
Sr9 0.00059 0.00089 -0.00003
Sr10 0.00026 0.00000 -0.00019
Sr11 -0.00031 -0.00006 0.00001
Sr12 -0.00056 -0.00086 0.00029
Sr13 0.00020 -0.00001 0.00054
Sr14 0.00005 -0.00048 0.00098
Sr15 -0.00008 0.00050 -0.00088
Sr16 -0.00012 -0.00001 -0.00091

Rb9 moved by -0.00031 -0.01500 -0.00003
N1 0.00019 -0.00005 -0.00003
N2 -0.00019 0.00019 0.00001
N3 -0.00061 0.00010 -0.00072
N4 0.00048 -0.00019 0.00080
N5 -0.00004 -0.00049 -0.00016
N6 0.00005 0.00049 0.00019
N7 -0.00002 -0.00117 -0.00037
N8 0.00017 0.00126 0.00038
As1 0.00026 -0.00016 0.00065
As2 -0.00025 0.00033 -0.00071
As3 -0.00028 0.00026 0.00045
As4 0.00030 -0.00005 -0.00079
As5 -0.00007 0.00022 0.00048
As6 0.00002 -0.00104 -0.00124
As7 -0.00020 0.00007 0.00053
As8 0.00013 0.00028 -0.00027
Rb1 -0.00001 0.00046 -0.00023
Rb2 -0.00028 -0.00016 0.00013
Rb3 -0.00050 -0.00112 -0.00039
Rb4 0.00033 -0.00014 0.00030
Rb5 -0.00015 -0.00185 0.00097
Rb6 0.00010 -0.00067 -0.00030
Rb7 0.00028 0.00018 -0.00013
Rb8 0.00002 -0.00002 0.00029
Rb9 0.00059 0.00614 0.00062
Rb10 -0.00046 0.00033 -0.00032
Rb11 0.00020 -0.00075 0.00018
Rb12 0.00005 0.00022 0.00016
Rb13 -0.00029 -0.00227 -0.00159
Rb14 0.00003 -0.00077 0.00071
Rb15 0.00028 0.00054 -0.00011
Rb16 -0.00006 0.00000 0.00024
Sr1 0.00041 -0.00021 0.00005
Sr2 0.00043 0.00001 0.00035
Sr3 -0.00037 -0.00008 -0.00037
Sr4 -0.00037 0.00015 -0.00003
Sr5 0.00042 -0.00052 -0.00054
Sr6 0.00051 0.00003 0.00055
Sr7 -0.00053 -0.00007 -0.00050
Sr8 -0.00051 0.00047 0.00053
Sr9 0.00058 0.00084 -0.00001
Sr10 0.00037 0.00007 0.00014
Sr11 -0.00032 -0.00003 0.00005
Sr12 -0.00062 -0.00087 -0.00025
Sr13 0.00021 -0.00004 0.00054
Sr14 0.00007 -0.00049 0.00079
Sr15 -0.00005 0.00047 -0.00088
Sr16 -0.00029 0.00005 -0.00017

Rb9 moved by 0.00188 0.00153 0.01480
N1 0.00050 -0.00041 -0.00027
N2 -0.00031 0.00024 -0.00023
N3 0.00134 0.00174 -0.00095
N4 -0.00021 -0.00078 0.00090
N5 0.00004 -0.00048 -0.00026
N6 -0.00003 0.00046 -0.00090
N7 0.00055 -0.00065 -0.00039
N8 -0.00177 -0.00091 -0.00007
As1 0.00022 -0.00032 0.00107
As2 -0.00024 0.00028 -0.00075
As3 -0.00021 0.00059 0.00059
As4 0.00018 0.00057 -0.00078
As5 -0.00011 0.00017 0.00033
As6 0.00101 0.00075 0.01338
As7 -0.00014 -0.00012 0.00074
As8 0.00020 -0.00107 -0.00090
Rb1 -0.00002 0.00013 -0.00037
Rb2 -0.00028 -0.00017 0.00036
Rb3 0.00010 -0.00005 -0.00058
Rb4 0.00034 -0.00040 0.00006
Rb5 -0.00031 -0.00118 -0.00001
Rb6 0.00011 0.00056 0.00096
Rb7 0.00028 0.00016 -0.00022
Rb8 0.00053 -0.00025 0.00171
Rb9 -0.00267 -0.00152 -0.02005
Rb10 -0.00045 0.00037 -0.00026
Rb11 -0.00007 0.00018 -0.00029
Rb12 0.00006 0.00031 0.00004
Rb13 0.00005 0.00175 0.00062
Rb14 0.00006 -0.00052 0.00075
Rb15 0.00147 0.00001 0.00120
Rb16 -0.00007 0.00007 0.00028
Sr1 0.00030 -0.00031 0.00009
Sr2 0.00009 -0.00006 0.00062
Sr3 -0.00025 0.00031 -0.00043
Sr4 -0.00021 0.00010 0.00013
Sr5 0.00023 -0.00017 -0.00101
Sr6 0.00035 0.00004 0.00071
Sr7 -0.00047 -0.00014 -0.00024
Sr8 -0.00006 0.00034 0.00101
Sr9 0.00043 0.00073 -0.00001
Sr10 0.00046 -0.00037 0.00070
Sr11 -0.00022 -0.00013 0.00014
Sr12 -0.00042 0.00000 0.00084
Sr13 0.00009 0.00001 0.00040
Sr14 -0.00021 0.00020 0.00193
Sr15 0.00006 0.00038 -0.00091
Sr16 -0.00031 -0.00043 0.00035

Rb9 moved by -0.00188 -0.00153 -0.01480
N1 -0.00010 0.00033 0.00022
N2 -0.00009 -0.00016 0.00028
N3 -0.00229 -0.00136 -0.00065
N4 0.00115 0.00038 0.00070
N5 -0.00013 -0.00050 0.00003
N6 0.00011 0.00053 0.00115
N7 -0.00061 -0.00168 -0.00035
N8 0.00184 0.00324 0.00082
As1 0.00028 0.00008 0.00027
As2 -0.00027 -0.00004 -0.00059
As3 -0.00033 0.00002 0.00040
As4 0.00036 -0.00118 -0.00020
As5 -0.00004 0.00014 0.00059
As6 -0.00091 -0.00110 -0.01515
As7 -0.00027 0.00026 0.00028
As8 0.00022 0.00094 -0.00011
Rb1 -0.00001 0.00017 -0.00009
Rb2 -0.00027 -0.00019 -0.00011
Rb3 -0.00030 0.00007 0.00019
Rb4 0.00034 0.00000 0.00038
Rb5 -0.00037 0.00158 -0.00042
Rb6 0.00009 -0.00057 -0.00055
Rb7 0.00028 0.00019 -0.00002
Rb8 -0.00048 -0.00005 -0.00122
Rb9 0.00284 0.00143 0.02040
Rb10 -0.00047 0.00038 -0.00037
Rb11 -0.00013 -0.00027 0.00021
Rb12 0.00004 0.00007 0.00029
Rb13 -0.00015 -0.00215 -0.00096
Rb14 0.00014 0.00060 -0.00066
Rb15 -0.00056 -0.00076 -0.00056
Rb16 -0.00005 0.00007 0.00018
Sr1 0.00051 -0.00015 0.00003
Sr2 0.00068 0.00022 0.00012
Sr3 -0.00052 -0.00047 -0.00031
Sr4 -0.00060 0.00036 -0.00024
Sr5 0.00066 -0.00088 -0.00016
Sr6 0.00069 0.00012 0.00025
Sr7 -0.00057 -0.00002 -0.00072
Sr8 -0.00083 0.00071 0.00016
Sr9 0.00075 0.00101 -0.00004
Sr10 0.00018 0.00045 -0.00077
Sr11 -0.00041 0.00005 -0.00008
Sr12 -0.00076 -0.00172 -0.00082
Sr13 0.00032 -0.00005 0.00068
Sr14 0.00035 -0.00116 -0.00018
Sr15 -0.00019 0.00059 -0.00085
Sr16 -0.00011 0.00047 -0.00145

Rb10 moved by 0.01500 -0.00004 0.00001
N1 0.00009 -0.00003 -0.00005
N2 -0.00011 -0.00005 0.00039
N3 -0.00047 0.00021 -0.00079
N4 0.00043 -0.00018 0.00078
N5 0.00296 -0.00030 -0.00090
N6 0.00004 0.00050 0.00007
N7 -0.00025 -0.00133 -0.00042
N8 0.00002 0.00118 0.00036
As1 0.00033 -0.00012 0.00069
As2 -0.00029 0.00010 -0.00065
As3 0.00041 0.00042 0.00051
As4 0.00029 -0.00034 -0.00052
As5 -0.00111 0.00031 -0.00118
As6 0.00008 -0.00014 -0.00047
As7 0.00126 0.00025 0.00058
As8 0.00020 -0.00004 -0.00049
Rb1 0.00001 0.00014 -0.00025
Rb2 -0.00025 -0.00016 0.00010
Rb3 -0.00013 0.00000 -0.00020
Rb4 0.00050 0.00004 0.00019
Rb5 -0.00034 0.00020 -0.00021
Rb6 -0.00024 -0.00017 0.00011
Rb7 0.00026 0.00018 -0.00015
Rb8 0.00001 -0.00014 0.00022
Rb9 0.00005 -0.00007 -0.00023
Rb10 -0.01390 -0.00115 0.00021
Rb11 -0.00017 -0.00004 -0.00006
Rb12 0.00133 -0.00064 0.00010
Rb13 -0.00004 -0.00020 -0.00017
Rb14 -0.00046 0.00043 -0.00020
Rb15 0.00046 -0.00037 0.00032
Rb16 0.00458 0.00015 0.00064
Sr1 0.00049 -0.00027 0.00011
Sr2 0.00040 0.00004 0.00039
Sr3 -0.00031 -0.00016 -0.00042
Sr4 -0.00047 0.00031 -0.00012
Sr5 0.00056 -0.00050 -0.00052
Sr6 0.00053 0.00016 0.00063
Sr7 -0.00045 -0.00003 -0.00048
Sr8 -0.00044 0.00046 0.00059
Sr9 0.00304 0.00411 0.00583
Sr10 0.00034 0.00003 -0.00001
Sr11 -0.00033 0.00268 -0.00390
Sr12 -0.00061 -0.00087 0.00003
Sr13 0.00170 -0.00291 0.00411
Sr14 0.00008 -0.00050 0.00090
Sr15 0.00016 -0.00118 -0.00494
Sr16 -0.00022 0.00001 -0.00052

Rb10 moved by -0.01500 0.00004 -0.00001
N1 0.00031 -0.00005 0.00001
N2 -0.00029 0.00013 -0.00035
N3 -0.00047 0.00019 -0.00082
N4 0.00051 -0.00022 0.00083
N5 -0.00304 -0.00069 0.00071
N6 0.00004 0.00049 0.00017
N7 0.00019 -0.00099 -0.00032
N8 0.00003 0.00114 0.00038
As1 0.00018 -0.00012 0.00065
As2 -0.00022 0.00014 -0.00069
As3 -0.00096 0.00017 0.00048
As4 0.00026 -0.00026 -0.00046
As5 0.00072 -0.00001 0.00221
As6 0.00007 -0.00017 -0.00045
As7 -0.00168 -0.00012 0.00044
As8 0.00021 -0.00009 -0.00053
Rb1 -0.00004 0.00015 -0.00022
Rb2 -0.00031 -0.00019 0.00013
Rb3 -0.00007 0.00002 -0.00019
Rb4 0.00018 -0.00044 0.00025
Rb5 -0.00034 0.00020 -0.00022
Rb6 0.00044 0.00015 0.00029
Rb7 0.00030 0.00018 -0.00009
Rb8 0.00002 -0.00016 0.00025
Rb9 0.00007 -0.00007 -0.00024
Rb10 0.01324 0.00194 -0.00102
Rb11 -0.00003 -0.00005 -0.00002
Rb12 -0.00123 0.00104 0.00024
Rb13 -0.00005 -0.00018 -0.00017
Rb14 0.00065 -0.00035 0.00029
Rb15 0.00045 -0.00037 0.00031
Rb16 -0.00470 -0.00002 -0.00022
Sr1 0.00032 -0.00018 -0.00001
Sr2 0.00037 0.00012 0.00034
Sr3 -0.00046 0.00000 -0.00031
Sr4 -0.00034 0.00014 0.00001
Sr5 0.00032 -0.00055 -0.00066
Sr6 0.00051 -0.00001 0.00033
Sr7 -0.00059 -0.00012 -0.00048
Sr8 -0.00045 0.00059 0.00059
Sr9 -0.00191 -0.00237 -0.00584
Sr10 0.00029 0.00005 -0.00005
Sr11 -0.00026 -0.00275 0.00396
Sr12 -0.00056 -0.00086 0.00001
Sr13 -0.00131 0.00286 -0.00301
Sr14 0.00005 -0.00047 0.00086
Sr15 -0.00025 0.00214 0.00318
Sr16 -0.00019 0.00003 -0.00056

Rb10 moved by 0.00031 0.01500 0.00003
N1 0.00014 -0.00091 0.00016
N2 -0.00022 0.00028 -0.00039
N3 -0.00060 0.00013 -0.00083
N4 0.00144 0.00049 0.00067
N5 0.00033 0.00330 0.00114
N6 -0.00005 0.00045 0.00039
N7 -0.00109 -0.00202 -0.00058
N8 -0.00001 0.00115 0.00030
As1 0.00032 -0.00065 0.00055
As2 -0.00027 0.00022 -0.00060
As3 0.00004 -0.00286 0.00203
As4 0.00022 -0.00030 -0.00051
As5 0.00006 0.00286 0.00050
As6 0.00010 -0.00021 -0.00043
As7 0.00000 0.00454 0.00148
As8 0.00023 -0.00007 -0.00045
Rb1 -0.00002 0.00012 -0.00026
Rb2 -0.00028 0.00016 0.00023
Rb3 -0.00011 -0.00004 -0.00036
Rb4 0.00058 0.00015 0.00030
Rb5 -0.00034 0.00020 -0.00025
Rb6 -0.00011 0.00193 0.00165
Rb7 0.00028 0.00014 -0.00014
Rb8 0.00002 -0.00016 0.00022
Rb9 0.00006 -0.00003 -0.00024
Rb10 -0.00235 -0.01593 -0.00196
Rb11 -0.00009 -0.00009 0.00014
Rb12 -0.00080 0.00125 0.00036
Rb13 -0.00005 -0.00020 -0.00018
Rb14 0.00048 0.00262 -0.00202
Rb15 0.00046 -0.00033 0.00029
Rb16 0.00019 -0.00084 0.00072
Sr1 0.00008 0.00009 -0.00013
Sr2 0.00043 0.00001 0.00055
Sr3 -0.00051 0.00040 -0.00010
Sr4 -0.00044 0.00022 -0.00012
Sr5 0.00062 -0.00017 -0.00035
Sr6 0.00059 0.00001 0.00029
Sr7 -0.00025 0.00015 -0.00088
Sr8 -0.00045 0.00051 0.00045
Sr9 0.00374 0.00064 0.00431
Sr10 0.00025 0.00002 -0.00023
Sr11 0.00281 0.00208 -0.00611
Sr12 -0.00057 -0.00079 0.00002
Sr13 -0.00277 0.00154 -0.00352
Sr14 0.00002 -0.00041 0.00086
Sr15 -0.00199 0.00035 0.00348
Sr16 -0.00013 0.00000 -0.00046

Rb10 moved by -0.00031 -0.01500 -0.00003
N1 0.00027 0.00083 -0.00020
N2 -0.00018 -0.00019 0.00044
N3 -0.00034 0.00027 -0.00078
N4 -0.00050 -0.00089 0.00093
N5 -0.00041 -0.00430 -0.00133
N6 0.00013 0.00053 -0.00015
N7 0.00103 -0.00031 -0.00017
N8 0.00007 0.00117 0.00044
As1 0.00019 0.00041 0.00078
As2 -0.00023 0.00002 -0.00073
As3 -0.00058 0.00346 -0.00104
As4 0.00032 -0.00030 -0.00048
As5 -0.00020 -0.00254 0.00043
As6 0.00004 -0.00010 -0.00049
As7 -0.00037 -0.00403 -0.00031
As8 0.00018 -0.00006 -0.00058
Rb1 -0.00001 0.00018 -0.00021
Rb2 -0.00028 -0.00051 0.00001
Rb3 -0.00009 0.00006 -0.00003
Rb4 0.00010 -0.00056 0.00014
Rb5 -0.00034 0.00020 -0.00019
Rb6 0.00031 -0.00197 -0.00127
Rb7 0.00027 0.00021 -0.00009
Rb8 0.00001 -0.00014 0.00025
Rb9 0.00006 -0.00011 -0.00023
Rb10 0.00138 0.01631 0.00111
Rb11 -0.00011 0.00000 -0.00022
Rb12 0.00088 -0.00086 -0.00002
Rb13 -0.00005 -0.00018 -0.00016
Rb14 -0.00028 -0.00250 0.00207
Rb15 0.00046 -0.00041 0.00034
Rb16 -0.00030 0.00099 -0.00024
Sr1 0.00072 -0.00054 0.00024
Sr2 0.00034 0.00015 0.00019
Sr3 -0.00025 -0.00055 -0.00064
Sr4 -0.00037 0.00023 0.00001
Sr5 0.00026 -0.00087 -0.00083
Sr6 0.00046 0.00015 0.00067
Sr7 -0.00079 -0.00030 -0.00008
Sr8 -0.00043 0.00054 0.00072
Sr9 -0.00257 0.00105 -0.00435
Sr10 0.00038 0.00006 0.00017
Sr11 -0.00346 -0.00213 0.00620
Sr12 -0.00061 -0.00094 0.00002
Sr13 0.00321 -0.00156 0.00462
Sr14 0.00011 -0.00056 0.00091
Sr15 0.00187 0.00058 -0.00524
Sr16 -0.00028 0.00004 -0.00062

Rb10 moved by 0.00188 0.00153 0.01480
N1 0.00011 0.00012 -0.00030
N2 0.00045 -0.00052 -0.00143
N3 -0.00083 -0.00009 -0.00067
N4 0.00233 0.00119 0.00074
N5 -0.00034 0.00065 -0.00469
N6 0.00009 0.00046 -0.00004
N7 -0.00220 -0.00359 -0.00101
N8 0.00028 0.00137 0.00031
As1 0.00026 -0.00009 0.00056
As2 -0.00032 -0.00005 -0.00075
As3 -0.00029 0.00153 0.00119
As4 0.00043 -0.00015 -0.00082
As5 -0.00140 0.00063 0.00276
As6 0.00004 -0.00016 -0.00050
As7 0.00008 0.00091 0.00266
As8 0.00027 -0.00010 -0.00056
Rb1 -0.00001 0.00015 0.00011
Rb2 -0.00028 -0.00014 0.00007
Rb3 -0.00011 -0.00003 -0.00024
Rb4 0.00040 -0.00031 0.00011
Rb5 -0.00034 0.00016 -0.00022
Rb6 -0.00008 0.00130 0.00057
Rb7 0.00026 0.00019 -0.00008
Rb8 0.00001 -0.00009 0.00011
Rb9 0.00005 -0.00007 -0.00018
Rb10 -0.00174 -0.00295 -0.02414
Rb11 -0.00013 0.00005 -0.00020
Rb12 0.00006 0.00042 0.00003
Rb13 -0.00003 -0.00018 -0.00018
Rb14 -0.00018 -0.00156 0.00036
Rb15 0.00047 -0.00040 0.00034
Rb16 0.00104 0.00039 0.00111
Sr1 0.00057 -0.00030 0.00027
Sr2 0.00050 0.00054 0.00048
Sr3 -0.00067 -0.00010 0.00004
Sr4 -0.00067 0.00005 0.00018
Sr5 0.00085 -0.00066 -0.00015
Sr6 0.00061 0.00002 0.00207
Sr7 -0.00064 -0.00007 -0.00025
Sr8 -0.00066 0.00079 0.00024
Sr9 0.00769 0.00643 0.00712
Sr10 0.00038 -0.00008 0.00009
Sr11 -0.00421 -0.00525 0.00445
Sr12 -0.00065 -0.00096 0.00006
Sr13 0.00359 -0.00406 0.00404
Sr14 0.00011 -0.00056 0.00089
Sr15 -0.00488 0.00499 0.00610
Sr16 -0.00030 0.00018 -0.00068

Rb10 moved by -0.00188 -0.00153 -0.01480
N1 0.00029 -0.00020 0.00026
N2 -0.00085 0.00061 0.00146
N3 -0.00010 0.00049 -0.00093
N4 -0.00139 -0.00158 0.00087
N5 0.00030 -0.00168 0.00470
N6 -0.00001 0.00053 0.00027
N7 0.00213 0.00124 0.00026
N8 -0.00023 0.00095 0.00043
As1 0.00025 -0.00016 0.00078
As2 -0.00019 0.00029 -0.00059
As3 -0.00025 -0.00093 -0.00020
As4 0.00011 -0.00045 -0.00017
As5 0.00125 -0.00032 -0.00182
As6 0.00010 -0.00015 -0.00042
As7 -0.00048 -0.00071 -0.00162
As8 0.00014 -0.00003 -0.00047
Rb1 -0.00002 0.00015 -0.00060
Rb2 -0.00027 -0.00022 0.00016
Rb3 -0.00009 0.00005 -0.00015
Rb4 0.00028 -0.00008 0.00033
Rb5 -0.00034 0.00025 -0.00022
Rb6 0.00028 -0.00134 -0.00017
Rb7 0.00030 0.00017 -0.00015
Rb8 0.00002 -0.00021 0.00035
Rb9 0.00006 -0.00007 -0.00029
Rb10 0.00076 0.00366 0.02304
Rb11 -0.00007 -0.00014 0.00012
Rb12 0.00004 -0.00004 0.00031
Rb13 -0.00007 -0.00020 -0.00015
Rb14 0.00038 0.00166 -0.00027
Rb15 0.00045 -0.00035 0.00029
Rb16 -0.00118 -0.00026 -0.00064
Sr1 0.00024 -0.00015 -0.00016
Sr2 0.00027 -0.00038 0.00026
Sr3 -0.00010 -0.00006 -0.00078
Sr4 -0.00014 0.00040 -0.00029
Sr5 0.00004 -0.00039 -0.00102
Sr6 0.00043 0.00014 -0.00106
Sr7 -0.00041 -0.00009 -0.00071
Sr8 -0.00023 0.00026 0.00093
Sr9 -0.00639 -0.00461 -0.00710
Sr10 0.00025 0.00016 -0.00015
Sr11 0.00353 0.00511 -0.00439
Sr12 -0.00052 -0.00077 -0.00002
Sr13 -0.00315 0.00397 -0.00294
Sr14 0.00002 -0.00041 0.00087
Sr15 0.00467 -0.00395 -0.00780
Sr16 -0.00011 -0.00013 -0.00040

Rb11 moved by 0.01500 -0.00004 0.00001
N1 0.00019 -0.00003 -0.00006
N2 -0.00029 0.00002 0.00003
N3 -0.00047 0.00017 -0.00087
N4 0.00050 -0.00020 0.00082
N5 -0.00003 -0.00049 -0.00011
N6 -0.00001 0.00048 0.00014
N7 -0.00002 -0.00117 -0.00036
N8 0.00007 0.00117 0.00046
As1 0.00024 -0.00012 0.00066
As2 -0.00056 0.00016 -0.00062
As3 -0.00028 0.00030 0.00050
As4 0.00025 -0.00029 -0.00049
As5 -0.00010 0.00015 0.00046
As6 -0.00011 -0.00012 -0.00049
As7 -0.00019 0.00007 0.00054
As8 0.00087 -0.00007 -0.00102
Rb1 0.00143 0.00007 -0.00022
Rb2 -0.00032 -0.00018 0.00012
Rb3 -0.00009 0.00000 -0.00020
Rb4 0.00033 -0.00020 0.00022
Rb5 -0.00034 0.00020 -0.00022
Rb6 0.00009 0.00000 0.00020
Rb7 -0.00022 0.00016 -0.00014
Rb8 -0.00003 -0.00012 0.00026
Rb9 0.00057 -0.00037 -0.00024
Rb10 -0.00053 0.00039 -0.00034
Rb11 -0.00649 -0.00021 0.00095
Rb12 0.00008 0.00019 0.00016
Rb13 0.00370 -0.00015 -0.00036
Rb14 0.00180 0.00003 -0.00016
Rb15 -0.00010 0.00000 0.00007
Rb16 -0.00010 0.00014 0.00020
Sr1 0.00039 -0.00024 0.00006
Sr2 0.00044 0.00006 0.00019
Sr3 -0.00036 -0.00008 -0.00037
Sr4 -0.00043 0.00024 -0.00002
Sr5 0.00043 -0.00053 -0.00055
Sr6 0.00049 0.00006 0.00048
Sr7 -0.00051 -0.00008 -0.00049
Sr8 -0.00037 0.00061 0.00076
Sr9 0.00058 0.00088 -0.00002
Sr10 0.00031 0.00005 -0.00005
Sr11 -0.00032 -0.00003 0.00002
Sr12 -0.00053 -0.00092 0.00010
Sr13 0.00021 -0.00002 0.00054
Sr14 0.00011 -0.00046 0.00090
Sr15 -0.00006 0.00048 -0.00090
Sr16 -0.00023 0.00003 -0.00053

Rb11 moved by -0.01500 0.00004 -0.00001
N1 0.00021 -0.00005 0.00001
N2 -0.00011 0.00005 0.00002
N3 -0.00048 0.00023 -0.00073
N4 0.00044 -0.00020 0.00078
N5 -0.00005 -0.00049 -0.00012
N6 0.00009 0.00051 0.00009
N7 -0.00004 -0.00115 -0.00038
N8 -0.00001 0.00116 0.00029
As1 0.00027 -0.00013 0.00067
As2 0.00005 0.00009 -0.00071
As3 -0.00027 0.00030 0.00048
As4 0.00029 -0.00031 -0.00050
As5 -0.00005 0.00017 0.00046
As6 0.00025 -0.00020 -0.00043
As7 -0.00022 0.00006 0.00048
As8 -0.00046 -0.00007 0.00007
Rb1 -0.00146 0.00020 -0.00024
Rb2 -0.00023 -0.00018 0.00011
Rb3 -0.00011 0.00002 -0.00020
Rb4 0.00035 -0.00020 0.00022
Rb5 -0.00034 0.00020 -0.00022
Rb6 0.00011 -0.00002 0.00020
Rb7 0.00077 0.00021 -0.00008
Rb8 0.00006 -0.00018 0.00021
Rb9 -0.00046 0.00024 -0.00023
Rb10 -0.00039 0.00036 -0.00029
Rb11 0.00630 0.00013 -0.00111
Rb12 0.00001 0.00019 0.00018
Rb13 -0.00379 -0.00023 -0.00003
Rb14 -0.00160 0.00006 0.00027
Rb15 0.00101 -0.00076 0.00057
Rb16 -0.00002 0.00001 0.00027
Sr1 0.00041 -0.00021 0.00005
Sr2 0.00032 0.00010 0.00054
Sr3 -0.00040 -0.00008 -0.00036
Sr4 -0.00037 0.00022 -0.00009
Sr5 0.00045 -0.00051 -0.00062
Sr6 0.00055 0.00009 0.00048
Sr7 -0.00053 -0.00007 -0.00047
Sr8 -0.00051 0.00043 0.00041
Sr9 0.00060 0.00085 -0.00002
Sr10 0.00032 0.00003 0.00000
Sr11 -0.00032 -0.00005 0.00003
Sr12 -0.00064 -0.00081 -0.00006
Sr13 0.00021 -0.00003 0.00054
Sr14 0.00001 -0.00051 0.00087
Sr15 -0.00007 0.00049 -0.00087
Sr16 -0.00018 0.00002 -0.00055

Rb11 moved by 0.00031 0.01500 0.00003
N1 0.00016 -0.00003 -0.00004
N2 -0.00021 0.00016 -0.00021
N3 -0.00054 0.00015 -0.00081
N4 0.00043 -0.00023 0.00081
N5 -0.00001 -0.00053 -0.00017
N6 0.00009 0.00048 0.00036
N7 0.00000 -0.00113 -0.00036
N8 0.00007 0.00122 0.00038
As1 0.00027 -0.00011 0.00069
As2 -0.00023 -0.00014 -0.00098
As3 -0.00028 0.00023 0.00051
As4 0.00028 -0.00054 -0.00052
As5 -0.00009 0.00016 0.00042
As6 0.00005 -0.00038 -0.00028
As7 -0.00019 0.00010 0.00049
As8 0.00025 0.00080 -0.00156
Rb1 -0.00004 0.00131 -0.00045
Rb2 -0.00028 -0.00022 0.00007
Rb3 -0.00010 -0.00028 -0.00021
Rb4 0.00034 -0.00016 0.00022
Rb5 -0.00034 0.00020 -0.00025
Rb6 0.00010 0.00004 0.00022
Rb7 0.00025 0.00239 0.00151
Rb8 0.00006 0.00071 0.00091
Rb9 -0.00022 0.00063 -0.00005
Rb10 -0.00045 0.00032 -0.00022
Rb11 -0.00042 -0.00736 0.00129
Rb12 0.00005 0.00015 0.00018
Rb13 0.00003 -0.00095 -0.00038
Rb14 0.00012 -0.00014 0.00014
Rb15 0.00085 0.00220 -0.00165
Rb16 -0.00001 0.00088 -0.00041
Sr1 0.00042 -0.00021 0.00004
Sr2 0.00033 0.00001 0.00063
Sr3 -0.00040 -0.00008 -0.00035
Sr4 -0.00039 0.00031 0.00000
Sr5 0.00046 -0.00052 -0.00056
Sr6 0.00050 0.00013 0.00058
Sr7 -0.00053 -0.00007 -0.00050
Sr8 -0.00038 0.00046 0.00081
Sr9 0.00056 0.00084 0.00000
Sr10 0.00033 0.00013 -0.00007
Sr11 -0.00030 -0.00002 0.00004
Sr12 -0.00064 -0.00093 -0.00019
Sr13 0.00019 -0.00004 0.00054
Sr14 0.00011 -0.00053 0.00079
Sr15 -0.00005 0.00047 -0.00085
Sr16 -0.00021 0.00009 -0.00055

Rb11 moved by -0.00031 -0.01500 -0.00003
N1 0.00024 -0.00005 0.00000
N2 -0.00020 -0.00008 0.00026
N3 -0.00040 0.00025 -0.00080
N4 0.00051 -0.00017 0.00079
N5 -0.00008 -0.00046 -0.00006
N6 0.00000 0.00051 -0.00012
N7 -0.00006 -0.00120 -0.00038
N8 -0.00002 0.00111 0.00036
As1 0.00024 -0.00013 0.00065
As2 -0.00027 0.00039 -0.00035
As3 -0.00026 0.00037 0.00047
As4 0.00026 -0.00006 -0.00046
As5 -0.00006 0.00015 0.00050
As6 0.00009 0.00006 -0.00063
As7 -0.00022 0.00004 0.00053
As8 0.00016 -0.00094 0.00061
Rb1 0.00001 -0.00102 -0.00001
Rb2 -0.00028 -0.00014 0.00016
Rb3 -0.00009 0.00030 -0.00018
Rb4 0.00034 -0.00024 0.00022
Rb5 -0.00034 0.00020 -0.00019
Rb6 0.00010 -0.00006 0.00018
Rb7 0.00030 -0.00206 -0.00177
Rb8 -0.00003 -0.00100 -0.00043
Rb9 0.00033 -0.00076 -0.00042
Rb10 -0.00046 0.00042 -0.00041
Rb11 0.00023 0.00729 -0.00143
Rb12 0.00004 0.00023 0.00016
Rb13 -0.00013 0.00057 0.00005
Rb14 0.00008 0.00023 -0.00007
Rb15 0.00007 -0.00292 0.00225
Rb16 -0.00011 -0.00074 0.00090
Sr1 0.00039 -0.00024 0.00007
Sr2 0.00044 0.00015 0.00010
Sr3 -0.00037 -0.00008 -0.00038
Sr4 -0.00042 0.00014 -0.00011
Sr5 0.00043 -0.00053 -0.00061
Sr6 0.00055 0.00002 0.00037
Sr7 -0.00052 -0.00009 -0.00046
Sr8 -0.00051 0.00059 0.00036
Sr9 0.00061 0.00089 -0.00004
Sr10 0.00030 -0.00005 0.00001
Sr11 -0.00033 -0.00006 0.00002
Sr12 -0.00054 -0.00081 0.00023
Sr13 0.00023 -0.00001 0.00054
Sr14 0.00002 -0.00044 0.00097
Sr15 -0.00008 0.00050 -0.00091
Sr16 -0.00021 -0.00005 -0.00053

Rb11 moved by 0.00188 0.00153 0.01480
N1 0.00044 -0.00026 -0.00027
N2 -0.00045 -0.00025 -0.00058
N3 0.00191 0.00225 -0.00113
N4 -0.00057 -0.00107 0.00073
N5 0.00007 -0.00064 -0.00026
N6 0.00009 0.00101 -0.00042
N7 0.00092 -0.00008 -0.00023
N8 -0.00224 -0.00098 0.00000
As1 0.00020 -0.00008 0.00089
As2 -0.00022 -0.00047 -0.00120
As3 -0.00023 0.00031 0.00036
As4 0.00023 -0.00040 -0.00050
As5 -0.00011 -0.00002 0.00067
As6 0.00005 0.00046 -0.00080
As7 -0.00011 0.00015 0.00102
As8 -0.00046 -0.00093 0.01423
Rb1 0.00014 0.00050 -0.00066
Rb2 -0.00028 -0.00032 0.00001
Rb3 -0.00009 -0.00002 -0.00036
Rb4 0.00033 -0.00020 0.00026
Rb5 -0.00034 0.00022 -0.00031
Rb6 0.00010 0.00001 0.00025
Rb7 0.00020 0.00220 0.00057
Rb8 0.00004 0.00062 0.00108
Rb9 0.00012 -0.00025 -0.00045
Rb10 -0.00049 0.00055 -0.00048
Rb11 0.00009 0.00051 -0.02098
Rb12 0.00009 0.00017 0.00014
Rb13 0.00026 -0.00049 0.00111
Rb14 0.00010 0.00013 0.00161
Rb15 0.00018 -0.00208 0.00064
Rb16 -0.00010 -0.00050 0.00094
Sr1 0.00037 -0.00022 0.00012
Sr2 -0.00011 -0.00011 0.00124
Sr3 -0.00025 0.00005 -0.00043
Sr4 -0.00030 0.00038 0.00007
Sr5 0.00024 -0.00040 -0.00110
Sr6 0.00039 0.00029 0.00069
Sr7 -0.00053 -0.00011 -0.00033
Sr8 0.00022 0.00016 0.00179
Sr9 0.00036 0.00070 -0.00002
Sr10 0.00020 -0.00014 0.00010
Sr11 -0.00029 0.00005 0.00008
Sr12 0.00000 -0.00070 0.00080
Sr13 0.00018 0.00007 0.00046
Sr14 -0.00035 -0.00022 0.00195
Sr15 0.00010 0.00034 -0.00087
Sr16 -0.00010 -0.00022 -0.00044

Rb11 moved by -0.00188 -0.00153 -0.01480
N1 -0.00004 0.00018 0.00022
N2 0.00005 0.00033 0.00063
N3 -0.00286 -0.00187 -0.00047
N4 0.00150 0.00067 0.00088
N5 -0.00015 -0.00035 0.00004
N6 -0.00001 -0.00002 0.00065
N7 -0.00098 -0.00224 -0.00051
N8 0.00231 0.00331 0.00075
As1 0.00030 -0.00016 0.00045
As2 -0.00028 0.00072 -0.00013
As3 -0.00032 0.00029 0.00062
As4 0.00031 -0.00019 -0.00049
As5 -0.00003 0.00033 0.00025
As6 0.00010 -0.00078 -0.00011
As7 -0.00030 -0.00002 0.00001
As8 0.00092 0.00087 -0.01611
Rb1 -0.00018 -0.00020 0.00020
Rb2 -0.00027 -0.00004 0.00022
Rb3 -0.00010 0.00004 -0.00004
Rb4 0.00035 -0.00020 0.00017
Rb5 -0.00034 0.00018 -0.00012
Rb6 0.00010 -0.00003 0.00014
Rb7 0.00036 -0.00187 -0.00080
Rb8 -0.00001 -0.00090 -0.00061
Rb9 0.00000 0.00011 -0.00002
Rb10 -0.00043 0.00020 -0.00015
Rb11 -0.00033 -0.00069 0.02172
Rb12 0.00001 0.00021 0.00021
Rb13 -0.00037 0.00011 -0.00145
Rb14 0.00010 -0.00004 -0.00151
Rb15 0.00074 0.00134 0.00000
Rb16 -0.00002 0.00062 -0.00047
Sr1 0.00044 -0.00024 -0.00001
Sr2 0.00088 0.00028 -0.00052
Sr3 -0.00052 -0.00021 -0.00030
Sr4 -0.00051 0.00007 -0.00018
Sr5 0.00065 -0.00065 -0.00007
Sr6 0.00065 -0.00014 0.00026
Sr7 -0.00051 -0.00005 -0.00063
Sr8 -0.00111 0.00090 -0.00064
Sr9 0.00082 0.00103 -0.00003
Sr10 0.00044 0.00022 -0.00016
Sr11 -0.00034 -0.00013 -0.00003
Sr12 -0.00117 -0.00104 -0.00077
Sr13 0.00023 -0.00012 0.00062
Sr14 0.00048 -0.00076 -0.00020
Sr15 -0.00022 0.00063 -0.00090
Sr16 -0.00031 0.00026 -0.00064

Rb12 moved by 0.01500 -0.00004 0.00001
N1 -0.00036 0.00002 -0.00015
N2 -0.00026 0.00026 -0.00061
N3 -0.00013 0.00004 -0.00087
N4 0.00048 -0.00136 0.00055
N5 -0.00030 -0.00048 -0.00013
N6 0.00004 0.00046 0.00016
N7 0.00197 -0.00032 -0.00010
N8 -0.00005 0.00112 0.00041
As1 0.00131 -0.00032 0.00066
As2 -0.00022 0.00013 -0.00079
As3 -0.00019 0.00028 0.00048
As4 0.00027 -0.00024 -0.00052
As5 0.00115 0.00013 0.00058
As6 0.00008 -0.00022 -0.00047
As7 -0.00148 0.00024 0.00128
As8 0.00026 -0.00016 -0.00054
Rb1 -0.00008 0.00015 -0.00020
Rb2 0.00008 -0.00011 0.00011
Rb3 -0.00011 0.00001 -0.00018
Rb4 0.00036 -0.00019 0.00022
Rb5 -0.00034 0.00019 -0.00021
Rb6 0.00010 -0.00001 0.00018
Rb7 0.00028 0.00017 -0.00009
Rb8 -0.00042 -0.00014 0.00022
Rb9 0.00002 -0.00007 -0.00022
Rb10 0.00082 -0.00051 -0.00038
Rb11 -0.00006 -0.00004 -0.00001
Rb12 -0.01342 0.00034 -0.00017
Rb13 -0.00004 -0.00020 -0.00011
Rb14 0.00384 0.00005 -0.00013
Rb15 0.00046 -0.00037 0.00033
Rb16 -0.00045 0.00032 0.00036
Sr1 0.00045 -0.00031 0.00001
Sr2 0.00047 0.00014 0.00044
Sr3 0.00161 0.00330 0.00304
Sr4 -0.00043 0.00004 -0.00002
Sr5 0.00170 -0.00341 -0.00436
Sr6 0.00058 -0.00004 0.00044
Sr7 -0.00047 -0.00002 -0.00045
Sr8 -0.00058 0.00076 0.00107
Sr9 0.00277 0.00369 -0.00386
Sr10 0.00033 0.00005 -0.00003
Sr11 -0.00027 -0.00016 0.00012
Sr12 -0.00057 -0.00085 0.00001
Sr13 0.00029 0.00003 0.00049
Sr14 0.00001 -0.00043 0.00077
Sr15 0.00073 -0.00196 0.00323
Sr16 -0.00023 0.00003 -0.00055

Rb12 moved by -0.01500 0.00004 -0.00001
N1 0.00075 -0.00011 0.00010
N2 -0.00014 -0.00017 0.00065
N3 -0.00083 0.00034 -0.00074
N4 0.00040 0.00090 0.00106
N5 0.00022 -0.00049 -0.00011
N6 0.00005 0.00053 0.00007
N7 -0.00196 -0.00195 -0.00063
N8 0.00012 0.00122 0.00034
As1 -0.00080 0.00009 0.00068
As2 -0.00029 0.00012 -0.00055
As3 -0.00036 0.00032 0.00051
As4 0.00028 -0.00036 -0.00047
As5 -0.00130 0.00019 0.00034
As6 0.00006 -0.00009 -0.00044
As7 0.00121 -0.00010 -0.00018
As8 0.00015 0.00002 -0.00049
Rb1 0.00005 0.00015 -0.00027
Rb2 -0.00063 -0.00023 0.00012
Rb3 -0.00009 0.00001 -0.00022
Rb4 0.00032 -0.00021 0.00022
Rb5 -0.00034 0.00021 -0.00023
Rb6 0.00010 -0.00001 0.00022
Rb7 0.00027 0.00019 -0.00015
Rb8 0.00046 -0.00017 0.00025
Rb9 0.00010 -0.00007 -0.00025
Rb10 -0.00174 0.00123 -0.00026
Rb11 -0.00013 -0.00005 -0.00007
Rb12 0.01337 0.00002 0.00033
Rb13 -0.00006 -0.00018 -0.00023
Rb14 -0.00365 0.00004 0.00017
Rb15 0.00045 -0.00037 0.00030
Rb16 0.00034 -0.00017 0.00011
Sr1 0.00036 -0.00014 0.00010
Sr2 0.00030 0.00003 0.00030
Sr3 -0.00239 -0.00343 -0.00374
Sr4 -0.00038 0.00041 -0.00009
Sr5 -0.00078 0.00238 0.00322
Sr6 0.00047 0.00020 0.00052
Sr7 -0.00057 -0.00013 -0.00051
Sr8 -0.00031 0.00029 0.00012
Sr9 -0.00158 -0.00200 0.00385
Sr10 0.00030 0.00003 -0.00002
Sr11 -0.00036 0.00008 -0.00007
Sr12 -0.00060 -0.00088 0.00003
Sr13 0.00012 -0.00007 0.00058
Sr14 0.00012 -0.00055 0.00100
Sr15 -0.00089 0.00292 -0.00497
Sr16 -0.00018 0.00001 -0.00053

Rb12 moved by 0.00031 0.01500 0.00003
N1 0.00026 -0.00045 -0.00030
N2 -0.00019 -0.00001 0.00094
N3 -0.00098 -0.00011 -0.00106
N4 0.00133 0.00165 0.00021
N5 -0.00010 -0.00090 0.00036
N6 0.00008 0.00039 -0.00022
N7 -0.00101 -0.00079 0.00002
N8 0.00040 0.00215 0.00049
As1 0.00022 -0.00240 -0.00055
As2 -0.00029 0.00011 -0.00059
As3 -0.00021 -0.00053 0.00048
As4 0.00024 -0.00050 -0.00046
As5 -0.00013 0.00120 0.00082
As6 0.00006 -0.00013 -0.00042
As7 -0.00041 0.00338 0.00037
As8 0.00018 0.00015 -0.00042
Rb1 -0.00001 0.00010 -0.00044
Rb2 -0.00024 0.00025 -0.00004
Rb3 -0.00010 0.00005 -0.00022
Rb4 0.00035 0.00016 0.00022
Rb5 -0.00035 0.00026 -0.00020
Rb6 0.00010 0.00000 0.00023
Rb7 0.00028 0.00018 -0.00018
Rb8 0.00001 0.00187 -0.00150
Rb9 0.00006 -0.00010 -0.00011
Rb10 -0.00126 0.00143 -0.00009
Rb11 -0.00010 -0.00008 -0.00005
Rb12 -0.00010 -0.01350 0.00118
Rb13 -0.00006 -0.00025 -0.00026
Rb14 0.00021 -0.00072 -0.00018
Rb15 0.00045 -0.00038 0.00033
Rb16 0.00016 0.00212 0.00196
Sr1 0.00018 0.00002 0.00012
Sr2 0.00027 -0.00003 0.00035
Sr3 0.00266 0.00146 0.00346
Sr4 -0.00027 0.00053 -0.00050
Sr5 -0.00241 0.00054 0.00368
Sr6 0.00038 0.00023 0.00025
Sr7 -0.00044 0.00016 -0.00019
Sr8 -0.00026 0.00044 0.00010
Sr9 0.00396 0.00202 -0.00360
Sr10 0.00033 0.00017 0.00001
Sr11 -0.00053 0.00042 -0.00019
Sr12 -0.00070 -0.00111 0.00026
Sr13 0.00040 0.00035 0.00033
Sr14 0.00015 -0.00070 0.00125
Sr15 -0.00237 0.00091 -0.00516
Sr16 -0.00021 -0.00002 -0.00047

Rb12 moved by -0.00031 -0.01500 -0.00003
N1 0.00014 0.00036 0.00025
N2 -0.00022 0.00009 -0.00090
N3 0.00003 0.00050 -0.00055
N4 -0.00044 -0.00209 0.00141
N5 0.00002 -0.00008 -0.00060
N6 0.00000 0.00059 0.00045
N7 0.00100 -0.00149 -0.00077
N8 -0.00033 0.00019 0.00025
As1 0.00028 0.00223 0.00191
As2 -0.00022 0.00013 -0.00075
As3 -0.00034 0.00113 0.00051
As4 0.00030 -0.00010 -0.00053
As5 -0.00002 -0.00114 0.00017
As6 0.00009 -0.00018 -0.00050
As7 -0.00001 -0.00325 0.00066
As8 0.00023 -0.00028 -0.00061
Rb1 -0.00002 0.00020 -0.00003
Rb2 -0.00032 -0.00059 0.00027
Rb3 -0.00010 -0.00002 -0.00017
Rb4 0.00034 -0.00056 0.00022
Rb5 -0.00034 0.00014 -0.00024
Rb6 0.00009 -0.00002 0.00017
Rb7 0.00028 0.00018 -0.00005
Rb8 0.00002 -0.00215 0.00194
Rb9 0.00006 -0.00004 -0.00036
Rb10 0.00036 -0.00069 -0.00054
Rb11 -0.00009 -0.00001 -0.00003
Rb12 0.00021 0.01405 -0.00100
Rb13 -0.00004 -0.00013 -0.00008
Rb14 -0.00001 0.00080 0.00028
Rb15 0.00046 -0.00037 0.00030
Rb16 -0.00028 -0.00201 -0.00152
Sr1 0.00063 -0.00047 -0.00001
Sr2 0.00050 0.00019 0.00039
Sr3 -0.00340 -0.00163 -0.00416
Sr4 -0.00054 -0.00008 0.00039
Sr5 0.00326 -0.00161 -0.00482
Sr6 0.00066 -0.00008 0.00071
Sr7 -0.00061 -0.00031 -0.00077
Sr8 -0.00062 0.00062 0.00108
Sr9 -0.00281 -0.00027 0.00358
Sr10 0.00031 -0.00009 -0.00006
Sr11 -0.00010 -0.00051 0.00025
Sr12 -0.00048 -0.00062 -0.00021
Sr13 0.00002 -0.00040 0.00075
Sr14 -0.00002 -0.00027 0.00051
Sr15 0.00225 0.00008 0.00342
Sr16 -0.00020 0.00006 -0.00061

Rb12 moved by 0.00188 0.00153 0.01480
N1 0.00041 -0.00060 0.00010
N2 0.00022 -0.00023 -0.00034
N3 0.00062 0.00139 -0.00085
N4 0.01230 0.01110 0.00212
N5 -0.00021 -0.00024 -0.00013
N6 0.00012 0.00037 0.00007
N7 -0.01187 -0.01246 0.00163
N8 -0.00113 0.00023 0.00033
As1 0.00033 -0.00022 0.00126
As2 -0.00040 -0.00007 -0.00047
As3 -0.00026 0.00021 0.00044
As4 0.00027 -0.00039 -0.00046
As5 0.00018 -0.00049 0.00168
As6 0.00007 -0.00027 -0.00059
As7 -0.00005 0.00033 0.00261
As8 0.00043 0.00016 -0.00022
Rb1 0.00000 0.00010 -0.00047
Rb2 -0.00026 -0.00019 0.00010
Rb3 -0.00010 0.00002 -0.00021
Rb4 0.00034 -0.00020 0.00028
Rb5 -0.00034 0.00027 -0.00025
Rb6 0.00010 -0.00002 0.00022
Rb7 0.00027 0.00019 -0.00017
Rb8 -0.00002 -0.00132 0.00076
Rb9 0.00005 -0.00007 -0.00035
Rb10 -0.00046 0.00057 -0.00045
Rb11 -0.00010 -0.00004 -0.00008
Rb12 -0.00187 -0.00010 -0.01856
Rb13 0.00001 -0.00029 -0.00018
Rb14 0.00040 -0.00024 0.00132
Rb15 0.00046 -0.00038 0.00030
Rb16 0.00004 0.00168 0.00106
Sr1 0.00050 -0.00013 0.00005
Sr2 0.00011 -0.00020 0.00030
Sr3 0.00176 0.00222 0.00252
Sr4 -0.00055 0.00049 -0.00018
Sr5 -0.00184 0.00149 0.00184
Sr6 0.00055 0.00015 0.00053
Sr7 -0.00060 0.00000 -0.00046
Sr8 -0.00042 0.00041 -0.00154
Sr9 -0.00072 -0.00013 0.00149
Sr10 0.00033 0.00010 -0.00001
Sr11 -0.00038 -0.00004 0.00007
Sr12 -0.00035 -0.00083 0.00011
Sr13 0.00028 0.00003 0.00057
Sr14 -0.00043 -0.00007 0.00101
Sr15 0.00242 -0.00232 0.00376
Sr16 -0.00022 0.00003 -0.00055

Rb12 moved by -0.00188 -0.00153 -0.01480
N1 -0.00001 0.00052 -0.00014
N2 -0.00062 0.00031 0.00038
N3 -0.00154 -0.00096 -0.00075
N4 -0.01130 -0.01142 -0.00021
N5 0.00012 -0.00074 -0.00009
N6 -0.00004 0.00062 0.00017
N7 0.01174 0.01008 -0.00208
N8 0.00117 0.00207 0.00041
As1 0.00017 0.00000 0.00010
As2 -0.00011 0.00031 -0.00087
As3 -0.00028 0.00039 0.00054
As4 0.00027 -0.00021 -0.00053
As5 -0.00033 0.00079 -0.00076
As6 0.00008 -0.00005 -0.00033
As7 -0.00035 -0.00020 -0.00157
As8 -0.00001 -0.00030 -0.00080
Rb1 -0.00003 0.00020 0.00001
Rb2 -0.00029 -0.00017 0.00014
Rb3 -0.00010 0.00000 -0.00018
Rb4 0.00034 -0.00020 0.00016
Rb5 -0.00034 0.00014 -0.00019
Rb6 0.00010 0.00000 0.00018
Rb7 0.00028 0.00017 -0.00006
Rb8 0.00006 0.00103 -0.00029
Rb9 0.00007 -0.00007 -0.00012
Rb10 -0.00046 0.00018 -0.00018
Rb11 -0.00009 -0.00005 -0.00002
Rb12 0.00193 0.00043 0.01831
Rb13 -0.00011 -0.00009 -0.00016
Rb14 -0.00022 0.00033 -0.00123
Rb15 0.00046 -0.00037 0.00033
Rb16 -0.00016 -0.00156 -0.00059
Sr1 0.00030 -0.00032 0.00005
Sr2 0.00065 0.00036 0.00043
Sr3 -0.00251 -0.00235 -0.00326
Sr4 -0.00025 -0.00003 0.00007
Sr5 0.00269 -0.00252 -0.00303
Sr6 0.00050 0.00001 0.00043
Sr7 -0.00044 -0.00016 -0.00050
Sr8 -0.00047 0.00064 0.00269
Sr9 0.00191 0.00187 -0.00157
Sr10 0.00030 -0.00002 -0.00005
Sr11 -0.00026 -0.00003 -0.00002
Sr12 -0.00082 -0.00090 -0.00007
Sr13 0.00013 -0.00008 0.00051
Sr14 0.00055 -0.00089 0.00075
Sr15 -0.00251 0.00324 -0.00550
Sr16 -0.00019 0.00001 -0.00053

Sr1 moved by 0.01500 -0.00004 0.00001
N1 0.02576 0.01486 -0.00396
N2 -0.00045 -0.00010 0.00032
N3 0.00153 0.00131 -0.00070
N4 0.00035 -0.00061 0.00112
N5 0.00029 0.00050 0.00148
N6 -0.00525 0.00101 0.00367
N7 0.00025 -0.00096 -0.00025
N8 -0.00053 -0.00015 0.00075
As1 0.01525 -0.01059 -0.01086
As2 -0.00021 -0.00013 -0.00071
As3 0.01251 -0.00745 0.00656
As4 0.00038 0.00026 -0.00048
As5 -0.00004 0.00088 0.00030
As6 0.00069 0.00014 -0.00010
As7 -0.00027 -0.00052 0.00031
As8 -0.00030 -0.00057 -0.00017
Rb1 -0.00002 0.00016 -0.00030
Rb2 0.00138 0.00299 0.00607
Rb3 -0.00010 0.00000 -0.00028
Rb4 0.00253 0.00250 -0.00262
Rb5 -0.00035 0.00016 -0.00006
Rb6 0.00018 -0.00004 0.00056
Rb7 0.00027 0.00018 -0.00011
Rb8 0.00008 -0.00015 0.00014
Rb9 0.00007 -0.00007 -0.00034
Rb10 -0.00037 0.00005 -0.00013
Rb11 -0.00011 -0.00003 -0.00007
Rb12 0.00009 -0.00004 0.00029
Rb13 -0.00008 -0.00005 -0.00033
Rb14 0.00007 0.00006 0.00015
Rb15 0.00039 -0.00041 0.00006
Rb16 -0.00010 0.00003 0.00044
Sr1 -0.09044 -0.00510 0.01164
Sr2 0.00027 0.00013 0.00032
Sr3 0.00370 0.00332 0.00059
Sr4 0.00005 0.00060 -0.00033
Sr5 -0.00444 0.00042 -0.00101
Sr6 0.00000 0.00062 0.00039
Sr7 0.03221 -0.00026 -0.00279
Sr8 -0.00022 0.00037 0.00071
Sr9 0.00043 0.00071 -0.00030
Sr10 0.00064 -0.00398 -0.00570
Sr11 -0.00040 -0.00152 -0.00064
Sr12 0.00159 -0.00217 0.00294
Sr13 -0.00043 -0.00052 -0.00082
Sr14 0.00129 0.00374 -0.00522
Sr15 0.00017 0.00019 -0.00126
Sr16 0.00168 0.00026 0.00072

Sr1 moved by -0.01500 0.00004 -0.00001
N1 -0.02665 -0.01652 0.00424
N2 0.00005 0.00019 -0.00027
N3 -0.00249 -0.00091 -0.00091
N4 0.00059 0.00023 0.00048
N5 -0.00036 -0.00148 -0.00170
N6 0.00537 -0.00004 -0.00357
N7 -0.00032 -0.00137 -0.00049
N8 0.00061 0.00250 0.00000
As1 -0.01426 0.00988 0.01175
As2 -0.00030 0.00038 -0.00063
As3 -0.01340 0.00848 -0.00589
As4 0.00017 -0.00087 -0.00050
As5 -0.00011 -0.00055 0.00062
As6 -0.00055 -0.00044 -0.00081
As7 -0.00014 0.00066 0.00071
As8 0.00071 0.00045 -0.00086
Rb1 -0.00002 0.00014 -0.00017
Rb2 -0.00189 -0.00336 -0.00587
Rb3 -0.00009 0.00002 -0.00011
Rb4 -0.00185 -0.00287 0.00302
Rb5 -0.00033 0.00025 -0.00038
Rb6 0.00002 0.00002 -0.00016
Rb7 0.00029 0.00017 -0.00012
Rb8 -0.00004 -0.00014 0.00032
Rb9 0.00005 -0.00006 -0.00013
Rb10 -0.00055 0.00069 -0.00050
Rb11 -0.00009 -0.00006 -0.00001
Rb12 0.00001 0.00042 0.00005
Rb13 -0.00002 -0.00033 0.00000
Rb14 0.00013 0.00003 -0.00007
Rb15 0.00053 -0.00034 0.00058
Rb16 -0.00002 0.00011 0.00003
Sr1 0.09252 0.00622 -0.01106
Sr2 0.00050 0.00003 0.00042
Sr3 -0.00450 -0.00353 -0.00134
Sr4 -0.00087 -0.00015 0.00021
Sr5 0.00532 -0.00134 -0.00016
Sr6 0.00104 -0.00047 0.00056
Sr7 -0.03347 0.00011 0.00188
Sr8 -0.00066 0.00067 0.00047
Sr9 0.00074 0.00102 0.00026
Sr10 0.00003 0.00410 0.00568
Sr11 -0.00024 0.00143 0.00067
Sr12 -0.00279 0.00038 -0.00286
Sr13 0.00084 0.00043 0.00189
Sr14 -0.00111 -0.00476 0.00701
Sr15 -0.00029 0.00077 -0.00051
Sr16 -0.00211 -0.00018 -0.00177

Sr1 moved by 0.00031 0.01500 0.00003
N1 0.01640 0.02644 -0.00241
N2 -0.00044 -0.00023 0.00035
N3 0.00557 0.00506 0.00036
N4 -0.00119 -0.00157 0.00151
N5 -0.00007 -0.00111 0.00017
N6 -0.00042 0.00179 0.00172
N7 0.00121 -0.00062 -0.00006
N8 -0.00548 -0.00689 0.00157
As1 -0.01040 0.01348 0.00922
As2 -0.00018 -0.00003 -0.00098
As3 -0.00697 0.01265 -0.00719
As4 0.00030 0.00045 -0.00080
As5 0.00011 -0.00010 0.00089
As6 0.00021 0.00052 0.00025
As7 -0.00070 -0.00158 0.00016
As8 -0.00035 -0.00087 -0.00037
Rb1 0.00000 0.00018 -0.00005
Rb2 0.00290 -0.00006 0.00525
Rb3 -0.00011 -0.00001 -0.00007
Rb4 0.00306 0.00056 -0.00242
Rb5 -0.00040 -0.00002 -0.00003
Rb6 0.00002 -0.00009 -0.00018
Rb7 0.00026 0.00024 0.00002
Rb8 -0.00003 -0.00012 0.00053
Rb9 0.00006 -0.00009 -0.00031
Rb10 -0.00050 0.00069 -0.00042
Rb11 -0.00011 -0.00003 -0.00003
Rb12 -0.00004 0.00044 0.00025
Rb13 -0.00023 0.00012 0.00008
Rb14 0.00011 0.00013 0.00019
Rb15 0.00054 -0.00038 0.00012
Rb16 -0.00003 0.00014 0.00009
Sr1 -0.00653 -0.08342 0.00162
Sr2 -0.00046 -0.00032 0.00045
Sr3 0.00315 0.00456 0.00016
Sr4 -0.00002 0.00064 -0.00035
Sr5 -0.00099 0.02392 -0.00363
Sr6 0.00015 0.00031 0.00047
Sr7 -0.00023 -0.00583 -0.00054
Sr8 0.00079 -0.00063 0.00052
Sr9 0.00034 0.00127 -0.00040
Sr10 -0.00131 -0.00007 0.00323
Sr11 -0.00125 -0.00037 0.00041
Sr12 -0.00052 0.00132 -0.00226
Sr13 0.00045 0.00658 0.00003
Sr14 0.00286 0.00277 -0.00539
Sr15 0.00019 0.00054 -0.00134
Sr16 0.00030 -0.00036 -0.00040

Sr1 moved by -0.00031 -0.01500 -0.00003
N1 -0.01770 -0.02789 0.00274
N2 0.00004 0.00028 -0.00030
N3 -0.00661 -0.00475 -0.00199
N4 0.00215 0.00119 0.00010
N5 0.00001 0.00009 -0.00041
N6 0.00050 -0.00075 -0.00149
N7 -0.00130 -0.00172 -0.00069
N8 0.00563 0.00936 -0.00086
As1 0.01133 -0.01395 -0.00825
As2 -0.00032 0.00024 -0.00036
As3 0.00605 -0.01169 0.00790
As4 0.00024 -0.00106 -0.00021
As5 -0.00026 0.00038 0.00005
As6 -0.00006 -0.00080 -0.00115
As7 0.00032 0.00171 0.00087
As8 0.00077 0.00073 -0.00065
Rb1 -0.00003 0.00012 -0.00041
Rb2 -0.00346 -0.00025 -0.00502
Rb3 -0.00009 0.00003 -0.00032
Rb4 -0.00236 -0.00099 0.00283
Rb5 -0.00028 0.00042 -0.00040
Rb6 0.00018 0.00007 0.00057
Rb7 0.00030 0.00012 -0.00025
Rb8 0.00006 -0.00018 -0.00006
Rb9 0.00006 -0.00005 -0.00015
Rb10 -0.00041 0.00006 -0.00022
Rb11 -0.00008 -0.00006 -0.00005
Rb12 0.00014 -0.00005 0.00008
Rb13 0.00014 -0.00050 -0.00042
Rb14 0.00009 -0.00004 -0.00011
Rb15 0.00038 -0.00037 0.00051
Rb16 -0.00009 0.00000 0.00037
Sr1 0.00897 0.08439 -0.00118
Sr2 0.00124 0.00051 0.00028
Sr3 -0.00398 -0.00475 -0.00093
Sr4 -0.00079 -0.00016 0.00024
Sr5 0.00191 -0.02539 0.00250
Sr6 0.00088 -0.00014 0.00050
Sr7 -0.00072 0.00560 -0.00045
Sr8 -0.00170 0.00170 0.00065
Sr9 0.00084 0.00048 0.00035
Sr10 0.00193 0.00012 -0.00325
Sr11 0.00062 0.00031 -0.00035
Sr12 -0.00067 -0.00306 0.00228
Sr13 -0.00008 -0.00640 0.00103
Sr14 -0.00274 -0.00373 0.00717
Sr15 -0.00032 0.00045 -0.00042
Sr16 -0.00070 0.00039 -0.00067

Sr1 moved by 0.00188 0.00153 0.01480
N1 0.00332 0.00315 0.00992
N2 -0.00048 0.00022 0.00021
N3 -0.00276 -0.00171 -0.00073
N4 -0.00132 -0.00232 0.00102
N5 0.00003 0.00069 0.00059
N6 0.00055 0.00063 -0.00048
N7 0.00197 0.00044 -0.00018
N8 0.00236 0.00483 0.00053
As1 -0.00999 0.00844 0.01237
As2 -0.00016 0.00005 -0.00057
As3 0.00682 -0.00692 0.01014
As4 0.00042 -0.00101 -0.00042
As5 -0.00004 0.00066 0.00034
As6 -0.00014 -0.00032 -0.00526
As7 -0.00005 -0.00049 0.00035
As8 0.00020 0.00062 -0.00063
Rb1 -0.00001 0.00013 -0.00024
Rb2 0.00594 0.00510 0.00798
Rb3 -0.00010 0.00005 -0.00019
Rb4 -0.00229 -0.00255 0.00222
Rb5 -0.00034 0.00040 -0.00030
Rb6 0.00021 -0.00025 0.00090
Rb7 0.00029 0.00016 -0.00010
Rb8 -0.00009 0.00001 0.00086
Rb9 0.00004 -0.00007 -0.00022
Rb10 -0.00039 0.00018 -0.00008
Rb11 -0.00010 -0.00005 0.00002
Rb12 0.00000 0.00026 0.00019
Rb13 -0.00004 -0.00058 -0.00025
Rb14 0.00013 0.00011 0.00019
Rb15 0.00039 -0.00044 0.00051
Rb16 -0.00008 0.00005 0.00043
Sr1 -0.00058 -0.00839 -0.04108
Sr2 0.00091 0.00040 0.00005
Sr3 -0.00023 0.00071 -0.00044
Sr4 -0.00058 0.00003 -0.00025
Sr5 -0.00081 0.00330 -0.00413
Sr6 0.00078 -0.00020 -0.00001
Sr7 0.00212 -0.00159 -0.00784
Sr8 -0.00124 0.00110 0.00089
Sr9 0.00012 0.00034 -0.00036
Sr10 -0.00319 0.00521 0.00450
Sr11 0.00022 -0.00039 0.00018
Sr12 0.00180 -0.00482 0.00203
Sr13 -0.00058 -0.00037 0.00004
Sr14 -0.00492 -0.00770 0.00657
Sr15 0.00030 0.00011 -0.00134
Sr16 0.00158 0.00278 0.00209

Sr1 moved by -0.00188 -0.00153 -0.01480
N1 -0.00276 -0.00307 -0.00995
N2 0.00008 -0.00014 -0.00016
N3 0.00182 0.00211 -0.00087
N4 0.00224 0.00191 0.00058
N5 -0.00011 -0.00166 -0.00081
N6 -0.00048 0.00038 0.00071
N7 -0.00202 -0.00275 -0.00056
N8 -0.00229 -0.00248 0.00022
As1 0.01084 -0.00889 -0.01112
As2 -0.00035 0.00019 -0.00077
As3 -0.00755 0.00780 -0.00923
As4 0.00013 0.00040 -0.00057
As5 -0.00011 -0.00034 0.00058
As6 0.00028 0.00002 0.00429
As7 -0.00036 0.00062 0.00067
As8 0.00021 -0.00074 -0.00040
Rb1 -0.00002 0.00017 -0.00022
Rb2 -0.00660 -0.00554 -0.00781
Rb3 -0.00010 -0.00003 -0.00020
Rb4 0.00300 0.00216 -0.00177
Rb5 -0.00034 0.00000 -0.00014
Rb6 -0.00001 0.00024 -0.00051
Rb7 0.00027 0.00019 -0.00013
Rb8 0.00012 -0.00031 -0.00039
Rb9 0.00007 -0.00007 -0.00025
Rb10 -0.00052 0.00056 -0.00055
Rb11 -0.00010 -0.00004 -0.00010
Rb12 0.00010 0.00013 0.00015
Rb13 -0.00006 0.00020 -0.00009
Rb14 0.00006 -0.00002 -0.00011
Rb15 0.00053 -0.00031 0.00012
Rb16 -0.00003 0.00009 0.00004
Sr1 0.00108 0.00765 0.04131
Sr2 -0.00014 -0.00024 0.00069
Sr3 -0.00050 -0.00084 -0.00029
Sr4 -0.00023 0.00043 0.00014
Sr5 0.00169 -0.00424 0.00297
Sr6 0.00026 0.00035 0.00096
Sr7 -0.00307 0.00142 0.00684
Sr8 0.00035 -0.00005 0.00029
Sr9 0.00105 0.00139 0.00031
Sr10 0.00375 -0.00507 -0.00449
Sr11 -0.00085 0.00032 -0.00012
Sr12 -0.00294 0.00303 -0.00196
Sr13 0.00098 0.00030 0.00103
Sr14 0.00498 0.00663 -0.00478
Sr15 -0.00043 0.00086 -0.00043
Sr16 -0.00195 -0.00269 -0.00312

Sr2 moved by 0.01500 -0.00004 0.00001
N1 -0.00055 0.00059 -0.00181
N2 0.01182 0.00291 0.00034
N3 0.01148 0.00374 -0.00738
N4 -0.01071 -0.00603 0.00183
N5 0.00132 -0.00106 -0.00103
N6 0.00012 0.00199 -0.00073
N7 0.00603 0.00337 -0.00248
N8 0.02042 0.02100 -0.00194
As1 0.00049 -0.00042 0.00019
As2 0.01210 -0.00966 0.00829
As3 -0.00023 0.00045 0.00030
As4 0.00038 -0.00099 -0.00007
As5 -0.00046 0.00006 0.00013
As6 0.00017 0.00068 0.00014
As7 0.00040 0.00010 -0.00017
As8 0.01201 -0.00883 -0.00785
Rb1 -0.00001 0.00013 -0.00043
Rb2 -0.00024 -0.00018 0.00027
Rb3 -0.00010 0.00001 -0.00042
Rb4 0.00032 -0.00024 0.00031
Rb5 -0.00028 0.00005 -0.00038
Rb6 0.00010 0.00002 0.00031
Rb7 0.00123 0.00395 -0.00569
Rb8 0.00001 -0.00015 0.00042
Rb9 0.00004 -0.00011 -0.00053
Rb10 -0.00045 0.00042 -0.00021
Rb11 -0.00004 -0.00010 -0.00054
Rb12 0.00013 0.00008 -0.00010
Rb13 0.00195 0.00281 0.00144
Rb14 0.00012 0.00003 0.00018
Rb15 0.00053 -0.00051 0.00003
Rb16 -0.00007 0.00006 0.00037
Sr1 0.00028 -0.00107 0.00068
Sr2 -0.09877 -0.01868 0.00558
Sr3 0.00237 -0.00012 0.00148
Sr4 0.00367 0.00367 -0.00079
Sr5 -0.00157 0.00227 0.00159
Sr6 -0.00443 0.00160 0.00063
Sr7 -0.00022 -0.00028 -0.00017
Sr8 0.02908 0.00223 0.00441
Sr9 0.00017 -0.00095 -0.00263
Sr10 0.00000 -0.00027 0.00013
Sr11 -0.00006 0.00046 0.00045
Sr12 -0.00190 -0.00302 0.00008
Sr13 0.00004 0.00006 0.00049
Sr14 0.00015 -0.00184 0.00072
Sr15 0.00300 0.00220 0.00493
Sr16 0.00014 -0.00041 -0.00038

Sr2 moved by -0.01500 0.00004 -0.00001
N1 0.00096 -0.00067 0.00177
N2 -0.01324 -0.00388 -0.00055
N3 -0.01110 -0.00225 0.00518
N4 0.01176 0.00571 -0.00017
N5 -0.00141 0.00007 0.00081
N6 -0.00003 -0.00099 0.00096
N7 -0.00619 -0.00580 0.00177
N8 -0.02025 -0.01840 0.00267
As1 0.00001 0.00018 0.00114
As2 -0.01220 0.00946 -0.00929
As3 -0.00031 0.00015 0.00069
As4 0.00018 0.00040 -0.00091
As5 0.00032 0.00025 0.00079
As6 -0.00003 -0.00098 -0.00106
As7 -0.00082 0.00003 0.00118
As8 -0.01187 0.00910 0.00716
Rb1 -0.00002 0.00017 -0.00004
Rb2 -0.00032 -0.00017 -0.00004
Rb3 -0.00010 0.00001 0.00002
Rb4 0.00036 -0.00016 0.00013
Rb5 -0.00040 0.00035 -0.00006
Rb6 0.00009 -0.00004 0.00008
Rb7 -0.00062 -0.00360 0.00546
Rb8 0.00003 -0.00015 0.00005
Rb9 0.00008 -0.00003 0.00006
Rb10 -0.00047 0.00033 -0.00042
Rb11 -0.00016 0.00001 0.00045
Rb12 -0.00004 0.00031 0.00045
Rb13 -0.00205 -0.00316 -0.00175
Rb14 0.00008 0.00006 -0.00009
Rb15 0.00038 -0.00024 0.00060
Rb16 -0.00004 0.00008 0.00010
Sr1 0.00053 0.00062 -0.00058
Sr2 0.09915 0.01846 -0.00472
Sr3 -0.00315 -0.00005 -0.00221
Sr4 -0.00453 -0.00326 0.00069
Sr5 0.00247 -0.00334 -0.00278
Sr6 0.00546 -0.00130 0.00035
Sr7 -0.00083 0.00013 -0.00079
Sr8 -0.03014 -0.00110 -0.00331
Sr9 0.00101 0.00270 0.00257
Sr10 0.00063 0.00034 -0.00019
Sr11 -0.00057 -0.00053 -0.00039
Sr12 0.00072 0.00128 -0.00001
Sr13 0.00037 -0.00010 0.00059
Sr14 -0.00004 0.00081 0.00106
Sr15 -0.00311 -0.00125 -0.00671
Sr16 -0.00055 0.00045 -0.00070

Sr2 moved by 0.00031 0.01500 0.00003
N1 -0.00099 -0.00011 -0.00028
N2 0.00355 0.01302 0.00021
N3 0.00338 0.00876 -0.00768
N4 -0.00575 -0.00367 0.00019
N5 0.00111 -0.00446 -0.00481
N6 0.00010 0.00031 0.00010
N7 0.00548 0.00435 -0.00088
N8 0.02238 0.02067 -0.00080
As1 0.00051 -0.00031 0.00025
As2 -0.00803 0.01222 -0.00618
As3 -0.00014 -0.00019 0.00023
As4 -0.00031 -0.00272 0.00050
As5 -0.00039 -0.00020 -0.00029
As6 -0.00008 -0.00035 -0.00018
As7 -0.00024 0.00093 -0.00027
As8 -0.00878 0.01812 0.01044
Rb1 -0.00006 0.00008 -0.00097
Rb2 -0.00028 -0.00020 0.00026
Rb3 -0.00010 0.00011 -0.00068
Rb4 0.00032 -0.00009 0.00037
Rb5 -0.00036 0.00085 -0.00053
Rb6 0.00010 -0.00001 0.00049
Rb7 0.00365 0.00186 -0.00670
Rb8 0.00002 -0.00016 0.00036
Rb9 0.00007 0.00000 -0.00039
Rb10 -0.00050 0.00031 0.00017
Rb11 -0.00012 -0.00012 -0.00024
Rb12 0.00011 0.00008 -0.00012
Rb13 0.00339 0.00134 0.00162
Rb14 0.00010 0.00004 0.00017
Rb15 0.00038 0.00010 0.00026
Rb16 -0.00006 0.00007 0.00063
Sr1 0.00046 -0.00066 0.00043
Sr2 -0.02064 -0.10621 0.00007
Sr3 -0.00037 0.00145 -0.00247
Sr4 0.00309 0.00487 -0.00018
Sr5 0.00036 0.00094 0.00140
Sr6 -0.00034 0.02525 0.00448
Sr7 -0.00051 0.00002 -0.00046
Sr8 -0.00198 -0.00417 0.00248
Sr9 -0.00372 0.00075 0.00470
Sr10 -0.00010 0.00021 0.00013
Sr11 0.00053 0.00118 0.00059
Sr12 -0.00285 -0.00256 -0.00068
Sr13 -0.00063 0.00063 0.00041
Sr14 0.00350 0.00758 -0.00143
Sr15 0.00455 0.00012 0.00556
Sr16 0.00023 0.00000 -0.00027

Sr2 moved by -0.00031 -0.01500 -0.00003
N1 0.00139 0.00001 0.00026
N2 -0.00497 -0.01378 -0.00040
N3 -0.00333 -0.00763 0.00560
N4 0.00670 0.00331 0.00140
N5 -0.00119 0.00353 0.00466
N6 0.00000 0.00068 0.00013
N7 -0.00554 -0.00671 0.00013
N8 -0.02204 -0.01823 0.00155
As1 0.00000 0.00007 0.00109
As2 0.00796 -0.01232 0.00517
As3 -0.00040 0.00080 0.00076
As4 0.00089 0.00214 -0.00151
As5 0.00025 0.00050 0.00121
As6 0.00022 0.00004 -0.00075
As7 -0.00017 -0.00080 0.00129
As8 0.00868 -0.01773 -0.01100
Rb1 0.00003 0.00022 0.00050
Rb2 -0.00027 -0.00015 -0.00003
Rb3 -0.00010 -0.00009 0.00029
Rb4 0.00036 -0.00031 0.00006
Rb5 -0.00031 -0.00045 0.00009
Rb6 0.00010 -0.00002 -0.00010
Rb7 -0.00311 -0.00147 0.00650
Rb8 0.00001 -0.00014 0.00011
Rb9 0.00005 -0.00014 -0.00008
Rb10 -0.00042 0.00044 -0.00080
Rb11 -0.00008 0.00003 0.00016
Rb12 -0.00001 0.00030 0.00046
Rb13 -0.00345 -0.00174 -0.00193
Rb14 0.00010 0.00005 -0.00009
Rb15 0.00054 -0.00085 0.00038
Rb16 -0.00005 0.00007 -0.00016
Sr1 0.00036 0.00021 -0.00032
Sr2 0.02114 0.10625 0.00060
Sr3 -0.00043 -0.00162 0.00171
Sr4 -0.00396 -0.00445 0.00010
Sr5 0.00054 -0.00199 -0.00255
Sr6 0.00139 -0.02550 -0.00359
Sr7 -0.00054 -0.00017 -0.00049
Sr8 0.00116 0.00521 -0.00128
Sr9 0.00493 0.00102 -0.00477
Sr10 0.00074 -0.00013 -0.00019
Sr11 -0.00118 -0.00127 -0.00054
Sr12 0.00167 0.00082 0.00073
Sr13 0.00105 -0.00069 0.00067
Sr14 -0.00332 -0.00829 0.00314
Sr15 -0.00472 0.00090 -0.00734
Sr16 -0.00065 0.00004 -0.00081

Sr2 moved by 0.00188 0.00153 0.01480
N1 0.00015 0.00031 0.00060
N2 0.00547 0.00607 0.01285
N3 -0.01053 -0.00994 0.00940
N4 -0.00328 -0.00353 0.00003
N5 -0.00018 -0.00324 -0.00091
N6 -0.00011 -0.00040 0.00073
N7 0.00404 0.00300 0.00018
N8 0.00285 0.00437 -0.00099
As1 0.00026 0.00003 0.00081
As2 0.00903 -0.00658 0.00993
As3 -0.00031 0.00001 0.00056
As4 0.00009 -0.00005 -0.00026
As5 -0.00012 -0.00027 0.00029
As6 0.00008 -0.00093 -0.00058
As7 0.00017 0.00058 -0.00292
As8 -0.00770 0.01093 0.01087
Rb1 0.00019 -0.00010 0.00058
Rb2 -0.00025 -0.00033 0.00010
Rb3 -0.00013 -0.00003 0.00001
Rb4 0.00034 -0.00016 0.00022
Rb5 -0.00026 0.00002 -0.00005
Rb6 0.00010 -0.00001 0.00019
Rb7 -0.00397 -0.00484 0.00425
Rb8 0.00002 -0.00017 0.00023
Rb9 0.00009 -0.00005 -0.00004
Rb10 -0.00044 0.00055 -0.00016
Rb11 -0.00027 0.00021 0.00075
Rb12 0.00014 0.00014 0.00003
Rb13 0.00393 0.00406 0.00230
Rb14 0.00009 0.00006 0.00000
Rb15 0.00040 -0.00007 0.00067
Rb16 -0.00005 0.00007 0.00023
Sr1 0.00035 -0.00028 -0.00015
Sr2 -0.00870 -0.01319 -0.05076
Sr3 0.00174 -0.00202 0.00104
Sr4 0.00141 0.00164 -0.00041
Sr5 -0.00120 -0.00120 0.00034
Sr6 0.00065 0.00535 -0.00411
Sr7 -0.00043 -0.00017 -0.00089
Sr8 0.00357 0.00079 -0.00384
Sr9 -0.00447 0.00298 0.00393
Sr10 0.00049 0.00026 -0.00024
Sr11 0.00004 0.00032 -0.00013
Sr12 -0.00102 -0.00058 -0.00006
Sr13 -0.00008 0.00035 0.00061
Sr14 0.00033 0.00000 -0.00114
Sr15 0.00784 0.00578 0.00639
Sr16 -0.00036 0.00029 -0.00049

Sr2 moved by -0.00188 -0.00153 -0.01480
N1 0.00026 -0.00042 -0.00063
N2 -0.00607 -0.00621 -0.01274
N3 0.00965 0.01032 -0.01090
N4 0.00435 0.00326 0.00157
N5 0.00010 0.00231 0.00069
N6 0.00020 0.00138 -0.00051
N7 -0.00424 -0.00542 -0.00091
N8 -0.00289 -0.00213 0.00179
As1 0.00025 -0.00027 0.00053
As2 -0.00928 0.00659 -0.01117
As3 -0.00023 0.00059 0.00043
As4 0.00046 -0.00055 -0.00073
As5 -0.00003 0.00060 0.00064
As6 0.00006 0.00061 -0.00034
As7 -0.00059 -0.00046 0.00403
As8 0.00784 -0.01074 -0.01179
Rb1 -0.00022 0.00039 -0.00103
Rb2 -0.00030 -0.00002 0.00013
Rb3 -0.00007 0.00005 -0.00041
Rb4 0.00034 -0.00024 0.00022
Rb5 -0.00042 0.00038 -0.00038
Rb6 0.00010 -0.00001 0.00020
Rb7 0.00448 0.00514 -0.00452
Rb8 0.00001 -0.00013 0.00023
Rb9 0.00003 -0.00009 -0.00043
Rb10 -0.00048 0.00020 -0.00047
Rb11 0.00007 -0.00029 -0.00082
Rb12 -0.00004 0.00024 0.00031
Rb13 -0.00397 -0.00437 -0.00262
Rb14 0.00010 0.00003 0.00008
Rb15 0.00051 -0.00067 -0.00003
Rb16 -0.00006 0.00007 0.00024
Sr1 0.00047 -0.00016 0.00026
Sr2 0.00972 0.01359 0.05105
Sr3 -0.00258 0.00189 -0.00180
Sr4 -0.00222 -0.00120 0.00030
Sr5 0.00216 0.00017 -0.00156
Sr6 0.00037 -0.00511 0.00515
Sr7 -0.00062 0.00002 -0.00007
Sr8 -0.00435 0.00020 0.00506
Sr9 0.00575 -0.00128 -0.00404
Sr10 0.00015 -0.00017 0.00018
Sr11 -0.00068 -0.00040 0.00019
Sr12 -0.00015 -0.00112 0.00010
Sr13 0.00050 -0.00040 0.00047
Sr14 -0.00023 -0.00097 0.00292
Sr15 -0.00814 -0.00492 -0.00826
Sr16 -0.00006 -0.00024 -0.00059

Sr5 moved by 0.01500 -0.00004 0.00001
N1 0.01409 -0.00356 0.00072
N2 0.00152 -0.00146 0.00236
N3 0.00516 0.00498 -0.00188
N4 0.03714 0.01602 0.00240
N5 -0.00006 -0.00228 0.00065
N6 -0.00123 0.00160 0.00163
N7 -0.02129 -0.02847 0.00087
N8 -0.00051 -0.00067 0.00859
As1 0.00703 0.00541 -0.00322
As2 -0.00048 0.00064 -0.00019
As3 -0.00015 0.00114 -0.00003
As4 0.00020 -0.00045 -0.00017
As5 0.00001 -0.00076 -0.00032
As6 0.00044 0.00015 0.00013
As7 0.00659 0.00267 0.00281
As8 -0.00055 -0.00015 -0.00005
Rb1 -0.00001 0.00016 -0.00048
Rb2 0.00083 -0.00310 0.00431
Rb3 -0.00010 -0.00003 -0.00039
Rb4 0.00043 -0.00019 0.00044
Rb5 -0.00033 0.00020 -0.00036
Rb6 0.00008 -0.00001 0.00050
Rb7 0.00025 0.00017 -0.00036
Rb8 0.00011 -0.00011 0.00066
Rb9 0.00006 -0.00005 -0.00045
Rb10 -0.00034 0.00055 0.00006
Rb11 -0.00011 -0.00003 -0.00025
Rb12 0.00127 -0.00267 -0.00199
Rb13 -0.00018 -0.00001 -0.00015
Rb14 0.00017 0.00011 0.00071
Rb15 0.00046 -0.00038 0.00010
Rb16 -0.00009 0.00014 0.00062
Sr1 -0.00448 -0.00172 -0.00046
Sr2 -0.00166 0.00002 -0.00106
Sr3 0.02913 -0.00227 0.00010
Sr4 -0.00018 0.00148 -0.00102
Sr5 -0.07979 0.01245 -0.00646
Sr6 0.00007 0.00044 0.00004
Sr7 0.00266 -0.00317 -0.00055
Sr8 0.00194 -0.00173 -0.00306
Sr9 0.00145 0.00484 -0.00005
Sr10 0.00003 -0.00062 -0.00047
Sr11 0.00015 0.00038 -0.00013
Sr12 0.00151 0.00077 0.00162
Sr13 -0.00017 0.00055 0.00038
Sr14 0.00090 -0.00372 -0.00613
Sr15 -0.00203 0.00294 0.00040
Sr16 0.00003 -0.00019 -0.00040

Sr5 moved by -0.01500 0.00004 -0.00001
N1 -0.01455 0.00450 -0.00057
N2 -0.00190 0.00152 -0.00229
N3 -0.00589 -0.00432 0.00031
N4 -0.03531 -0.01685 -0.00060
N5 -0.00002 0.00128 -0.00087
N6 0.00131 -0.00063 -0.00139
N7 0.02120 0.02598 -0.00159
N8 0.00021 0.00282 -0.00781
As1 -0.00625 -0.00536 0.00439
As2 -0.00003 -0.00040 -0.00115
As3 -0.00039 -0.00055 0.00101
As4 0.00034 -0.00015 -0.00082
As5 -0.00017 0.00106 0.00124
As6 -0.00029 -0.00046 -0.00105
As7 -0.00735 -0.00282 -0.00206
As8 0.00096 0.00003 -0.00096
Rb1 -0.00003 0.00014 0.00001
Rb2 -0.00135 0.00275 -0.00409
Rb3 -0.00010 0.00005 -0.00001
Rb4 0.00025 -0.00021 0.00000
Rb5 -0.00036 0.00020 -0.00008
Rb6 0.00011 -0.00001 -0.00011
Rb7 0.00031 0.00018 0.00013
Rb8 -0.00007 -0.00019 -0.00018
Rb9 0.00005 -0.00009 -0.00001
Rb10 -0.00058 0.00020 -0.00069
Rb11 -0.00009 -0.00006 0.00017
Rb12 -0.00121 0.00304 0.00233
Rb13 0.00009 -0.00037 -0.00019
Rb14 0.00003 -0.00002 -0.00061
Rb15 0.00045 -0.00036 0.00054
Rb16 -0.00003 0.00000 -0.00015
Sr1 0.00529 0.00112 0.00057
Sr2 0.00239 0.00012 0.00181
Sr3 -0.03007 0.00205 -0.00086
Sr4 -0.00063 -0.00101 0.00091
Sr5 0.08104 -0.01399 0.00523
Sr6 0.00097 -0.00028 0.00091
Sr7 -0.00374 0.00305 -0.00041
Sr8 -0.00283 0.00280 0.00415
Sr9 -0.00026 -0.00302 -0.00002
Sr10 0.00060 0.00070 0.00041
Sr11 -0.00077 -0.00045 0.00019
Sr12 -0.00265 -0.00246 -0.00152
Sr13 0.00057 -0.00059 0.00070
Sr14 -0.00076 0.00278 0.00793
Sr15 0.00191 -0.00195 -0.00217
Sr16 -0.00044 0.00024 -0.00068

Sr5 moved by 0.00031 0.01500 0.00003
N1 -0.00572 0.01494 -0.00107
N2 -0.00197 0.00169 -0.00192
N3 -0.00185 -0.00069 -0.00924
N4 -0.02745 -0.01975 -0.00135
N5 -0.00032 -0.00030 -0.00004
N6 0.00167 -0.00074 -0.00199
N7 0.01836 0.03632 0.00009
N8 0.00522 0.00714 0.00068
As1 0.00398 0.00736 -0.00218
As2 -0.00004 -0.00035 -0.00108
As3 0.00016 -0.00202 0.00128
As4 0.00033 -0.00023 -0.00078
As5 0.00018 -0.00001 0.00104
As6 -0.00041 -0.00066 -0.00094
As7 0.00394 0.00855 0.00415
As8 0.00088 -0.00007 -0.00135
Rb1 -0.00001 0.00013 -0.00007
Rb2 -0.00289 0.00100 -0.00435
Rb3 -0.00009 0.00002 0.00009
Rb4 0.00038 0.00044 -0.00012
Rb5 -0.00037 0.00024 -0.00007
Rb6 0.00011 0.00009 -0.00030
Rb7 0.00027 0.00017 0.00014
Rb8 0.00009 -0.00021 -0.00054
Rb9 0.00005 -0.00007 0.00012
Rb10 -0.00043 0.00072 -0.00049
Rb11 -0.00011 -0.00004 0.00008
Rb12 -0.00282 0.00129 0.00241
Rb13 0.00018 -0.00028 -0.00031
Rb14 0.00019 -0.00002 -0.00032
Rb15 0.00040 -0.00039 0.00059
Rb16 -0.00005 0.00013 0.00005
Sr1 0.00127 0.02458 0.00119
Sr2 0.00314 0.00148 -0.00084
Sr3 0.00191 -0.00486 0.00020
Sr4 -0.00055 -0.00091 0.00065
Sr5 0.01198 -0.08663 0.00439
Sr6 0.00083 -0.00032 0.00066
Sr7 -0.00370 0.00345 0.00075
Sr8 -0.00267 0.00243 0.00478
Sr9 -0.00174 0.00883 -0.00108
Sr10 0.00074 0.00083 0.00045
Sr11 -0.00075 0.00005 0.00022
Sr12 -0.00142 -0.00188 0.00170
Sr13 0.00064 -0.00020 0.00076
Sr14 -0.00305 0.00047 0.00805
Sr15 0.00218 -0.00179 -0.00330
Sr16 -0.00070 0.00008 -0.00080

Sr5 moved by -0.00031 -0.01500 -0.00003
N1 0.00508 -0.01400 0.00124
N2 0.00158 -0.00161 0.00197
N3 0.00107 0.00145 0.00767
N4 0.02855 0.01937 0.00297
N5 0.00025 -0.00068 -0.00019
N6 -0.00158 0.00173 0.00223
N7 -0.01795 -0.03955 -0.00062
N8 -0.00540 -0.00503 0.00008
As1 -0.00316 -0.00726 0.00326
As2 -0.00047 0.00059 -0.00026
As3 -0.00068 0.00261 -0.00027
As4 0.00021 -0.00037 -0.00021
As5 -0.00034 0.00032 -0.00011
As6 0.00055 0.00035 0.00002
As7 -0.00466 -0.00867 -0.00332
As8 -0.00046 -0.00006 0.00032
Rb1 -0.00002 0.00017 -0.00039
Rb2 0.00233 -0.00138 0.00457
Rb3 -0.00011 0.00000 -0.00049
Rb4 0.00031 -0.00084 0.00056
Rb5 -0.00031 0.00016 -0.00037
Rb6 0.00009 -0.00012 0.00070
Rb7 0.00029 0.00019 -0.00037
Rb8 -0.00006 -0.00009 0.00101
Rb9 0.00006 -0.00007 -0.00058
Rb10 -0.00049 0.00002 -0.00015
Rb11 -0.00009 -0.00005 -0.00016
Rb12 0.00293 -0.00088 -0.00208
Rb13 -0.00028 -0.00010 -0.00002
Rb14 0.00001 0.00011 0.00041
Rb15 0.00052 -0.00036 0.00004
Rb16 -0.00006 0.00001 0.00042
Sr1 -0.00043 -0.02461 -0.00109
Sr2 -0.00240 -0.00135 0.00161
Sr3 -0.00262 0.00467 -0.00095
Sr4 -0.00026 0.00137 -0.00076
Sr5 -0.01062 0.08509 -0.00564
Sr6 0.00021 0.00048 0.00030
Sr7 0.00260 -0.00357 -0.00173
Sr8 0.00177 -0.00137 -0.00367
Sr9 0.00291 -0.00738 0.00104
Sr10 -0.00011 -0.00075 -0.00051
Sr11 0.00012 -0.00012 -0.00016
Sr12 0.00026 0.00017 -0.00163
Sr13 -0.00023 0.00015 0.00032
Sr14 0.00313 -0.00147 -0.00625
Sr15 -0.00231 0.00277 0.00153
Sr16 0.00028 -0.00004 -0.00029

Sr5 moved by 0.00188 0.00153 0.01480
N1 -0.00471 0.00818 0.01038
N2 -0.00093 -0.00059 0.00001
N3 -0.03479 -0.03578 0.02048
N4 0.00309 -0.01015 0.00376
N5 0.00019 -0.00150 0.00037
N6 0.00020 0.00200 0.00123
N7 0.00897 -0.00187 0.00212
N8 0.03838 0.03387 0.02439
As1 -0.00087 -0.00135 0.00661
As2 0.00014 -0.00113 -0.00074
As3 -0.00004 0.00121 0.00017
As4 0.00014 -0.00026 -0.00021
As5 -0.00011 -0.00079 0.00044
As6 0.00003 0.00042 0.00009
As7 0.00477 0.00222 0.00804
As8 0.00092 -0.00044 0.00023
Rb1 -0.00002 0.00020 -0.00061
Rb2 0.00337 -0.00468 0.00496
Rb3 -0.00010 -0.00002 -0.00047
Rb4 0.00031 -0.00062 0.00056
Rb5 -0.00034 0.00014 -0.00039
Rb6 0.00010 -0.00005 0.00063
Rb7 0.00031 0.00029 -0.00035
Rb8 -0.00015 -0.00037 0.00141
Rb9 0.00005 -0.00011 -0.00064
Rb10 -0.00037 0.00066 0.00011
Rb11 -0.00007 -0.00002 -0.00058
Rb12 -0.00380 0.00419 0.00259
Rb13 0.00043 -0.00067 -0.00231
Rb14 0.00028 0.00026 0.00125
Rb15 0.00045 -0.00051 -0.00001
Rb16 -0.00008 0.00014 0.00068
Sr1 -0.00055 -0.00097 -0.00309
Sr2 0.00259 0.00214 0.00056
Sr3 0.00738 0.00098 -0.00537
Sr4 -0.00027 0.00020 0.00020
Sr5 -0.01405 -0.00216 -0.08170
Sr6 0.00043 0.00020 0.00050
Sr7 -0.00065 -0.00059 -0.00076
Sr8 -0.00397 0.00473 0.00367
Sr9 -0.00126 0.00184 -0.00226
Sr10 0.00005 -0.00049 -0.00028
Sr11 0.00008 0.00015 -0.00010
Sr12 -0.00205 -0.00249 0.00039
Sr13 -0.00016 0.00030 0.00032
Sr14 -0.00420 0.00295 0.00660
Sr15 0.00086 0.00083 -0.00244
Sr16 0.00006 -0.00048 -0.00044

Sr5 moved by -0.00188 -0.00153 -0.01480
N1 0.00495 -0.00815 -0.01052
N2 0.00054 0.00066 0.00002
N3 0.03338 0.03549 -0.02078
N4 -0.00227 0.00945 -0.00227
N5 -0.00026 0.00053 -0.00060
N6 -0.00012 -0.00100 -0.00097
N7 -0.00881 -0.00028 -0.00295
N8 -0.03755 -0.03117 -0.02199
As1 0.00149 0.00120 -0.00532
As2 -0.00064 0.00135 -0.00061
As3 -0.00050 -0.00059 0.00081
As4 0.00041 -0.00033 -0.00077
As5 -0.00004 0.00111 0.00049
As6 0.00012 -0.00073 -0.00101
As7 -0.00550 -0.00241 -0.00724
As8 -0.00050 0.00029 -0.00126
Rb1 -0.00001 0.00010 0.00015
Rb2 -0.00397 0.00439 -0.00472
Rb3 -0.00009 0.00004 0.00007
Rb4 0.00038 0.00022 -0.00012
Rb5 -0.00035 0.00026 -0.00005
Rb6 0.00009 0.00003 -0.00023
Rb7 0.00025 0.00007 0.00012
Rb8 0.00019 0.00008 -0.00095
Rb9 0.00007 -0.00003 0.00018
Rb10 -0.00055 0.00008 -0.00075
Rb11 -0.00013 -0.00007 0.00049
Rb12 0.00394 -0.00385 -0.00227
Rb13 -0.00052 0.00028 0.00195
Rb14 -0.00009 -0.00018 -0.00118
Rb15 0.00047 -0.00024 0.00064
Rb16 -0.00003 0.00000 -0.00021
Sr1 0.00133 0.00036 0.00318
Sr2 -0.00179 -0.00195 0.00020
Sr3 -0.00800 -0.00109 0.00463
Sr4 -0.00054 0.00025 -0.00030
Sr5 0.01487 0.00164 0.07808
Sr6 0.00062 -0.00005 0.00047
Sr7 -0.00036 0.00041 -0.00022
Sr8 0.00299 -0.00357 -0.00246
Sr9 0.00241 -0.00012 0.00220
Sr10 0.00058 0.00056 0.00021
Sr11 -0.00071 -0.00024 0.00015
Sr12 0.00087 0.00076 -0.00030
Sr13 0.00057 -0.00035 0.00076
Sr14 0.00424 -0.00386 -0.00477
Sr15 -0.00099 0.00013 0.00066
Sr16 -0.00047 0.00052 -0.00064

Sr6 moved by 0.01500 -0.00004 0.00001
N1 0.00045 0.00012 -0.00039
N2 0.01879 -0.00733 0.00188
N3 0.00011 0.00128 -0.00150
N4 -0.00185 -0.00175 0.00073
N5 0.01185 -0.00032 -0.00091
N6 -0.00046 -0.00040 -0.00143
N7 0.00148 0.00087 -0.00100
N8 -0.00048 0.00035 0.00038
As1 0.00020 0.00011 0.00080
As2 0.00689 0.00543 0.00443
As3 -0.00048 -0.00004 0.00055
As4 0.00957 0.00514 -0.00577
As5 -0.00046 -0.00016 -0.00008
As6 0.00034 -0.00093 -0.00042
As7 0.00030 0.00047 0.00025
As8 0.00041 0.00069 -0.00028
Rb1 0.00000 0.00016 -0.00035
Rb2 -0.00027 -0.00019 0.00007
Rb3 -0.00002 0.00005 -0.00050
Rb4 0.00036 -0.00018 -0.00006
Rb5 0.00039 -0.00190 0.00226
Rb6 0.00011 0.00000 0.00023
Rb7 0.00064 -0.00173 -0.00445
Rb8 0.00001 -0.00016 0.00024
Rb9 0.00003 -0.00006 -0.00040
Rb10 -0.00045 0.00044 -0.00023
Rb11 -0.00013 -0.00007 -0.00017
Rb12 0.00010 0.00005 0.00020
Rb13 0.00000 -0.00011 -0.00027
Rb14 0.00011 0.00004 0.00003
Rb15 0.00053 -0.00010 0.00016
Rb16 -0.00006 0.00008 0.00029
Sr1 -0.00012 -0.00059 0.00042
Sr2 -0.00458 -0.00082 0.00119
Sr3 -0.00008 -0.00007 -0.00031
Sr4 0.03233 -0.00018 -0.00150
Sr5 -0.00001 -0.00021 -0.00066
Sr6 -0.08506 0.00361 -0.00277
Sr7 0.00007 -0.00069 -0.00036
Sr8 0.00274 -0.00268 0.00037
Sr9 0.00166 0.00422 -0.00634
Sr10 0.00007 0.00117 0.00091
Sr11 0.00175 0.00456 0.00728
Sr12 -0.00039 -0.00078 0.00043
Sr13 0.00086 -0.00202 -0.00358
Sr14 -0.00018 -0.00017 0.00135
Sr15 0.00366 -0.00675 0.00877
Sr16 -0.00071 0.00156 0.00051

Sr6 moved by -0.01500 0.00004 -0.00001
N1 -0.00005 -0.00019 0.00034
N2 -0.02029 0.00874 -0.00188
N3 -0.00106 -0.00088 -0.00010
N4 0.00278 0.00134 0.00089
N5 -0.01193 -0.00062 0.00073
N6 0.00054 0.00138 0.00165
N7 -0.00154 -0.00320 0.00026
N8 0.00053 0.00198 0.00037
As1 0.00031 -0.00034 0.00054
As2 -0.00715 -0.00495 -0.00552
As3 -0.00006 0.00063 0.00044
As4 -0.00921 -0.00601 0.00506
As5 0.00031 0.00048 0.00100
As6 -0.00019 0.00061 -0.00051
As7 -0.00071 -0.00033 0.00077
As8 0.00001 -0.00082 -0.00074
Rb1 -0.00003 0.00014 -0.00011
Rb2 -0.00029 -0.00016 0.00017
Rb3 -0.00018 -0.00003 0.00010
Rb4 0.00032 -0.00022 0.00049
Rb5 -0.00109 0.00228 -0.00269
Rb6 0.00009 -0.00002 0.00017
Rb7 -0.00005 0.00209 0.00422
Rb8 0.00002 -0.00014 0.00022
Rb9 0.00008 -0.00008 -0.00007
Rb10 -0.00046 0.00031 -0.00040
Rb11 -0.00007 -0.00002 0.00008
Rb12 -0.00001 0.00033 0.00013
Rb13 -0.00010 -0.00027 -0.00007
Rb14 0.00009 0.00005 0.00005
Rb15 0.00039 -0.00064 0.00047
Rb16 -0.00006 0.00006 0.00018
Sr1 0.00092 0.00012 -0.00031
Sr2 0.00532 0.00085 -0.00049
Sr3 -0.00069 -0.00009 -0.00042
Sr4 -0.03335 0.00065 0.00149
Sr5 0.00090 -0.00085 -0.00051
Sr6 0.08737 -0.00486 0.00321
Sr7 -0.00111 0.00052 -0.00060
Sr8 -0.00367 0.00377 0.00082
Sr9 -0.00053 -0.00246 0.00625
Sr10 0.00056 -0.00102 -0.00096
Sr11 -0.00232 -0.00464 -0.00725
Sr12 -0.00078 -0.00095 -0.00038
Sr13 -0.00048 0.00199 0.00466
Sr14 0.00031 -0.00080 0.00041
Sr15 -0.00374 0.00778 -0.01060
Sr16 0.00031 -0.00149 -0.00157

Sr6 moved by 0.00031 0.01500 0.00003
N1 0.00004 -0.00049 0.00019
N2 -0.00927 0.01907 -0.00117
N3 -0.00256 -0.00221 0.00051
N4 0.00257 0.00120 0.00156
N5 0.00079 0.01186 0.00123
N6 0.00006 -0.00003 0.00088
N7 -0.00197 -0.00363 -0.00019
N8 0.00119 0.00215 0.00023
As1 0.00033 -0.00048 0.00042
As2 0.00487 0.00838 0.00323
As3 0.00012 0.00047 0.00025
As4 0.00548 0.01094 -0.00600
As5 -0.00017 0.00093 0.00074
As6 0.00016 -0.00026 -0.00016
As7 -0.00062 -0.00055 0.00083
As8 0.00117 -0.00214 -0.00120
Rb1 0.00003 0.00018 0.00006
Rb2 -0.00028 -0.00009 0.00022
Rb3 -0.00008 -0.00004 -0.00032
Rb4 0.00030 -0.00028 0.00058
Rb5 -0.00226 0.00063 -0.00264
Rb6 0.00010 -0.00001 0.00035
Rb7 -0.00151 0.00020 0.00412
Rb8 0.00002 -0.00014 0.00035
Rb9 0.00004 -0.00002 -0.00028
Rb10 -0.00037 0.00030 -0.00037
Rb11 -0.00011 0.00001 0.00017
Rb12 -0.00007 0.00035 0.00024
Rb13 0.00001 0.00004 -0.00012
Rb14 0.00009 0.00005 0.00001
Rb15 0.00051 -0.00015 0.00029
Rb16 -0.00006 0.00006 0.00018
Sr1 0.00094 -0.00003 -0.00030
Sr2 0.00183 0.02561 0.00291
Sr3 -0.00058 0.00002 -0.00045
Sr4 0.00010 -0.00547 -0.00102
Sr5 0.00079 -0.00093 -0.00046
Sr6 0.00345 -0.08405 0.00419
Sr7 -0.00111 0.00053 -0.00042
Sr8 -0.00350 0.00405 0.00011
Sr9 0.00493 0.00276 -0.00685
Sr10 -0.00042 0.00656 -0.00110
Sr11 0.00289 0.00072 0.00677
Sr12 -0.00079 -0.00036 -0.00043
Sr13 -0.00190 0.00082 0.00436
Sr14 0.00021 -0.00043 0.00036
Sr15 -0.00684 0.00449 -0.01071
Sr16 0.00149 -0.00062 -0.00115

Sr6 moved by -0.00031 -0.01500 -0.00003
N1 0.00035 0.00042 -0.00024
N2 0.00759 -0.01803 0.00116
N3 0.00156 0.00258 -0.00211
N4 -0.00165 -0.00162 0.00005
N5 -0.00092 -0.01288 -0.00140
N6 0.00002 0.00103 -0.00064
N7 0.00193 0.00131 -0.00056
N8 -0.00112 0.00019 0.00052
As1 0.00018 0.00025 0.00093
As2 -0.00515 -0.00799 -0.00432
As3 -0.00067 0.00012 0.00075
As4 -0.00528 -0.01181 0.00531
As5 0.00002 -0.00062 0.00018
As6 -0.00002 -0.00005 -0.00077
As7 0.00021 0.00069 0.00019
As8 -0.00072 0.00198 0.00016
Rb1 -0.00006 0.00012 -0.00053
Rb2 -0.00027 -0.00027 0.00001
Rb3 -0.00012 0.00006 -0.00007
Rb4 0.00039 -0.00012 -0.00014
Rb5 0.00159 -0.00021 0.00222
Rb6 0.00010 -0.00001 0.00004
Rb7 0.00206 0.00012 -0.00435
Rb8 0.00001 -0.00016 0.00011
Rb9 0.00008 -0.00011 -0.00019
Rb10 -0.00054 0.00044 -0.00026
Rb11 -0.00009 -0.00010 -0.00025
Rb12 0.00017 0.00003 0.00010
Rb13 -0.00011 -0.00043 -0.00022
Rb14 0.00010 0.00004 0.00007
Rb15 0.00041 -0.00060 0.00034
Rb16 -0.00005 0.00008 0.00029
Sr1 -0.00014 -0.00044 0.00042
Sr2 -0.00101 -0.02505 -0.00209
Sr3 -0.00018 -0.00018 -0.00028
Sr4 -0.00084 0.00597 0.00089
Sr5 0.00009 -0.00013 -0.00071
Sr6 -0.00098 0.08318 -0.00378
Sr7 0.00008 -0.00070 -0.00055
Sr8 0.00257 -0.00298 0.00109
Sr9 -0.00373 -0.00108 0.00677
Sr10 0.00105 -0.00665 0.00107
Sr11 -0.00352 -0.00073 -0.00676
Sr12 -0.00039 -0.00138 0.00047
Sr13 0.00231 -0.00082 -0.00329
Sr14 -0.00007 -0.00055 0.00141
Sr15 0.00667 -0.00358 0.00889
Sr16 -0.00192 0.00067 0.00009

Sr6 moved by 0.00188 0.00153 0.01480
N1 0.00000 0.00011 0.00049
N2 0.00078 0.00010 0.01648
N3 -0.00237 -0.00228 -0.00028
N4 -0.00087 -0.00103 0.00099
N5 0.00247 -0.00008 0.03699
N6 0.00010 0.00177 0.00129
N7 0.00160 0.00044 0.00092
N8 0.00214 0.00323 0.00061
As1 0.00031 -0.00014 0.00071
As2 0.00340 0.00309 0.00731
As3 0.00000 -0.00148 -0.00032
As4 -0.00146 -0.00143 0.00630
As5 -0.00005 0.00051 -0.00110
As6 0.00011 0.00049 -0.00037
As7 -0.00053 0.00148 -0.00025
As8 0.00035 -0.00073 -0.00045
Rb1 -0.00001 0.00023 0.00067
Rb2 -0.00027 -0.00016 0.00022
Rb3 -0.00010 -0.00009 0.00066
Rb4 0.00035 0.00007 0.00052
Rb5 0.00274 -0.00356 0.00413
Rb6 0.00010 0.00002 0.00033
Rb7 -0.00407 0.00440 0.00669
Rb8 0.00002 -0.00017 0.00030
Rb9 0.00005 -0.00013 -0.00002
Rb10 -0.00030 0.00018 0.00124
Rb11 -0.00011 0.00006 0.00017
Rb12 0.00000 -0.00003 0.00026
Rb13 -0.00001 0.00013 -0.00019
Rb14 0.00009 0.00003 0.00019
Rb15 0.00047 -0.00071 0.00057
Rb16 -0.00005 0.00009 0.00048
Sr1 0.00031 -0.00027 -0.00041
Sr2 0.00007 0.00651 -0.00436
Sr3 -0.00006 -0.00006 -0.00081
Sr4 0.00145 -0.00039 -0.00738
Sr5 -0.00001 -0.00034 -0.00053
Sr6 -0.01289 -0.00378 -0.09824
Sr7 -0.00039 -0.00003 -0.00120
Sr8 -0.00041 0.00171 0.00013
Sr9 -0.00519 -0.00491 0.00479
Sr10 0.00099 0.00022 -0.00190
Sr11 0.00639 0.00659 0.00917
Sr12 -0.00099 -0.00133 -0.00037
Sr13 -0.00413 0.00431 0.00716
Sr14 0.00043 -0.00096 0.00033
Sr15 0.01008 -0.01080 0.00861
Sr16 -0.00051 -0.00086 -0.00049

Sr6 moved by -0.00188 -0.00153 -0.01480
N1 0.00040 -0.00018 -0.00054
N2 -0.00121 0.00003 -0.01654
N3 0.00144 0.00269 -0.00133
N4 0.00181 0.00063 0.00061
N5 -0.00246 -0.00101 -0.04093
N6 -0.00003 -0.00079 -0.00107
N7 -0.00166 -0.00277 -0.00168
N8 -0.00209 -0.00091 0.00012
As1 0.00020 -0.00010 0.00063
As2 -0.00354 -0.00254 -0.00832
As3 -0.00055 0.00210 0.00133
As4 0.00187 0.00065 -0.00714
As5 -0.00009 -0.00020 0.00205
As6 0.00004 -0.00080 -0.00055
As7 0.00012 -0.00136 0.00129
As8 0.00007 0.00060 -0.00057
Rb1 -0.00002 0.00007 -0.00113
Rb2 -0.00028 -0.00019 0.00002
Rb3 -0.00010 0.00011 -0.00106
Rb4 0.00034 -0.00047 -0.00009
Rb5 -0.00338 0.00391 -0.00455
Rb6 0.00010 -0.00004 0.00006
Rb7 0.00455 -0.00399 -0.00687
Rb8 0.00001 -0.00012 0.00017
Rb9 0.00007 -0.00001 -0.00045
Rb10 -0.00061 0.00057 -0.00190
Rb11 -0.00009 -0.00015 -0.00025
Rb12 0.00009 0.00041 0.00008
Rb13 -0.00009 -0.00051 -0.00015
Rb14 0.00010 0.00006 -0.00011
Rb15 0.00045 -0.00003 0.00006
Rb16 -0.00006 0.00005 -0.00001
Sr1 0.00049 -0.00019 0.00052
Sr2 0.00069 -0.00645 0.00504
Sr3 -0.00071 -0.00010 0.00009
Sr4 -0.00213 0.00084 0.00728
Sr5 0.00089 -0.00071 -0.00064
Sr6 0.01367 0.00382 0.10283
Sr7 -0.00066 -0.00013 0.00024
Sr8 -0.00045 -0.00067 0.00106
Sr9 0.00642 0.00670 -0.00487
Sr10 -0.00037 -0.00011 0.00186
Sr11 -0.00712 -0.00677 -0.00926
Sr12 -0.00018 -0.00040 0.00042
Sr13 0.00460 -0.00439 -0.00614
Sr14 -0.00030 -0.00001 0.00144
Sr15 -0.01037 0.01197 -0.01048
Sr16 0.00010 0.00092 -0.00058

Sr9 moved by 0.01500 -0.00004 0.00001
N1 0.00055 0.00115 0.00142
N2 -0.00423 -0.00002 0.00409
N3 0.00334 0.00508 -0.00063
N4 0.01904 0.02027 0.00272
N5 0.01225 0.00106 -0.00087
N6 -0.00013 0.00059 0.00057
N7 0.01087 0.00492 0.00584
N8 -0.00392 -0.00366 0.00039
As1 0.00020 0.00098 0.00036
As2 0.00020 0.00041 0.00040
As3 -0.00011 -0.00037 0.00017
As4 -0.00015 -0.00123 0.00021
As5 0.01329 -0.00847 -0.00855
As6 0.00016 -0.00021 -0.00050
As7 0.01197 -0.00816 0.00738
As8 0.00010 0.00073 -0.00018
Rb1 -0.00001 0.00014 -0.00050
Rb2 -0.00019 -0.00051 0.00042
Rb3 -0.00011 0.00004 -0.00037
Rb4 0.00038 -0.00039 0.00041
Rb5 -0.00035 0.00039 -0.00032
Rb6 0.00007 -0.00004 0.00042
Rb7 0.00022 0.00012 -0.00054
Rb8 -0.00001 -0.00020 0.00057
Rb9 0.00007 -0.00006 -0.00040
Rb10 0.00204 0.00346 0.00615
Rb11 -0.00011 -0.00007 -0.00027
Rb12 0.00222 0.00355 -0.00180
Rb13 -0.00003 -0.00030 0.00008
Rb14 0.00015 -0.00001 0.00063
Rb15 0.00043 -0.00035 0.00025
Rb16 0.00002 0.00010 0.00039
Sr1 0.00024 -0.00048 -0.00037
Sr2 -0.00003 -0.00421 -0.00430
Sr3 -0.00170 -0.00232 -0.00042
Sr4 0.00179 0.00023 0.00210
Sr5 0.00128 -0.00293 -0.00232
Sr6 0.00165 0.00437 -0.00596
Sr7 -0.00032 -0.00028 -0.00090
Sr8 0.00163 -0.00033 -0.00108
Sr9 -0.10089 -0.01879 -0.00503
Sr10 -0.00014 0.00028 -0.00035
Sr11 0.00401 0.00325 0.00113
Sr12 0.00030 -0.00041 -0.00001
Sr13 -0.00453 0.00121 0.00053
Sr14 -0.00051 0.00002 0.00063
Sr15 0.02872 0.00150 -0.00112
Sr16 0.00027 -0.00004 -0.00048

Sr9 moved by -0.01500 0.00004 -0.00001
N1 -0.00014 -0.00122 -0.00146
N2 0.00387 0.00009 -0.00414
N3 -0.00429 -0.00467 -0.00096
N4 -0.01791 -0.02035 -0.00110
N5 -0.01312 -0.00300 0.00083
N6 0.00021 0.00041 -0.00034
N7 -0.00998 -0.00622 -0.00607
N8 0.00397 0.00599 0.00036
As1 0.00030 -0.00120 0.00099
As2 -0.00070 -0.00017 -0.00173
As3 -0.00043 0.00097 0.00082
As4 0.00069 0.00064 -0.00120
As5 -0.01295 0.00832 0.00910
As6 -0.00001 -0.00010 -0.00042
As7 -0.01269 0.00871 -0.00672
As8 0.00031 -0.00087 -0.00084
Rb1 -0.00002 0.00016 0.00004
Rb2 -0.00037 0.00015 -0.00019
Rb3 -0.00009 -0.00002 -0.00002
Rb4 0.00030 -0.00001 0.00002
Rb5 -0.00034 0.00001 -0.00012
Rb6 0.00012 0.00002 -0.00002
Rb7 0.00034 0.00024 0.00031
Rb8 0.00005 -0.00010 -0.00010
Rb9 0.00005 -0.00008 -0.00007
Rb10 -0.00292 -0.00273 -0.00682
Rb11 -0.00009 -0.00002 0.00019
Rb12 -0.00213 -0.00314 0.00210
Rb13 -0.00006 -0.00008 -0.00042
Rb14 0.00004 0.00010 -0.00054
Rb15 0.00049 -0.00039 0.00037
Rb16 -0.00013 0.00004 0.00008
Sr1 0.00056 0.00002 0.00048
Sr2 0.00082 0.00440 0.00507
Sr3 0.00092 0.00214 -0.00033
Sr4 -0.00261 0.00019 -0.00217
Sr5 -0.00039 0.00179 0.00114
Sr6 -0.00055 -0.00426 0.00694
Sr7 -0.00071 0.00012 -0.00007
Sr8 -0.00252 0.00142 0.00222
Sr9 0.10163 0.02001 0.00502
Sr10 0.00077 -0.00020 0.00029
Sr11 -0.00466 -0.00336 -0.00109
Sr12 -0.00147 -0.00133 0.00005
Sr13 0.00492 -0.00108 0.00056
Sr14 0.00064 -0.00100 0.00113
Sr15 -0.02902 -0.00044 -0.00056
Sr16 -0.00068 0.00008 -0.00059

Sr9 moved by 0.00031 0.01500 0.00003
N1 0.00058 -0.00066 0.00057
N2 -0.00071 0.00114 0.00255
N3 -0.00110 0.00049 -0.00028
N4 0.02144 0.01878 0.00249
N5 0.00486 0.01273 -0.00067
N6 -0.00006 0.00020 0.00051
N7 0.00379 0.01221 0.00499
N8 -0.00096 -0.00190 -0.00163
As1 0.00003 -0.00015 0.00049
As2 -0.00006 0.00085 0.00101
As3 -0.00054 -0.00200 -0.00054
As4 -0.00039 -0.00124 0.00030
As5 -0.00724 0.01056 0.00545
As6 0.00019 -0.00040 -0.00033
As7 -0.00961 0.01619 -0.00995
As8 0.00045 0.00045 -0.00023
Rb1 -0.00001 0.00014 -0.00065
Rb2 -0.00034 0.00013 0.00029
Rb3 -0.00011 0.00002 -0.00055
Rb4 0.00029 0.00026 0.00059
Rb5 -0.00036 0.00041 -0.00023
Rb6 0.00011 0.00006 0.00073
Rb7 0.00032 0.00013 -0.00054
Rb8 0.00004 -0.00008 0.00042
Rb9 0.00006 -0.00004 -0.00038
Rb10 0.00285 0.00019 0.00504
Rb11 -0.00009 -0.00007 -0.00021
Rb12 0.00294 0.00133 -0.00137
Rb13 -0.00003 -0.00044 -0.00010
Rb14 0.00005 -0.00002 0.00024
Rb15 0.00045 -0.00030 0.00021
Rb16 -0.00011 0.00007 0.00112
Sr1 0.00025 0.00015 -0.00050
Sr2 -0.00145 -0.00010 0.00269
Sr3 -0.00257 -0.00177 0.00035
Sr4 -0.00161 0.00245 -0.00404
Sr5 0.00444 0.00758 -0.00095
Sr6 0.00387 0.00204 -0.00612
Sr7 -0.00043 0.00042 -0.00102
Sr8 0.00121 -0.00054 -0.00119
Sr9 -0.02138 -0.10297 0.00009
Sr10 -0.00007 0.00044 -0.00035
Sr11 0.00355 0.00431 0.00020
Sr12 -0.00011 -0.00054 0.00008
Sr13 -0.00086 0.02499 0.00127
Sr14 -0.00054 -0.00002 0.00082
Sr15 -0.00126 -0.00498 -0.00038
Sr16 0.00024 -0.00050 -0.00022

Sr9 moved by -0.00031 -0.01500 -0.00003
N1 -0.00017 0.00060 -0.00062
N2 0.00031 -0.00107 -0.00251
N3 0.00009 -0.00018 -0.00135
N4 -0.02022 -0.01908 -0.00087
N5 -0.00604 -0.01481 0.00069
N6 0.00014 0.00081 -0.00028
N7 -0.00270 -0.01335 -0.00521
N8 0.00108 0.00429 0.00237
As1 0.00046 -0.00008 0.00086
As2 -0.00045 -0.00062 -0.00233
As3 0.00003 0.00262 0.00156
As4 0.00094 0.00063 -0.00130
As5 0.00747 -0.01053 -0.00481
As6 -0.00004 0.00010 -0.00060
As7 0.00874 -0.01563 0.01056
As8 -0.00004 -0.00058 -0.00079
Rb1 -0.00002 0.00016 0.00018
Rb2 -0.00022 -0.00049 -0.00006
Rb3 -0.00009 0.00000 0.00016
Rb4 0.00039 -0.00065 -0.00016
Rb5 -0.00032 0.00000 -0.00021
Rb6 0.00009 -0.00008 -0.00033
Rb7 0.00023 0.00023 0.00031
Rb8 -0.00001 -0.00022 0.00005
Rb9 0.00006 -0.00010 -0.00008
Rb10 -0.00376 0.00060 -0.00567
Rb11 -0.00011 -0.00002 0.00013
Rb12 -0.00283 -0.00097 0.00169
Rb13 -0.00006 0.00006 -0.00024
Rb14 0.00015 0.00011 -0.00015
Rb15 0.00047 -0.00045 0.00042
Rb16 -0.00001 0.00006 -0.00065
Sr1 0.00056 -0.00063 0.00061
Sr2 0.00223 0.00026 -0.00194
Sr3 0.00179 0.00161 -0.00108
Sr4 0.00082 -0.00198 0.00395
Sr5 -0.00350 -0.00836 -0.00020
Sr6 -0.00284 -0.00184 0.00711
Sr7 -0.00061 -0.00059 0.00006
Sr8 -0.00211 0.00160 0.00236
Sr9 0.02220 0.10451 -0.00016
Sr10 0.00069 -0.00036 0.00030
Sr11 -0.00425 -0.00443 -0.00017
Sr12 -0.00107 -0.00122 -0.00004
Sr13 0.00129 -0.02545 -0.00024
Sr14 0.00068 -0.00097 0.00094
Sr15 0.00120 0.00593 -0.00141
Sr16 -0.00065 0.00055 -0.00085

Sr9 moved by 0.00188 0.00153 0.01480
N1 0.00043 0.00130 0.00106
N2 0.00163 0.00020 0.00097
N3 -0.00201 -0.00122 0.00006
N4 0.00634 0.00614 0.00043
N5 -0.00124 -0.00476 0.01169
N6 -0.00022 0.00072 0.00062
N7 0.01246 0.01152 0.01157
N8 0.00054 0.00001 -0.00051
As1 0.00014 0.00086 0.00049
As2 -0.00068 0.00032 -0.00462
As3 -0.00024 -0.00053 0.00030
As4 0.00017 0.00010 -0.00045
As5 -0.00720 0.00589 0.00945
As6 0.00015 -0.00017 -0.00035
As7 0.00870 -0.00889 0.01189
As8 0.00038 -0.00049 -0.00056
Rb1 -0.00002 0.00015 -0.00026
Rb2 -0.00019 -0.00041 0.00046
Rb3 -0.00010 0.00001 -0.00018
Rb4 0.00029 0.00000 0.00040
Rb5 -0.00035 -0.00009 -0.00023
Rb6 0.00013 0.00003 0.00045
Rb7 0.00027 0.00014 0.00000
Rb8 -0.00002 -0.00020 0.00054
Rb9 0.00006 -0.00007 -0.00026
Rb10 0.00590 0.00484 0.00696
Rb11 -0.00010 -0.00003 -0.00008
Rb12 -0.00319 -0.00274 0.00215
Rb13 -0.00006 0.00001 -0.00007
Rb14 0.00018 -0.00017 0.00093
Rb15 0.00047 -0.00036 0.00033
Rb16 -0.00020 0.00034 0.00116
Sr1 0.00009 -0.00059 -0.00032
Sr2 -0.00243 0.00429 0.00388
Sr3 -0.00073 -0.00121 -0.00032
Sr4 0.00262 -0.00188 0.00169
Sr5 0.00094 -0.00106 -0.00296
Sr6 -0.00527 -0.00584 0.00532
Sr7 -0.00009 -0.00051 -0.00099
Sr8 0.00156 0.00196 0.00019
Sr9 -0.01921 -0.01209 -0.05009
Sr10 0.00039 0.00012 -0.00035
Sr11 -0.00043 0.00060 -0.00017
Sr12 -0.00047 -0.00072 -0.00025
Sr13 -0.00087 0.00511 -0.00321
Sr14 0.00009 -0.00046 0.00030
Sr15 0.00166 -0.00004 -0.00674
Sr16 -0.00026 -0.00009 -0.00033

Sr9 moved by -0.00188 -0.00153 -0.01480
N1 -0.00003 -0.00137 -0.00110
N2 -0.00203 -0.00011 -0.00093
N3 0.00102 0.00153 -0.00168
N4 -0.00537 -0.00652 0.00107
N5 0.00118 0.00381 -0.01199
N6 0.00030 0.00027 -0.00039
N7 -0.01216 -0.01348 -0.01227
N8 -0.00043 0.00238 0.00126
As1 0.00036 -0.00111 0.00085
As2 0.00017 -0.00007 0.00319
As3 -0.00030 0.00112 0.00069
As4 0.00037 -0.00068 -0.00054
As5 0.00728 -0.00573 -0.00859
As6 0.00000 -0.00014 -0.00057
As7 -0.00937 0.00939 -0.01099
As8 0.00003 0.00034 -0.00047
Rb1 -0.00001 0.00015 -0.00020
Rb2 -0.00037 0.00006 -0.00023
Rb3 -0.00010 0.00001 -0.00021
Rb4 0.00039 -0.00040 0.00003
Rb5 -0.00033 0.00049 -0.00021
Rb6 0.00007 -0.00005 -0.00006
Rb7 0.00028 0.00021 -0.00023
Rb8 0.00005 -0.00010 -0.00007
Rb9 0.00006 -0.00007 -0.00021
Rb10 -0.00692 -0.00416 -0.00764
Rb11 -0.00010 -0.00006 0.00000
Rb12 0.00331 0.00314 -0.00180
Rb13 -0.00004 -0.00038 -0.00027
Rb14 0.00002 0.00027 -0.00085
Rb15 0.00045 -0.00038 0.00030
Rb16 0.00009 -0.00020 -0.00070
Sr1 0.00071 0.00013 0.00042
Sr2 0.00315 -0.00405 -0.00308
Sr3 -0.00004 0.00108 -0.00042
Sr4 -0.00337 0.00227 -0.00176
Sr5 -0.00006 -0.00002 0.00178
Sr6 0.00623 0.00590 -0.00434
Sr7 -0.00095 0.00035 0.00003
Sr8 -0.00239 -0.00083 0.00100
Sr9 0.02002 0.01319 0.05039
Sr10 0.00025 -0.00004 0.00029
Sr11 -0.00018 -0.00068 0.00023
Sr12 -0.00072 -0.00102 0.00029
Sr13 0.00128 -0.00504 0.00432
Sr14 0.00005 -0.00052 0.00146
Sr15 -0.00170 0.00099 0.00494
Sr16 -0.00016 0.00014 -0.00075

Sr10 moved by 0.01500 -0.00004 0.00001
N1 0.00205 -0.00133 -0.00077
N2 -0.00049 0.00144 -0.00086
N3 0.00028 0.00064 -0.00089
N4 -0.00030 -0.00085 0.00087
N5 -0.00081 -0.00035 -0.00162
N6 0.02673 0.01510 0.00413
N7 0.00064 -0.00032 -0.00041
N8 -0.00077 0.00038 0.00044
As1 -0.00025 -0.00040 0.00017
As2 0.00000 0.00086 -0.00031
As3 -0.00003 0.00068 -0.00067
As4 0.01193 -0.00891 -0.00728
As5 0.00014 -0.00006 0.00065
As6 0.01287 -0.01147 0.00999
As7 -0.00013 0.00004 0.00045
As8 0.00027 -0.00069 -0.00022
Rb1 -0.00003 0.00013 -0.00040
Rb2 -0.00026 -0.00006 0.00026
Rb3 -0.00003 0.00001 -0.00061
Rb4 0.00031 -0.00031 0.00002
Rb5 0.00056 0.00290 0.00179
Rb6 0.00011 -0.00003 0.00029
Rb7 0.00039 -0.00003 -0.00033
Rb8 0.00001 -0.00016 0.00028
Rb9 0.00008 -0.00012 -0.00008
Rb10 -0.00044 0.00031 -0.00024
Rb11 -0.00010 -0.00003 -0.00016
Rb12 0.00007 0.00020 0.00018
Rb13 0.00000 -0.00041 -0.00021
Rb14 0.00010 0.00006 0.00006
Rb15 0.00045 0.00277 -0.00391
Rb16 -0.00005 0.00008 0.00033
Sr1 0.00071 -0.00185 -0.00336
Sr2 0.00007 -0.00034 0.00062
Sr3 -0.00013 0.00077 -0.00012
Sr4 -0.00047 -0.00072 0.00060
Sr5 0.00016 -0.00010 -0.00087
Sr6 0.00025 -0.00069 0.00129
Sr7 0.00153 0.00307 0.00576
Sr8 0.00002 0.00008 0.00098
Sr9 0.00013 0.00049 0.00015
Sr10 -0.08968 -0.00186 -0.00749
Sr11 0.00179 -0.00145 0.00322
Sr12 0.00374 0.00291 -0.00104
Sr13 -0.00093 0.00040 0.00043
Sr14 -0.00470 -0.00006 0.00063
Sr15 0.00031 0.00019 -0.00062
Sr16 0.03391 -0.00088 -0.00112

Sr10 moved by -0.01500 0.00004 -0.00001
N1 -0.00164 0.00123 0.00072
N2 0.00009 -0.00135 0.00090
N3 -0.00121 -0.00023 -0.00071
N4 0.00124 0.00044 0.00074
N5 0.00075 -0.00063 0.00140
N6 -0.02817 -0.01576 -0.00431
N7 -0.00069 -0.00199 -0.00033
N8 0.00082 0.00194 0.00029
As1 0.00076 0.00016 0.00116
As2 -0.00051 -0.00062 -0.00104
As3 -0.00050 -0.00008 0.00163
As4 -0.01167 0.00873 0.00661
As5 -0.00030 0.00038 0.00027
As6 -0.01230 0.01071 -0.01054
As7 -0.00028 0.00010 0.00058
As8 0.00015 0.00056 -0.00080
Rb1 0.00000 0.00017 -0.00007
Rb2 -0.00029 -0.00030 -0.00003
Rb3 -0.00017 0.00001 0.00021
Rb4 0.00037 -0.00009 0.00042
Rb5 -0.00125 -0.00248 -0.00221
Rb6 0.00008 0.00001 0.00011
Rb7 0.00016 0.00038 0.00009
Rb8 0.00002 -0.00014 0.00019
Rb9 0.00004 -0.00001 -0.00038
Rb10 -0.00048 0.00044 -0.00039
Rb11 -0.00010 -0.00006 0.00008
Rb12 0.00003 0.00018 0.00015
Rb13 -0.00009 0.00003 -0.00012
Rb14 0.00010 0.00003 0.00002
Rb15 0.00051 -0.00351 0.00453
Rb16 -0.00007 0.00006 0.00014
Sr1 0.00009 0.00139 0.00344
Sr2 0.00069 0.00049 0.00012
Sr3 -0.00064 -0.00092 -0.00061
Sr4 -0.00032 0.00115 -0.00069
Sr5 0.00072 -0.00095 -0.00031
Sr6 0.00076 0.00081 -0.00031
Sr7 -0.00254 -0.00323 -0.00673
Sr8 -0.00090 0.00096 0.00020
Sr9 0.00104 0.00124 -0.00019
Sr10 0.09184 0.00361 0.00714
Sr11 -0.00242 0.00137 -0.00318
Sr12 -0.00494 -0.00469 0.00110
Sr13 0.00135 -0.00046 0.00064
Sr14 0.00480 -0.00080 0.00113
Sr15 -0.00043 0.00078 -0.00114
Sr16 -0.03451 0.00092 0.00009

Sr10 moved by 0.00031 0.01500 0.00003
N1 0.00165 -0.00375 -0.00427
N2 0.00014 -0.00069 0.00000
N3 0.00190 0.00152 -0.00055
N4 0.00049 -0.00039 0.00115
N5 -0.00091 -0.00193 0.00085
N6 0.01555 0.02695 0.00298
N7 -0.00016 -0.00162 -0.00047
N8 -0.00217 -0.00160 -0.00012
As1 -0.00002 -0.00017 0.00009
As2 -0.00031 -0.00017 -0.00068
As3 -0.00014 0.00167 0.00048
As4 -0.00696 0.01479 0.00790
As5 0.00023 -0.00010 0.00064
As6 -0.01044 0.01510 -0.00819
As7 -0.00015 -0.00062 0.00054
As8 -0.00022 -0.00175 -0.00007
Rb1 0.00000 0.00021 -0.00016
Rb2 -0.00030 -0.00023 0.00045
Rb3 -0.00014 -0.00007 0.00010
Rb4 0.00041 -0.00035 -0.00003
Rb5 0.00207 0.00196 0.00249
Rb6 0.00011 -0.00001 0.00014
Rb7 0.00021 0.00060 0.00000
Rb8 0.00000 -0.00015 0.00042
Rb9 -0.00001 -0.00010 -0.00064
Rb10 -0.00047 0.00035 -0.00043
Rb11 -0.00009 0.00005 -0.00023
Rb12 0.00006 0.00032 0.00021
Rb13 -0.00017 0.00028 -0.00021
Rb14 0.00011 0.00006 0.00013
Rb15 0.00316 0.00176 -0.00554
Rb16 -0.00006 0.00005 0.00014
Sr1 -0.00363 -0.00027 0.00571
Sr2 0.00008 0.00025 0.00061
Sr3 0.00011 0.00114 -0.00018
Sr4 -0.00189 -0.00010 -0.00017
Sr5 -0.00022 0.00028 -0.00112
Sr6 0.00163 0.00673 -0.00016
Sr7 0.00411 0.00064 0.00578
Sr8 -0.00002 0.00060 0.00073
Sr9 0.00083 0.00126 -0.00001
Sr10 -0.00383 -0.08518 -0.00773
Sr11 -0.00169 0.00125 -0.00282
Sr12 0.00280 0.00351 -0.00021
Sr13 0.00101 0.00147 -0.00047
Sr14 -0.00191 0.02107 0.00337
Sr15 -0.00037 0.00088 -0.00109
Sr16 -0.00038 -0.00548 0.00061

Sr10 moved by -0.00031 -0.01500 -0.00003
N1 -0.00124 0.00374 0.00429
N2 -0.00051 0.00076 0.00004
N3 -0.00287 -0.00112 -0.00106
N4 0.00048 0.00001 0.00045
N5 0.00082 0.00091 -0.00106
N6 -0.01701 -0.02707 -0.00311
N7 0.00008 -0.00073 -0.00028
N8 0.00224 0.00394 0.00085
As1 0.00052 -0.00006 0.00125
As2 -0.00020 0.00041 -0.00066
As3 -0.00039 -0.00106 0.00049
As4 0.00705 -0.01493 -0.00850
As5 -0.00038 0.00040 0.00028
As6 0.01107 -0.01575 0.00764
As7 -0.00027 0.00076 0.00049
As8 0.00065 0.00162 -0.00097
Rb1 -0.00003 0.00009 -0.00031
Rb2 -0.00026 -0.00012 -0.00022
Rb3 -0.00006 0.00009 -0.00050
Rb4 0.00027 -0.00005 0.00047
Rb5 -0.00273 -0.00156 -0.00289
Rb6 0.00009 -0.00001 0.00025
Rb7 0.00035 -0.00025 -0.00024
Rb8 0.00003 -0.00015 0.00004
Rb9 0.00013 -0.00004 0.00016
Rb10 -0.00044 0.00039 -0.00020
Rb11 -0.00011 -0.00014 0.00015
Rb12 0.00004 0.00006 0.00012
Rb13 0.00008 -0.00065 -0.00013
Rb14 0.00009 0.00003 -0.00004
Rb15 -0.00227 -0.00248 0.00621
Rb16 -0.00006 0.00008 0.00032
Sr1 0.00447 -0.00017 -0.00562
Sr2 0.00070 -0.00009 0.00012
Sr3 -0.00090 -0.00132 -0.00054
Sr4 0.00107 0.00055 0.00007
Sr5 0.00112 -0.00134 -0.00004
Sr6 -0.00060 -0.00639 0.00112
Sr7 -0.00520 -0.00075 -0.00676
Sr8 -0.00087 0.00046 0.00044
Sr9 0.00036 0.00049 -0.00003
Sr10 0.00589 0.08637 0.00726
Sr11 0.00102 -0.00133 0.00284
Sr12 -0.00402 -0.00525 0.00028
Sr13 -0.00058 -0.00150 0.00153
Sr14 0.00208 -0.02245 -0.00164
Sr15 0.00023 0.00011 -0.00067
Sr16 0.00006 0.00548 -0.00169

Sr10 moved by 0.00188 0.00153 0.01480
N1 0.00077 -0.00369 -0.00150
N2 -0.00055 -0.00038 0.00057
N3 -0.00090 -0.00039 -0.00058
N4 -0.00011 -0.00095 0.00113
N5 -0.00043 0.00099 -0.00040
N6 0.00761 0.00799 0.01172
N7 0.00060 -0.00052 -0.00021
N8 0.00049 0.00181 0.00083
As1 0.00026 -0.00060 0.00027
As2 -0.00018 -0.00008 -0.00062
As3 0.00005 0.00099 -0.00458
As4 -0.00574 0.00891 0.00930
As5 -0.00015 0.00030 0.00052
As6 0.01051 -0.00841 0.01090
As7 -0.00022 -0.00015 0.00041
As8 0.00016 0.00014 -0.00025
Rb1 0.00000 0.00017 -0.00015
Rb2 -0.00027 0.00006 0.00040
Rb3 -0.00028 0.00027 0.00044
Rb4 0.00046 -0.00026 0.00000
Rb5 0.00242 0.00405 0.00250
Rb6 0.00011 -0.00001 0.00030
Rb7 0.00021 0.00039 0.00011
Rb8 0.00002 -0.00014 0.00032
Rb9 0.00026 -0.00025 0.00046
Rb10 -0.00044 0.00017 -0.00018
Rb11 -0.00012 -0.00007 0.00006
Rb12 0.00004 0.00024 0.00019
Rb13 0.00004 -0.00039 -0.00012
Rb14 0.00010 0.00006 0.00011
Rb15 -0.00319 -0.00580 0.00472
Rb16 -0.00006 0.00005 0.00035
Sr1 -0.00553 0.00284 0.00505
Sr2 0.00047 0.00020 0.00018
Sr3 0.00011 0.00070 -0.00059
Sr4 -0.00121 0.00046 0.00021
Sr5 -0.00009 0.00009 -0.00091
Sr6 0.00152 -0.00045 -0.00136
Sr7 0.00732 0.00683 0.00849
Sr8 -0.00050 0.00066 0.00053
Sr9 0.00024 0.00054 -0.00025
Sr10 -0.01858 -0.01610 -0.04357
Sr11 0.00294 -0.00292 0.00232
Sr12 0.00140 0.00021 -0.00049
Sr13 -0.00240 -0.00126 0.00274
Sr14 -0.00081 0.00384 -0.00310
Sr15 0.00026 0.00018 -0.00121
Sr16 0.00341 -0.00034 -0.00505

Sr10 moved by -0.00188 -0.00153 -0.01480
N1 -0.00036 0.00367 0.00146
N2 0.00015 0.00047 -0.00053
N3 -0.00003 0.00080 -0.00102
N4 0.00106 0.00056 0.00047
N5 0.00036 -0.00200 0.00017
N6 -0.00769 -0.00716 -0.01140
N7 -0.00067 -0.00181 -0.00054
N8 -0.00045 0.00050 -0.00010
As1 0.00025 0.00037 0.00107
As2 -0.00033 0.00032 -0.00072
As3 -0.00059 -0.00041 0.00561
As4 0.00608 -0.00924 -0.01020
As5 0.00000 0.00001 0.00040
As6 -0.01005 0.00782 -0.01171
As7 -0.00020 0.00029 0.00062
As8 0.00026 -0.00028 -0.00077
Rb1 -0.00004 0.00013 -0.00032
Rb2 -0.00028 -0.00042 -0.00017
Rb3 0.00008 -0.00024 -0.00083
Rb4 0.00022 -0.00014 0.00045
Rb5 -0.00305 -0.00359 -0.00291
Rb6 0.00009 -0.00001 0.00009
Rb7 0.00034 -0.00004 -0.00035
Rb8 0.00001 -0.00015 0.00014
Rb9 -0.00014 0.00011 -0.00093
Rb10 -0.00048 0.00058 -0.00045
Rb11 -0.00007 -0.00002 -0.00015
Rb12 0.00005 0.00014 0.00015
Rb13 -0.00013 0.00001 -0.00022
Rb14 0.00010 0.00003 -0.00003
Rb15 0.00406 0.00500 -0.00411
Rb16 -0.00006 0.00009 0.00012
Sr1 0.00643 -0.00335 -0.00500
Sr2 0.00029 -0.00004 0.00056
Sr3 -0.00089 -0.00086 -0.00014
Sr4 0.00041 -0.00001 -0.00031
Sr5 0.00098 -0.00115 -0.00026
Sr6 -0.00049 0.00057 0.00234
Sr7 -0.00850 -0.00711 -0.00958
Sr8 -0.00039 0.00038 0.00065
Sr9 0.00094 0.00119 0.00021
Sr10 0.01919 0.01639 0.04328
Sr11 -0.00360 0.00288 -0.00229
Sr12 -0.00256 -0.00193 0.00054
Sr13 0.00284 0.00124 -0.00166
Sr14 0.00093 -0.00473 0.00493
Sr15 -0.00040 0.00080 -0.00055
Sr16 -0.00370 0.00037 0.00399

Sr13 moved by 0.01500 -0.00004 0.00001
N1 0.00056 -0.00154 0.00077
N2 -0.00108 0.00129 0.00029
N3 0.00039 0.00089 -0.00088
N4 -0.00003 -0.00071 0.00072
N5 0.02449 -0.01441 -0.00355
N6 0.00115 0.00008 0.00147
N7 0.00092 -0.00051 -0.00016
N8 -0.00068 0.00031 0.00040
As1 0.00035 -0.00086 0.00031
As2 -0.00004 0.00047 -0.00007
As3 0.01308 0.00896 0.00684
As4 0.00082 -0.00074 0.00082
As5 0.01218 0.01045 -0.00775
As6 -0.00023 -0.00001 -0.00061
As7 -0.00017 0.00053 0.00026
As8 0.00011 -0.00005 -0.00044
Rb1 -0.00002 0.00015 -0.00031
Rb2 -0.00015 0.00006 0.00034
Rb3 -0.00009 0.00003 -0.00033
Rb4 0.00198 -0.00286 -0.00165
Rb5 -0.00034 0.00030 -0.00007
Rb6 0.00018 0.00002 0.00067
Rb7 0.00030 0.00005 -0.00026
Rb8 0.00000 -0.00012 0.00041
Rb9 0.00004 -0.00007 -0.00035
Rb10 0.00106 -0.00265 0.00322
Rb11 -0.00010 -0.00006 -0.00006
Rb12 0.00013 0.00038 0.00021
Rb13 -0.00008 -0.00019 -0.00018
Rb14 0.00008 0.00005 0.00015
Rb15 0.00044 -0.00030 0.00021
Rb16 0.00000 0.00015 0.00012
Sr1 -0.00024 0.00005 -0.00070
Sr2 0.00022 -0.00076 0.00018
Sr3 -0.00004 0.00035 -0.00061
Sr4 0.00150 0.00070 0.00145
Sr5 0.00007 -0.00008 -0.00096
Sr6 0.00120 -0.00201 -0.00382
Sr7 -0.00103 0.00165 -0.00092
Sr8 -0.00021 0.00003 0.00088
Sr9 -0.00415 -0.00026 -0.00041
Sr10 -0.00084 0.00085 -0.00261
Sr11 0.03379 -0.00093 -0.00061
Sr12 -0.00011 -0.00043 -0.00013
Sr13 -0.08947 0.00315 0.00866
Sr14 -0.00031 -0.00017 0.00064
Sr15 0.00261 -0.00148 -0.00045
Sr16 0.00177 0.00026 -0.00117

Sr13 moved by -0.01500 0.00004 -0.00001
N1 -0.00016 0.00146 -0.00081
N2 0.00067 -0.00122 -0.00023
N3 -0.00134 -0.00050 -0.00073
N4 0.00098 0.00032 0.00089
N5 -0.02578 0.01486 0.00378
N6 -0.00107 0.00092 -0.00122
N7 -0.00098 -0.00183 -0.00058
N8 0.00075 0.00203 0.00034
As1 0.00014 0.00062 0.00104
As2 -0.00047 -0.00023 -0.00127
As3 -0.01400 -0.00884 -0.00615
As4 -0.00028 0.00013 -0.00181
As5 -0.01187 -0.00968 0.00836
As6 0.00038 -0.00028 -0.00032
As7 -0.00024 -0.00040 0.00076
As8 0.00031 -0.00008 -0.00059
Rb1 -0.00002 0.00014 -0.00016
Rb2 -0.00041 -0.00041 -0.00011
Rb3 -0.00010 -0.00001 -0.00006
Rb4 -0.00130 0.00243 0.00206
Rb5 -0.00034 0.00010 -0.00037
Rb6 0.00002 -0.00004 -0.00027
Rb7 0.00026 0.00031 0.00002
Rb8 0.00003 -0.00018 0.00006
Rb9 0.00008 -0.00007 -0.00012
Rb10 -0.00195 0.00342 -0.00387
Rb11 -0.00010 -0.00003 -0.00002
Rb12 -0.00003 0.00000 0.00012
Rb13 -0.00002 -0.00019 -0.00016
Rb14 0.00012 0.00005 -0.00007
Rb15 0.00047 -0.00045 0.00042
Rb16 -0.00012 -0.00001 0.00035
Sr1 0.00103 -0.00047 0.00078
Sr2 0.00055 0.00092 0.00055
Sr3 -0.00073 -0.00051 -0.00013
Sr4 -0.00229 -0.00022 -0.00154
Sr5 0.00082 -0.00097 -0.00021
Sr6 -0.00014 0.00220 0.00479
Sr7 -0.00001 -0.00179 -0.00007
Sr8 -0.00068 0.00102 0.00029
Sr9 0.00531 0.00185 0.00038
Sr10 0.00144 -0.00079 0.00257
Sr11 -0.03463 0.00089 0.00068
Sr12 -0.00106 -0.00131 0.00018
Sr13 0.09121 -0.00460 -0.00747
Sr14 0.00044 -0.00080 0.00112
Sr15 -0.00275 0.00248 -0.00132
Sr16 -0.00215 -0.00023 0.00010

Sr13 moved by 0.00031 0.01500 0.00003
N1 -0.00011 -0.00019 0.00019
N2 0.00157 -0.00035 -0.00106
N3 -0.00068 0.00010 -0.00066
N4 0.00239 0.00153 0.00093
N5 -0.01507 0.02560 0.00292
N6 -0.00078 0.00122 0.00009
N7 -0.00279 -0.00431 -0.00136
N8 0.00013 0.00118 0.00036
As1 0.00028 -0.00022 0.00090
As2 -0.00078 0.00033 -0.00094
As3 0.00729 0.01358 0.00780
As4 0.00076 -0.00064 -0.00076
As5 0.01044 0.01449 -0.00694
As6 0.00022 0.00021 -0.00133
As7 0.00048 -0.00182 0.00107
As8 0.00023 0.00003 -0.00050
Rb1 -0.00003 0.00014 -0.00012
Rb2 -0.00023 0.00022 0.00011
Rb3 -0.00009 0.00001 -0.00020
Rb4 -0.00209 0.00129 0.00228
Rb5 -0.00024 0.00025 -0.00045
Rb6 0.00022 -0.00005 0.00049
Rb7 0.00024 0.00019 -0.00003
Rb8 0.00000 -0.00008 0.00024
Rb9 0.00006 -0.00006 -0.00021
Rb10 -0.00331 0.00191 -0.00411
Rb11 -0.00009 -0.00006 0.00005
Rb12 0.00010 0.00056 0.00018
Rb13 -0.00004 -0.00023 -0.00015
Rb14 0.00010 0.00012 -0.00021
Rb15 0.00045 -0.00039 0.00047
Rb16 0.00002 0.00004 -0.00022
Sr1 -0.00008 0.00618 -0.00091
Sr2 0.00046 0.00072 0.00066
Sr3 -0.00081 -0.00008 -0.00005
Sr4 -0.00013 -0.00013 0.00277
Sr5 0.00101 -0.00071 -0.00032
Sr6 -0.00150 0.00089 0.00498
Sr7 0.00099 -0.00072 -0.00152
Sr8 -0.00065 0.00058 0.00010
Sr9 0.00173 0.02625 0.00235
Sr10 0.00072 0.00153 -0.00154
Sr11 -0.00047 -0.00550 0.00032
Sr12 -0.00064 -0.00138 -0.00004
Sr13 0.00263 -0.08679 -0.00644
Sr14 0.00017 -0.00086 0.00064
Sr15 -0.00219 0.00348 0.00000
Sr16 0.00009 0.00192 0.00014

Sr13 moved by -0.00031 -0.01500 -0.00003
N1 0.00052 0.00012 -0.00024
N2 -0.00198 0.00044 0.00114
N3 -0.00028 0.00029 -0.00094
N4 -0.00146 -0.00192 0.00067
N5 0.01360 -0.02552 -0.00270
N6 0.00086 -0.00022 0.00015
N7 0.00271 0.00196 0.00061
N8 -0.00006 0.00116 0.00038
As1 0.00022 -0.00001 0.00044
As2 0.00028 -0.00010 -0.00040
As3 -0.00832 -0.01341 -0.00713
As4 -0.00023 0.00003 -0.00024
As5 -0.01007 -0.01381 0.00752
As6 -0.00008 -0.00051 0.00041
As7 -0.00087 0.00194 -0.00004
As8 0.00018 -0.00016 -0.00053
Rb1 0.00000 0.00015 -0.00034
Rb2 -0.00032 -0.00057 0.00012
Rb3 -0.00011 0.00001 -0.00019
Rb4 0.00280 -0.00169 -0.00187
Rb5 -0.00044 0.00015 0.00002
Rb6 -0.00002 0.00003 -0.00010
Rb7 0.00031 0.00017 -0.00020
Rb8 0.00003 -0.00022 0.00023
Rb9 0.00006 -0.00008 -0.00026
Rb10 0.00237 -0.00118 0.00346
Rb11 -0.00011 -0.00003 -0.00014
Rb12 -0.00001 -0.00019 0.00016
Rb13 -0.00006 -0.00015 -0.00018
Rb14 0.00009 -0.00003 0.00029
Rb15 0.00047 -0.00036 0.00016
Rb16 -0.00013 0.00010 0.00070
Sr1 0.00086 -0.00684 0.00102
Sr2 0.00031 -0.00056 0.00007
Sr3 0.00003 -0.00008 -0.00069
Sr4 -0.00065 0.00062 -0.00287
Sr5 -0.00011 -0.00035 -0.00085
Sr6 0.00250 -0.00074 -0.00402
Sr7 -0.00205 0.00056 0.00055
Sr8 -0.00024 0.00047 0.00106
Sr9 -0.00051 -0.02409 -0.00239
Sr10 -0.00010 -0.00147 0.00151
Sr11 -0.00005 0.00546 -0.00028
Sr12 -0.00054 -0.00036 0.00008
Sr13 -0.00095 0.08554 0.00770
Sr14 -0.00004 -0.00011 0.00113
Sr15 0.00204 -0.00252 -0.00178
Sr16 -0.00049 -0.00192 -0.00121

Sr13 moved by 0.00188 0.00153 0.01480
N1 0.00059 -0.00072 0.00008
N2 0.00065 0.00053 0.00021
N3 0.00019 0.00078 -0.00084
N4 -0.00041 -0.00091 0.00095
N5 -0.00197 0.00421 0.01055
N6 -0.00019 -0.00035 -0.00049
N7 0.00051 -0.00032 -0.00027
N8 -0.00062 0.00049 0.00029
As1 0.00025 -0.00022 0.00072
As2 -0.00038 0.00074 -0.00061
As3 0.00800 0.00944 0.01061
As4 0.00089 -0.00019 -0.00010
As5 -0.00505 -0.00390 0.00771
As6 0.00003 -0.00103 -0.00020
As7 0.00000 0.00028 0.00069
As8 0.00013 -0.00013 -0.00049
Rb1 -0.00001 0.00013 -0.00040
Rb2 -0.00019 0.00006 0.00031
Rb3 -0.00009 0.00002 -0.00043
Rb4 -0.00195 0.00231 0.00143
Rb5 -0.00026 0.00011 -0.00110
Rb6 0.00046 0.00038 0.00122
Rb7 0.00026 0.00008 -0.00024
Rb8 0.00000 -0.00012 0.00035
Rb9 0.00005 -0.00007 -0.00039
Rb10 0.00291 -0.00391 0.00320
Rb11 -0.00010 -0.00005 -0.00012
Rb12 0.00002 0.00004 0.00023
Rb13 -0.00006 -0.00013 -0.00019
Rb14 0.00011 0.00004 0.00012
Rb15 0.00047 -0.00029 0.00017
Rb16 -0.00043 -0.00028 0.00115
Sr1 -0.00106 0.00002 -0.00042
Sr2 0.00033 -0.00008 0.00046
Sr3 -0.00022 0.00024 -0.00036
Sr4 0.00112 0.00038 0.00288
Sr5 0.00030 -0.00027 -0.00083
Sr6 -0.00371 0.00379 0.00721
Sr7 0.00060 -0.00057 -0.00067
Sr8 -0.00030 0.00022 0.00068
Sr9 0.00011 0.00401 -0.00370
Sr10 0.00009 -0.00071 0.00182
Sr11 0.00334 0.00045 -0.00460
Sr12 -0.00048 -0.00056 0.00017
Sr13 -0.00269 -0.01520 -0.03897
Sr14 -0.00005 -0.00014 0.00105
Sr15 -0.00064 0.00055 -0.00119
Sr16 -0.00054 0.00090 0.00232

Sr13 moved by -0.00188 -0.00153 -0.01480
N1 -0.00019 0.00064 -0.00012
N2 -0.00105 -0.00047 -0.00013
N3 -0.00115 -0.00039 -0.00076
N4 0.00135 0.00051 0.00065
N5 0.00187 -0.00523 -0.01081
N6 0.00027 0.00136 0.00073
N7 -0.00056 -0.00199 -0.00047
N8 0.00069 0.00186 0.00045
As1 0.00025 -0.00002 0.00062
As2 -0.00013 -0.00051 -0.00073
As3 -0.00885 -0.00920 -0.00971
As4 -0.00035 -0.00041 -0.00090
As5 0.00496 0.00424 -0.00674
As6 0.00012 0.00074 -0.00073
As7 -0.00041 -0.00013 0.00033
As8 0.00028 0.00000 -0.00053
Rb1 -0.00002 0.00016 -0.00007
Rb2 -0.00037 -0.00041 -0.00008
Rb3 -0.00010 0.00000 0.00004
Rb4 0.00266 -0.00273 -0.00100
Rb5 -0.00042 0.00029 0.00066
Rb6 -0.00027 -0.00041 -0.00084
Rb7 0.00030 0.00028 0.00001
Rb8 0.00003 -0.00018 0.00012
Rb9 0.00006 -0.00007 -0.00008
Rb10 -0.00387 0.00471 -0.00383
Rb11 -0.00009 -0.00004 0.00004
Rb12 0.00008 0.00034 0.00011
Rb13 -0.00003 -0.00025 -0.00015
Rb14 0.00009 0.00005 -0.00004
Rb15 0.00044 -0.00046 0.00047
Rb16 0.00032 0.00042 -0.00069
Sr1 0.00186 -0.00046 0.00051
Sr2 0.00045 0.00025 0.00027
Sr3 -0.00055 -0.00040 -0.00037
Sr4 -0.00186 0.00014 -0.00293
Sr5 0.00059 -0.00079 -0.00034
Sr6 0.00465 -0.00355 -0.00619
Sr7 -0.00164 0.00040 -0.00031
Sr8 -0.00059 0.00084 0.00049
Sr9 0.00106 -0.00239 0.00360
Sr10 0.00051 0.00076 -0.00186
Sr11 -0.00385 -0.00052 0.00463
Sr12 -0.00070 -0.00118 -0.00013
Sr13 0.00328 0.01554 0.04008
Sr14 0.00019 -0.00084 0.00071
Sr15 0.00053 0.00041 -0.00060
Sr16 0.00016 -0.00089 -0.00334

Sr14 moved by 0.01500 -0.00004 0.00001
N1 0.01192 0.00108 -0.00169
N2 -0.00007 -0.00092 -0.00088
N3 -0.01856 -0.02096 -0.00183
N4 -0.00301 -0.00350 0.00078
N5 0.00022 -0.00049 -0.00054
N6 0.00058 0.01119 0.00028
N7 0.00295 0.00261 -0.00036
N8 0.02634 0.01919 0.00019
As1 -0.00023 -0.00046 0.00002
As2 0.00000 -0.00061 -0.00043
As3 0.00018 0.00089 -0.00018
As4 0.00021 0.00051 -0.00001
As5 -0.00022 0.00032 0.00042
As6 0.00734 0.00578 0.00488
As7 -0.00015 -0.00020 0.00046
As8 0.00600 0.00171 -0.00196
Rb1 -0.00006 0.00018 -0.00052
Rb2 -0.00023 -0.00010 0.00036
Rb3 -0.00012 0.00002 -0.00045
Rb4 0.00033 -0.00031 0.00027
Rb5 -0.00030 0.00022 -0.00043
Rb6 0.00011 -0.00003 0.00035
Rb7 0.00033 0.00040 -0.00038
Rb8 0.00001 -0.00013 0.00043
Rb9 0.00009 -0.00008 -0.00052
Rb10 -0.00045 0.00033 -0.00027
Rb11 -0.00005 0.00000 -0.00047
Rb12 -0.00001 0.00028 -0.00033
Rb13 0.00075 -0.00253 0.00248
Rb14 0.00011 0.00006 0.00020
Rb15 0.00067 -0.00229 -0.00435
Rb16 -0.00007 0.00006 0.00037
Sr1 0.00157 0.00255 -0.00539
Sr2 0.00049 0.00350 0.00029
Sr3 0.00270 0.00447 0.00683
Sr4 -0.00017 0.00048 0.00026
Sr5 0.00125 -0.00363 -0.00466
Sr6 0.00028 0.00022 0.00087
Sr7 0.00320 -0.00693 0.01012
Sr8 -0.00241 0.00282 0.00154
Sr9 0.00001 0.00027 0.00013
Sr10 -0.00444 -0.00197 -0.00013
Sr11 0.00006 -0.00035 0.00035
Sr12 0.02818 -0.00269 -0.00171
Sr13 -0.00018 0.00010 0.00045
Sr14 -0.06769 -0.00906 -0.00342
Sr15 0.00010 0.00015 -0.00016
Sr16 0.00246 -0.00213 -0.00124

Sr14 moved by -0.01500 0.00004 -0.00001
N1 -0.01148 -0.00112 0.00168
N2 -0.00033 0.00099 0.00092
N3 0.01767 0.02127 0.00022
N4 0.00396 0.00308 0.00080
N5 -0.00030 -0.00051 0.00031
N6 -0.00094 -0.00980 -0.00007
N7 -0.00299 -0.00490 -0.00037
N8 -0.02560 -0.01718 0.00054
As1 0.00074 0.00023 0.00131
As2 -0.00051 0.00084 -0.00091
As3 -0.00072 -0.00028 0.00116
As4 0.00033 -0.00112 -0.00098
As5 0.00007 -0.00001 0.00050
As6 -0.00699 -0.00587 -0.00558
As7 -0.00027 0.00033 0.00056
As8 -0.00578 -0.00202 0.00117
Rb1 0.00003 0.00012 0.00006
Rb2 -0.00032 -0.00026 -0.00012
Rb3 -0.00008 0.00000 0.00005
Rb4 0.00035 -0.00010 0.00017
Rb5 -0.00038 0.00018 -0.00001
Rb6 0.00009 0.00001 0.00004
Rb7 0.00022 -0.00004 0.00015
Rb8 0.00002 -0.00017 0.00004
Rb9 0.00003 -0.00006 0.00006
Rb10 -0.00047 0.00042 -0.00036
Rb11 -0.00015 -0.00009 0.00039
Rb12 0.00010 0.00011 0.00067
Rb13 -0.00087 0.00214 -0.00281
Rb14 0.00009 0.00003 -0.00012
Rb15 0.00027 0.00155 0.00500
Rb16 -0.00005 0.00008 0.00010
Sr1 -0.00081 -0.00301 0.00547
Sr2 0.00028 -0.00327 0.00045
Sr3 -0.00343 -0.00465 -0.00762
Sr4 -0.00064 -0.00002 -0.00037
Sr5 -0.00041 0.00256 0.00347
Sr6 0.00077 -0.00006 0.00009
Sr7 -0.00420 0.00681 -0.01115
Sr8 0.00153 -0.00176 -0.00036
Sr9 0.00116 0.00146 -0.00018
Sr10 0.00508 0.00194 0.00005
Sr11 -0.00068 0.00027 -0.00029
Sr12 -0.02954 0.00093 0.00184
Sr13 0.00058 -0.00014 0.00062
Sr14 0.06769 0.00805 0.00482
Sr15 -0.00022 0.00081 -0.00160
Sr16 -0.00291 0.00222 0.00018

Sr14 moved by 0.00031 0.01500 0.00003
N1 0.00181 0.01209 0.00129
N2 -0.00068 0.00007 0.00011
N3 0.02002 0.02637 -0.00135
N4 0.00400 0.00305 0.00062
N5 -0.00029 -0.00059 0.00026
N6 0.00921 0.00115 0.00059
N7 -0.00354 -0.00408 -0.00019
N8 -0.02132 -0.01604 0.00103
As1 0.00050 0.00055 0.00146
As2 -0.00012 0.00005 -0.00072
As3 -0.00077 -0.00064 0.00124
As4 0.00090 -0.00238 -0.00133
As5 0.00010 -0.00008 0.00057
As6 0.00479 0.00772 0.00267
As7 0.00001 0.00043 0.00083
As8 0.00260 0.00695 -0.00334
Rb1 -0.00002 0.00020 -0.00004
Rb2 -0.00024 -0.00021 -0.00030
Rb3 -0.00010 0.00006 0.00028
Rb4 0.00031 -0.00007 0.00016
Rb5 -0.00033 0.00064 0.00008
Rb6 0.00009 0.00000 -0.00010
Rb7 0.00029 0.00038 0.00010
Rb8 0.00003 -0.00016 -0.00014
Rb9 0.00009 -0.00007 0.00045
Rb10 -0.00047 0.00045 -0.00039
Rb11 -0.00007 -0.00009 0.00023
Rb12 0.00010 -0.00002 0.00059
Rb13 -0.00246 0.00023 -0.00266
Rb14 0.00009 0.00003 -0.00010
Rb15 -0.00121 -0.00051 0.00500
Rb16 -0.00004 0.00009 0.00012
Sr1 0.00469 0.00296 -0.00820
Sr2 -0.00091 0.00799 0.00020
Sr3 0.00141 -0.00039 0.00503
Sr4 -0.00069 0.00029 -0.00040
Sr5 -0.00279 0.00048 0.00310
Sr6 0.00083 0.00014 -0.00004
Sr7 -0.00770 0.00394 -0.01134
Sr8 0.00195 -0.00176 0.00088
Sr9 0.00108 0.00133 -0.00010
Sr10 0.00064 0.02195 0.00204
Sr11 -0.00060 0.00035 -0.00028
Sr12 0.00099 -0.00639 -0.00011
Sr13 0.00051 -0.00040 0.00089
Sr14 -0.01014 -0.06945 0.00345
Sr15 -0.00038 0.00035 -0.00161
Sr16 -0.00215 0.00303 -0.00053

Sr14 moved by -0.00031 -0.01500 -0.00003
N1 -0.00143 -0.01217 -0.00132
N2 0.00030 -0.00001 -0.00005
N3 -0.02064 -0.02666 -0.00027
N4 -0.00305 -0.00346 0.00098
N5 0.00021 -0.00041 -0.00049
N6 -0.00953 0.00037 -0.00039
N7 0.00349 0.00174 -0.00056
N8 0.02148 0.01833 -0.00030
As1 0.00001 -0.00078 -0.00013
As2 -0.00039 0.00018 -0.00063
As3 0.00022 0.00125 -0.00024
As4 -0.00033 0.00176 0.00031
As5 -0.00024 0.00038 0.00036
As6 -0.00436 -0.00780 -0.00331
As7 -0.00043 -0.00031 0.00019
As8 -0.00236 -0.00721 0.00248
Rb1 -0.00001 0.00010 -0.00042
Rb2 -0.00032 -0.00014 0.00054
Rb3 -0.00009 -0.00005 -0.00067
Rb4 0.00037 -0.00033 0.00027
Rb5 -0.00035 -0.00024 -0.00051
Rb6 0.00010 -0.00002 0.00049
Rb7 0.00026 -0.00002 -0.00033
Rb8 0.00001 -0.00014 0.00061
Rb9 0.00003 -0.00007 -0.00091
Rb10 -0.00044 0.00030 -0.00024
Rb11 -0.00012 0.00000 -0.00031
Rb12 -0.00001 0.00041 -0.00025
Rb13 0.00237 -0.00059 0.00233
Rb14 0.00011 0.00006 0.00018
Rb15 0.00212 -0.00027 -0.00435
Rb16 -0.00007 0.00005 0.00034
Sr1 -0.00386 -0.00348 0.00825
Sr2 0.00168 -0.00806 0.00054
Sr3 -0.00219 0.00027 -0.00579
Sr4 -0.00012 0.00018 0.00029
Sr5 0.00370 -0.00149 -0.00428
Sr6 0.00021 0.00002 0.00100
Sr7 0.00660 -0.00415 0.01028
Sr8 -0.00285 0.00282 0.00028
Sr9 0.00009 0.00042 0.00005
Sr10 -0.00002 -0.02147 -0.00203
Sr11 -0.00002 -0.00042 0.00034
Sr12 -0.00211 0.00464 0.00014
Sr13 -0.00011 0.00036 0.00018
Sr14 0.01017 0.06845 -0.00200
Sr15 0.00026 0.00063 -0.00015
Sr16 0.00168 -0.00296 -0.00051

Sr14 moved by 0.00188 0.00153 0.01480
N1 0.00357 -0.00073 0.03219
N2 -0.00031 0.00147 0.00109
N3 0.00154 0.00366 0.00302
N4 -0.00135 -0.00216 0.00275
N5 -0.00040 -0.00006 0.00043
N6 0.00009 0.00145 0.01429
N7 0.00103 0.00078 0.00019
N8 -0.00215 -0.00079 0.00488
As1 0.00044 -0.00001 -0.00071
As2 -0.00032 0.00142 -0.00057
As3 -0.00056 0.00181 -0.00022
As4 0.00029 -0.00095 -0.00042
As5 -0.00002 0.00038 0.00067
As6 0.00373 0.00244 0.00727
As7 -0.00036 -0.00150 0.00009
As8 0.00071 0.00124 0.00367
Rb1 -0.00002 0.00004 0.00015
Rb2 -0.00016 -0.00028 0.00181
Rb3 -0.00009 0.00009 0.00012
Rb4 0.00032 -0.00047 0.00045
Rb5 -0.00032 0.00056 -0.00009
Rb6 0.00009 -0.00004 0.00030
Rb7 0.00031 -0.00019 0.00024
Rb8 0.00003 -0.00014 0.00037
Rb9 0.00007 0.00002 0.00085
Rb10 -0.00044 0.00035 -0.00031
Rb11 -0.00008 -0.00014 0.00102
Rb12 -0.00007 0.00054 0.00026
Rb13 0.00387 -0.00480 0.00448
Rb14 0.00009 0.00008 0.00006
Rb15 -0.00372 0.00378 0.00725
Rb16 -0.00006 0.00007 0.00021
Sr1 -0.00503 -0.00561 0.00559
Sr2 0.00009 -0.00091 -0.00143
Sr3 0.00587 0.00662 0.00696
Sr4 -0.00077 -0.00018 -0.00041
Sr5 -0.00664 0.00632 0.00506
Sr6 0.00098 -0.00042 -0.00009
Sr7 0.00866 -0.01031 0.00902
Sr8 0.00083 -0.00184 -0.00072
Sr9 0.00032 0.00079 -0.00055
Sr10 -0.00047 0.00447 -0.00409
Sr11 -0.00004 -0.00025 -0.00030
Sr12 0.00289 -0.00112 -0.00607
Sr13 -0.00005 -0.00028 0.00079
Sr14 -0.01338 -0.00586 -0.09713
Sr15 0.00063 -0.00030 -0.00132
Sr16 0.00036 0.00093 -0.00107

Sr14 moved by -0.00188 -0.00153 -0.01480
N1 -0.00318 0.00086 -0.03563
N2 -0.00009 -0.00140 -0.00105
N3 -0.00236 -0.00311 -0.00462
N4 0.00235 0.00182 -0.00118
N5 0.00032 -0.00093 -0.00067
N6 -0.00005 -0.00039 -0.01410
N7 -0.00114 -0.00316 -0.00093
N8 0.00201 0.00304 -0.00415
As1 0.00008 -0.00024 0.00208
As2 -0.00019 -0.00118 -0.00077
As3 0.00002 -0.00122 0.00122
As4 0.00026 0.00035 -0.00058
As5 -0.00012 -0.00007 0.00025
As6 -0.00324 -0.00241 -0.00786
As7 -0.00006 0.00166 0.00095
As8 -0.00044 -0.00151 -0.00454
Rb1 -0.00001 0.00026 -0.00061
Rb2 -0.00040 -0.00007 -0.00162
Rb3 -0.00011 -0.00007 -0.00051
Rb4 0.00036 0.00007 -0.00001
Rb5 -0.00036 -0.00016 -0.00034
Rb6 0.00010 0.00002 0.00009
Rb7 0.00025 0.00054 -0.00048
Rb8 0.00000 -0.00016 0.00009
Rb9 0.00005 -0.00016 -0.00132
Rb10 -0.00048 0.00040 -0.00032
Rb11 -0.00012 0.00004 -0.00110
Rb12 0.00016 -0.00017 0.00008
Rb13 -0.00391 0.00435 -0.00480
Rb14 0.00011 0.00002 0.00002
Rb15 0.00457 -0.00447 -0.00656
Rb16 -0.00006 0.00007 0.00026
Sr1 0.00590 0.00523 -0.00553
Sr2 0.00067 0.00111 0.00217
Sr3 -0.00677 -0.00690 -0.00782
Sr4 -0.00004 0.00064 0.00030
Sr5 0.00767 -0.00748 -0.00633
Sr6 0.00006 0.00058 0.00105
Sr7 -0.00984 0.01033 -0.01010
Sr8 -0.00170 0.00288 0.00191
Sr9 0.00086 0.00095 0.00052
Sr10 0.00110 -0.00445 0.00400
Sr11 -0.00059 0.00017 0.00036
Sr12 -0.00398 -0.00060 0.00611
Sr13 0.00046 0.00024 0.00029
Sr14 0.01338 0.00433 0.10222
Sr15 -0.00076 0.00128 -0.00044
Sr16 -0.00077 -0.00089 -0.00001
```

### The modes' shifts

Each relaxed mode's eigenvector was applied to the two cells' dynamical matrices, which gives its frequency in each to first order and keeps the modes paired. The bulk modulus from the two cells is 0.2786/0.02400 = 11.6 GPa. For the highest mode the slope is (1511.24 − 1505.38)/0.2786 = 21.07 cm⁻¹ per GPa, and its Grüneisen parameter, the modulus times the slope over the frequency, is 11.6 × 21.07/1508.3 = 0.16. An error bar is half the difference between the slopes from squeezing and from stretching, so it holds both the noise and the curvature.

| cm⁻¹ | Symmetry | Squeezed | Stretched | Slope (cm⁻¹ per GPa) | Grüneisen parameter | Kinetic energy and motion |
| --- | --- | --- | --- | --- | --- | --- |
| 20.33 | Ag | 20.41 | 20.26 | 0.55 ± 0.03 | 0.31 | Rb 89% |
| 20.86 | Au | 20.73 | 21.00 | -0.95 ± 0.05 | -0.53 | Rb 90% |
| 22.57 | Ag | 22.81 | 22.34 | 1.69 ± 0.03 | 0.87 | Rb 77%, Sr 17% |
| 22.77 | Au | 22.71 | 22.82 | -0.42 ± 0.01 | -0.21 | Rb 70%, Sr 20% |
| 24.37 | Au | 24.37 | 24.37 | 0.00 ± 0.01 | 0.00 | Rb 87% |
| 26.09 | Au | 26.04 | 26.13 | -0.32 ± 0.01 | -0.14 | Rb 67%, Sr 22% |
| 26.09 | Ag | 26.39 | 25.80 | 2.09 ± 0.03 | 0.93 | Rb 83% |
| 26.95 | Au | 26.87 | 27.04 | -0.61 ± 0.03 | -0.26 | Rb 73%, Sr 18% |
| 27.10 | Ag | 27.37 | 26.85 | 1.85 ± 0.01 | 0.79 | Rb 77%, Sr 15% |
| 28.28 | Ag | 28.62 | 27.97 | 2.33 ± 0.01 | 0.96 | Rb 90% |
| 29.48 | Ag | 29.75 | 29.22 | 1.90 ± 0.01 | 0.75 | Rb 89% |
| 29.54 | Au | 29.75 | 29.32 | 1.54 ± 0.04 | 0.60 | Rb 89% |
| 30.98 | Ag | 31.01 | 30.94 | 0.25 ± 0.01 | 0.09 | Rb 71%, Sr 18% |
| 31.11 | Au | 31.51 | 30.72 | 2.81 ± 0.03 | 1.05 | Rb 92% |
| 32.50 | Au | 32.87 | 32.13 | 2.67 ± 0.02 | 0.95 | Rb 83% |
| 33.32 | Ag | 33.84 | 32.80 | 3.75 ± 0.07 | 1.31 | Rb 90% |
| 33.67 | Au | 34.08 | 33.27 | 2.90 ± 0.02 | 1.00 | Rb 90% |
| 34.52 | Ag | 34.80 | 34.24 | 1.99 ± 0.08 | 0.67 | Rb 93% |
| 37.24 | Au | 37.83 | 36.68 | 4.12 ± 0.06 | 1.29 | Rb 87% |
| 38.50 | Ag | 38.95 | 38.08 | 3.12 ± 0.01 | 0.94 | Rb 58%, Sr 26% |
| 39.66 | Ag | 40.31 | 39.04 | 4.58 ± 0.05 | 1.34 | Rb 80% |
| 41.62 | Ag | 41.90 | 41.34 | 2.00 ± 0.01 | 0.56 | Rb 62%, Sr 20%, As 17% |
| 43.05 | Ag | 43.54 | 42.56 | 3.51 ± 0.05 | 0.95 | Rb 56%, Sr 27%, As 17% |
| 43.26 | Ag | 43.87 | 42.69 | 4.23 ± 0.02 | 1.14 | Rb 57%, Sr 25%, As 16% |
| 44.37 | Au | 44.82 | 43.93 | 3.19 ± 0.07 | 0.83 | Rb 71%, As 16% |
| 44.99 | Ag | 45.49 | 44.51 | 3.50 ± 0.04 | 0.90 | Rb 68%, Sr 21% |
| 46.05 | Au | 46.65 | 45.47 | 4.24 ± 0.05 | 1.07 | Rb 67%, Sr 16%, As 16% |
| 47.13 | Au | 47.87 | 46.41 | 5.22 ± 0.08 | 1.28 | Rb 81% |
| 47.24 | Ag | 47.69 | 46.80 | 3.19 ± 0.03 | 0.78 | Rb 71%, Sr 17% |
| 48.12 | Au | 48.68 | 47.57 | 3.99 ± 0.06 | 0.96 | Rb 80% |
| 49.18 | Ag | 49.60 | 48.79 | 2.92 ± 0.03 | 0.69 | Rb 68%, Sr 20% |
| 50.98 | Ag | 51.58 | 50.39 | 4.24 ± 0.06 | 0.97 | Rb 77% |
| 51.00 | Au | 51.65 | 50.38 | 4.57 ± 0.03 | 1.04 | Rb 83% |
| 51.95 | Ag | 52.45 | 51.47 | 3.54 ± 0.01 | 0.79 | Rb 75% |
| 52.50 | Au | 53.11 | 51.90 | 4.34 ± 0.08 | 0.96 | Rb 83% |
| 52.61 | Ag | 53.24 | 51.99 | 4.46 ± 0.09 | 0.98 | Rb 77% |
| 54.03 | Ag | 54.48 | 53.59 | 3.18 ± 0.06 | 0.68 | Rb 43%, Sr 40%, As 16% |
| 54.75 | Au | 55.40 | 54.12 | 4.59 ± 0.06 | 0.97 | Rb 66%, Sr 22% |
| 55.10 | Au | 55.52 | 54.69 | 2.96 ± 0.06 | 0.62 | Rb 80% |
| 55.96 | Au | 56.51 | 55.44 | 3.81 ± 0.02 | 0.79 | Rb 81% |
| 56.74 | Ag | 57.38 | 56.12 | 4.54 ± 0.04 | 0.93 | Rb 78% |
| 57.85 | Ag | 58.13 | 57.58 | 1.95 ± 0.01 | 0.39 | Rb 68%, Sr 20% |
| 57.98 | Au | 58.77 | 57.20 | 5.64 ± 0.06 | 1.13 | Rb 76% |
| 58.79 | Ag | 59.20 | 58.41 | 2.83 ± 0.01 | 0.56 | Rb 70%, Sr 18% |
| 59.31 | Au | 59.94 | 58.71 | 4.40 ± 0.02 | 0.86 | Rb 84% |
| 61.79 | Ag | 62.28 | 61.31 | 3.49 ± 0.04 | 0.66 | Rb 69%, Sr 17% |
| 63.54 | Au | 64.13 | 63.00 | 4.07 ± 0.10 | 0.74 | Rb 85% |
| 63.81 | Ag | 64.05 | 63.59 | 1.65 ± 0.04 | 0.30 | Rb 86% |
| 63.81 | Au | 64.34 | 63.32 | 3.68 ± 0.08 | 0.67 | Rb 82% |
| 65.92 | Au | 66.10 | 65.74 | 1.27 ± 0.01 | 0.22 | Sr 42%, Rb 38%, As 18% |
| 68.51 | Ag | 69.54 | 67.52 | 7.27 ± 0.05 | 1.23 | Rb 70%, Sr 19% |
| 69.38 | Au | 69.94 | 68.83 | 3.97 ± 0.09 | 0.66 | Rb 89% |
| 71.75 | Ag | 72.37 | 71.11 | 4.51 ± 0.16 | 0.73 | Rb 89% |
| 74.60 | Au | 74.98 | 74.23 | 2.70 ± 0.03 | 0.42 | Sr 41%, Rb 40%, As 15% |
| 74.93 | Ag | 75.74 | 74.14 | 5.73 ± 0.08 | 0.89 | Rb 56%, Sr 28% |
| 75.53 | Au | 76.22 | 74.86 | 4.89 ± 0.08 | 0.75 | Rb 44%, Sr 41% |
| 77.63 | Ag | 78.39 | 76.90 | 5.35 ± 0.01 | 0.80 | Sr 59%, Rb 29% |
| 79.06 | Ag | 79.56 | 78.57 | 3.52 ± 0.03 | 0.52 | Sr 44%, Rb 41% |
| 80.21 | Ag | 80.91 | 79.52 | 5.01 ± 0.07 | 0.73 | Sr 47%, Rb 39% |
| 80.39 | Au | 80.88 | 79.91 | 3.49 ± 0.05 | 0.50 | Sr 40%, Rb 39%, As 20% |
| 82.03 | Au | 82.64 | 81.43 | 4.34 ± 0.04 | 0.61 | Sr 47%, Rb 43% |
| 84.04 | Ag | 85.09 | 83.01 | 7.44 ± 0.11 | 1.03 | Sr 52%, Rb 28%, As 19% |
| 84.82 | Au | 85.79 | 83.88 | 6.85 ± 0.08 | 0.94 | Sr 47%, Rb 34%, As 18% |
| 88.04 | Au | 88.69 | 87.39 | 4.65 ± 0.07 | 0.61 | Sr 48%, As 30%, Rb 20% |
| 89.05 | Ag | 89.90 | 88.21 | 6.06 ± 0.09 | 0.79 | Sr 72%, As 15% |
| 90.94 | Au | 91.83 | 90.05 | 6.40 ± 0.12 | 0.82 | Sr 75% |
| 92.31 | Au | 93.03 | 91.59 | 5.17 ± 0.09 | 0.65 | Sr 51%, As 36% |
| 92.33 | Ag | 93.13 | 91.54 | 5.72 ± 0.10 | 0.72 | Sr 66%, As 18%, Rb 15% |
| 93.44 | Ag | 94.21 | 92.67 | 5.52 ± 0.12 | 0.69 | Sr 51%, As 36% |
| 96.38 | Au | 97.33 | 95.43 | 6.81 ± 0.15 | 0.82 | Sr 83% |
| 98.13 | Ag | 99.07 | 97.23 | 6.58 ± 0.03 | 0.78 | Sr 68% |
| 98.95 | Au | 99.69 | 98.22 | 5.26 ± 0.08 | 0.62 | Sr 47%, As 45% |
| 99.79 | Ag | 100.52 | 99.08 | 5.17 ± 0.09 | 0.60 | As 60%, Sr 29% |
| 100.47 | Au | 101.00 | 99.96 | 3.72 ± 0.06 | 0.43 | Sr 56%, As 36% |
| 103.17 | Ag | 103.35 | 102.99 | 1.27 ± 0.01 | 0.14 | Sr 48%, As 38% |
| 104.20 | Ag | 105.02 | 103.40 | 5.83 ± 0.07 | 0.65 | Sr 53%, As 36% |
| 105.37 | Au | 106.07 | 104.69 | 4.93 ± 0.09 | 0.54 | Sr 48%, As 46% |
| 107.06 | Au | 108.40 | 105.73 | 9.59 ± 0.15 | 1.04 | As 54%, Sr 33% |
| 107.97 | Ag | 109.17 | 106.79 | 8.55 ± 0.13 | 0.92 | As 58%, Sr 30% |
| 110.75 | Au | 111.65 | 109.86 | 6.40 ± 0.14 | 0.67 | Sr 72%, As 20% |
| 110.81 | Ag | 111.57 | 110.07 | 5.37 ± 0.09 | 0.56 | Sr 57%, As 34% |
| 114.30 | Au | 114.45 | 114.13 | 1.17 ± 0.05 | 0.12 | Sr 63%, As 28% |
| 115.29 | Ag | 116.21 | 114.38 | 6.58 ± 0.14 | 0.66 | Sr 62%, As 33% |
| 116.26 | Ag | 117.28 | 115.25 | 7.28 ± 0.15 | 0.73 | Sr 62%, As 31% |
| 117.46 | Au | 118.17 | 116.75 | 5.09 ± 0.12 | 0.50 | Sr 57%, As 37% |
| 120.72 | Au | 121.71 | 119.75 | 7.06 ± 0.12 | 0.68 | Sr 60%, As 34% |
| 120.90 | Ag | 121.93 | 119.88 | 7.37 ± 0.13 | 0.71 | Sr 56%, As 37% |
| 122.85 | Au | 123.86 | 121.84 | 7.26 ± 0.15 | 0.69 | Sr 59%, As 36% |
| 124.97 | Ag | 126.11 | 123.84 | 8.14 ± 0.15 | 0.76 | Sr 53%, As 42% |
| 126.79 | Ag | 127.86 | 125.72 | 7.66 ± 0.16 | 0.70 | Sr 61%, As 35% |
| 126.79 | Au | 127.77 | 125.82 | 7.01 ± 0.14 | 0.64 | Sr 61%, As 34% |
| 129.41 | Au | 130.68 | 128.13 | 9.13 ± 0.22 | 0.82 | As 54%, Sr 45% |
| 131.83 | Au | 133.61 | 130.07 | 12.72 ± 0.25 | 1.12 | As 68%, Sr 26% |
| 131.97 | Ag | 133.41 | 130.54 | 10.32 ± 0.21 | 0.91 | As 64%, Sr 32% |
| 135.14 | Au | 136.32 | 133.96 | 8.50 ± 0.18 | 0.73 | Sr 54%, As 41% |
| 137.45 | Ag | 138.52 | 136.39 | 7.65 ± 0.17 | 0.65 | Sr 51%, As 46% |
| 138.34 | Ag | 139.54 | 137.14 | 8.61 ± 0.18 | 0.72 | Sr 61%, As 37% |
| 139.24 | Ag | 140.14 | 138.35 | 6.44 ± 0.15 | 0.54 | Sr 57%, As 41% |
| 142.34 | Au | 143.41 | 141.25 | 7.75 ± 0.20 | 0.63 | As 56%, Sr 43% |
| 143.68 | Au | 144.36 | 143.01 | 4.82 ± 0.11 | 0.39 | Sr 79% |
| 145.66 | Au | 146.82 | 144.50 | 8.33 ± 0.20 | 0.66 | Sr 53%, As 45% |
| 146.88 | Ag | 147.85 | 145.91 | 6.96 ± 0.17 | 0.55 | Sr 56%, As 43% |
| 151.01 | Ag | 152.11 | 149.89 | 7.97 ± 0.22 | 0.61 | Sr 56%, As 44% |
| 155.89 | Ag | 156.73 | 155.05 | 6.01 ± 0.17 | 0.45 | Sr 87% |
| 155.98 | Au | 157.22 | 154.74 | 8.89 ± 0.22 | 0.66 | Sr 71%, As 23% |
| 157.24 | Au | 158.38 | 156.09 | 8.21 ± 0.20 | 0.61 | Sr 82%, As 16% |
| 160.48 | Ag | 161.42 | 159.53 | 6.79 ± 0.16 | 0.49 | Sr 76%, As 18% |
| 160.54 | Au | 161.56 | 159.51 | 7.34 ± 0.21 | 0.53 | Sr 63%, As 35% |
| 163.24 | Ag | 164.59 | 161.88 | 9.74 ± 0.23 | 0.69 | Sr 82%, As 16% |
| 166.82 | Au | 167.95 | 165.69 | 8.13 ± 0.19 | 0.57 | Sr 87% |
| 169.41 | Au | 170.52 | 168.30 | 7.97 ± 0.20 | 0.55 | Sr 78%, As 20% |
| 169.56 | Ag | 170.73 | 168.39 | 8.40 ± 0.22 | 0.58 | Sr 78%, As 21% |
| 169.92 | Ag | 170.99 | 168.85 | 7.68 ± 0.20 | 0.52 | Sr 76%, As 24% |
| 170.60 | Au | 171.87 | 169.32 | 9.15 ± 0.25 | 0.62 | Sr 73%, As 26% |
| 173.16 | Ag | 174.40 | 171.91 | 8.93 ± 0.25 | 0.60 | Sr 83%, As 17% |
| 173.41 | Au | 174.19 | 172.62 | 5.63 ± 0.13 | 0.38 | Sr 86% |
| 183.47 | Ag | 184.54 | 182.40 | 7.68 ± 0.17 | 0.49 | Sr 93% |
| 195.23 | Au | 196.45 | 194.02 | 8.72 ± 0.21 | 0.52 | N 81%, Sr 18%; shifts N₂ groups |
| 222.78 | Ag | 225.38 | 220.24 | 18.47 ± 0.18 | 0.96 | N 81%, Sr 19%; shifts N₂ groups |
| 247.38 | Ag | 248.81 | 245.99 | 10.11 ± 0.14 | 0.47 | N 91%; shifts N₂ groups |
| 264.10 | Ag | 264.05 | 264.15 | -0.39 ± 0.02 | -0.02 | N 83%, Sr 17% |
| 265.25 | Au | 267.18 | 263.34 | 13.77 ± 0.27 | 0.60 | N 83%, Sr 17%; shifts N₂ groups |
| 274.88 | Au | 275.24 | 274.53 | 2.55 ± 0.01 | 0.11 | N 88% |
| 290.59 | Au | 291.48 | 289.72 | 6.32 ± 0.06 | 0.25 | N 93% |
| 295.48 | Ag | 296.49 | 294.50 | 7.15 ± 0.08 | 0.28 | N 93% |
| 325.89 | Ag | 327.61 | 324.16 | 12.38 ± 0.29 | 0.44 | N 92% |
| 339.20 | Au | 340.47 | 337.92 | 9.13 ± 0.27 | 0.31 | N 91% |
| 340.71 | Au | 342.59 | 338.80 | 13.62 ± 0.38 | 0.46 | N 94% |
| 347.35 | Ag | 349.11 | 345.61 | 12.54 ± 0.22 | 0.42 | N 95% |
| 347.46 | Au | 349.02 | 345.90 | 11.21 ± 0.25 | 0.37 | N 95% |
| 355.53 | Ag | 357.28 | 353.80 | 12.49 ± 0.27 | 0.41 | N 94% |
| 362.93 | Au | 365.07 | 360.78 | 15.38 ± 0.36 | 0.49 | N 95% |
| 366.86 | Ag | 369.31 | 364.43 | 17.50 ± 0.39 | 0.55 | N 96% |
| 376.73 | Au | 379.18 | 374.27 | 17.63 ± 0.40 | 0.54 | N 96% |
| 383.13 | Ag | 385.57 | 380.70 | 17.47 ± 0.39 | 0.53 | N 96% |
| 393.91 | Ag | 396.28 | 391.54 | 17.00 ± 0.41 | 0.50 | N 97% |
| 397.33 | Au | 399.68 | 394.97 | 16.92 ± 0.42 | 0.49 | N 97% |
| 410.84 | Au | 413.86 | 407.84 | 21.61 ± 0.40 | 0.61 | N 99%; turns N₂ groups |
| 491.87 | Ag | 496.14 | 487.67 | 30.43 ± 0.50 | 0.72 | N 99%; turns N₂ groups |
| 1401.90 | Au | 1403.55 | 1400.23 | 11.92 ± 0.39 | 0.10 | N 100%; stretches N–N |
| 1508.33 | Ag | 1511.24 | 1505.38 | 21.07 ± 0.62 | 0.16 | N 100%; stretches N–N |

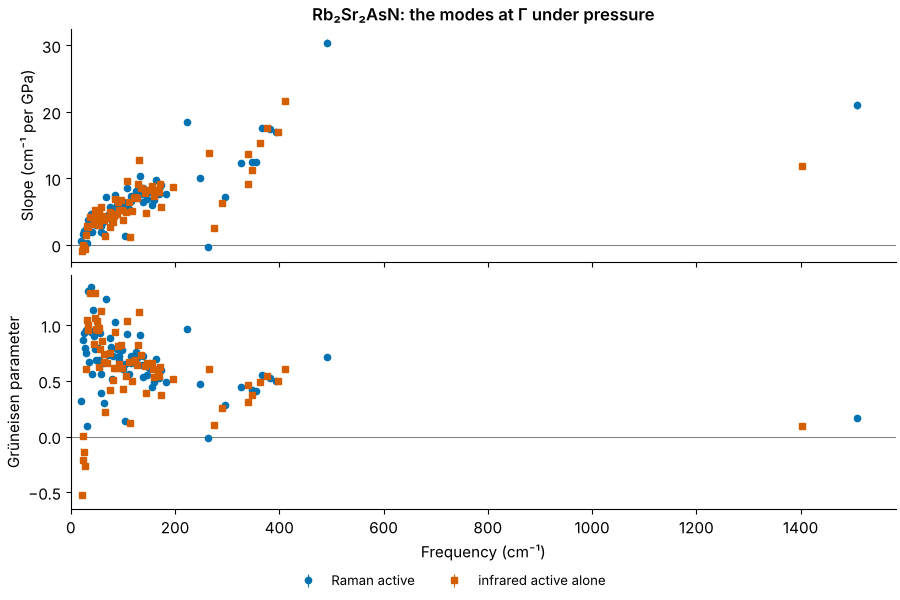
The slope with pressure (top) and the Grüneisen parameter (bottom) of each mode at Γ of polymorph F1 of Rb2Sr2AsN. An error bar is half the difference between the slopes from squeezing and from stretching.

The error bars are numerical, and rounded up. They leave out the functional's own error, which is usually the larger, and all effects of temperature.

```
Our DFT code, r²SCAN+rVV10, the stress and forces of a strained cell: 48 atoms (P-1 at rest), 5×3×3 k-points, 500 eV, 19 s (median of 12 runs) on one NVIDIA H100 GPU
Our DFT code, r²SCAN+rVV10, the forces in the squeezed cell: 48 atoms (P-1 at rest), 5×3×2 k-points, 500 eV, 7 s (median of 145 runs) on one NVIDIA H100 GPU
Our DFT code, r²SCAN+rVV10, the forces in the stretched cell: 48 atoms (P-1 at rest), 5×3×2 k-points, 500 eV, 7 s (median of 145 runs) on one NVIDIA H100 GPU
```

## Core-level photoemission of Rb2Sr2AsN, polymorph F1

A core electron's binding energy is the cost of taking it out, and has two parts. The first is the depth of its level in the ground state, which follows the electrostatic potential at the atom. The second is the energy that the other electrons gain as they screen the hole. The second's change between crystals can outweigh the first's, so both are calculated. What the hole adds to the depth is E(hole) − E(ground) + the level in that supercell + the images' correction, or in a metal less the Fermi level in place of that correction. Softer PAW files move the zero of all levels, so a supercell's level differs from that in the crystal's own cell.

The depths come from the crystal's own cell, in r²SCAN at a cutoff of 500 eV, on the structure that r²SCAN+rVV10 relaxed. They are repeated in LAK, a meta-GGA of another design, for an error bar. A level includes exchange and correlation, and feels the potential over its own shell, so its shifts differ from shell to shell, and from those of the electrostatic potential at the core. The holes are made one at a time in supercells, in the same functional at 450 eV with the atoms held, and with softer PAW files for the atoms that only screen. They are made on sites that are picked to differ in depth and in neighbours, and each other site takes the screening of the one that is most like it in both.

Every energy with a hole holds a constant of that atom's PAW file, so the sums below aren't binding energies, and only their differences between crystals or sites have meaning. Each crystal's energies are counted from its own valence top, or from its Fermi level if it has no gap. A spectrometer counts from the Fermi level, whose place in a gap depends on the sample, so a measurement would shift all of one insulator's lines together, and their spacings are the safer test. Spin–orbit partners, multiplets and satellites aren't calculated.

Ordering of polymorph F1: F1-1, P-1, 48 atoms, standing for orderings with 100% of the polymorph's weight at 300 K. Taken as metals: Rb2Sr2AsN, Rb, SrN2.

For reference, RbSrAs, Sr3AsN, Rb and SrN2 are relaxed in the same way and put through the same calculation. They made up the lowest mixture of competing phases at 0 K in the learned potential of the structure search. DFT may favour another mixture, so a sample that split could hold other phases, with other spectra.

### Rb2Sr2AsN, polymorph F1, ordering F1-1

Within 0.02 Å its space group is P-1, and its cell of 48 atoms has these vectors in Å, which fix x, y and z: a₁ = (7.6568, 0.0259, 0.0073); a₂ = (0.3074, 15.3319, -0.0626); a₃ = (2.0745, 1.7496, 16.5284). Each atom's number in VASP's tables for this cell (a supercell has its own), its site and its fractional coordinates are:

```
  1 N1    0.15176 0.19838 0.92509
  2 N1    0.84824 0.80162 0.07491
  3 N2    0.32150 0.01749 0.05726
  4 N2    0.67850 0.98252 0.94274
  5 N3    0.13663 0.69515 0.92784
  6 N3    0.86337 0.30485 0.07216
  7 N4    0.56611 0.92712 0.94138
  8 N4    0.43389 0.07288 0.05862
  9 As1   0.67947 0.21839 0.80583
 10 As1   0.32053 0.78161 0.19417
 11 As2   0.15698 0.45877 0.81076
 12 As2   0.84302 0.54123 0.18925
 13 As3   0.66977 0.71788 0.80910
 14 As3   0.33023 0.28212 0.19090
 15 As4   0.15927 0.96112 0.80388
 16 As4   0.84073 0.03888 0.19612
 17 Rb1   0.27786 0.77536 0.39899
 18 Rb2   0.17454 0.23075 0.73372
 19 Rb3   0.76601 0.50322 0.39489
 20 Rb4   0.71765 0.45449 0.73483
 21 Rb4   0.28234 0.54551 0.26517
 22 Rb3   0.23399 0.49678 0.60511
 23 Rb2   0.82546 0.76925 0.26628
 24 Rb1   0.72214 0.22464 0.60101
 25 Rb5   0.30133 0.26995 0.39550
 26 Rb6   0.14696 0.74550 0.73342
 27 Rb7   0.77268 0.00159 0.39972
 28 Rb8   0.69489 0.96062 0.74904
 29 Rb8   0.30511 0.03938 0.25096
 30 Rb7   0.22732 0.99841 0.60028
 31 Rb6   0.85304 0.25450 0.26658
 32 Rb5   0.69867 0.73005 0.60450
 33 Sr1   0.37523 0.31326 0.89942
 34 Sr2   0.07853 0.91060 0.10182
 35 Sr2   0.92147 0.08940 0.89818
 36 Sr1   0.62477 0.68674 0.10057
 37 Sr3   0.38937 0.08046 0.89998
 38 Sr4   0.08706 0.68588 0.07918
 39 Sr4   0.91294 0.31412 0.92082
 40 Sr3   0.61063 0.91954 0.10002
 41 Sr5   0.36187 0.81958 0.90087
 42 Sr6   0.08555 0.40739 0.10017
 43 Sr6   0.91445 0.59261 0.89983
 44 Sr5   0.63813 0.18042 0.09913
 45 Sr7   0.37555 0.58873 0.89173
 46 Sr8   0.11590 0.17388 0.07684
 47 Sr8   0.88410 0.82612 0.92316
 48 Sr7   0.62445 0.41127 0.10827
```

| Site | Atoms in the cell | Neighbours (within 1.2 times either atom's nearest, as they are or scaled by covalent radii, with no atom but hydrogen between; a cation among anions lists only those) |
| --- | --- | --- |
| N1 | 2 | 5 Sr at 2.45–2.57 Å; 1 Rb at 3.18 Å |
| N2 | 2 | 1 N at 1.23 Å; 4 Sr at 2.50–2.86 Å; 1 Rb at 3.28 Å |
| N3 | 2 | 5 Sr at 2.46–2.76 Å; 1 Rb at 3.26 Å |
| N4 | 2 | 1 N at 1.23 Å; 4 Sr at 2.50–2.86 Å; 1 Rb at 3.24 Å |
| As1 | 2 | 4 Sr at 3.07–3.26 Å; 3 Rb at 3.40–3.83 Å |
| As2 | 2 | 4 Sr at 3.11–3.21 Å; 3 Rb at 3.41–3.84 Å; 1 Rb at 4.32 Å |
| As3 | 2 | 4 Sr at 3.07–3.27 Å; 3 Rb at 3.39–3.76 Å; 1 Rb at 4.34 Å |
| As4 | 2 | 4 Sr at 3.07–3.32 Å; 3 Rb at 3.38–3.78 Å |
| Rb1 | 2 | 1 As at 3.40 Å |
| Rb2 | 2 | 1 N at 3.18 Å; 2 As at 3.83–3.84 Å |
| Rb3 | 2 | 1 As at 3.41 Å |
| Rb4 | 2 | 2 As at 3.70–3.75 Å; 2 As at 4.32–4.34 Å |
| Rb5 | 2 | 1 As at 3.39 Å |
| Rb6 | 2 | 1 N at 3.26 Å; 2 As at 3.63–3.73 Å |
| Rb7 | 2 | 1 As at 3.38 Å |
| Rb8 | 2 | 2 N at 3.24–3.28 Å; 2 As at 3.76–3.78 Å |
| Sr1 | 2 | 1 N at 2.45 Å; 2 As at 3.07–3.12 Å |
| Sr2 | 2 | 2 N at 2.50–2.57 Å; 2 As at 3.07–3.11 Å |
| Sr3 | 2 | 5 N at 2.56–2.77 Å; 2 As at 3.24–3.25 Å |
| Sr4 | 2 | 2 N at 2.51–2.52 Å; 2 As at 3.21–3.26 Å |
| Sr5 | 2 | 2 N at 2.50–2.57 Å; 2 As at 3.08–3.13 Å |
| Sr6 | 2 | 1 N at 2.46 Å; 2 As at 3.07–3.11 Å |
| Sr7 | 2 | 1 N at 2.48 Å; 2 As at 3.13–3.15 Å |
| Sr8 | 2 | 4 N at 2.51–2.86 Å; 2 As at 3.27–3.32 Å |

The ground state in r²SCAN, on a 5×2×2 mesh, where the Fermi level is at 2.3867 eV. Its core levels, by atom, are:

```
       N       E                     dE             d eps       ncg     rms          rms(c)
DAV:  14    -0.798341043359E+03   -0.67989E-05   -0.83905E-05  6264   0.214E-02
   1 F= -.79834104E+03 E0= -.79831058E+03  d E =-.609327E-01

the core state eigenenergies are
   1-  1s   -383.5814
   2-  1s   -383.5814
   3-  1s   -387.1983
   4-  1s   -387.1983
   5-  1s   -383.7204
   6-  1s   -383.7204
   7-  1s   -387.1812
   8-  1s   -387.1812
   9-  1s -11781.4064  2s  -1501.9982  2p  -1320.3130  3s   -191.6538  3p   -134.2366
       3d    -39.2156
  10-  1s -11781.4064  2s  -1501.9982  2p  -1320.3130  3s   -191.6538  3p   -134.2366
       3d    -39.2156
  11-  1s -11781.5024  2s  -1502.0984  2p  -1320.4126  3s   -191.7610  3p   -134.3441
       3d    -39.3247
  12-  1s -11781.5024  2s  -1502.0984  2p  -1320.4126  3s   -191.7610  3p   -134.3441
       3d    -39.3247
  13-  1s -11781.4420  2s  -1502.0384  2p  -1320.3526  3s   -191.7020  3p   -134.2851
       3d    -39.2658
  14-  1s -11781.4420  2s  -1502.0384  2p  -1320.3526  3s   -191.7020  3p   -134.2851
       3d    -39.2658
  15-  1s -11781.3328  2s  -1501.9248  2p  -1320.2395  3s   -191.5808  3p   -134.1635
       3d    -39.1426
  16-  1s -11781.3328  2s  -1501.9248  2p  -1320.2395  3s   -191.5808  3p   -134.1635
       3d    -39.1426
  17-  1s -15109.1966  2s  -2031.2737  2p  -1804.9620  3s   -305.1520  3p   -231.2873
       3d   -108.7085
  18-  1s -15108.8521  2s  -2030.9211  2p  -1804.6101  3s   -304.7937  3p   -230.9288
       3d   -108.3493
  19-  1s -15109.2491  2s  -2031.3257  2p  -1805.0141  3s   -305.2027  3p   -231.3380
       3d   -108.7592
  20-  1s -15109.1779  2s  -2031.2473  2p  -1804.9364  3s   -305.1168  3p   -231.2518
       3d   -108.6725
  21-  1s -15109.1779  2s  -2031.2473  2p  -1804.9364  3s   -305.1168  3p   -231.2518
       3d   -108.6725
  22-  1s -15109.2491  2s  -2031.3257  2p  -1805.0141  3s   -305.2027  3p   -231.3380
       3d   -108.7592
  23-  1s -15108.8521  2s  -2030.9211  2p  -1804.6101  3s   -304.7937  3p   -230.9288
       3d   -108.3493
  24-  1s -15109.1966  2s  -2031.2737  2p  -1804.9620  3s   -305.1520  3p   -231.2873
       3d   -108.7085
  25-  1s -15109.2186  2s  -2031.2954  2p  -1804.9837  3s   -305.1731  3p   -231.3084
       3d   -108.7296
  26-  1s -15108.8627  2s  -2030.9326  2p  -1804.6215  3s   -304.8069  3p   -230.9420
       3d   -108.3626
  27-  1s -15109.1663  2s  -2031.2435  2p  -1804.9318  3s   -305.1223  3p   -231.2577
       3d   -108.6788
  28-  1s -15108.9901  2s  -2031.0581  2p  -1804.7472  3s   -304.9269  3p   -231.0619
       3d   -108.4825
  29-  1s -15108.9901  2s  -2031.0581  2p  -1804.7472  3s   -304.9269  3p   -231.0619
       3d   -108.4825
  30-  1s -15109.1663  2s  -2031.2435  2p  -1804.9318  3s   -305.1223  3p   -231.2577
       3d   -108.6788
  31-  1s -15108.8627  2s  -2030.9326  2p  -1804.6215  3s   -304.8069  3p   -230.9420
       3d   -108.3626
  32-  1s -15109.2186  2s  -2031.2954  2p  -1804.9837  3s   -305.1731  3p   -231.3084
       3d   -108.7296
  33-  1s -16012.6526  2s  -2179.5128  2p  -1940.7116  3s   -338.9885  3p   -260.6398
       3d   -130.8944
  34-  1s -16012.2306  2s  -2179.0994  2p  -1940.2971  3s   -338.5856  3p   -260.2372
       3d   -130.4920
  35-  1s -16012.2306  2s  -2179.0994  2p  -1940.2971  3s   -338.5856  3p   -260.2372
       3d   -130.4920
  36-  1s -16012.6526  2s  -2179.5128  2p  -1940.7116  3s   -338.9885  3p   -260.6398
       3d   -130.8944
  37-  1s -16012.0971  2s  -2178.9619  2p  -1940.1602  3s   -338.4389  3p   -260.0902
       3d   -130.3451
  38-  1s -16011.9113  2s  -2178.7793  2p  -1939.9769  3s   -338.2696  3p   -259.9212
       3d   -130.1758
  39-  1s -16011.9113  2s  -2178.7793  2p  -1939.9769  3s   -338.2696  3p   -259.9212
       3d   -130.1758
  40-  1s -16012.0971  2s  -2178.9619  2p  -1940.1602  3s   -338.4389  3p   -260.0902
       3d   -130.3451
  41-  1s -16012.2760  2s  -2179.1455  2p  -1940.3431  3s   -338.6308  3p   -260.2823
       3d   -130.5373
  42-  1s -16012.6761  2s  -2179.5379  2p  -1940.7366  3s   -339.0138  3p   -260.6652
       3d   -130.9199
  43-  1s -16012.6761  2s  -2179.5379  2p  -1940.7366  3s   -339.0138  3p   -260.6652
       3d   -130.9199
  44-  1s -16012.2760  2s  -2179.1455  2p  -1940.3431  3s   -338.6308  3p   -260.2823
       3d   -130.5373
  45-  1s -16012.4796  2s  -2179.3509  2p  -1940.5487  3s   -338.8327  3p   -260.4842
       3d   -130.7395
  46-  1s -16012.0880  2s  -2178.9520  2p  -1940.1504  3s   -338.4272  3p   -260.0785
       3d   -130.3334
  47-  1s -16012.0880  2s  -2178.9520  2p  -1940.1504  3s   -338.4272  3p   -260.0785
       3d   -130.3334
  48-  1s -16012.4796  2s  -2179.3509  2p  -1940.5487  3s   -338.8327  3p   -260.4842
       3d   -130.7395
```

The ground state in LAK, on a 5×2×2 mesh, where the Fermi level is at 2.4355 eV. Its core levels, by atom, are:

```
       N       E                     dE             d eps       ncg     rms          rms(c)
DAV:  17     0.531893134850E+03   -0.12058E-05   -0.58691E-05  5024   0.199E-02
   1 F= 0.53189313E+03 E0= 0.53191904E+03  d E =-.518113E-01

the core state eigenenergies are
   1-  1s   -383.8387
   2-  1s   -383.8387
   3-  1s   -387.6781
   4-  1s   -387.6781
   5-  1s   -383.9430
   6-  1s   -383.9430
   7-  1s   -387.6577
   8-  1s   -387.6577
   9-  1s -11795.0861  2s  -1508.8641  2p  -1327.9894  3s   -194.9564  3p   -137.2236
       3d    -41.3693
  10-  1s -11795.0861  2s  -1508.8641  2p  -1327.9894  3s   -194.9564  3p   -137.2236
       3d    -41.3693
  11-  1s -11795.1562  2s  -1508.9382  2p  -1328.0630  3s   -195.0375  3p   -137.3051
       3d    -41.4525
  12-  1s -11795.1562  2s  -1508.9382  2p  -1328.0630  3s   -195.0375  3p   -137.3051
       3d    -41.4525
  13-  1s -11795.1060  2s  -1508.8884  2p  -1328.0132  3s   -194.9890  3p   -137.2566
       3d    -41.4039
  14-  1s -11795.1060  2s  -1508.8884  2p  -1328.0132  3s   -194.9890  3p   -137.2566
       3d    -41.4039
  15-  1s -11795.0204  2s  -1508.7985  2p  -1327.9238  3s   -194.8914  3p   -137.1585
       3d    -41.3040
  16-  1s -11795.0204  2s  -1508.7985  2p  -1327.9238  3s   -194.8914  3p   -137.1585
       3d    -41.3040
  17-  1s -15124.9879  2s  -2039.4469  2p  -1814.0194  3s   -308.9188  3p   -234.8153
       3d   -111.6774
  18-  1s -15124.7155  2s  -2039.1668  2p  -1813.7399  3s   -308.6319  3p   -234.5280
       3d   -111.3894
  19-  1s -15125.0399  2s  -2039.4979  2p  -1814.0705  3s   -308.9675  3p   -234.8640
       3d   -111.7261
  20-  1s -15125.0438  2s  -2039.4934  2p  -1814.0669  3s   -308.9525  3p   -234.8486
       3d   -111.7100
  21-  1s -15125.0438  2s  -2039.4934  2p  -1814.0669  3s   -308.9525  3p   -234.8486
       3d   -111.7100
  22-  1s -15125.0399  2s  -2039.4979  2p  -1814.0705  3s   -308.9675  3p   -234.8640
       3d   -111.7261
  23-  1s -15124.7155  2s  -2039.1668  2p  -1813.7399  3s   -308.6319  3p   -234.5280
       3d   -111.3894
  24-  1s -15124.9879  2s  -2039.4469  2p  -1814.0194  3s   -308.9188  3p   -234.8153
       3d   -111.6774
  25-  1s -15125.0092  2s  -2039.4679  2p  -1814.0404  3s   -308.9388  3p   -234.8353
       3d   -111.6974
  26-  1s -15124.7108  2s  -2039.1634  2p  -1813.7363  3s   -308.6311  3p   -234.5273
       3d   -111.3887
  27-  1s -15124.9564  2s  -2039.4158  2p  -1813.9882  3s   -308.8886  3p   -234.7851
       3d   -111.6473
  28-  1s -15124.8921  2s  -2039.3405  2p  -1813.9141  3s   -308.7990  3p   -234.6949
       3d   -111.5562
  29-  1s -15124.8921  2s  -2039.3405  2p  -1813.9141  3s   -308.7990  3p   -234.6949
       3d   -111.5562
  30-  1s -15124.9564  2s  -2039.4158  2p  -1813.9882  3s   -308.8886  3p   -234.7851
       3d   -111.6473
  31-  1s -15124.7108  2s  -2039.1634  2p  -1813.7363  3s   -308.6311  3p   -234.5273
       3d   -111.3887
  32-  1s -15125.0092  2s  -2039.4679  2p  -1814.0404  3s   -308.9388  3p   -234.8353
       3d   -111.6974
  33-  1s -16029.1010  2s  -2188.0928  2p  -1950.2008  3s   -342.9587  3p   -264.3963
       3d   -134.1633
  34-  1s -16028.7333  2s  -2187.7326  2p  -1949.8397  3s   -342.6079  3p   -264.0457
       3d   -133.8130
  35-  1s -16028.7333  2s  -2187.7326  2p  -1949.8397  3s   -342.6079  3p   -264.0457
       3d   -133.8130
  36-  1s -16029.1010  2s  -2188.0928  2p  -1950.2008  3s   -342.9587  3p   -264.3963
       3d   -134.1633
  37-  1s -16028.6159  2s  -2187.6115  2p  -1949.7191  3s   -342.4774  3p   -263.9150
       3d   -133.6823
  38-  1s -16028.3969  2s  -2187.3942  2p  -1949.5014  3s   -342.2712  3p   -263.7090
       3d   -133.4760
  39-  1s -16028.3969  2s  -2187.3942  2p  -1949.5014  3s   -342.2712  3p   -263.7090
       3d   -133.4760
  40-  1s -16028.6159  2s  -2187.6115  2p  -1949.7191  3s   -342.4774  3p   -263.9150
       3d   -133.6823
  41-  1s -16028.7651  2s  -2187.7649  2p  -1949.8720  3s   -342.6392  3p   -264.0770
       3d   -133.8444
  42-  1s -16029.1098  2s  -2188.1027  2p  -1950.2107  3s   -342.9684  3p   -264.4061
       3d   -134.1733
  43-  1s -16029.1098  2s  -2188.1027  2p  -1950.2107  3s   -342.9684  3p   -264.4061
       3d   -134.1733
  44-  1s -16028.7651  2s  -2187.7649  2p  -1949.8720  3s   -342.6392  3p   -264.0770
       3d   -133.8444
  45-  1s -16028.8814  2s  -2187.8840  2p  -1949.9911  3s   -342.7568  3p   -264.1948
       3d   -133.9625
  46-  1s -16028.5761  2s  -2187.5703  2p  -1949.6782  3s   -342.4345  3p   -263.8721
       3d   -133.6394
  47-  1s -16028.5761  2s  -2187.5703  2p  -1949.6782  3s   -342.4345  3p   -263.8721
       3d   -133.6394
  48-  1s -16028.8814  2s  -2187.8840  2p  -1949.9911  3s   -342.7568  3p   -264.1948
       3d   -133.9625
```

A level's depth is the Fermi level less its own energy:

| Site | Shell | Depth in r²SCAN (eV) | Depth in LAK (eV) |
| --- | --- | --- | --- |
| N1 | 1s | 385.968 | 386.274 |
| N2 | 1s | 389.585 | 390.114 |
| N3 | 1s | 386.107 | 386.378 |
| N4 | 1s | 389.568 | 390.093 |
| As1 | 3d | 41.602 | 43.805 |
| As2 | 3d | 41.711 | 43.888 |
| As3 | 3d | 41.653 | 43.839 |
| As4 | 3d | 41.529 | 43.739 |
| Rb1 | 3d | 111.095 | 114.113 |
| Rb2 | 3d | 110.736 | 113.825 |
| Rb3 | 3d | 111.146 | 114.162 |
| Rb4 | 3d | 111.059 | 114.145 |
| Rb5 | 3d | 111.116 | 114.133 |
| Rb6 | 3d | 110.749 | 113.824 |
| Rb7 | 3d | 111.066 | 114.083 |
| Rb8 | 3d | 110.869 | 113.992 |
| Sr1 | 3d | 133.281 | 136.599 |
| Sr2 | 3d | 132.879 | 136.248 |
| Sr3 | 3d | 132.732 | 136.118 |
| Sr4 | 3d | 132.563 | 135.911 |
| Sr5 | 3d | 132.924 | 136.280 |
| Sr6 | 3d | 133.307 | 136.609 |
| Sr7 | 3d | 133.126 | 136.398 |
| Sr8 | 3d | 132.720 | 136.075 |

Its holes are made in a supercell of 96 atoms, in which a hole's images lie at least 15.3 Å away. It has no gap, so the electron stays in the cell, at the Fermi level.

The hole in N3 gave nothing, since it ran out of memory.

A hole in N4's 1s shell, on a 2×2×2 mesh. The settings with the hole are below, and then the last cycles without it and with it.

```
ENCUT = 450
LREAL = Auto
NBANDS = 396
ISMEAR = 0
SIGMA = 0.1
METAGGA = R2SCAN
ICORELEVEL = 2
CLNT = 1
CLN = 1
CLL = 0
CLZ = 1
NELECT = 705.0

       N       E                     dE             d eps       ncg     rms          rms(c)
DAV:  13    -0.137234550204E+04    0.15926E-04   -0.14108E-03  5775   0.448E-02    0.771E-02
DAV:  14    -0.137234555700E+04   -0.54953E-04   -0.40046E-04  5700   0.242E-02
   1 F= -.13723456E+04 E0= -.13722763E+04  d E =-.138442E+00
the core state eigenenergies are
   1-  1s   -388.8755

       N       E                     dE             d eps       ncg     rms          rms(c)
DAV:  17    -0.145485297712E+04    0.24874E-03   -0.88607E-04  5670   0.348E-02    0.655E-02
DAV:  18    -0.145485296832E+04    0.87968E-05   -0.11624E-04  4860   0.180E-02
   1 F= -.14548530E+04 E0= -.14547806E+04  d E =-.144813E+00
```

VASP's list of core levels for the supercell without the hole has it at -388.8755 eV, and that run has its Fermi level at 0.7140 eV. So the hole adds (-1454.781) − (-1372.276) + (-388.875) − (0.714) = -472.094 eV to the level's depth.

A hole in As3's 3d shell, on a 2×2×2 mesh. The settings with the hole are below, and then the last cycles without it and with it.

```
ENCUT = 450
LREAL = Auto
NBANDS = 396
ISMEAR = 0
SIGMA = 0.1
METAGGA = R2SCAN
ICORELEVEL = 2
CLNT = 2
CLN = 3
CLL = 2
CLZ = 1
NELECT = 705.0

       N       E                     dE             d eps       ncg     rms          rms(c)
DAV:  14    -0.137232630190E+04    0.33101E-03   -0.10191E-03  5264   0.399E-02    0.965E-02
DAV:  15    -0.137232632459E+04   -0.22698E-04   -0.58311E-04  4928   0.257E-02
   1 F= -.13723263E+04 E0= -.13722571E+04  d E =-.138394E+00
the core state eigenenergies are
  17-  1s -11783.1587  2s  -1503.7553  2p  -1322.0695  3s   -193.4193  3p   -136.0024
       3d    -40.9832

       N       E                     dE             d eps       ncg     rms          rms(c)
DAV:  14    -0.140139390021E+04   -0.19726E-04   -0.17523E-03  6912   0.731E-02    0.101E-01
DAV:  15    -0.140139396658E+04   -0.66369E-04   -0.74048E-04  6088   0.343E-02
   1 F= -.14013940E+04 E0= -.14013154E+04  d E =-.157103E+00
```

VASP's list of core levels for the supercell without the hole has it at -40.9832 eV, and that run has its Fermi level at 0.7105 eV. So the hole adds (-1401.315) − (-1372.257) + (-40.983) − (0.711) = -70.752 eV to the level's depth.

A hole in Rb4's 3d shell, on a 2×2×2 mesh. The settings with the hole are below, and then the last cycles without it and with it.

```
ENCUT = 450
LREAL = Auto
NBANDS = 397
ISMEAR = 0
SIGMA = 0.1
NELECT = 707.0
METAGGA = R2SCAN
ICORELEVEL = 2
CLNT = 3
CLN = 3
CLL = 2
CLZ = 1

       N       E                     dE             d eps       ncg     rms          rms(c)
DAV:  14    -0.137459352659E+04   -0.20437E-03   -0.78669E-04  5752   0.333E-02    0.895E-02
DAV:  15    -0.137459350966E+04    0.16924E-04   -0.30582E-04  4056   0.178E-02
   1 F= -.13745935E+04 E0= -.13745243E+04  d E =-.138423E+00
the core state eigenenergies are
  33-  1s -15110.8657  2s  -2032.9349  2p  -1806.6240  3s   -306.8040  3p   -232.9390
       3d   -110.3596

       N       E                     dE             d eps       ncg     rms          rms(c)
DAV:  16    -0.147456740610E+04   -0.10091E-03   -0.85075E-04  6408   0.459E-02    0.803E-01
DAV:  17    -0.147456741990E+04   -0.13800E-04   -0.26471E-04  5232   0.299E-02
   1 F= -.14745674E+04 E0= -.14744859E+04  d E =-.163090E+00
```

VASP's list of core levels for the supercell without the hole has it at -110.3596 eV, and that run has its Fermi level at 0.7491 eV. So the hole adds (-1474.486) − (-1374.524) + (-110.360) − (0.749) = -211.070 eV to the level's depth.

A hole in Rb7's 3d shell, on a 2×2×2 mesh. The settings with the hole are below, and then the last cycles without it and with it.

```
ENCUT = 450
LREAL = Auto
NBANDS = 397
ISMEAR = 0
SIGMA = 0.1
NELECT = 707.0
METAGGA = R2SCAN
ICORELEVEL = 2
CLNT = 3
CLN = 3
CLL = 2
CLZ = 1

       N       E                     dE             d eps       ncg     rms          rms(c)
DAV:  15    -0.137459561095E+04    0.40654E-04   -0.17480E-03  5312   0.343E-02    0.864E-02
DAV:  16    -0.137459565632E+04   -0.45374E-04   -0.29383E-04  5016   0.219E-02
   1 F= -.13745957E+04 E0= -.13745265E+04  d E =-.138388E+00
the core state eigenenergies are
  33-  1s -15110.8776  2s  -2032.9543  2p  -1806.6426  3s   -306.8325  3p   -232.9678
       3d   -110.3889

       N       E                     dE             d eps       ncg     rms          rms(c)
DAV:  16    -0.147455478826E+04   -0.97302E-04   -0.67408E-04  6576   0.386E-02    0.626E-01
DAV:  17    -0.147455481319E+04   -0.24937E-04   -0.34997E-04  5336   0.241E-02
   1 F= -.14745548E+04 E0= -.14744693E+04  d E =-.171006E+00
```

VASP's list of core levels for the supercell without the hole has it at -110.3889 eV, and that run has its Fermi level at 0.7494 eV. So the hole adds (-1474.469) − (-1374.526) + (-110.389) − (0.749) = -211.081 eV to the level's depth.

A hole in Sr2's 3d shell, on a 2×2×2 mesh. The settings with the hole are below, and then the last cycles without it and with it.

```
ENCUT = 450
LREAL = Auto
NBANDS = 396
ISMEAR = 0
SIGMA = 0.1
METAGGA = R2SCAN
ICORELEVEL = 2
CLNT = 4
CLN = 3
CLL = 2
CLZ = 1
NELECT = 705.0

       N       E                     dE             d eps       ncg     rms          rms(c)
DAV:  14    -0.137705002708E+04   -0.22544E-03   -0.55900E-04  5192   0.327E-02    0.939E-02
DAV:  15    -0.137705001095E+04    0.16127E-04   -0.23994E-04  4088   0.191E-02
   1 F= -.13770500E+04 E0= -.13769808E+04  d E =-.138408E+00
the core state eigenenergies are
  65-  1s -16013.9156  2s  -2180.7838  2p  -1941.9816  3s   -340.2690  3p   -261.9205
       3d   -132.1753

       N       E                     dE             d eps       ncg     rms          rms(c)
DAV:  14    -0.149923959359E+04    0.33325E-03   -0.27572E-03  6768   0.599E-02    0.193E-01
DAV:  15    -0.149923957436E+04    0.19222E-04   -0.76520E-04  6064   0.331E-02
   1 F= -.14992396E+04 E0= -.14991594E+04  d E =-.160296E+00
```

VASP's list of core levels for the supercell without the hole has it at -132.1753 eV, and that run has its Fermi level at 0.7239 eV. So the hole adds (-1499.159) − (-1376.981) + (-132.175) − (0.724) = -255.078 eV to the level's depth.

A hole in Sr3's 3d shell, on a 2×2×2 mesh. The settings with the hole are below, and then the last cycles without it and with it.

```
ENCUT = 450
LREAL = Auto
NBANDS = 396
ISMEAR = 0
SIGMA = 0.1
METAGGA = R2SCAN
ICORELEVEL = 2
CLNT = 4
CLN = 3
CLL = 2
CLZ = 1
NELECT = 705.0

       N       E                     dE             d eps       ncg     rms          rms(c)
DAV:  14    -0.137704781011E+04    0.67689E-03   -0.15105E-03  6016   0.527E-02    0.172E-01
DAV:  15    -0.137704777457E+04    0.35542E-04   -0.95769E-04  5856   0.314E-02
   1 F= -.13770478E+04 E0= -.13769784E+04  d E =-.138748E+00
the core state eigenenergies are
  65-  1s -16013.7812  2s  -2180.6448  2p  -1941.8433  3s   -340.1202  3p   -261.7715
       3d   -132.0263

       N       E                     dE             d eps       ncg     rms          rms(c)
DAV:  14    -0.149933009526E+04    0.58617E-03   -0.29364E-03  6640   0.550E-02    0.151E-01
DAV:  15    -0.149933014594E+04   -0.50681E-04   -0.37788E-04  5120   0.260E-02
   1 F= -.14993301E+04 E0= -.14992511E+04  d E =-.158102E+00
```

VASP's list of core levels for the supercell without the hole has it at -132.0263 eV, and that run has its Fermi level at 0.7239 eV. So the hole adds (-1499.251) − (-1376.978) + (-132.026) − (0.724) = -255.023 eV to the level's depth.

A site of N has no hole and is too unlike any that has, so N's line isn't given.

| Site | Depth (eV) | Hole taken from | What it adds (eV) | Sum (eV) |
| --- | --- | --- | --- | --- |
| As1 | 41.602 | As3 | -70.752 | -29.150 |
| As2 | 41.711 | As3 | -70.752 | -29.041 |
| As3 | 41.653 | As3 | -70.752 | -29.100 |
| As4 | 41.529 | As3 | -70.752 | -29.223 |
| Rb1 | 111.095 | Rb7 | -211.081 | -99.986 |
| Rb2 | 110.736 | Rb4 | -211.070 | -100.334 |
| Rb3 | 111.146 | Rb7 | -211.081 | -99.935 |
| Rb4 | 111.059 | Rb4 | -211.070 | -100.011 |
| Rb5 | 111.116 | Rb7 | -211.081 | -99.965 |
| Rb6 | 110.749 | Rb4 | -211.070 | -100.321 |
| Rb7 | 111.066 | Rb7 | -211.081 | -100.016 |
| Rb8 | 110.869 | Rb4 | -211.070 | -100.201 |
| Sr1 | 133.281 | Sr2 | -255.078 | -121.797 |
| Sr2 | 132.879 | Sr2 | -255.078 | -122.199 |
| Sr3 | 132.732 | Sr3 | -255.023 | -122.291 |
| Sr4 | 132.563 | Sr2 | -255.078 | -122.515 |
| Sr5 | 132.924 | Sr2 | -255.078 | -122.154 |
| Sr6 | 133.307 | Sr2 | -255.078 | -121.771 |
| Sr7 | 133.126 | Sr2 | -255.078 | -121.952 |
| Sr8 | 132.720 | Sr3 | -255.023 | -122.303 |

### RbSrAs, a competing phase

Within 0.02 Å its space group is Pnma, and its cell of 12 atoms has these vectors in Å, which fix x, y and z: a₁ = (0.0000, -5.2575, 0.0000); a₂ = (-8.9522, 0.0000, 0.0000); a₃ = (0.0000, 0.0000, -8.9429). Each atom's number in VASP's tables for this cell (a supercell has its own), its site and its fractional coordinates are:

```
  1 As1   0.75000 0.69989 0.89807
  2 As1   0.75000 0.19989 0.60193
  3 As1   0.25000 0.80011 0.39807
  4 As1   0.25000 0.30011 0.10193
  5 Rb1   0.25000 0.01290 0.83272
  6 Rb1   0.25000 0.51290 0.66728
  7 Rb1   0.75000 0.48710 0.33272
  8 Rb1   0.75000 0.98710 0.16728
  9 Sr1   0.75000 0.35070 0.91654
 10 Sr1   0.75000 0.85070 0.58346
 11 Sr1   0.25000 0.14930 0.41654
 12 Sr1   0.25000 0.64930 0.08346
```

| Site | Atoms in the cell | Neighbours (within 1.2 times either atom's nearest, as they are or scaled by covalent radii, with no atom but hydrogen between; a cation among anions lists only those) |
| --- | --- | --- |
| As1 | 4 | 4 Sr at 3.12–3.14 Å; 5 Rb at 3.52–3.89 Å |
| Rb1 | 4 | 5 As at 3.52–3.89 Å |
| Sr1 | 4 | 4 As at 3.12–3.14 Å |

The ground state in r²SCAN, on a 5×3×3 mesh, where the highest filled level is at 2.2451 and the lowest empty one at 3.9571 eV. Its core levels, by atom, are:

```
       N       E                     dE             d eps       ncg     rms          rms(c)
DAV:   8    -0.214571540900E+03   -0.10350E-06   -0.38794E-06  1240   0.859E-03
   1 F= -.21457154E+03 E0= -.21457154E+03  d E =-.220820E-18

the core state eigenenergies are
   1-  1s -11780.4633  2s  -1501.0630  2p  -1319.3767  3s   -190.7308  3p   -133.3138
       3d    -38.2952
   2-  1s -11780.4633  2s  -1501.0630  2p  -1319.3767  3s   -190.7308  3p   -133.3138
       3d    -38.2952
   3-  1s -11780.4633  2s  -1501.0630  2p  -1319.3767  3s   -190.7308  3p   -133.3138
       3d    -38.2952
   4-  1s -11780.4633  2s  -1501.0630  2p  -1319.3767  3s   -190.7308  3p   -133.3138
       3d    -38.2952
   5-  1s -15107.6675  2s  -2029.7424  2p  -1803.4306  3s   -303.6271  3p   -229.7624
       3d   -107.1832
   6-  1s -15107.6675  2s  -2029.7424  2p  -1803.4306  3s   -303.6271  3p   -229.7624
       3d   -107.1832
   7-  1s -15107.6675  2s  -2029.7424  2p  -1803.4306  3s   -303.6271  3p   -229.7624
       3d   -107.1832
   8-  1s -15107.6675  2s  -2029.7424  2p  -1803.4306  3s   -303.6271  3p   -229.7624
       3d   -107.1832
   9-  1s -16012.1288  2s  -2178.9940  2p  -1940.1928  3s   -338.4600  3p   -260.1112
       3d   -130.3666
  10-  1s -16012.1288  2s  -2178.9940  2p  -1940.1928  3s   -338.4600  3p   -260.1112
       3d   -130.3666
  11-  1s -16012.1288  2s  -2178.9940  2p  -1940.1928  3s   -338.4600  3p   -260.1112
       3d   -130.3666
  12-  1s -16012.1288  2s  -2178.9940  2p  -1940.1928  3s   -338.4600  3p   -260.1112
       3d   -130.3666
```

The ground state in LAK, on a 5×3×3 mesh, where the highest filled level is at 2.3607 and the lowest empty one at 4.2362 eV. Its core levels, by atom, are:

```
       N       E                     dE             d eps       ncg     rms          rms(c)
DAV:  17     0.172058378360E+03    0.22824E-05   -0.48161E-06  1140   0.129E-02
   1 F= 0.17205838E+03 E0= 0.17205838E+03  d E =-.351597E-21

the core state eigenenergies are
   1-  1s -11794.0806  2s  -1507.8635  2p  -1326.9881  3s   -193.9632  3p   -136.2300
       3d    -40.3772
   2-  1s -11794.0806  2s  -1507.8635  2p  -1326.9881  3s   -193.9632  3p   -136.2300
       3d    -40.3772
   3-  1s -11794.0806  2s  -1507.8635  2p  -1326.9881  3s   -193.9632  3p   -136.2300
       3d    -40.3772
   4-  1s -11794.0806  2s  -1507.8635  2p  -1326.9881  3s   -193.9632  3p   -136.2300
       3d    -40.3772
   5-  1s -15123.4835  2s  -2037.9423  2p  -1812.5143  3s   -307.4225  3p   -233.3190
       3d   -110.1807
   6-  1s -15123.4835  2s  -2037.9423  2p  -1812.5143  3s   -307.4225  3p   -233.3190
       3d   -110.1807
   7-  1s -15123.4835  2s  -2037.9423  2p  -1812.5143  3s   -307.4225  3p   -233.3190
       3d   -110.1807
   8-  1s -15123.4835  2s  -2037.9423  2p  -1812.5143  3s   -307.4225  3p   -233.3190
       3d   -110.1807
   9-  1s -16028.4983  2s  -2187.4948  2p  -1949.6030  3s   -342.3522  3p   -263.7899
       3d   -133.5578
  10-  1s -16028.4983  2s  -2187.4948  2p  -1949.6030  3s   -342.3522  3p   -263.7899
       3d   -133.5578
  11-  1s -16028.4983  2s  -2187.4948  2p  -1949.6030  3s   -342.3522  3p   -263.7899
       3d   -133.5578
  12-  1s -16028.4983  2s  -2187.4948  2p  -1949.6030  3s   -342.3522  3p   -263.7899
       3d   -133.5578
```

A level's depth is the highest filled level less its own energy:

| Site | Shell | Depth in r²SCAN (eV) | Depth in LAK (eV) |
| --- | --- | --- | --- |
| As1 | 3d | 40.540 | 42.738 |
| Rb1 | 3d | 109.428 | 112.541 |
| Sr1 | 3d | 132.612 | 135.918 |

Its holes are made in a supercell of 24 atoms, in which a hole's images lie at least 10.4 Å away. The electron leaves the cell, whose charge a uniform background cancels.

The charge's images are screened by the electrons' permittivity, which r²SCAN gives, for independent particles and at zero frequency, as:

```
  frequency dependent      REAL DIELECTRIC FUNCTION (independent particle, no local field effects) density-density
     E(ev)        X           Y           Z          XY          YZ          ZX
  --------------------------------------------------------------------------------------------------------------
    0.000000    6.336362    6.118968    6.197855    0.000000   -0.000000    0.000000
```

With it, Ewald's sum for a point charge in this supercell gives 0.354 eV, which the images have taken off the hole's energy and is added back.

A hole in As1's 3d shell, on a 3×3×3 mesh. The settings with the hole are below, and then the last cycles without it and with it.

```
ENCUT = 450
LREAL = Auto
NBANDS = 96
ISMEAR = 0
SIGMA = 0.03
METAGGA = R2SCAN
ICORELEVEL = 2
CLNT = 1
CLN = 3
CLL = 2
CLZ = 1
NELECT = 176.0

       N       E                     dE             d eps       ncg     rms          rms(c)
DAV:   6    -0.373116231200E+03   -0.45583E-04   -0.95088E-05  1536   0.344E-02    0.331E-02
DAV:   7    -0.373116238375E+03   -0.71751E-05   -0.12618E-05  1200   0.127E-02
   1 F= -.37311624E+03 E0= -.37311624E+03  d E =-.742175E-27
the core state eigenenergies are
   1-  1s -11782.3850  2s  -1502.9850  2p  -1321.2986  3s   -192.6535  3p   -135.2366
       3d    -40.2181

       N       E                     dE             d eps       ncg     rms          rms(c)
DAV:  12    -0.403641495154E+03   -0.45496E-04   -0.30938E-04  1840   0.433E-02    0.260E-02
DAV:  13    -0.403641492529E+03    0.26242E-05   -0.13310E-04  1576   0.240E-02
   1 F= -.40364149E+03 E0= -.40364149E+03  d E =-.783872E-15
```

VASP's list of core levels for the supercell without the hole has it at -40.2181 eV. So the hole adds (-403.641) − (-373.116) + (-40.218) + 0.354 = -70.389 eV to the level's depth.

A hole in Rb1's 3d shell, on a 3×3×3 mesh. The settings with the hole are below, and then the last cycles without it and with it.

```
ENCUT = 450
LREAL = Auto
NBANDS = 97
ISMEAR = 0
SIGMA = 0.03
NELECT = 178.0
METAGGA = R2SCAN
ICORELEVEL = 2
CLNT = 2
CLN = 3
CLL = 2
CLZ = 1

       N       E                     dE             d eps       ncg     rms          rms(c)
DAV:   7    -0.375392336307E+03   -0.24530E-04   -0.98668E-05  1736   0.365E-02    0.290E-02
DAV:   8    -0.375392337389E+03   -0.10826E-05   -0.23476E-05  1216   0.146E-02
   1 F= -.37539234E+03 E0= -.37539234E+03  d E =-.153642E-29
the core state eigenenergies are
   9-  1s -15109.4132  2s  -2031.4883  2p  -1805.1764  3s   -305.3733  3p   -231.5086
       3d   -108.9293

       N       E                     dE             d eps       ncg     rms          rms(c)
DAV:  12    -0.477522061979E+03    0.23889E-03   -0.17821E-03  2360   0.739E-02    0.292E-01
DAV:  13    -0.477522074374E+03   -0.12395E-04   -0.23098E-04  2000   0.332E-02
   1 F= -.47752207E+03 E0= -.47752207E+03  d E =-.538250E-23
```

VASP's list of core levels for the supercell without the hole has it at -108.9293 eV. So the hole adds (-477.522) − (-375.392) + (-108.929) + 0.354 = -210.705 eV to the level's depth.

A hole in Sr1's 3d shell, on a 3×3×3 mesh. The settings with the hole are below, and then the last cycles without it and with it.

```
ENCUT = 450
LREAL = Auto
NBANDS = 96
ISMEAR = 0
SIGMA = 0.03
METAGGA = R2SCAN
ICORELEVEL = 2
CLNT = 3
CLN = 3
CLL = 2
CLZ = 1
NELECT = 176.0

       N       E                     dE             d eps       ncg     rms          rms(c)
DAV:   6    -0.377828793451E+03   -0.33647E-04   -0.85559E-05  1504   0.285E-02    0.794E-02
DAV:   7    -0.377828809538E+03   -0.16087E-04   -0.40202E-05  1200   0.232E-02
   1 F= -.37782881E+03 E0= -.37782881E+03  d E =-.115355E-28
the core state eigenenergies are
  17-  1s -16013.9979  2s  -2180.8621  2p  -1942.0610  3s   -340.3267  3p   -261.9779
       3d   -132.2333

       N       E                     dE             d eps       ncg     rms          rms(c)
DAV:  12    -0.500680858744E+03   -0.26166E-04   -0.30056E-04  2168   0.593E-02    0.380E-02
DAV:  13    -0.500680854689E+03    0.40548E-05   -0.12979E-04  1528   0.258E-02
   1 F= -.50068085E+03 E0= -.50068085E+03  d E =-.206320E-35
```

VASP's list of core levels for the supercell without the hole has it at -132.2333 eV. So the hole adds (-500.681) − (-377.829) + (-132.233) + 0.354 = -254.731 eV to the level's depth.

| Site | Depth (eV) | Hole taken from | What it adds (eV) | Sum (eV) |
| --- | --- | --- | --- | --- |
| As1 | 40.540 | As1 | -70.389 | -29.849 |
| Rb1 | 109.428 | Rb1 | -210.705 | -101.277 |
| Sr1 | 132.612 | Sr1 | -254.731 | -122.120 |

### Sr3AsN, a competing phase

Within 0.02 Å its space group is Pnma, and its cell of 20 atoms has these vectors in Å, which fix x, y and z: a₁ = (0.0000, 0.0000, 7.1193); a₂ = (7.2099, 0.0000, 0.0000); a₃ = (0.0000, 10.1493, 0.0000). Each atom's number in VASP's tables for this cell (a supercell has its own), its site and its fractional coordinates are:

```
  1 N1    0.00000 0.00000 0.00000
  2 N1    0.50000 0.50000 0.50000
  3 N1    0.50000 0.50000 0.00000
  4 N1    0.00000 0.00000 0.50000
  5 As1   0.50759 0.96301 0.25000
  6 As1   0.99241 0.46301 0.25000
  7 As1   0.00759 0.53699 0.75000
  8 As1   0.49241 0.03699 0.75000
  9 Sr1   0.56324 0.48384 0.75000
 10 Sr1   0.93676 0.98384 0.75000
 11 Sr1   0.06324 0.01616 0.25000
 12 Sr1   0.43676 0.51616 0.25000
 13 Sr2   0.20830 0.29129 0.53349
 14 Sr2   0.29170 0.79129 0.96651
 15 Sr2   0.70830 0.20871 0.46651
 16 Sr2   0.79170 0.70871 0.03349
 17 Sr2   0.79170 0.70871 0.46651
 18 Sr2   0.70830 0.20871 0.03349
 19 Sr2   0.29170 0.79129 0.53349
 20 Sr2   0.20830 0.29129 0.96651
```

| Site | Atoms in the cell | Neighbours (within 1.2 times either atom's nearest, as they are or scaled by covalent radii, with no atom but hydrogen between; a cation among anions lists only those) |
| --- | --- | --- |
| N1 | 4 | 6 Sr at 2.58–2.59 Å |
| As1 | 4 | 8 Sr at 3.16–3.50 Å |
| Sr1 | 4 | 2 N at 2.58 Å; 2 As at 3.19–3.26 Å |
| Sr2 | 8 | 2 N at 2.59–2.59 Å; 3 As at 3.16–3.50 Å |

The ground state in r²SCAN, on a 3×3×3 mesh, where the highest filled level is at 4.1294 and the lowest empty one at 5.2733 eV. Its core levels, by atom, are:

```
       N       E                     dE             d eps       ncg     rms          rms(c)
DAV:   9    -0.355472766440E+03    0.89272E-06   -0.75111E-06  1212   0.796E-03
   1 F= -.35547277E+03 E0= -.35547277E+03  d E =-.292537E-21

the core state eigenenergies are
   1-  1s   -381.3340
   2-  1s   -381.3340
   3-  1s   -381.3340
   4-  1s   -381.3340
   5-  1s -11779.7293  2s  -1500.3199  2p  -1318.6347  3s   -189.9734  3p   -132.5558
       3d    -37.5342
   6-  1s -11779.7293  2s  -1500.3199  2p  -1318.6347  3s   -189.9734  3p   -132.5558
       3d    -37.5342
   7-  1s -11779.7293  2s  -1500.3199  2p  -1318.6347  3s   -189.9734  3p   -132.5558
       3d    -37.5342
   8-  1s -11779.7293  2s  -1500.3199  2p  -1318.6347  3s   -189.9734  3p   -132.5558
       3d    -37.5342
   9-  1s -16010.1349  2s  -2177.0095  2p  -1938.2066  3s   -336.5004  3p   -258.1521
       3d   -128.4072
  10-  1s -16010.1349  2s  -2177.0095  2p  -1938.2066  3s   -336.5004  3p   -258.1521
       3d   -128.4072
  11-  1s -16010.1349  2s  -2177.0095  2p  -1938.2066  3s   -336.5004  3p   -258.1521
       3d   -128.4072
  12-  1s -16010.1349  2s  -2177.0095  2p  -1938.2066  3s   -336.5004  3p   -258.1521
       3d   -128.4072
  13-  1s -16010.1707  2s  -2177.0449  2p  -1938.2421  3s   -336.5342  3p   -258.1859
       3d   -128.4410
  14-  1s -16010.1707  2s  -2177.0449  2p  -1938.2421  3s   -336.5342  3p   -258.1859
       3d   -128.4410
  15-  1s -16010.1707  2s  -2177.0449  2p  -1938.2421  3s   -336.5342  3p   -258.1859
       3d   -128.4410
  16-  1s -16010.1707  2s  -2177.0449  2p  -1938.2421  3s   -336.5342  3p   -258.1859
       3d   -128.4410
  17-  1s -16010.1707  2s  -2177.0449  2p  -1938.2421  3s   -336.5342  3p   -258.1859
       3d   -128.4410
  18-  1s -16010.1707  2s  -2177.0449  2p  -1938.2421  3s   -336.5342  3p   -258.1859
       3d   -128.4410
  19-  1s -16010.1707  2s  -2177.0449  2p  -1938.2421  3s   -336.5342  3p   -258.1859
       3d   -128.4410
  20-  1s -16010.1707  2s  -2177.0449  2p  -1938.2421  3s   -336.5342  3p   -258.1859
       3d   -128.4410
```

The ground state in LAK, on a 3×3×3 mesh, where the highest filled level is at 4.3795 and the lowest empty one at 5.4858 eV. Its core levels, by atom, are:

```
       N       E                     dE             d eps       ncg     rms          rms(c)
DAV:  15     0.180960085244E+03    0.49725E-06   -0.56638E-07  1000   0.626E-03
   1 F= 0.18096009E+03 E0= 0.18096009E+03  d E =-.425407E-16

the core state eigenenergies are
   1-  1s   -381.4668
   2-  1s   -381.4668
   3-  1s   -381.4668
   4-  1s   -381.4668
   5-  1s -11793.3204  2s  -1507.0964  2p  -1326.2219  3s   -193.1851  3p   -135.4514
       3d    -39.5947
   6-  1s -11793.3204  2s  -1507.0964  2p  -1326.2219  3s   -193.1851  3p   -135.4514
       3d    -39.5947
   7-  1s -11793.3204  2s  -1507.0964  2p  -1326.2219  3s   -193.1851  3p   -135.4514
       3d    -39.5947
   8-  1s -11793.3204  2s  -1507.0964  2p  -1326.2219  3s   -193.1851  3p   -135.4514
       3d    -39.5947
   9-  1s -16026.5286  2s  -2185.5328  2p  -1947.6394  3s   -340.4125  3p   -261.8505
       3d   -131.6181
  10-  1s -16026.5286  2s  -2185.5328  2p  -1947.6394  3s   -340.4125  3p   -261.8505
       3d   -131.6181
  11-  1s -16026.5286  2s  -2185.5328  2p  -1947.6394  3s   -340.4125  3p   -261.8505
       3d   -131.6181
  12-  1s -16026.5286  2s  -2185.5328  2p  -1947.6394  3s   -340.4125  3p   -261.8505
       3d   -131.6181
  13-  1s -16026.5619  2s  -2185.5656  2p  -1947.6723  3s   -340.4437  3p   -261.8816
       3d   -131.6492
  14-  1s -16026.5619  2s  -2185.5656  2p  -1947.6723  3s   -340.4437  3p   -261.8816
       3d   -131.6492
  15-  1s -16026.5619  2s  -2185.5656  2p  -1947.6723  3s   -340.4437  3p   -261.8816
       3d   -131.6492
  16-  1s -16026.5619  2s  -2185.5656  2p  -1947.6723  3s   -340.4437  3p   -261.8816
       3d   -131.6492
  17-  1s -16026.5619  2s  -2185.5656  2p  -1947.6723  3s   -340.4437  3p   -261.8816
       3d   -131.6492
  18-  1s -16026.5619  2s  -2185.5656  2p  -1947.6723  3s   -340.4437  3p   -261.8816
       3d   -131.6492
  19-  1s -16026.5619  2s  -2185.5656  2p  -1947.6723  3s   -340.4437  3p   -261.8816
       3d   -131.6492
  20-  1s -16026.5619  2s  -2185.5656  2p  -1947.6723  3s   -340.4437  3p   -261.8816
       3d   -131.6492
```

A level's depth is the highest filled level less its own energy:

| Site | Shell | Depth in r²SCAN (eV) | Depth in LAK (eV) |
| --- | --- | --- | --- |
| N1 | 1s | 385.463 | 385.846 |
| As1 | 3d | 41.664 | 43.974 |
| Sr1 | 3d | 132.537 | 135.998 |
| Sr2 | 3d | 132.570 | 136.029 |

Its holes are made in a supercell of 40 atoms, in which a hole's images lie at least 10.1 Å away. The electron leaves the cell, whose charge a uniform background cancels.

The charge's images are screened by the electrons' permittivity, which r²SCAN gives, for independent particles and at zero frequency, as:

```
  frequency dependent      REAL DIELECTRIC FUNCTION (independent particle, no local field effects) density-density
     E(ev)        X           Y           Z          XY          YZ          ZX
  --------------------------------------------------------------------------------------------------------------
    0.000000    7.375028    7.249918    7.157749    0.000000    0.000000    0.000000
```

With it, Ewald's sum for a point charge in this supercell gives 0.280 eV, which the images have taken off the hole's energy and is added back.

A hole in N1's 1s shell, on a 3×3×2 mesh. The settings with the hole are below, and then the last cycles without it and with it.

```
ENCUT = 450
LREAL = Auto
NBANDS = 168
ISMEAR = 0
SIGMA = 0.03
METAGGA = R2SCAN
ICORELEVEL = 2
CLNT = 1
CLN = 1
CLL = 0
CLZ = 1
NELECT = 320.0

       N       E                     dE             d eps       ncg     rms          rms(c)
DAV:   7    -0.597398893768E+03   -0.38457E-04   -0.11628E-03  3096   0.655E-02    0.784E-02
DAV:   8    -0.597398886703E+03    0.70653E-05   -0.26104E-04  3064   0.458E-02
   1 F= -.59739889E+03 E0= -.59739889E+03  d E =-.123897E-22
the core state eigenenergies are
   1-  1s   -382.6540

       N       E                     dE             d eps       ncg     rms          rms(c)
DAV:  12    -0.686259203930E+03    0.35915E-04   -0.55186E-04  2808   0.463E-02    0.559E-02
DAV:  13    -0.686259201769E+03    0.21615E-05   -0.11248E-04  2512   0.269E-02
   1 F= -.68625920E+03 E0= -.68625920E+03  d E =-.195437E-24
```

VASP's list of core levels for the supercell without the hole has it at -382.6540 eV. So the hole adds (-686.259) − (-597.399) + (-382.654) + 0.280 = -471.234 eV to the level's depth.

A hole in As1's 3d shell, on a 3×3×2 mesh. The settings with the hole are below, and then the last cycles without it and with it.

```
ENCUT = 450
LREAL = Auto
NBANDS = 168
ISMEAR = 0
SIGMA = 0.03
METAGGA = R2SCAN
ICORELEVEL = 2
CLNT = 2
CLN = 3
CLL = 2
CLZ = 1
NELECT = 320.0

       N       E                     dE             d eps       ncg     rms          rms(c)
DAV:   7    -0.597411993296E+03   -0.11349E-04   -0.59544E-04  2896   0.411E-02    0.324E-02
DAV:   8    -0.597411995050E+03   -0.17540E-05   -0.61899E-05  2112   0.189E-02
   1 F= -.59741200E+03 E0= -.59741200E+03  d E =-.295342E-21
the core state eigenenergies are
   9-  1s -11781.0457  2s  -1501.6361  2p  -1319.9510  3s   -191.2896  3p   -133.8720
       3d    -38.8504

       N       E                     dE             d eps       ncg     rms          rms(c)
DAV:  12    -0.629291780362E+03    0.24748E-04   -0.54587E-04  3056   0.424E-02    0.813E-02
DAV:  13    -0.629291773513E+03    0.68496E-05   -0.38339E-04  3096   0.373E-02
   1 F= -.62929177E+03 E0= -.62929177E+03  d E =-.303180E-23
```

VASP's list of core levels for the supercell without the hole has it at -38.8504 eV. So the hole adds (-629.292) − (-597.412) + (-38.850) + 0.280 = -70.450 eV to the level's depth.

A hole in Sr1's 3d shell, on a 3×3×2 mesh. The settings with the hole are below, and then the last cycles without it and with it.

```
ENCUT = 450
LREAL = Auto
NBANDS = 168
ISMEAR = 0
SIGMA = 0.03
METAGGA = R2SCAN
ICORELEVEL = 2
CLNT = 3
CLN = 3
CLL = 2
CLZ = 1
NELECT = 320.0

       N       E                     dE             d eps       ncg     rms          rms(c)
DAV:   8    -0.602138240817E+03   -0.38517E-04   -0.52487E-04  2656   0.379E-02    0.673E-02
DAV:   9    -0.602138238156E+03    0.26609E-05   -0.10429E-04  2368   0.207E-02
   1 F= -.60213824E+03 E0= -.60213824E+03  d E =-.322687E-21
the core state eigenenergies are
  17-  1s -16011.4014  2s  -2178.2748  2p  -1939.4721  3s   -337.7640  3p   -259.4156
       3d   -129.6707

       N       E                     dE             d eps       ncg     rms          rms(c)
DAV:  12    -0.727450643563E+03    0.82467E-04   -0.85827E-04  3192   0.557E-02    0.956E-02
DAV:  13    -0.727450630037E+03    0.13526E-04   -0.28687E-04  3040   0.328E-02
   1 F= -.72745063E+03 E0= -.72745063E+03  d E =-.151532E-30
```

VASP's list of core levels for the supercell without the hole has it at -129.6707 eV. So the hole adds (-727.451) − (-602.138) + (-129.671) + 0.280 = -254.703 eV to the level's depth.

A hole in Sr2's 3d shell, on a 3×3×2 mesh. The settings with the hole are below, and then the last cycles without it and with it.

```
ENCUT = 450
LREAL = Auto
NBANDS = 168
ISMEAR = 0
SIGMA = 0.03
METAGGA = R2SCAN
ICORELEVEL = 2
CLNT = 3
CLN = 3
CLL = 2
CLZ = 1
NELECT = 320.0

       N       E                     dE             d eps       ncg     rms          rms(c)
DAV:   8    -0.602135942243E+03   -0.41705E-04   -0.60779E-04  2632   0.394E-02    0.643E-02
DAV:   9    -0.602135941416E+03    0.82745E-06   -0.95430E-05  2344   0.176E-02
   1 F= -.60213594E+03 E0= -.60213594E+03  d E =-.123921E-18
the core state eigenenergies are
  17-  1s -16011.4381  2s  -2178.3112  2p  -1939.5085  3s   -337.7989  3p   -259.4504
       3d   -129.7056

       N       E                     dE             d eps       ncg     rms          rms(c)
DAV:  12    -0.727412938056E+03    0.33450E-04   -0.76402E-04  3296   0.615E-02    0.118E-01
DAV:  13    -0.727412947590E+03   -0.95341E-05   -0.25437E-04  3168   0.324E-02
   1 F= -.72741295E+03 E0= -.72741295E+03  d E =-.510204E-20
```

VASP's list of core levels for the supercell without the hole has it at -129.7056 eV. So the hole adds (-727.413) − (-602.136) + (-129.706) + 0.280 = -254.702 eV to the level's depth.

| Site | Depth (eV) | Hole taken from | What it adds (eV) | Sum (eV) |
| --- | --- | --- | --- | --- |
| N1 | 385.463 | N1 | -471.234 | -85.771 |
| As1 | 41.664 | As1 | -70.450 | -28.786 |
| Sr1 | 132.537 | Sr1 | -254.703 | -122.166 |
| Sr2 | 132.570 | Sr2 | -254.702 | -122.132 |

### Rb, a competing phase

Within 0.02 Å its space group is Fm-3m, and its cell of 1 atom has these vectors in Å, which fix x, y and z: a₁ = (0.0000, 3.5960, 3.5960); a₂ = (3.5960, 0.0000, 3.5960); a₃ = (3.5960, 3.5960, 0.0000). Each atom's number in VASP's tables for this cell (a supercell has its own), its site and its fractional coordinates are:

```
  1 Rb1   0.00000 0.00000 0.00000
```

| Site | Atoms in the cell | Neighbours (within 1.2 times either atom's nearest, as they are or scaled by covalent radii, with no atom but hydrogen between; a cation among anions lists only those) |
| --- | --- | --- |
| Rb1 | 1 | 12 Rb at 5.09 Å |

The ground state in r²SCAN, on a 8×8×8 mesh, where the Fermi level is at 0.5142 eV. Its core levels, by atom, are:

```
       N       E                     dE             d eps       ncg     rms          rms(c)
DAV:  10    -0.161591636062E+02    0.12224E-06   -0.85756E-08   904   0.136E-03
   1 F= -.16159164E+02 E0= -.16157325E+02  d E =-.367746E-02

the core state eigenenergies are
   1-  1s -15111.3781  2s  -2033.4557  2p  -1807.1441  3s   -307.3293  3p   -233.4646
       3d   -110.8859
```

The ground state in LAK, on a 8×8×8 mesh, where the Fermi level is at 0.4620 eV. Its core levels, by atom, are:

```
       N       E                     dE             d eps       ncg     rms          rms(c)
DAV:  16     0.175162248080E+02    0.13942E-06   -0.84901E-09   576   0.479E-04
   1 F= 0.17516225E+02 E0= 0.17517996E+02  d E =-.354314E-02

the core state eigenenergies are
   1-  1s -15127.2684  2s  -2041.7256  2p  -1816.2986  3s   -311.1895  3p   -237.0860
       3d   -113.9483
```

A level's depth is the Fermi level less its own energy:

| Site | Shell | Depth in r²SCAN (eV) | Depth in LAK (eV) |
| --- | --- | --- | --- |
| Rb1 | 3d | 111.400 | 114.410 |

Its holes are made in a supercell of 27 atoms, in which a hole's images lie at least 15.3 Å away. It has no gap, so the electron stays in the cell, at the Fermi level.

A hole in Rb1's 3d shell, on a 3×3×3 mesh. The settings with the hole are below, and then the last cycles without it and with it.

```
ENCUT = 450
LREAL = Auto
NBANDS = 108
ISMEAR = 0
SIGMA = 0.1
NELECT = 192.0
METAGGA = R2SCAN
ICORELEVEL = 2
CLNT = 1
CLN = 3
CLL = 2
CLZ = 1

       N       E                     dE             d eps       ncg     rms          rms(c)
DAV:  13    -0.377493680295E+03   -0.90775E-04   -0.33016E-06   780   0.544E-03    0.149E-02
DAV:  14    -0.377493679664E+03    0.63133E-06   -0.14115E-06   768   0.324E-03
   1 F= -.37749368E+03 E0= -.37742212E+03  d E =-.143124E+00
the core state eigenenergies are
   1-  1s -15112.9388  2s  -2035.0158  2p  -1808.7043  3s   -308.8884  3p   -235.0236
       3d   -112.4449

       N       E                     dE             d eps       ncg     rms          rms(c)
DAV:   5    -0.477115995241E+03   -0.38464E-03   -0.42652E-04  1088   0.532E-02    0.205E-01
DAV:   6    -0.477115995560E+03   -0.31902E-06   -0.57947E-06   808   0.721E-03
   1 F= -.47711600E+03 E0= -.47703671E+03  d E =-.158565E+00
```

VASP's list of core levels for the supercell without the hole has it at -112.4449 eV, and that run has its Fermi level at -0.9406 eV. So the hole adds (-477.037) − (-377.422) + (-112.445) − (-0.941) = -211.119 eV to the level's depth.

| Site | Depth (eV) | Hole taken from | What it adds (eV) | Sum (eV) |
| --- | --- | --- | --- | --- |
| Rb1 | 111.400 | Rb1 | -211.119 | -99.719 |

### SrN2, a competing phase

Within 0.02 Å its space group is I4/mmm, and its cell of 3 atoms has these vectors in Å, which fix x, y and z: a₁ = (-3.7842, 0.0000, 0.0000); a₂ = (0.0000, 3.7842, 0.0000); a₃ = (1.8921, -1.8921, -3.1317). Each atom's number in VASP's tables for this cell (a supercell has its own), its site and its fractional coordinates are:

```
  1 N1    0.40077 0.40077 0.80154
  2 N1    0.59923 0.59923 0.19846
  3 Sr1   0.00000 0.00000 0.00000
```

| Site | Atoms in the cell | Neighbours (within 1.2 times either atom's nearest, as they are or scaled by covalent radii, with no atom but hydrogen between; a cation among anions lists only those) |
| --- | --- | --- |
| N1 | 2 | 1 N at 1.24 Å; 5 Sr at 2.51–2.75 Å |
| Sr1 | 1 | 10 N at 2.51–2.75 Å |

The ground state in r²SCAN, on a 10×10×11 mesh, where the Fermi level is at 6.4041 eV. Its core levels, by atom, are:

```
       N       E                     dE             d eps       ncg     rms          rms(c)
DAV:   6    -0.400474366373E+02   -0.98566E-07   -0.45420E-06 13699   0.174E-02
   1 F= -.40047437E+02 E0= -.40043377E+02  d E =-.811835E-02

the core state eigenenergies are
   1-  1s   -383.4935
   2-  1s   -383.4935
   3-  1s -16008.5829  2s  -2175.4411  2p  -1936.6401  3s   -334.9091  3p   -256.5601
       3d   -126.8148
```

The ground state in LAK, on a 10×10×11 mesh, where the Fermi level is at 6.6533 eV. Its core levels, by atom, are:

```
       N       E                     dE             d eps       ncg     rms          rms(c)
DAV:  12    -0.335118142996E+01   -0.42046E-06   -0.27508E-08  5616   0.186E-03
   1 F= -.33511814E+01 E0= -.33470770E+01  d E =-.820880E-02

the core state eigenenergies are
   1-  1s   -383.7261
   2-  1s   -383.7261
   3-  1s -16024.9878  2s  -2183.9763  2p  -1946.0847  3s   -338.8320  3p   -260.2691
       3d   -130.0361
```

A level's depth is the Fermi level less its own energy:

| Site | Shell | Depth in r²SCAN (eV) | Depth in LAK (eV) |
| --- | --- | --- | --- |
| N1 | 1s | 389.898 | 390.379 |
| Sr1 | 3d | 133.219 | 136.689 |

Its holes are made in a supercell of 39 atoms, in which a hole's images lie at least 8.5 Å away. It has no gap, so the electron stays in the cell, at the Fermi level.

A hole in N1's 1s shell, on a 4×5×4 mesh. The settings with the hole are below, and then the last cycles without it and with it.

```
ENCUT = 450
LREAL = Auto
NBANDS = 148
ISMEAR = 0
SIGMA = 0.1
METAGGA = R2SCAN
ICORELEVEL = 2
CLNT = 1
CLN = 1
CLL = 0
CLZ = 1
NELECT = 261.0

       N       E                     dE             d eps       ncg     rms          rms(c)
DAV:  10    -0.458400245165E+03    0.43143E-03   -0.11915E-03 15730   0.109E-01    0.105E-01
DAV:  11    -0.458400227420E+03    0.17745E-04   -0.33148E-04 12380   0.509E-02
   1 F= -.45840023E+03 E0= -.45835242E+03  d E =-.956181E-01
the core state eigenenergies are
   1-  1s   -385.2895

       N       E                     dE             d eps       ncg     rms          rms(c)
DAV:  15    -0.540645587116E+03    0.10183E-03   -0.48707E-04 13340   0.612E-02    0.346E-02
DAV:  16    -0.540645602539E+03   -0.15422E-04   -0.70568E-05 10480   0.239E-02
   1 F= -.54064560E+03 E0= -.54059565E+03  d E =-.998992E-01
```

VASP's list of core levels for the supercell without the hole has it at -385.2895 eV, and that run has its Fermi level at 4.6510 eV. So the hole adds (-540.596) − (-458.352) + (-385.289) − (4.651) = -472.184 eV to the level's depth.

A hole in Sr1's 3d shell, on a 4×5×4 mesh. The settings with the hole are below, and then the last cycles without it and with it.

```
ENCUT = 450
LREAL = Auto
NBANDS = 148
ISMEAR = 0
SIGMA = 0.1
METAGGA = R2SCAN
ICORELEVEL = 2
CLNT = 2
CLN = 3
CLL = 2
CLZ = 1
NELECT = 261.0

       N       E                     dE             d eps       ncg     rms          rms(c)
DAV:  11    -0.463119190913E+03    0.17520E-04   -0.87666E-04 12168   0.833E-02    0.529E-02
DAV:  12    -0.463119199409E+03   -0.84958E-05   -0.18626E-04  9808   0.423E-02
   1 F= -.46311920E+03 E0= -.46307137E+03  d E =-.956543E-01
the core state eigenenergies are
  27-  1s -16010.2857  2s  -2177.1431  2p  -1938.3421  3s   -336.6098  3p   -258.2608
       3d   -128.5155

       N       E                     dE             d eps       ncg     rms          rms(c)
DAV:  12    -0.584798890038E+03   -0.12675E-04   -0.65118E-04 13836   0.635E-02    0.686E-02
DAV:  13    -0.584798897622E+03   -0.75839E-05   -0.73790E-05  7312   0.266E-02
   1 F= -.58479890E+03 E0= -.58475250E+03  d E =-.928005E-01
```

VASP's list of core levels for the supercell without the hole has it at -128.5155 eV, and that run has its Fermi level at 4.7153 eV. So the hole adds (-584.752) − (-463.071) + (-128.516) − (4.715) = -254.912 eV to the level's depth.

| Site | Depth (eV) | Hole taken from | What it adds (eV) | Sum (eV) |
| --- | --- | --- | --- | --- |
| N1 | 389.898 | N1 | -472.184 | -82.286 |
| Sr1 | 133.219 | Sr1 | -254.912 | -121.693 |

### Shifts

The mean of As's sums in RbSrAs, weighted by atoms, is -29.849 eV. So As1's line lies at -29.150 − (-29.849) = +0.70 eV from it. The column without the hole is the same difference of the depths alone, and the error bar is how much that changes in LAK.

| Element | Reference | Mean of its sums (eV) |
| --- | --- | --- |
| As | RbSrAs | -29.849 |
| Rb | RbSrAs | -101.277 |
| Sr | RbSrAs | -122.120 |

| Line | Phase | Site | Atoms | Reference | Shift (eV) | That shell's level, without the hole (eV) | Own hole |
| --- | --- | --- | --- | --- | --- | --- | --- |
| As 3d | F1-1 | As1 | 2 | RbSrAs | +0.70 ± <0.01 | +1.06 | no |
| As 3d | F1-1 | As2 | 2 | RbSrAs | +0.81 ± 0.02 | +1.17 | no |
| As 3d | F1-1 | As3 | 2 | RbSrAs | +0.75 ± 0.01 | +1.11 | yes |
| As 3d | F1-1 | As4 | 2 | RbSrAs | +0.63 ± 0.01 | +0.99 | no |
| As 3d | Sr3AsN | As1 | 4 | RbSrAs | +1.06 ± 0.11 | +1.12 | yes |
| Rb 3d | F1-1 | Rb1 | 2 | RbSrAs | +1.29 ± 0.10 | +1.67 | no |
| Rb 3d | F1-1 | Rb2 | 2 | RbSrAs | +0.94 ± 0.02 | +1.31 | no |
| Rb 3d | F1-1 | Rb3 | 2 | RbSrAs | +1.34 ± 0.10 | +1.72 | no |
| Rb 3d | F1-1 | Rb4 | 2 | RbSrAs | +1.27 ± 0.03 | +1.63 | yes |
| Rb 3d | F1-1 | Rb5 | 2 | RbSrAs | +1.31 ± 0.10 | +1.69 | no |
| Rb 3d | F1-1 | Rb6 | 2 | RbSrAs | +0.96 ± 0.04 | +1.32 | no |
| Rb 3d | F1-1 | Rb7 | 2 | RbSrAs | +1.26 ± 0.10 | +1.64 | yes |
| Rb 3d | F1-1 | Rb8 | 2 | RbSrAs | +1.08 ± 0.01 | +1.44 | no |
| Rb 3d | Rb | Rb1 | 1 | RbSrAs | +1.56 ± 0.10 | +1.97 | yes |
| Sr 3d | F1-1 | Sr1 | 2 | RbSrAs | +0.32 ± 0.01 | +0.67 | no |
| Sr 3d | F1-1 | Sr2 | 2 | RbSrAs | -0.08 ± 0.06 | +0.27 | yes |
| Sr 3d | F1-1 | Sr3 | 2 | RbSrAs | -0.17 ± 0.08 | +0.12 | yes |
| Sr 3d | F1-1 | Sr4 | 2 | RbSrAs | -0.40 ± 0.04 | -0.05 | no |
| Sr 3d | F1-1 | Sr5 | 2 | RbSrAs | -0.03 ± 0.05 | +0.31 | no |
| Sr 3d | F1-1 | Sr6 | 2 | RbSrAs | +0.35 ± <0.01 | +0.69 | no |
| Sr 3d | F1-1 | Sr7 | 2 | RbSrAs | +0.17 ± 0.04 | +0.51 | no |
| Sr 3d | F1-1 | Sr8 | 2 | RbSrAs | -0.18 ± 0.05 | +0.11 | no |
| Sr 3d | Sr3AsN | Sr1 | 4 | RbSrAs | -0.05 ± 0.15 | -0.08 | yes |
| Sr 3d | Sr3AsN | Sr2 | 8 | RbSrAs | -0.01 ± 0.15 | -0.04 | yes |
| Sr 3d | SrN2 | Sr1 | 1 | RbSrAs | +0.43 ± 0.16 | +0.61 | yes |

The spacing of two elements' lines needs no valence top, and no correction for images while both holes stay compact, so its change from a competing phase is the surer mark. Its error bar is how much the same change, taken from the depths alone, differs in LAK.

| Lines | Phase | Competing phase | Difference of the mean sums (eV) | The same in the competing phase (eV) | Change (eV) |
| --- | --- | --- | --- | --- | --- |
| Rb 3d − As 3d | F1-1 | RbSrAs | -70.968 | -71.428 | +0.46 ± 0.05 |
| Sr 3d − As 3d | F1-1 | RbSrAs | -92.995 | -92.271 | -0.72 ± 0.04 |
| Sr 3d − As 3d | F1-1 | Sr3AsN | -92.995 | -93.357 | +0.36 ± <0.01 |
| Sr 3d − Rb 3d | F1-1 | RbSrAs | -22.027 | -20.843 | -1.18 ± 0.09 |

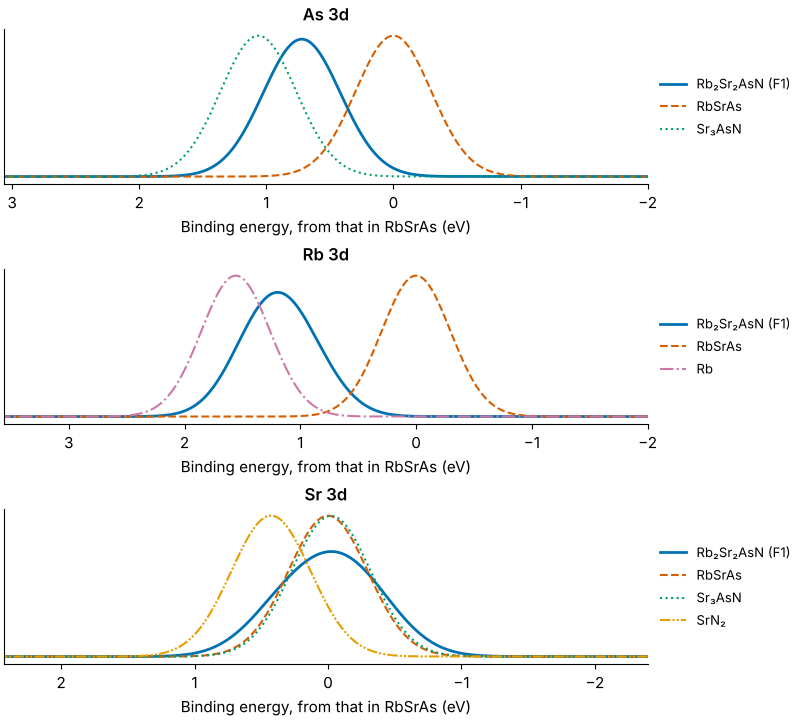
The core-level photoemission lines of Rb2Sr2AsN (F1) and of its competing phases, with a core hole, in r²SCAN. Each crystal's energies are counted from its own valence top, or Fermi level if it has no gap, so unless both are metals, an offset between two crystals' lines includes the difference between those zeros. Each panel's zero is the mean line of the phase that its axis names. Lines are drawn 0.7 eV wide, without spin–orbit partners or satellites.

Each is the whole time from the start to the converged result. Like runs can differ several times over from one machine to another.

```
```

Further known sources of error: a numerical error that none of the above covers.

## Surface energies, cleavage and equilibrium shape of Rb₂Sr₂AsN, polymorph F1

### Set-up

The slabs are cut from polymorph F1, in its state F1-1, as DFT relaxed it. Miller indices refer to the conventional P-1 cell with a = 7.657, b = 15.335 and c = 16.750 Å, α = 84.1°, β = 82.8° and γ = 88.7°.

A face's energy γ is what it costs to make a unit of its area, found from a slab with two faces: γ = (E_slab − N e_crystal)/2A, where the slab has N atoms and A is the area of one side. It sets which faces a crystal shows, where it cleaves, and how much small particles or thin films pay for their surface.

The many faces and cuts are ranked first in PET-MAD, an open machine-learned potential trained on r²SCAN, with the D3 dispersion correction added. The faces tried are the lattice's densest planes and those whose planes of atoms lie furthest apart. Each is cut between every two planes of atoms, through a plane whose atoms can be shared between the two sides, and along the path that breaks the weakest bonds, which needn't be flat. Every slab has the crystal's own composition. The lowest cuts are relaxed with their middle held, first in their own symmetry and then after a random shake of 0.1 Å.

### The ranking in PET-MAD

| Face | Spacing of lattice planes (Å) | Widest empty space between planes of atoms (Å) | Faces of its kind, with their opposites |
| --- | --- | --- | --- |
| (001) | 16.53 | 3.32 | 2 |
| (010) | 15.25 | 1.42 | 2 |
| (011) | 11.82 | 0.85 | 2 |
| (0 1 −1) | 10.69 | 0.89 | 2 |
| (100) | 7.60 | 1.19 | 2 |
| (012) | 7.60 | 0.74 | 2 |
| (101) | 7.25 | 0.51 | 2 |
| (021) | 7.21 | 0.74 | 2 |
| (0 1 −2) | 6.98 | 0.48 | 2 |
| (110) | 6.83 | 0.33 | 2 |
| (1 −2 0) | 5.35 | 2.05 | 2 |
| (241) | 2.74 | 1.48 | 2 |

For the cuts that were relaxed the program returned the following, with energies in J/m². Each relaxation has at most 90 steps, and a shake is kept only if it gains over 0.02 J/m² and 4%. A result is rejected if an atom moves over 3 Å, atoms come too close, the slab swells by 2.4 Å or its surface energy falls below −0.03 J/m², which may also drop a real reconstruction. Broken bonds are counted for one surface cell, whose area is given. A bond's cutoff is put in the widest gap among that pair's distances in the crystal, between 1.15 and 1.4 times the shortest, which gives 4.59 Å for Rb–As, 3.91 Å for Sr–As, 1.56 Å for N–N, 4.05 Å for Rb–N and 3.15 Å for Sr–N.

| Face | Atoms | Area (Å²) | Like sides | Broken bonds | Largest move (Å) | As cut | Relaxed | Shaken |
| --- | --- | --- | --- | --- | --- | --- | --- | --- |
| (001) | 48 | 117.4 | yes | none | 0.11 | 0.122 | 0.120 | 0.120 |
| (001) | 48 | 117.4 | no | 1 Rb–As | 0.56 | 0.159 | 0.151 | 0.151 |
| (001) | 48 | 117.4 | no | 1 Rb–As | 0.71 | 0.158 | 0.151 | 0.151 |
| (001) | 48 | 117.4 | no | 2 Rb–As | 0.40 | 0.166 | 0.155 | 0.155 |
| (0 1 −1) | 48 | 181.6 | yes | 4 Rb–As, 4 Sr–As | 0.53 | 0.369 | 0.337 | 0.337 |
| (1 −2 0) | 96 | 362.5 | no | 1 Rb–N, 16 Rb–As, 8 Sr–N, 8 Sr–As | 1.37 | 0.448 | 0.355 | 0.355 |
| (1 −2 0) | 192 | 725.1 | no | 1 Rb–N, 32 Rb–As, 16 Sr–N, 16 Sr–As | 1.44 | 0.454 | 0.356 | 0.356 |
| (0 1 −1) | 48 | 181.6 | yes | 6 Rb–As, 4 Sr–As | 0.65 | 0.401 | 0.360 | 0.360 |
| (0 1 −1) | 48 | 181.6 | no | 4 Sr–As, 8 Rb–As, 1 Rb–N | 1.36 | 0.428 | 0.365 (cut to 15 steps, as more were rejected) | rejected |
| (0 1 −1) | 48 | 181.6 | yes | 10 Rb–As, 2 Rb–N, 4 Sr–As | 1.41 | 0.455 | 0.371 (cut to 15 steps, as more were rejected) | rejected |
| (1 −2 0) | 96 | 362.5 | yes | 16 Rb–As, 8 Sr–N, 8 Sr–As | 1.19 | 0.459 | 0.372 | 0.372 |
| (012) | 96 | 255.5 | no | 10 Rb–As, 3 Rb–N, 5 Sr–N, 4 Sr–As | 1.89 | 0.474 | 0.375 | 0.375 |
| (241) | 192 | 708.2 | yes | 12 Sr–N, 16 Sr–As, 32 Rb–As | 1.18 | 0.459 | 0.378 | 0.376 |
| (012) | 96 | 255.5 | no | 5 Sr–N, 4 Sr–As, 9 Rb–As, 3 Rb–N | 2.12 | 0.477 | 0.382 | 0.382 |
| (0 1 −2) | 96 | 278.1 | no | 4 Sr–As, 7 Sr–N, 10 Rb–As, 3 Rb–N | 1.71 | 0.464 | 0.383 | 0.383 |
| (012) | 192 | 511.0 | no | 20 Rb–As, 10 Sr–N, 8 Sr–As, 6 Rb–N | 2.13 | 0.482 | 0.385 | 0.385 |
| (012) | 96 | 255.5 | no | 10 Rb–As, 5 Sr–N, 4 Sr–As, 3 Rb–N | 2.13 | 0.482 | 0.385 | 0.385 |
| (0 1 −2) | 192 | 556.2 | no | 22 Rb–As, 7 Rb–N, 8 Sr–As, 14 Sr–N | 2.05 | 0.475 | 0.387 | 0.387 |
| (0 1 −2) | 96 | 278.1 | no | 12 Rb–As, 4 Rb–N, 4 Sr–As, 7 Sr–N | 2.09 | 0.489 | 0.393 | 0.393 |
| (010) | 48 | 127.2 | no | 4 Rb–As, 4 Sr–As | 0.85 | 0.455 | 0.395 | 0.395 |
| (010) | 48 | 127.2 | yes | 4 Rb–As, 4 Sr–As | 0.95 | 0.469 | 0.398 | 0.398 |
| (011) | 48 | 164.2 | yes | 4 Rb–As, 4 Sr–As | 0.49 | 0.414 | 0.399 | 0.399 |
| (1 −2 0) | 96 | 362.5 | yes | 16 Rb–As, 8 Sr–As, 8 Sr–N | 1.07 | 0.480 | 0.404 | 0.398 |
| (010) | 96 | 254.5 | no | 9 Rb–As, 8 Sr–As | 0.96 | 0.476 | 0.405 (cut to 15 steps, as more were rejected) | rejected |
| (110) | 96 | 284.2 | no | 8 Sr–As, 4 Sr–N, 12 Rb–As | 2.08 | 0.537 | 0.407 | 0.407 |
| (0 1 −2) | 96 | 278.1 | yes | 8 Sr–As, 2 Sr–N, 8 Rb–As, 2 Rb–N | 1.65 | 0.514 | 0.415 (cut to 40 steps, as more were rejected) | rejected |
| (010) | 96 | 254.5 | no | 9 Rb–As, 8 Sr–As | 1.03 | 0.485 | 0.416 (cut to 15 steps, as more were rejected) | rejected |
| (101) | 96 | 267.7 | no | 8 Sr–As, 5 Sr–N, 8 Rb–As | 2.25 | 0.533 | 0.418 (cut to 40 steps, as more were rejected) | rejected |
| (0 1 −1) | 48 | 181.6 | yes | 10 Rb–As, 4 Rb–N, 6 Sr–N, 2 N–N, 4 Sr–As | 1.98 | 1.141 | 0.421 (cut to 40 steps, as more were rejected) | rejected |
| (010) | 48 | 127.2 | yes | 4 Rb–As, 4 Sr–As | 0.89 | 0.474 | 0.424 (cut to 15 steps, as more were rejected) | rejected |
| (110) | 96 | 284.2 | no | 8 Sr–As, 4 Sr–N, 12 Rb–As | 1.62 | 0.524 | 0.426 (cut to 40 steps, as more were rejected) | 0.426 |
| (110) | 96 | 284.2 | yes | 8 Sr–As, 4 Sr–N, 12 Rb–As | 1.68 | 0.534 | 0.427 | 0.427 |
| (100) | 96 | 255.5 | no | 8 Rb–As, 8 Sr–As, 7 Sr–N | 2.85 | 0.711 | 0.429 (cut to 40 steps, as more were rejected) | rejected |
| (0 1 −2) | 96 | 278.1 | yes | 8 Rb–As, 10 Sr–N, 8 Sr–As, 2 Rb–N | 1.40 | 0.552 | 0.430 | 0.430 |
| (021) | 96 | 269.3 | yes | 8 Rb–As, 8 Sr–As, 6 Sr–N | 2.64 | 0.532 | 0.432 | 0.432 |
| (241) | 192 | 708.2 | no | 14 Sr–N, 1 N–N, 1 Rb–N, 16 Sr–As, 32 Rb–As | 1.64 | 0.550 | 0.435 (cut to 15 steps, as more were rejected) | rejected |
| (101) | 96 | 267.7 | yes | 6 Sr–N, 4 Rb–N, 8 Rb–As, 8 Sr–As | 1.03 | 0.525 | 0.437 | 0.437 |
| (100) | 96 | 255.5 | no | 8 Sr–As, 5 Sr–N, 8 Rb–As | 1.74 | 0.554 | 0.440 (cut to 40 steps, as more were rejected) | rejected |
| (0 1 −1) | 48 | 181.6 | no | 5 Rb–As, 1 Sr–N, 6 Sr–As, 1 Rb–N | 1.23 | 0.526 | 0.441 | 0.441 |
| (110) | 96 | 284.2 | no | 12 Rb–As, 6 Sr–N, 8 Sr–As | 2.69 | 0.596 | 0.441 (cut to 40 steps, as more were rejected) | rejected |
| (101) | 96 | 267.7 | no | 8 Sr–As, 5 Sr–N, 8 Rb–As | 0.94 | 0.543 | 0.443 | rejected |
| (021) | 96 | 269.3 | yes | 8 Sr–As, 8 Sr–N, 8 Rb–As | 2.89 | 0.799 | 0.445 (cut to 40 steps, as more were rejected) | rejected |
| (110) | 96 | 284.2 | no | 8 Sr–As, 5 Sr–N, 12 Rb–As | 1.19 | 0.606 | 0.453 (cut to 15 steps, as more were rejected) | rejected |
| (100) | 96 | 255.5 | yes | 6 Sr–N, 8 Sr–As, 8 Rb–As | 1.90 | 0.543 | 0.456 (cut to 40 steps, as more were rejected) | rejected |
| (101) | 96 | 267.7 | no | 8 Rb–As, 8 Sr–N, 8 Sr–As | 1.00 | 0.549 | 0.458 | 0.458 |
| (101) | 96 | 267.7 | no | 8 Sr–As, 5 Sr–N, 8 Rb–As | 0.89 | 0.537 | 0.460 | 0.460 |
| (012) | 96 | 255.5 | yes | 8 Sr–N, 2 Rb–N, 12 Rb–As, 4 Sr–As | 1.56 | 0.628 | 0.461 | 0.461 |
| (021) | 96 | 269.3 | no | 8 Sr–As, 7 Sr–N, 8 Rb–As | 2.87 | 0.718 | 0.464 (cut to 40 steps, as more were rejected) | rejected |
| (100) | 96 | 255.5 | no | 8 Sr–As, 5 Sr–N, 8 Rb–As | 0.94 | 0.566 | 0.464 | 0.465 |
| (011) | 48 | 164.2 | no | 4 Sr–As, 7 Rb–As, 3 Sr–N, 2 Rb–N | 1.33 | 0.613 | 0.465 (cut to 40 steps, as more were rejected) | rejected |
| (011) | 48 | 164.2 | no | 5 Rb–As, 2 Sr–N, 1 Rb–N, 4 Sr–As | 1.05 | 0.591 | 0.470 | 0.470 |
| (100) | 96 | 255.5 | no | 7 Sr–N, 8 Sr–As, 8 Rb–As | 2.99 | 0.697 | 0.476 | rejected |
| (1 −2 0) | 96 | 362.5 | yes | 16 Rb–As, 12 Sr–As, 6 Sr–N | 2.66 | 0.574 | 0.479 | 0.479 |
| (241) | 192 | 708.2 | yes | 8 Sr–N, 24 Sr–As, 32 Rb–As | 0.80 | 0.567 | 0.491 (cut to 15 steps, as more were rejected) | rejected |
| (1 −2 0) | 96 | 362.5 | no | 12 Sr–As, 6 Sr–N, 16 Rb–As | 0.94 | 0.566 | 0.495 (cut to 15 steps, as more were rejected) | rejected |
| (101) | 96 | 267.7 | yes | 8 Rb–As, 8 Sr–As, 6 Sr–N | 0.84 | 0.558 | 0.498 (cut to 15 steps, as more were rejected) | rejected |
| (241) | 192 | 708.2 | yes | 24 Sr–As, 8 Sr–N, 32 Rb–As | 1.24 | 0.603 | 0.498 (cut to 15 steps, as more were rejected) | rejected |
| (011) | 48 | 164.2 | no | 2 Sr–N, 1 Rb–N, 6 Rb–As, 4 Sr–As | 1.03 | 0.621 | 0.498 | 0.498 |
| (010) | 48 | 127.2 | yes | 4 Rb–As, 6 Sr–N, 4 Sr–As | 1.92 | 0.638 | 0.505 (cut to 40 steps, as more were rejected) | rejected |
| (001) | 48 | 117.4 | yes | 8 Sr–N | 0.39 | 0.601 | 0.510 | 0.510 |
| (021) | 96 | 269.3 | no | 8 Sr–As, 8 Rb–As, 7 Sr–N, 4 Rb–N | 1.38 | 0.666 | 0.512 | 0.512 |
| (021) | 96 | 269.3 | no | 7 Sr–N, 8 Sr–As, 8 Rb–As | 2.29 | 0.684 | 0.513 | 0.513 |
| (101) | 96 | 267.7 | yes | 8 Sr–As, 8 Rb–As, 8 Sr–N, 4 Rb–N | 2.55 | 0.742 | 0.517 | 0.510 |
| (100) | 96 | 255.5 | no | 9 Rb–As, 8 Sr–As, 7 Sr–N | 1.74 | 0.726 | 0.542 (cut to 15 steps, as more were rejected) | rejected |
| (100) | 96 | 255.5 | yes | 8 Sr–As, 8 Sr–N, 8 Rb–As | 1.81 | 0.821 | 0.546 (cut to 15 steps, as more were rejected) | rejected |
| (110) | 96 | 284.2 | yes | 12 Rb–As, 4 Sr–N, 12 Sr–As | 0.89 | 0.656 | 0.590 (cut to 15 steps, as more were rejected) | rejected |
| (110) | 96 | 284.2 | no | 12 Sr–As, 5 Sr–N, 12 Rb–As | 1.96 | 0.718 | 0.602 (cut to 40 steps, as more were rejected) | rejected |
| (241) | 192 | 708.2 | yes | 32 Rb–As, 32 Sr–As, 8 Sr–N | 0.78 | 0.668 | 0.603 (cut to 15 steps, as more were rejected) | rejected |
| (011) | 48 | 164.2 | yes | 4 Sr–As, 8 Sr–N, 10 Rb–As, 2 Rb–N | 1.83 | 1.080 | 0.748 (cut to 40 steps, as more were rejected) | rejected |

A face's best cut is its lowest, though a tie within 5% goes to one with like sides, and then to the one with fewest atoms.

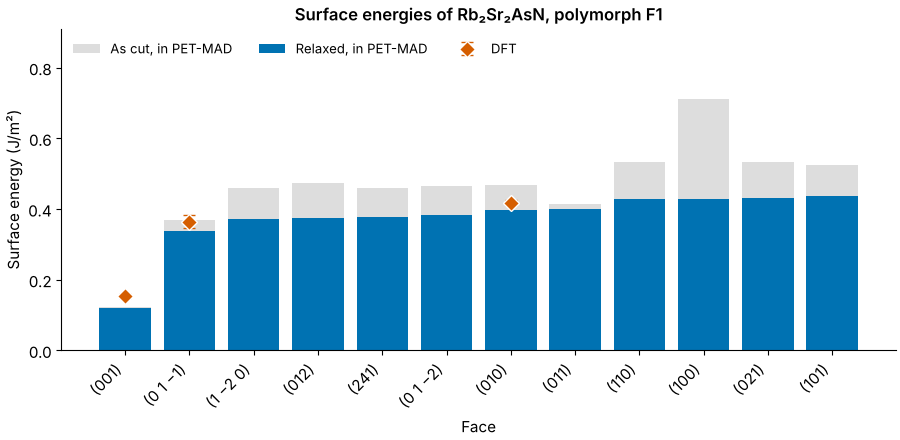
The energy of each face's best cut, before and after relaxing in PET-MAD, and in DFT for the faces that were run there, with their numerical errors where those are larger than the markers.

### The equilibrium shape

By Wulff's construction, the shape of least surface energy for its volume has each face at a distance from the centre in proportion to its γ. A face whose plane lies outside the others' doesn't appear. Where a slab's sides differ, both get their mean energy.

| Face | γ (J/m²) | Share of the area |
| --- | --- | --- |
| (001) | 0.120 | 61% |
| (0 1 −1) | 0.337 | 2% |
| (1 −2 0) | 0.372 | 12% |
| (012) | 0.375 | none |
| (241) | 0.378 | 12% |
| (0 1 −2) | 0.383 | none |
| (010) | 0.398 | 7% |
| (011) | 0.399 | none |
| (110) | 0.427 | 1% |
| (100) | 0.429 | 4% |
| (021) | 0.432 | none |
| (101) | 0.437 | 2% |

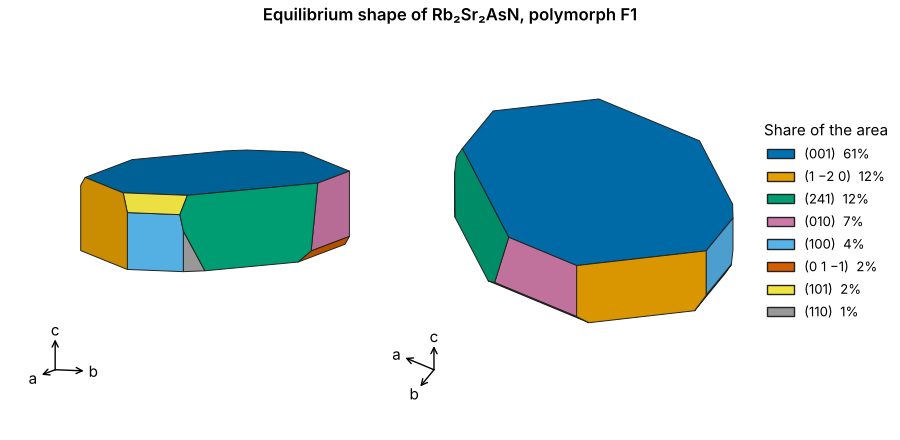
The equilibrium shape by Wulff's construction from PET-MAD's surface energies, seen from two directions. Faces that symmetry makes equal share a colour with their opposites, and the arrows are the cell's edges.

The mean over the area is Σ share × γ = 0.224 J/m², and the faces' spread about it is 58% of that. With the distances in units of γ, the shape has an area of 1.626 and a volume of 0.1216, so its shape factor A/V^(2/3) is 6.62, against (36π)^(1/3) = 4.84 for a sphere. The crystal has 40.43 Å³ an atom, so a particle whose volume is that of a cube of side L has a surface energy per atom of 14.01 meV/Å² × 6.62 × 40.43 Å³/L, which is 75 meV for 5 nm, 19 meV for 20 nm and 4 meV for 100 nm.

### Slabs in DFT

The faces (001), (0 1 −1) and (010) are calculated in r²SCAN+rVV10, in VASP with a 600 eV cutoff. As it is calculated here, without spin or U, the crystal is a metal, so its levels are smeared by a Gaussian of 0.1 eV, and the energies used are energy(sigma->0). Each run starts from PET-MAD's slab. After each DFT point, the next geometry is the least of PET-MAD's energy with its slope corrected to DFT's forces, within 0.2 Å.

#### The (001) face

The slab has 48 atoms in 1 repeat of the crystal, and as cut is 13.2 Å thick between its outermost atoms, with 15.9 Å of vacuum. Its surface cell is 7.657 by 15.335 Å at 88.7°, with an area of 117.39 Å², and its k-mesh is 5×2×1. The cut breaks no bond of the crystal's first shells. For speed the projectors are applied in real space, here and in the crystal's run. A symmetry turns one side into the other, so the slab has no dipole. The 24 atoms nearest the middle are held.

The crystal itself is calculated first, in a cell with the same surface vectors and a 5×2×2 mesh, so that errors of the mesh cancel. VASP printed:

```
  FREE ENERGIE OF THE ION-ELECTRON SYSTEM (eV)
  ---------------------------------------------------
  free  energy   TOTEN  =      -785.17244542 eV

  energy  without entropy=     -785.11143119  energy(sigma->0) =     -785.14193830

 POSITION                                       TOTAL-FORCE (eV/Angst)
 -----------------------------------------------------------------------------------
      3.17242      4.59055      7.02828         0.023222     -0.023986      0.006144
      9.03602     14.08975      9.50519        -0.023222      0.023986     -0.006144
      4.68419      2.03867      9.21342         0.008268     -0.001899      0.007669
      7.16506      1.31077      7.32004        -0.008268      0.001899     -0.007669
      3.24080     12.21113      7.07365         0.016343     -0.038910      0.011602
      8.96764      6.46917      9.45982        -0.016343      0.038910     -0.011602
      6.64092     15.79011      7.29754        -0.022721      0.009243      0.017273
      5.56752      2.89019      9.23593         0.022721     -0.009243     -0.017273
      6.97021      4.69771      5.05645        -0.015594      0.020331      0.002831
      5.23824     13.98259     11.47702         0.015594     -0.020331     -0.002831
      3.06627      8.39117      5.13786         0.019499      0.016265      0.030423
      9.14217     10.28913     11.39561        -0.019499     -0.016265     -0.030423
      7.08224     12.36075      5.11046         0.004607     -0.016064      0.033208
      5.12620      6.31956     11.42301        -0.004607      0.016064     -0.033208
      2.89060      0.75025      5.02416         0.028153     -0.006920      0.002224
      8.95865      2.59919     11.50931        -0.028153      0.006920     -0.002224
      5.33858     14.22983     14.86339         0.001109     -0.007869      0.004450
      2.95730      4.76638      3.86414         0.001068     -0.004981     -0.008426
      8.96992     10.05080     14.79559        -0.005158     -0.004684      0.022677
      7.19858      8.19839      3.88257        -0.001533     -0.005438     -0.007850
      5.00986     10.48191     12.65090         0.001533      0.005438      0.007850
      3.23852      8.62951      1.73788         0.005158      0.004684     -0.022677
      9.25114     13.91392     12.66933        -0.001068      0.004981      0.008426
      6.86986      4.45047      1.67008        -0.001109      0.007869     -0.004450
      5.32945      6.47560     14.80576        -0.000851      0.005726      0.010868
      2.93043     12.65750      3.85931         0.004873     -0.011276     -0.003216
      8.85095      2.36858     14.87549        -0.005618     -0.006365      0.018387
      6.87663      0.65065      4.11753         0.004152      0.015789      0.002851
      4.97262      2.69880     12.41594        -0.004152     -0.015789     -0.002851
      2.99830      0.98086      1.65798         0.005618      0.006365     -0.018387
      9.27801      6.02280     12.67416        -0.004873      0.011276      0.003216
      6.87899     12.20470      1.72771         0.000851     -0.005726     -0.010868
      4.87097      6.30885      6.60388        -0.002564     -0.016649      0.003688
      3.23797     15.80544      9.95011        -0.002646     -0.002068      0.029957
      1.31362      2.87486      6.58336         0.002646      0.002068     -0.029957
      7.33747     12.37146      9.92959         0.002564      0.016649     -0.003688
      4.89675      2.74076      6.61301        -0.003212      0.022202     -0.000274
      3.17516     12.32249      9.57590        -0.008894      0.005923     -0.005726
      1.37643      6.35781      6.95757         0.008894     -0.005923      0.005726
      7.31169     15.93954      9.92046         0.003212     -0.022202      0.000274
      4.95360     14.07354      6.62774        -0.016842      0.009783     -0.011123
      3.10754      8.08807      9.92289        -0.013462     -0.013984      0.007518
      1.44405     10.59223      6.61058         0.013462      0.013984     -0.007518
      7.25484      4.60676      9.90573         0.016842     -0.009783      0.011123
      4.95623     10.51917      6.47671        -0.023138      0.016549     -0.022988
      3.20720      4.46914      9.53718        -0.006039      0.023207      0.029008
      1.34439     14.21116      6.99629         0.006039     -0.023207     -0.029008
      7.25222      8.16113     10.05676         0.023138     -0.016549      0.022988
 -----------------------------------------------------------------------------------
    total drift:                               -0.000087      0.000329     -0.000038
```

Its 48 atoms have −785.1419 eV, or −16.35712 eV each, and its largest force is 0.044 eV/Å. Those leftover forces are taken off the slab's, and the work that they do is added back to its energy, so that only the face moves the atoms.

The slab's point 1:

```
       N       E                     dE             d eps       ncg     rms          rms(c)
DAV:   1    -0.794597488075E+03   -0.79460E+03   -0.94488E+01  4755   0.134E+01    0.823E+01
DAV:   2    -0.783436886206E+03    0.11161E+02   -0.60107E+01  4425   0.861E+00    0.484E+01
DAV:   3    -0.783684084384E+03   -0.24720E+00   -0.15865E+01  4965   0.449E+00    0.360E+01
DAV:   4    -0.783302894696E+03    0.38119E+00   -0.10290E+01  4770   0.294E+00    0.280E+01
DAV:   5    -0.783415142574E+03   -0.11225E+00   -0.10459E+01  5040   0.186E+00    0.244E+01
DAV:   6    -0.782982704244E+03    0.43244E+00   -0.42684E+00  4695   0.306E+00    0.295E+01
DAV:   7    -0.782913093208E+03    0.69611E-01   -0.52934E-01  4755   0.155E+00    0.900E+00
DAV:   8    -0.782910700508E+03    0.23927E-02   -0.48899E-02  4665   0.351E-01    0.940E+00
DAV:   9    -0.782911741084E+03   -0.10406E-02   -0.83452E-03  5745   0.142E-01    0.810E+00
DAV:  10    -0.782911465626E+03    0.27546E-03   -0.10368E-03  4680   0.511E-02    0.834E+00
DAV:  11    -0.782909934759E+03    0.15309E-02   -0.50380E-01  4995   0.126E+00    0.247E+01
DAV:  12    -0.782897983647E+03    0.11951E-01   -0.38042E-02  4230   0.384E-01    0.171E+01
DAV:  13    -0.782889500547E+03    0.84831E-02   -0.12748E-02  5340   0.191E-01    0.109E+01
DAV:  14    -0.782886627148E+03    0.28734E-02   -0.90412E-03  4920   0.159E-01    0.623E+00
DAV:  15    -0.782888449291E+03   -0.18221E-02   -0.62963E-03  4620   0.136E-01    0.189E+00
DAV:  16    -0.782891434718E+03   -0.29854E-02   -0.32180E-03  4500   0.917E-02    0.634E-01
DAV:  17    -0.782893589687E+03   -0.21550E-02   -0.23815E-03  4710   0.771E-02    0.803E-01
DAV:  18    -0.782895246191E+03   -0.16565E-02   -0.89269E-04  3630   0.400E-02    0.192E-01
DAV:  19    -0.782897404274E+03   -0.21581E-02   -0.39788E-03  3930   0.642E-02    0.201E-01
DAV:  20    -0.782899147743E+03   -0.17435E-02   -0.22238E-03  4020   0.489E-02    0.618E-01
DAV:  21    -0.782900975320E+03   -0.18276E-02   -0.44501E-03  3690   0.649E-02    0.113E-01
DAV:  22    -0.782901700364E+03   -0.72504E-03   -0.75931E-04  3675   0.315E-02    0.596E-02
DAV:  23    -0.782902325383E+03   -0.62502E-03   -0.73769E-04  3435   0.306E-02    0.209E-01
DAV:  24    -0.782902899956E+03   -0.57457E-03   -0.11959E-03  3240   0.331E-02    0.121E-01
DAV:  25    -0.782903500746E+03   -0.60079E-03   -0.94675E-04  3750   0.393E-02    0.350E-01
DAV:  26    -0.782903893978E+03   -0.39323E-03   -0.53178E-04  3885   0.396E-02    0.126E-01
DAV:  27    -0.782904157112E+03   -0.26313E-03   -0.28713E-04  2925   0.225E-02    0.113E-01
DAV:  28    -0.782904499109E+03   -0.34200E-03   -0.52152E-04  2940   0.226E-02    0.114E-01
DAV:  29    -0.782904756777E+03   -0.25767E-03   -0.12032E-04  3135   0.194E-02    0.538E-02
DAV:  30    -0.782904943899E+03   -0.18712E-03   -0.28790E-05  2310   0.124E-02    0.156E-01
DAV:  31    -0.782905193843E+03   -0.24994E-03   -0.44964E-05  2340   0.124E-02    0.220E-01
DAV:  32    -0.782905448179E+03   -0.25434E-03   -0.11143E-04  2925   0.145E-02    0.827E-02
DAV:  33    -0.782905470901E+03   -0.22722E-04   -0.10722E-05  2760   0.998E-03    0.253E-02
DAV:  34    -0.782905475980E+03   -0.50793E-05   -0.23873E-06  2445   0.736E-03
   1 F= -.78290548E+03 E0= -.78285267E+03  d E =-.105611E+00

  FREE ENERGIE OF THE ION-ELECTRON SYSTEM (eV)
  ---------------------------------------------------
  free  energy   TOTEN  =      -782.90547598 eV

  energy  without entropy=     -782.79986460  energy(sigma->0) =     -782.85267029

 POSITION                                       TOTAL-FORCE (eV/Angst)
 -----------------------------------------------------------------------------------
      3.17242      4.59055     13.32030         0.012022     -0.011980     -0.018270
      3.24080     12.21113     13.36567         0.009708     -0.048570     -0.006362
      6.28173      0.45925     13.58957        -0.126587     -0.096492      0.004253
      7.16506      1.31077     13.61207         0.101834      0.097271     -0.021709
      4.68419      2.03867     15.50545        -0.101834     -0.097271      0.021709
      5.56752      2.89019     15.52795         0.126587      0.096492     -0.004253
      1.31079      6.46917     15.75185        -0.009708      0.048570      0.006362
      1.37917     14.08975     15.79721        -0.012022      0.011980      0.018270
      2.88636      0.74511     11.32609         0.026747      0.001265     -0.007340
      6.97424      4.70133     11.35914        -0.030044      0.025242     -0.008579
      7.08408     12.36257     11.40958        -0.001153     -0.018008      0.019373
      3.06475      8.38961     11.45115         0.014978      0.013661      0.002515
      1.48684     10.29069     17.66637        -0.014978     -0.013661     -0.002515
      5.12436      6.31773     17.70794         0.001153      0.018008     -0.019373
      5.23421     13.97897     17.75838         0.030044     -0.025242      0.008579
      1.30604      2.60434     17.79143        -0.026747     -0.001265      0.007340
      3.00987      0.97193      8.02070         0.006790     -0.003192     -0.120571
      6.80608      4.46661      8.03625         0.000832     -0.010187     -0.098383
      6.83642     12.22022      8.07829         0.002033      0.002951     -0.077186
      3.29111      8.58881      8.11702         0.002745      0.010544     -0.088350
      2.93139     12.64042     10.17965        -0.006233     -0.002825      0.025100
      2.94852      4.75819     10.18397        -0.012530     -0.007678      0.024284
      7.20276      8.21831     10.24070         0.006109      0.001203      0.007674
      6.87748      0.65614     10.44512         0.006865      0.020951      0.030477
      4.97177      2.69330     18.67240        -0.006865     -0.020951     -0.030477
      5.00568     10.46199     18.87681        -0.006109     -0.001203     -0.007674
      1.60307     13.92211     18.93355         0.012530      0.007678     -0.024284
      1.62020      6.03989     18.93787         0.006233      0.002825     -0.025100
      1.26048     10.09149     21.00050        -0.002745     -0.010544      0.088350
      5.37202      6.46008     21.03922        -0.002033     -0.002951      0.077186
      5.40236     14.21369     21.08127        -0.000832      0.010187      0.098383
      1.18253      2.37751     21.09682        -0.006790      0.003192      0.120571
      4.95623     10.51917     12.76873        -0.009962      0.021686      0.030846
      1.31362      2.87486     12.87539        -0.013913     -0.027304      0.025517
      4.87097      6.30885     12.89590         0.009568     -0.027681      0.056833
      1.44405     10.59223     12.90260         0.002788      0.026410      0.057902
      4.89675      2.74076     12.90503         0.020789     -0.002778      0.058536
      4.95360     14.07354     12.91976         0.006979      0.031550      0.027744
      1.37643      6.35781     13.24959         0.002060     -0.015559      0.063608
      1.34439     14.21116     13.28831        -0.003801     -0.003739      0.014513
      3.20720      4.46914     15.82921         0.003801      0.003739     -0.014513
      3.17516     12.32249     15.86793        -0.002060      0.015559     -0.063608
      7.25484      4.60676     16.19775        -0.006979     -0.031550     -0.027744
      6.95250      0.60868     16.21249        -0.020789      0.002778     -0.058536
      3.10754      8.08807     16.21492        -0.002788     -0.026410     -0.057902
      7.33747     12.37146     16.22161        -0.009568      0.027681     -0.056833
      2.87877      0.47458     16.24213         0.013913      0.027304     -0.025517
      7.25222      8.16113     16.34879         0.009962     -0.021686     -0.030846
 -----------------------------------------------------------------------------------
    total drift:                               -0.000275     -0.000682      0.000219
```

The slab's point 2, which is its lowest:

```
       N       E                     dE             d eps       ncg     rms          rms(c)
DAV:   1    -0.782258715848E+03   -0.78226E+03   -0.28627E+02  4230   0.216E+01    0.868E+00
DAV:   2    -0.782907941646E+03   -0.64923E+00   -0.55664E+00  3585   0.358E+00    0.192E+00
DAV:   3    -0.782932499410E+03   -0.24558E-01   -0.21482E-01  5745   0.102E+00    0.101E+00
DAV:   4    -0.782934997745E+03   -0.24983E-02   -0.34753E-02  5520   0.282E-01    0.171E+00
DAV:   5    -0.782936225590E+03   -0.12278E-02   -0.26926E-03  4440   0.849E-02    0.147E+00
DAV:   6    -0.782936713502E+03   -0.48791E-03   -0.12988E-03  4365   0.451E-02    0.132E+00
DAV:   7    -0.782937454679E+03   -0.74118E-03   -0.55616E-04  3825   0.410E-02    0.945E-01
DAV:   8    -0.782938153130E+03   -0.69845E-03   -0.65850E-04  3735   0.441E-02    0.595E-01
DAV:   9    -0.782939755767E+03   -0.16026E-02   -0.18254E-03  4275   0.785E-02    0.446E-01
DAV:  10    -0.782940217435E+03   -0.46167E-03   -0.64588E-04  4785   0.420E-02    0.448E-01
DAV:  11    -0.782940237579E+03   -0.20143E-04   -0.44897E-05  2925   0.175E-02    0.458E-01
DAV:  12    -0.782940242744E+03   -0.51652E-05   -0.57292E-06  2685   0.910E-03
   1 F= -.78294024E+03 E0= -.78288773E+03  d E =-.105028E+00

  FREE ENERGIE OF THE ION-ELECTRON SYSTEM (eV)
  ---------------------------------------------------
  free  energy   TOTEN  =      -782.94024274 eV

  energy  without entropy=     -782.83521468  energy(sigma->0) =     -782.88772871

 POSITION                                       TOTAL-FORCE (eV/Angst)
 -----------------------------------------------------------------------------------
      3.17242      4.59055     13.32030         0.003893     -0.010731      0.003968
      3.24080     12.21113     13.36567         0.005827     -0.041549      0.007642
      6.28173      0.45925     13.58957        -0.141223     -0.110782      0.010510
      7.16506      1.31077     13.61207         0.118489      0.111787     -0.019187
      4.68419      2.03867     15.50545        -0.118489     -0.111787      0.019187
      5.56752      2.89019     15.52795         0.141223      0.110782     -0.010510
      1.31079      6.46917     15.75185        -0.005827      0.041549     -0.007642
      1.37917     14.08975     15.79721        -0.003893      0.010731     -0.003968
      2.89121      0.75264     11.29380         0.030161     -0.002815     -0.004487
      6.96768      4.69637     11.32979        -0.017643      0.020634      0.000720
      7.08030     12.35967     11.38753         0.006802     -0.018109      0.026226
      3.06499      8.39099     11.42286         0.019353      0.020617      0.033737
      1.48660     10.28931     17.69466        -0.019353     -0.020617     -0.033737
      5.12814      6.32063     17.72998        -0.006802      0.018109     -0.026226
      5.24076     13.98394     17.78773         0.017643     -0.020634     -0.000720
      1.30119      2.59681     17.82372        -0.030161      0.002815      0.004487
      2.98098      0.92532      7.91175         0.005271     -0.001570     -0.018030
      6.82126      4.45428      7.94403        -0.001315     -0.001155     -0.007982
      6.85541     12.26868      8.00843         0.000028      0.001109     -0.014580
      3.27449      8.58699      8.04491         0.004822      0.007740     -0.024282
      2.92928     12.64266     10.18893         0.003419     -0.009068     -0.004273
      2.95075      4.73360     10.18725        -0.003078     -0.006860     -0.008741
      7.19994      8.22711     10.23334        -0.000950     -0.004282     -0.005443
      6.86671      0.67802     10.45584         0.006207      0.017610     -0.000627
      4.98254      2.67142     18.66168        -0.006207     -0.017610      0.000627
      5.00850     10.45319     18.88418         0.000950      0.004282      0.005443
      1.60084     13.94670     18.93026         0.003078      0.006860      0.008741
      1.62231      6.03764     18.92859        -0.003419      0.009068      0.004273
      1.27710     10.09331     21.07260        -0.004822     -0.007740      0.024282
      5.35303      6.41162     21.10908        -0.000028     -0.001109      0.014580
      5.38718     14.22603     21.17349         0.001315      0.001155      0.007982
      1.21142      2.42413     21.20577        -0.005271      0.001570      0.018030
      4.95623     10.51917     12.76873        -0.010235      0.011964     -0.005482
      1.31362      2.87486     12.87539        -0.020105     -0.034200     -0.023101
      4.87097      6.30885     12.89590         0.012408     -0.028156     -0.007797
      1.44405     10.59223     12.90260        -0.005486      0.017541      0.007566
      4.89675      2.74076     12.90503         0.016890      0.002116      0.038961
      4.95360     14.07354     12.91976         0.008451      0.051930     -0.028014
      1.37643      6.35781     13.24959         0.001533     -0.015712      0.005985
      1.34439     14.21116     13.28831        -0.011595      0.004036     -0.019996
      3.20720      4.46914     15.82921         0.011595     -0.004036      0.019996
      3.17516     12.32249     15.86793        -0.001533      0.015712     -0.005985
      7.25484      4.60676     16.19775        -0.008451     -0.051930      0.028014
      6.95250      0.60868     16.21249        -0.016890     -0.002116     -0.038961
      3.10754      8.08807     16.21492         0.005486     -0.017541     -0.007566
      7.33747     12.37146     16.22161        -0.012408      0.028156      0.007797
      2.87877      0.47458     16.24213         0.020105      0.034200      0.023101
      7.25222      8.16113     16.34879         0.010235     -0.011964      0.005482
 -----------------------------------------------------------------------------------
    total drift:                                0.002788     -0.000097      0.000159
```

For each point the relaxation's driver returned the following. Its force is the largest on a free atom, after the crystal's are taken off.

| Point | Energy (eV) | Work added back (eV) | Largest force (eV/Å) | Surface energy (J/m²) | Expected further fall (J/m²) | Electronic cycles |
| --- | --- | --- | --- | --- | --- | --- |
| 1 | −782.8527 | −0.0075 | 0.103 | 0.1557 | 0.0022 | 34 |
| 2 | −782.8877 | −0.0024 | 0.010 | 0.1537 | 0.0000 | 12 |

At the lowest point, γ = (E_slab + W − N e_crystal)/2A = (−782.8877 + (−0.0024) − 48 × (−16.35712))/(2 × 117.39) = 0.00959 eV/Å², or 0.154 J/m². PET-MAD gave 0.120. The largest force on a held atom is 0.18 eV/Å. The relaxation ends here, since the forces on free atoms are under 0.04 eV/Å.

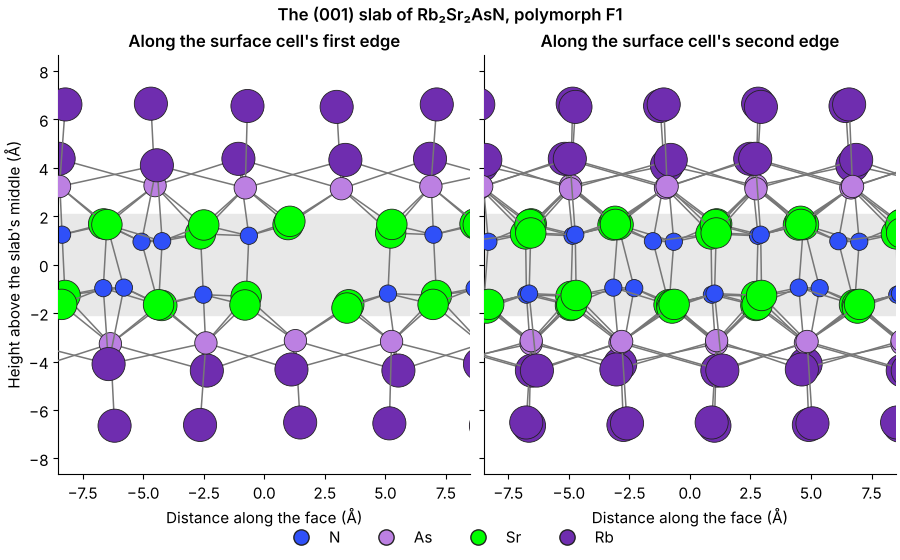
The (001) slab at its lowest point in DFT, seen edge on from two directions, with vacuum above and below. The grey band spans the atoms that were held where the crystal has them.

To test the thickness, the same cut is relaxed in PET-MAD with more repeats and a deeper skin of free atoms, in the cut's own symmetry. It returned:

| Atoms | Thickness (Å) | Energy (eV) | Crystal's energy per atom (eV) | γ (J/m²) |
| --- | --- | --- | --- | --- |
| 48 | 13.22 | −191.7407 | −4.031217 | 0.1200 |
| 96 | 29.75 | −385.2473 | −4.031217 | 0.1194 |
| 144 | 46.28 | −578.7754 | −4.031217 | 0.1174 |

To test the mesh, the first point is run again on 6×3×1, with the crystal on 6×3×3. The crystal's energy and then the slab's:

```
  FREE ENERGIE OF THE ION-ELECTRON SYSTEM (eV)
  ---------------------------------------------------
  free  energy   TOTEN  =      -785.12997943 eV

  energy  without entropy=     -785.04483239  energy(sigma->0) =     -785.08740591

  FREE ENERGIE OF THE ION-ELECTRON SYSTEM (eV)
  ---------------------------------------------------
  free  energy   TOTEN  =      -782.91993618 eV

  energy  without entropy=     -782.82272453  energy(sigma->0) =     -782.87133035
```

With −0.0005 eV of work added back, they give 0.1512 J/m² against 0.1557, a change of −0.0045.

Once relaxed it has Rb outermost. The atom that moved most is Rb 32, by 0.07 Å. The atoms are numbered in the order of VASP's output. In the table x and y lie in the face and z is the height above the slab's middle, all in Å. The move is from the atom's place in the crystal, and a positive outward move is away from the middle. Neighbours are counted out to the bonds' cutoffs.

| Atom | x | y | z | Move | Outward | Neighbours in the crystal, as cut and relaxed |
| --- | --- | --- | --- | --- | --- | --- |
| N 1 | 3.172 | 4.591 | −1.238 | held |  | 6, 6, 6 |
| N 2 | 3.241 | 12.211 | −1.193 | held |  | 6, 6, 6 |
| N 3 | 6.282 | 0.459 | −0.969 | held |  | 6, 6, 6 |
| N 4 | 7.165 | 1.311 | −0.947 | held |  | 6, 6, 6 |
| N 5 | 4.684 | 2.039 | 0.947 | held |  | 6, 6, 6 |
| N 6 | 5.568 | 2.890 | 0.969 | held |  | 6, 6, 6 |
| N 7 | 1.311 | 6.469 | 1.193 | held |  | 6, 6, 6 |
| N 8 | 1.379 | 14.090 | 1.238 | held |  | 6, 6, 6 |
| As 9 | 2.891 | 0.753 | −3.265 | 0.023 | +0.022 | 9, 9, 9 |
| As 10 | 6.968 | 4.696 | −3.229 | 0.019 | +0.019 | 9, 9, 9 |
| As 11 | 7.080 | 12.360 | −3.171 | 0.015 | +0.015 | 9, 9, 9 |
| As 12 | 3.065 | 8.391 | −3.136 | 0.007 | +0.007 | 9, 9, 9 |
| As 13 | 1.487 | 10.289 | 3.136 | 0.007 | +0.007 | 9, 9, 9 |
| As 14 | 5.128 | 6.321 | 3.171 | 0.015 | +0.015 | 9, 9, 9 |
| As 15 | 5.241 | 13.984 | 3.229 | 0.019 | +0.019 | 9, 9, 9 |
| As 16 | 1.301 | 2.597 | 3.265 | 0.023 | +0.022 | 9, 9, 9 |
| Rb 17 | 2.981 | 0.925 | −6.647 | 0.070 | +0.038 | 1, 1, 1 |
| Rb 18 | 6.821 | 4.454 | −6.615 | 0.052 | +0.018 | 1, 1, 1 |
| Rb 19 | 6.855 | 12.269 | −6.550 | 0.069 | +0.011 | 1, 1, 1 |
| Rb 20 | 3.274 | 8.587 | −6.514 | 0.058 | −0.015 | 1, 1, 1 |
| Rb 21 | 2.929 | 12.643 | −4.370 | 0.040 | −0.038 | 5, 5, 5 |
| Rb 22 | 2.951 | 4.734 | −4.372 | 0.046 | −0.031 | 5, 5, 5 |
| Rb 23 | 7.200 | 8.227 | −4.325 | 0.065 | −0.059 | 4, 4, 4 |
| Rb 24 | 6.867 | 0.678 | −4.103 | 0.055 | −0.046 | 6, 6, 6 |
| Rb 25 | 4.983 | 2.671 | 4.103 | 0.055 | −0.046 | 6, 6, 6 |
| Rb 26 | 5.008 | 10.453 | 4.325 | 0.065 | −0.059 | 4, 4, 4 |
| Rb 27 | 1.601 | 13.947 | 4.372 | 0.046 | −0.031 | 5, 5, 5 |
| Rb 28 | 1.622 | 6.038 | 4.370 | 0.040 | −0.038 | 5, 5, 5 |
| Rb 29 | 1.277 | 10.093 | 6.514 | 0.058 | −0.015 | 1, 1, 1 |
| Rb 30 | 5.353 | 6.412 | 6.550 | 0.069 | +0.011 | 1, 1, 1 |
| Rb 31 | 5.387 | 14.226 | 6.615 | 0.052 | +0.018 | 1, 1, 1 |
| Rb 32 | 1.211 | 2.424 | 6.647 | 0.070 | +0.038 | 1, 1, 1 |
| Sr 33 | 4.956 | 10.519 | −1.790 | held |  | 3, 3, 3 |
| Sr 34 | 1.314 | 2.875 | −1.683 | held |  | 4, 4, 4 |
| Sr 35 | 4.871 | 6.309 | −1.663 | held |  | 3, 3, 3 |
| Sr 36 | 1.444 | 10.592 | −1.656 | held |  | 3, 3, 3 |
| Sr 37 | 4.897 | 2.741 | −1.654 | held |  | 7, 7, 7 |
| Sr 38 | 4.954 | 14.074 | −1.639 | held |  | 4, 4, 4 |
| Sr 39 | 1.376 | 6.358 | −1.309 | held |  | 4, 4, 4 |
| Sr 40 | 1.344 | 14.211 | −1.270 | held |  | 6, 6, 6 |
| Sr 41 | 3.207 | 4.469 | 1.270 | held |  | 6, 6, 6 |
| Sr 42 | 3.175 | 12.322 | 1.309 | held |  | 4, 4, 4 |
| Sr 43 | 7.255 | 4.607 | 1.639 | held |  | 4, 4, 4 |
| Sr 44 | 6.952 | 0.609 | 1.654 | held |  | 7, 7, 7 |
| Sr 45 | 3.108 | 8.088 | 1.656 | held |  | 3, 3, 3 |
| Sr 46 | 7.337 | 12.371 | 1.663 | held |  | 3, 3, 3 |
| Sr 47 | 2.879 | 0.475 | 1.683 | held |  | 4, 4, 4 |
| Sr 48 | 7.252 | 8.161 | 1.790 | held |  | 3, 3, 3 |

These are the cut slab's bonds that have an atom within 2 Å of the outermost ones, with the same pairs of atoms after relaxing.

| Bond | Count | Mean and range as cut (Å) | Relaxed (Å) |
| --- | --- | --- | --- |
| Rb–As | 8 | 3.394 (3.38 to 3.41) | 3.391 (3.39 to 3.40) |

The surface stress f is the face's pull on the crystal along it. VASP printed these stresses for the slab's lowest point and then for the crystal, where a negative one is tension. x and y are those of the coordinates above, in which the surface cell's edges are (7.657, 0.000) and (0.359, 15.331) Å.

```
  Direction    XX          YY          ZZ          XY          YZ          ZX
  in kB      -0.78773    -1.08593     0.07183    -0.24235    -0.02526    -0.19101

  Direction    XX          YY          ZZ          XY          YZ          ZX
  in kB      -0.51357    -0.88864    -0.48148    -0.67772     0.07701    -0.16627
```

With the slab's cell of 3418.0 Å³, and the 1940.8 Å³ that its atoms fill in the crystal, f = −0.01 (σ_slab V_slab − σ_crystal V_crystal)/2A in N/m. So f_xx = −0.01 × (−0.788 × 3418.0 − (−0.514) × 1940.8)/(2 × 117.39) = 0.07 N/m, and likewise f_yy = 0.08 and f_xy = −0.02. Its principal values are 0.06 and 0.10 N/m. A positive value means that the face would shrink, and each is the mean of the slab's two sides.

At point 1, one step from the lowest, the slab's stress was:

```
  Direction    XX          YY          ZZ          XY          YZ          ZX
  in kB      -0.18494    -0.41723     1.29668    -0.33392    -0.04726    -0.10907
```

That step changes a principal value by at most 0.11 N/m.

At the starting geometry the slab's stress and the crystal's on the finer mesh were:

```
  Direction    XX          YY          ZZ          XY          YZ          ZX
  in kB      -0.30694    -0.33907     1.28191    -0.33626    -0.04498    -0.10232

  Direction    XX          YY          ZZ          XY          YZ          ZX
  in kB      -0.59171    -0.49259    -0.34340    -0.59499     0.11199    -0.18178
```

There f_xx, f_yy and f_xy are −0.02, −0.01 and −0.01 N/m on the usual mesh, and 0.00, 0.01 and 0.00 on the finer. The largest change of a principal value is 0.02 N/m.

The error bar of this face's principal stresses, in N/m, is 0.107 for the last step and 0.017 for the mesh, which combine as √(0.107² + 0.017²) = 0.108. It leaves out the thickness and the held atoms.

By Tersoff and Hamann's rule, an STM's current follows the density of the states between the Fermi level and the bias, at the tip. The tip is set to follow the density that those states have on average 2.5 Å above the outermost atom, or 8 times their largest near 5 Å if that is more. From VASP's partial densities the program returned:

| States | Window on the slab's zero (eV) | Levels in it | Density followed (e/Å³) | Lowest and highest tip (Å) | Corrugation (Å) |
| --- | --- | --- | --- | --- | --- |
| filled | −0.24 to 0.26 | 29 | 1.65e−03 | 1.86 and 2.69 | at least 0.83 |
| empty | 0.26 to 0.76 | 25 | 2.25e−03 | 1.82 and 2.72 | at least 0.90 |

The tip is kept between −2.0 and 5 Å. An image that rests on few levels depends on the k-mesh.

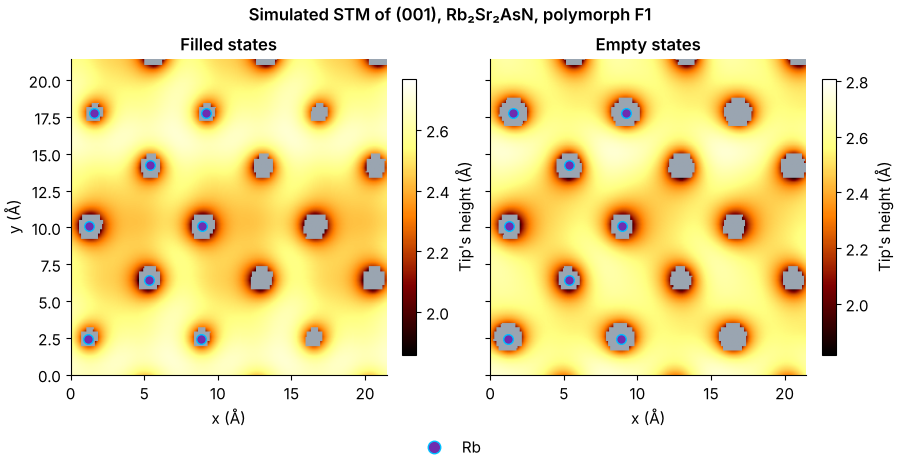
The (001) slab's upper side in a simulated constant-current STM, from its filled and empty states within 0.5 eV of the Fermi level. Heights are from the outermost atom, and the atoms within 1.2 Å of that are marked in the left half. In the grey areas the tip came within 1.5 Å of an atom, or within 0.15 Å of its lowest allowed height, before it reached that current, and gaps of under about 1 Å between such areas are grey too.

#### The (0 1 −1) face

The slab has 48 atoms in 1 repeat of the crystal, and as cut is 13.3 Å thick between its outermost atoms, with 15.9 Å of vacuum. Its surface cell is 7.657 by 23.845 Å at 95.9°, with an area of 181.61 Å², and its k-mesh is 5×2×1. The cut breaks 4 Rb–As bonds and 4 Sr–As bonds in each surface cell. For speed the projectors are applied in real space, here and in the crystal's run. A symmetry turns one side into the other, so the slab has no dipole. The 28 atoms nearest the middle are held.

The crystal itself is calculated first, in a cell with the same surface vectors and a 5×2×3 mesh, so that errors of the mesh cancel. VASP printed:

```
  FREE ENERGIE OF THE ION-ELECTRON SYSTEM (eV)
  ---------------------------------------------------
  free  energy   TOTEN  =      -785.14112209 eV

  energy  without entropy=     -785.06138626  energy(sigma->0) =     -785.10125417

 POSITION                                       TOTAL-FORCE (eV/Angst)
 -----------------------------------------------------------------------------------
     -1.01997     11.49867      7.78773         0.021896      0.010620     -0.021018
      4.48443     13.95329      1.94666        -0.021896     -0.010620      0.021018
      0.49179     11.80510      4.44213        -0.002686      0.000701     -0.013368
      2.97266     13.64685      5.29225         0.002686     -0.000701      0.013368
     -1.31079     16.99523      2.38049         0.015724      0.019976     -0.035604
      4.77524      8.45673      7.35390        -0.015724     -0.019976      0.035604
      2.08933     14.27307      4.71481        -0.029444     -0.009462     -0.010774
      1.37512     11.17889      5.01958         0.029444      0.009462      0.010774
      2.77781     12.79637      9.27621        -0.016163     -0.016331      0.008329
      0.68665     12.65559      0.45817         0.016163      0.016331     -0.008329
     -1.48532     21.08351      1.10560         0.020851     -0.032295     -0.010487
      4.94977      4.36845      8.62879        -0.020851      0.032295      0.010487
      2.53065     18.25646      3.89237         0.005326     -0.010808     -0.034898
      0.93380      7.19549      5.84202        -0.005326      0.010808      0.034898
     -1.30180     15.64916      6.54765         0.027368      0.004373     -0.005692
      4.76625      9.80280      3.18673        -0.027368     -0.004373      0.005692
      1.14618     -0.87433      8.88943         0.001001      0.007540     -0.005684
      1.22030    -10.13977     10.17896         0.000626      0.006927      0.001158
      4.77752      2.16926      6.02490        -0.004646     -0.008120     -0.016368
      5.10238     -1.62127      1.87124        -0.001447      0.009120      0.000093
      0.81746      3.35519      7.86315         0.001447     -0.009120     -0.000093
      1.14232     -0.43535      3.70948         0.004646      0.008120      0.016368
      5.05874      0.88162     10.24233        -0.000626     -0.006927     -0.001158
      4.77367      2.60824      0.84495        -0.001001     -0.007540      0.005684
      1.13705      4.72555      3.52540        -0.000617     -0.008822      0.001403
      0.83423     -4.80219      4.99629         0.004796      0.009079     -0.006872
      4.65855      7.62163      0.61246        -0.005663     -0.003420     -0.011162
      2.68424     16.35258      7.12826         0.004010     -0.017439      0.006075
      0.78022      9.09938      2.60612        -0.004010      0.017439     -0.006075
      1.26129     -5.88771      9.12193         0.005663      0.003420      0.011162
      5.08561      6.53610      4.73810        -0.004796     -0.009079      0.006872
      4.78279     -2.99164      6.20899         0.000617      0.008822     -0.001403
      0.67857     10.56251      9.28982        -0.002075      0.011944     -0.015213
     -1.31362     12.41301      2.82363         0.001250     -0.019872     -0.018759
      4.77808     13.03894      6.91075        -0.001250      0.019872      0.018759
      2.78588     14.88945      0.44457         0.002075     -0.011944      0.015213
      0.70435     13.11443      6.79602         0.002805     -0.017119      0.006775
     -1.37643     15.17110      0.66403        -0.008742     -0.002070      0.010395
      4.84088     10.28085      9.07036         0.008742      0.002070     -0.010395
      2.76010     12.33753      2.93837        -0.002805      0.017119     -0.006775
      0.40201     15.97074      3.99846        -0.012413     -0.001729      0.016200
     -1.08486      6.97319      8.15039        -0.013719      0.004533     -0.016394
      4.54931     18.47876      1.58400         0.013719     -0.004533      0.016394
      3.06244      9.48122      5.73593         0.012413      0.001729     -0.016200
      0.40463     18.62446      1.62905        -0.023586      0.005073      0.030957
     -0.98520      9.83680      5.90424        -0.002822     -0.033427     -0.006524
      4.44965     15.61515      3.83015         0.002822      0.033427      0.006524
      3.05982      6.82749      8.10533         0.023586     -0.005073     -0.030957
 -----------------------------------------------------------------------------------
    total drift:                               -0.002221     -0.000907      0.001134
```

Its 48 atoms have −785.1013 eV, or −16.35628 eV each, and its largest force is 0.044 eV/Å. Those leftover forces are taken off the slab's, and the work that they do is added back to its energy, so that only the face moves the atoms.

The slab's point 1:

```
       N       E                     dE             d eps       ncg     rms          rms(c)
DAV:   1    -0.784763973596E+03   -0.78476E+03   -0.63775E+01  4650   0.109E+01    0.705E+01
DAV:   2    -0.777385522473E+03    0.73785E+01   -0.10176E+01  5145   0.820E+00    0.482E+01
DAV:   3    -0.778341020786E+03   -0.95550E+00   -0.26634E+01  5040   0.463E+00    0.278E+01
DAV:   4    -0.777151551117E+03    0.11895E+01   -0.21323E+01  4350   0.305E+00    0.275E+01
DAV:   5    -0.777551725811E+03   -0.40017E+00   -0.12742E+01  4605   0.239E+00    0.238E+01
DAV:   6    -0.778568803830E+03   -0.10171E+01   -0.39115E+00  5070   0.239E+00    0.234E+01
DAV:   7    -0.776844460589E+03    0.17243E+01   -0.14081E+01  5370   0.185E+00    0.126E+01
DAV:   8    -0.776901542494E+03   -0.57082E-01   -0.33078E-01  4425   0.104E+00    0.630E+00
DAV:   9    -0.776890233246E+03    0.11309E-01   -0.46486E-02  5670   0.402E-01    0.173E+00
DAV:  10    -0.776883661424E+03    0.65718E-02   -0.24664E-02  5610   0.225E-01    0.121E+00
DAV:  11    -0.776885155869E+03   -0.14944E-02   -0.35769E-02  4020   0.205E-01    0.165E+00
DAV:  12    -0.776882946348E+03    0.22095E-02   -0.15334E-02  4770   0.174E-01    0.183E+00
DAV:  13    -0.776882277317E+03    0.66903E-03   -0.37075E-03  4755   0.929E-02    0.103E+00
DAV:  14    -0.776882363760E+03   -0.86443E-04   -0.46873E-04  4050   0.411E-02    0.556E-01
DAV:  15    -0.776882484403E+03   -0.12064E-03   -0.27915E-04  3720   0.320E-02    0.227E-01
DAV:  16    -0.776882746602E+03   -0.26220E-03   -0.74499E-04  4050   0.482E-02    0.581E-01
DAV:  17    -0.776882758708E+03   -0.12106E-04   -0.95335E-05  3225   0.223E-02
   1 F= -.77688276E+03 E0= -.77681367E+03  d E =-.138170E+00

  FREE ENERGIE OF THE ION-ELECTRON SYSTEM (eV)
  ---------------------------------------------------
  free  energy   TOTEN  =      -776.88275871 eV

  energy  without entropy=     -776.74458859  energy(sigma->0) =     -776.81367365

 POSITION                                       TOTAL-FORCE (eV/Angst)
 -----------------------------------------------------------------------------------
      4.48443     13.95329     11.69412         0.041161      0.124546     -0.460312
     -1.31079     16.99523     12.12796         0.121658     -0.200357     -0.100902
      0.49179     11.80510     14.18960        -0.142565      0.059812     -0.096374
      2.08933     14.27307     14.46228        -0.120161      0.064561     -0.096060
      1.37512     11.17889     14.76704         0.120161     -0.064561      0.096060
      2.97266     13.64685     15.03972         0.142565     -0.059812      0.096374
      4.77524      8.45673     17.10136        -0.121658      0.200357      0.100902
     -1.01997     11.49867     17.53520        -0.041161     -0.124546      0.460312
      0.66411     12.71060     10.28056         0.008221     -0.051747     -0.046421
     -1.47558     21.04997     11.28059         0.035449     -0.102734     -0.010588
      4.76625      9.80280     12.93420        -0.013557      0.027472     -0.104679
      2.53065     18.25646     13.63983        -0.029971     -0.089506      0.015844
      0.93380      7.19549     15.58949         0.029971      0.089506     -0.015844
     -1.30180     15.64916     16.29512         0.013557     -0.027472      0.104679
      4.94003      4.40199     17.94873        -0.035449      0.102734      0.010588
      2.80034     12.74135     18.94876        -0.008221      0.051747      0.046421
      0.87350     10.48056      7.88884         0.011061     -0.018152     -0.071856
      4.76434     11.55971      9.50551         0.007280      0.021425      0.050455
      4.61676      7.50361     10.46082        -0.001218     -0.075345     -0.065101
      2.71452     22.07751     11.09264         0.005467      0.038972     -0.006860
      0.78022      9.09938     12.35359        -0.007778      0.041090      0.022857
      1.13705      4.72555     13.27287         0.008728     -0.009167      0.100159
     -1.31307     23.28269     13.45695         0.032992      0.230319      0.153704
      5.08561      6.53610     14.48556         0.009932     -0.108303      0.142090
     -1.62116     18.91585     14.74376        -0.009932      0.108303     -0.142090
      4.77752      2.16926     15.77237        -0.032992     -0.230319     -0.153704
      2.32740     20.72640     15.95645        -0.008728      0.009167     -0.100159
      2.68424     16.35258     16.87573         0.007778     -0.041090     -0.022857
      0.74993      3.37445     18.13668        -0.005467     -0.038972      0.006860
     -1.15231     17.94835     18.76850         0.001218      0.075345      0.065101
     -1.29988     13.89225     19.72381        -0.007280     -0.021425     -0.050455
      2.59095     14.97140     21.34048        -0.011061      0.018152      0.071856
      2.76164     14.84619     10.22132        -0.094225     -0.001378      0.060474
     -1.36409     15.21955     10.45249        -0.012260     -0.074075      0.006339
      4.57455     18.53610     11.34974         0.004187     -0.006644      0.063869
      0.37707     18.67820     11.42586        -0.015966      0.022311      0.039896
      6.34323     12.41301     12.57110         0.045481     -0.018706      0.309138
      2.76010     12.33753     12.68583        -0.104561     -0.036908      0.290199
      4.44965     15.61515     13.57761        -0.103939      0.110968      0.065488
      0.40201     15.97074     13.74592         0.104558     -0.006947      0.026522
      3.06244      9.48122     15.48340        -0.104558      0.006947     -0.026522
     -0.98520      9.83680     15.65171         0.103939     -0.110968     -0.065488
      0.70435     13.11443     16.54348         0.104561      0.036908     -0.290199
      4.77808     13.03894     16.65822        -0.045481      0.018706     -0.309138
      3.08739      6.77375     17.80346         0.015966     -0.022311     -0.039896
      6.54675      6.91586     17.87958        -0.004187      0.006644     -0.063869
      4.82854     10.23241     18.77683         0.012260      0.074075     -0.006339
      0.70281     10.60577     19.00800         0.094225      0.001378     -0.060474
 -----------------------------------------------------------------------------------
    total drift:                               -0.000405     -0.000561      0.000583
```

The slab's point 2, which is its lowest:

```
       N       E                     dE             d eps       ncg     rms          rms(c)
DAV:   1    -0.776925873966E+03   -0.77693E+03   -0.22753E-05  2760   0.133E-02    0.128E+00
DAV:   2    -0.776925876457E+03   -0.24916E-05   -0.10563E-04  3450   0.197E-02    0.823E-01
DAV:   3    -0.776925984720E+03   -0.10826E-03   -0.44786E-04  3735   0.269E-02    0.193E-01
DAV:   4    -0.776926019903E+03   -0.35182E-04   -0.58828E-04  3360   0.215E-02    0.168E-01
DAV:   5    -0.776926090187E+03   -0.70284E-04   -0.26771E-04  3465   0.222E-02    0.230E-01
DAV:   6    -0.776926135726E+03   -0.45540E-04   -0.44310E-05  3240   0.158E-02    0.581E-02
DAV:   7    -0.776926170284E+03   -0.34557E-04   -0.20520E-05  2925   0.969E-03    0.405E-02
DAV:   8    -0.776926191265E+03   -0.20982E-04   -0.49504E-06  2340   0.683E-03    0.319E-02
DAV:   9    -0.776926263008E+03   -0.71742E-04   -0.16505E-05  2400   0.680E-03    0.505E-03
DAV:  10    -0.776926282671E+03   -0.19663E-04   -0.43543E-06  2715   0.625E-03    0.517E-03
DAV:  11    -0.776926371104E+03   -0.88433E-04   -0.25082E-05  2475   0.646E-03    0.246E-02
DAV:  12    -0.776926449018E+03   -0.77914E-04   -0.30443E-05  2595   0.773E-03    0.213E-02
DAV:  13    -0.776926465399E+03   -0.16381E-04   -0.54857E-06  2730   0.612E-03    0.120E-02
DAV:  14    -0.776926509386E+03   -0.43987E-04   -0.16208E-05  2475   0.580E-03    0.694E-03
DAV:  15    -0.776926523462E+03   -0.14076E-04   -0.47199E-06  2610   0.569E-03
   1 F= -.77692652E+03 E0= -.77685824E+03  d E =-.136570E+00

  FREE ENERGIE OF THE ION-ELECTRON SYSTEM (eV)
  ---------------------------------------------------
  free  energy   TOTEN  =      -776.92652346 eV

  energy  without entropy=     -776.78995342  energy(sigma->0) =     -776.85823844

 POSITION                                       TOTAL-FORCE (eV/Angst)
 -----------------------------------------------------------------------------------
      4.48443     13.95329     11.69412        -0.037510      0.104634     -0.462537
     -1.31079     16.99523     12.12796         0.128488     -0.283860     -0.135605
      0.49179     11.80510     14.18960        -0.154701      0.081237     -0.097369
      2.08933     14.27307     14.46228        -0.140946      0.078047     -0.114091
      1.37512     11.17889     14.76704         0.140946     -0.078047      0.114091
      2.97266     13.64685     15.03972         0.154701     -0.081237      0.097369
      4.77524      8.45673     17.10136        -0.128488      0.283860      0.135605
     -1.01997     11.49867     17.53520         0.037510     -0.104634      0.462537
      0.65518     12.63175     10.24884         0.014555      0.022460     -0.003615
     -1.47337     21.03464     11.28226         0.014235     -0.026455      0.002781
      4.76625      9.80280     12.93420        -0.018361     -0.032618     -0.157299
      2.53065     18.25646     13.63983        -0.036810     -0.107569      0.039168
      0.93380      7.19549     15.58949         0.036810      0.107569     -0.039168
     -1.30180     15.64916     16.29512         0.018361      0.032618      0.157299
      4.93782      4.41732     17.94706        -0.014235      0.026455     -0.002781
      2.80927     12.82020     18.98048        -0.014555     -0.022460      0.003615
      0.87943     10.48386      7.76609         0.003038      0.000757     -0.019160
      4.74951     11.51842      9.55618        -0.002738     -0.004718      0.006802
      4.67254      7.38774     10.41668        -0.011267      0.016718      0.005047
      2.75530     22.12790     11.06160         0.000999      0.010960     -0.006554
      0.78022      9.09938     12.35359         0.004127      0.044747     -0.012698
      1.13705      4.72555     13.27287         0.010232     -0.009935      0.105490
     -1.31307     23.28269     13.45695         0.041513      0.209513      0.141372
      5.08561      6.53610     14.48556         0.002953     -0.102130      0.137692
     -1.62116     18.91585     14.74376        -0.002953      0.102130     -0.137692
      4.77752      2.16926     15.77237        -0.041513     -0.209513     -0.141372
      2.32740     20.72640     15.95645        -0.010232      0.009935     -0.105490
      2.68424     16.35258     16.87573        -0.004127     -0.044747      0.012698
      0.70915      3.32406     18.16772        -0.000999     -0.010960      0.006554
     -1.20809     18.06421     18.81264         0.011267     -0.016718     -0.005047
     -1.28505     13.93354     19.67314         0.002738      0.004718     -0.006802
      2.58502     14.96809     21.46323        -0.003038     -0.000757      0.019160
      2.70402     14.83237     10.26159         0.009035     -0.012465      0.027225
     -1.38032     15.19472     10.45234        -0.010982      0.004450      0.007077
      4.57105     18.53042     11.36023         0.011431     -0.004547      0.017697
      0.38167     18.67831     11.42527        -0.022666      0.003355      0.028789
      6.34323     12.41301     12.57110         0.092424     -0.051874      0.319089
      2.76010     12.33753     12.68583        -0.125931     -0.104085      0.322533
      4.44965     15.61515     13.57761        -0.097422      0.118481      0.093251
      0.40201     15.97074     13.74592         0.092190      0.018205      0.057834
      3.06244      9.48122     15.48340        -0.092190     -0.018205     -0.057834
     -0.98520      9.83680     15.65171         0.097422     -0.118481     -0.093251
      0.70435     13.11443     16.54348         0.125931      0.104085     -0.322533
      4.77808     13.03894     16.65822        -0.092424      0.051874     -0.319089
      3.08278      6.77365     17.80405         0.022666     -0.003355     -0.028789
      6.55025      6.92153     17.86909        -0.011431      0.004547     -0.017697
      4.84477     10.25724     18.77698         0.010982     -0.004450     -0.007077
      0.76043     10.61958     18.96773        -0.009035      0.012465     -0.027225
 -----------------------------------------------------------------------------------
    total drift:                               -0.000250     -0.001038     -0.000048
```

For each point the relaxation's driver returned the following. Its force is the largest on a free atom, after the crystal's are taken off.

| Point | Energy (eV) | Work added back (eV) | Largest force (eV/Å) | Surface energy (J/m²) | Expected further fall (J/m²) | Electronic cycles |
| --- | --- | --- | --- | --- | --- | --- |
| 1 | −776.8137 | 0.0096 | 0.107 | 0.3660 | 0.0018 | 17 |
| 2 | −776.8582 | 0.0120 | 0.026 | 0.3641 | 0.0001 | 15 |

At the lowest point, γ = (E_slab + W − N e_crystal)/2A = (−776.8582 + (0.0120) − 48 × (−16.35628))/(2 × 181.61) = 0.02273 eV/Å², or 0.364 J/m². PET-MAD gave 0.337. The largest force on a held atom is 0.48 eV/Å. The relaxation ends here, since the forces on free atoms are under 0.04 eV/Å.

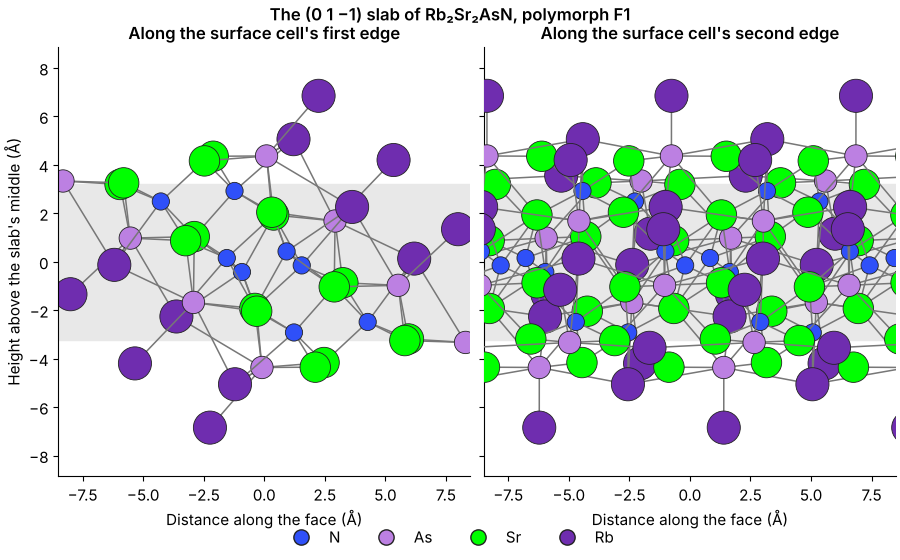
The (0 1 −1) slab at its lowest point in DFT, seen edge on from two directions, with vacuum above and below. The grey band spans the atoms that were held where the crystal has them.

To test the thickness, the same cut is relaxed in PET-MAD with more repeats and a deeper skin of free atoms, in the cut's own symmetry. It returned:

| Atoms | Thickness (Å) | Energy (eV) | Crystal's energy per atom (eV) | γ (J/m²) |
| --- | --- | --- | --- | --- |
| 48 | 13.33 | −185.8691 | −4.031248 | 0.3366 |
| 96 | 24.02 | −379.7334 | −4.031248 | 0.3205 |
| 144 | 34.70 | −573.2787 | −4.031248 | 0.3185 |

Once relaxed it has Rb outermost. The atom that moved most is Rb 29, by 0.57 Å. The atoms are numbered in the order of VASP's output. In the table x and y lie in the face and z is the height above the slab's middle, all in Å. The move is from the atom's place in the crystal, and a positive outward move is away from the middle. Neighbours are counted out to the bonds' cutoffs.

| Atom | x | y | z | Move | Outward | Neighbours in the crystal, as cut and relaxed |
| --- | --- | --- | --- | --- | --- | --- |
| N 1 | 4.484 | 13.953 | −2.921 | held |  | 6, 6, 6 |
| N 2 | −1.311 | 16.995 | −2.487 | held |  | 6, 6, 6 |
| N 3 | 0.492 | 11.805 | −0.425 | held |  | 6, 6, 6 |
| N 4 | 2.089 | 14.273 | −0.152 | held |  | 6, 6, 6 |
| N 5 | 1.375 | 11.179 | 0.152 | held |  | 6, 6, 6 |
| N 6 | 2.973 | 13.647 | 0.425 | held |  | 6, 6, 6 |
| N 7 | 4.775 | 8.457 | 2.487 | held |  | 6, 6, 6 |
| N 8 | −1.020 | 11.499 | 2.921 | held |  | 6, 6, 6 |
| As 9 | 0.655 | 12.632 | −4.366 | 0.059 | −0.043 | 9, 8, 8 |
| As 10 | −1.473 | 21.035 | −3.332 | 0.432 | −0.429 | 9, 6, 6 |
| As 11 | 4.766 | 9.803 | −1.680 | held |  | 9, 9, 9 |
| As 12 | 2.531 | 18.256 | −0.975 | held |  | 9, 9, 8 |
| As 13 | 0.934 | 7.195 | 0.975 | held |  | 9, 9, 8 |
| As 14 | −1.302 | 15.649 | 1.680 | held |  | 9, 9, 9 |
| As 15 | 4.938 | 4.417 | 3.332 | 0.432 | −0.429 | 9, 6, 6 |
| As 16 | 2.809 | 12.820 | 4.366 | 0.059 | −0.043 | 9, 8, 8 |
| Rb 17 | 0.879 | 10.484 | −6.849 | 0.420 | +0.184 | 1, 1, 1 |
| Rb 18 | 4.750 | 11.518 | −5.058 | 0.439 | −0.253 | 5, 4, 4 |
| Rb 19 | 4.673 | 7.388 | −4.198 | 0.241 | −0.057 | 1, 1, 1 |
| Rb 20 | 2.755 | 22.128 | −3.553 | 0.568 | +0.557 | 4, 3, 2 |
| Rb 21 | 0.780 | 9.099 | −2.261 | held |  | 6, 6, 6 |
| Rb 22 | 1.137 | 4.726 | −1.342 | held |  | 1, 1, 1 |
| Rb 23 | −1.313 | 23.283 | −1.158 | held |  | 1, 1, 1 |
| Rb 24 | 5.086 | 6.536 | −0.129 | held |  | 5, 5, 5 |
| Rb 25 | −1.621 | 18.916 | 0.129 | held |  | 5, 5, 5 |
| Rb 26 | 4.778 | 2.169 | 1.158 | held |  | 1, 1, 1 |
| Rb 27 | 2.327 | 20.726 | 1.342 | held |  | 1, 1, 1 |
| Rb 28 | 2.684 | 16.353 | 2.261 | held |  | 6, 6, 6 |
| Rb 29 | 0.709 | 3.324 | 3.553 | 0.568 | +0.557 | 4, 3, 2 |
| Rb 30 | −1.208 | 18.064 | 4.198 | 0.241 | −0.057 | 1, 1, 1 |
| Rb 31 | −1.285 | 13.934 | 5.058 | 0.439 | −0.253 | 5, 4, 4 |
| Rb 32 | 2.585 | 14.968 | 6.849 | 0.420 | +0.184 | 1, 1, 1 |
| Sr 33 | 2.704 | 14.832 | −4.353 | 0.122 | −0.070 | 3, 2, 2 |
| Sr 34 | −1.380 | 15.195 | −4.162 | 0.047 | −0.041 | 4, 3, 3 |
| Sr 35 | 4.571 | 18.530 | −3.254 | 0.063 | −0.029 | 3, 3, 3 |
| Sr 36 | 0.382 | 18.678 | −3.189 | 0.076 | −0.049 | 3, 3, 3 |
| Sr 37 | 6.343 | 12.413 | −2.044 | held |  | 4, 4, 4 |
| Sr 38 | 2.760 | 12.338 | −1.929 | held |  | 7, 7, 7 |
| Sr 39 | 4.450 | 15.615 | −1.037 | held |  | 6, 6, 6 |
| Sr 40 | 0.402 | 15.971 | −0.869 | held |  | 4, 4, 4 |
| Sr 41 | 3.062 | 9.481 | 0.869 | held |  | 4, 4, 4 |
| Sr 42 | −0.985 | 9.837 | 1.037 | held |  | 6, 6, 6 |
| Sr 43 | 0.704 | 13.114 | 1.929 | held |  | 7, 7, 7 |
| Sr 44 | 4.778 | 13.039 | 2.044 | held |  | 4, 4, 4 |
| Sr 45 | 3.083 | 6.774 | 3.189 | 0.076 | −0.049 | 3, 3, 3 |
| Sr 46 | 6.550 | 6.922 | 3.254 | 0.063 | −0.029 | 3, 3, 3 |
| Sr 47 | 4.845 | 10.257 | 4.162 | 0.047 | −0.041 | 4, 3, 3 |
| Sr 48 | 0.760 | 10.620 | 4.353 | 0.122 | −0.070 | 3, 2, 2 |

These are the cut slab's bonds that have an atom within 2 Å of the outermost ones, with the same pairs of atoms after relaxing.

| Bond | Count | Mean and range as cut (Å) | Relaxed (Å) |
| --- | --- | --- | --- |
| Rb–As | 8 | 3.900 (3.40 to 4.19) | 3.794 (3.29 to 4.30) |
| Rb–N | 2 | 3.176 (3.18) | 3.251 (3.25) |

The surface stress f is the face's pull on the crystal along it. VASP printed these stresses for the slab's lowest point and then for the crystal, where a negative one is tension. x and y are those of the coordinates above, in which the surface cell's edges are (7.657, 0.000) and (−2.455, 23.718) Å.

```
  Direction    XX          YY          ZZ          XY          YZ          ZX
  in kB      -1.21525     0.37136    -0.08994     0.54389     0.17685    -0.05816

  Direction    XX          YY          ZZ          XY          YZ          ZX
  in kB      -0.53062    -0.42057    -0.60496     0.58556     0.11118    -0.31671
```

With the slab's cell of 5308.2 Å³, and the 1940.8 Å³ that its atoms fill in the crystal, f = −0.01 (σ_slab V_slab − σ_crystal V_crystal)/2A in N/m. So f_xx = −0.01 × (−1.215 × 5308.2 − (−0.531) × 1940.8)/(2 × 181.61) = 0.15 N/m, and likewise f_yy = −0.08 and f_xy = −0.05. Its principal values are −0.09 and 0.16 N/m. A positive value means that the face would shrink, and each is the mean of the slab's two sides.

At point 1, one step from the lowest, the slab's stress was:

```
  Direction    XX          YY          ZZ          XY          YZ          ZX
  in kB      -0.98990     0.59233    -0.12450     0.52146     0.49227     0.01193
```

That step changes a principal value by at most 0.03 N/m.

The error bar of this face's principal stresses, in N/m, is 0.034 for the last step and 0.017 for the mesh, as tested on (001), which combine as √(0.034² + 0.017²) = 0.038. It leaves out the thickness and the held atoms.

By Tersoff and Hamann's rule, an STM's current follows the density of the states between the Fermi level and the bias, at the tip. The tip is set to follow the density that those states have on average 2.5 Å above the outermost atom, or 8 times their largest near 5 Å if that is more. From VASP's partial densities the program returned:

| States | Window on the slab's zero (eV) | Levels in it | Density followed (e/Å³) | Lowest and highest tip (Å) | Corrugation (Å) |
| --- | --- | --- | --- | --- | --- |
| filled | −1.24 to −0.74 | 38 | 3.05e−04 | −1.85 and 3.42 | at least 5.27 |
| empty | −0.74 to −0.24 | 24 | 9.63e−04 | −1.85 and 3.28 | at least 5.13 |

The tip is kept between −2.0 and 5 Å. An image that rests on few levels depends on the k-mesh.

#### The (010) face

The slab has 48 atoms in 1 repeat of the crystal, and as cut is 16.6 Å thick between its outermost atoms, with 15.9 Å of vacuum. Its surface cell is 7.657 by 16.750 Å at 97.2°, with an area of 127.24 Å², and its k-mesh is 5×2×1. The cut breaks 4 Rb–As bonds and 4 Sr–As bonds in each surface cell. For speed the projectors are applied in real space, here and in the crystal's run. A symmetry turns one side into the other, so the slab has no dipole. The 18 atoms nearest the middle are held.

The crystal itself is calculated first, in a cell with the same surface vectors and a 5×2×2 mesh, so that errors of the mesh cancel. VASP printed:

```
  FREE ENERGIE OF THE ION-ELECTRON SYSTEM (eV)
  ---------------------------------------------------
  free  energy   TOTEN  =      -785.17218283 eV

  energy  without entropy=     -785.11103636  energy(sigma->0) =     -785.14160960

 POSITION                                       TOTAL-FORCE (eV/Angst)
 -----------------------------------------------------------------------------------
      1.43542     -0.60670      8.52828         0.022313     -0.006608     -0.025071
      4.84362     14.13477      2.47670        -0.022313      0.006608      0.025071
      0.85099     14.09452      5.76918         0.004968     -0.006341     -0.003582
      3.33185     16.05162      5.23579        -0.004968      0.006341      0.003582
      1.14461      0.12518      0.85269         0.016658     -0.008226     -0.040100
      5.13443     13.40289     10.15229        -0.016658      0.008226      0.040100
      2.44853     16.15982      4.39088        -0.023342     -0.018024      0.004128
      1.73431     13.98632      6.61410         0.023342      0.018024     -0.004128
      5.23320      1.34430      8.83361        -0.019335     -0.011876      0.018450
      1.04584     12.18378      2.17137         0.019335      0.011876     -0.018450
      1.32927      0.89108     12.50007         0.017301     -0.035105      0.009319
      5.30896     11.09199     13.75772        -0.017301      0.035105     -0.009319
      4.98604      2.06330      1.19938         0.004480     -0.034871     -0.013677
      1.29300     11.46477      9.80560        -0.004480      0.034871      0.013677
      1.15359      1.77423      4.90951         0.025838     -0.009254     -0.007015
      5.12544     11.75384      6.09547        -0.025838      0.009254      0.007015
      1.14618      8.78973      2.07608         0.001438     -0.002032     -0.008031
      1.22030      2.52362      9.02209         0.001096      0.007901     -0.004127
      5.13672      7.73334     13.17796        -0.005227     -0.020700     -0.007448
      5.46157      2.15941     12.43477        -0.001422      0.010987     -0.004879
      1.17666      9.82366     13.82302         0.001422     -0.010987      0.004879
      1.50151      4.24973     13.07982         0.005227      0.020700      0.007448
      5.05874     11.00446      1.98289        -0.001096     -0.007901      0.004127
      5.13286      4.73834      8.92890        -0.001438      0.002032      0.008031
      1.49625      8.08352      9.61994        -0.000451     -0.011274      0.005671
      0.83423      3.27818      1.62071         0.005244      0.003754     -0.011559
      5.01775      8.42803      5.52680        -0.006083     -0.016572     -0.008073
      5.13963      2.68629      4.90177         0.004716     -0.003736      0.015932
      1.13941     10.84179      6.10321        -0.004716      0.003736     -0.015932
      1.26129      5.10004      5.47818         0.006083      0.016572      0.008073
      5.44480     10.24990      9.38427        -0.005244     -0.003754      0.011559
      4.78279      5.44455      1.38504         0.000451      0.011274     -0.005671
      3.13396     -0.35763     10.28060        -0.002466     -0.001583     -0.016944
     -0.95443     13.51922      4.13881        -0.001309     -0.028412     -0.005145
      7.23347      0.00885      6.86617         0.001309      0.028412      0.005145
      3.14508     13.88570      0.72438         0.002466      0.001583      0.016944
      3.15974     -0.00712      6.72976        -0.002707     -0.004209      0.022215
     -1.01724     14.24252      0.71131        -0.008590      0.009066      0.007691
      7.29628     -0.71444     10.29367         0.008590     -0.009066     -0.007691
      3.11929     13.53520      4.27522         0.002707      0.004209     -0.022215
      2.85740      0.38113      2.75055        -0.017774      0.009322      0.009420
     -0.72566     12.77903     11.71628        -0.014699     -0.006016     -0.015751
      7.36389     -0.79595     14.54150         0.014699      0.006016      0.015751
      3.42164     13.14694      8.25443         0.017774     -0.009322     -0.009420
      3.21922     -0.65540     14.48231        -0.024320      0.021347      0.020040
     -0.62601     13.52748      8.15465        -0.006466     -0.032030      0.019622
      6.90505      0.00059      2.85033         0.006466      0.032030     -0.019622
      3.41901     12.63847     11.77548         0.024320     -0.021347     -0.020040
 -----------------------------------------------------------------------------------
    total drift:                               -0.000029      0.004170      0.002060
```

Its 48 atoms have −785.1416 eV, or −16.35712 eV each, and its largest force is 0.044 eV/Å. Those leftover forces are taken off the slab's, and the work that they do is added back to its energy, so that only the face moves the atoms.

The slab's point 1:

```
       N       E                     dE             d eps       ncg     rms          rms(c)
DAV:   1    -0.781696067232E+03   -0.78170E+03   -0.39889E+01  4560   0.110E+01    0.703E+01
DAV:   2    -0.778737101803E+03    0.29590E+01   -0.20282E+01  4830   0.556E+00    0.477E+01
DAV:   3    -0.778510275214E+03    0.22683E+00   -0.20957E+00  4950   0.320E+00    0.303E+01
DAV:   4    -0.778533222399E+03   -0.22947E-01   -0.19969E-01  4515   0.101E+00    0.269E+01
DAV:   5    -0.778584893118E+03   -0.51671E-01   -0.99355E-01  5310   0.201E+00    0.297E+01
DAV:   6    -0.778502636545E+03    0.82257E-01   -0.40303E-01  4890   0.122E+00    0.576E+00
DAV:   7    -0.778495596267E+03    0.70403E-02   -0.11444E-01  4635   0.439E-01    0.254E+00
DAV:   8    -0.778495412555E+03    0.18371E-03   -0.31328E-02  5250   0.256E-01    0.199E+00
DAV:   9    -0.778494248324E+03    0.11642E-02   -0.72800E-03  4530   0.121E-01    0.187E+00
DAV:  10    -0.778494534632E+03   -0.28631E-03   -0.13918E-02  5010   0.144E-01    0.112E+00
DAV:  11    -0.778493516601E+03    0.10180E-02   -0.83737E-03  4980   0.874E-02    0.470E-01
DAV:  12    -0.778494055368E+03   -0.53877E-03   -0.55389E-04  3810   0.443E-02    0.135E-01
DAV:  13    -0.778494470694E+03   -0.41533E-03   -0.34781E-04  3990   0.338E-02    0.297E-01
DAV:  14    -0.778495136853E+03   -0.66616E-03   -0.63300E-04  3600   0.391E-02    0.252E-01
DAV:  15    -0.778495522541E+03   -0.38569E-03   -0.28917E-04  3645   0.255E-02    0.650E-02
DAV:  16    -0.778495941872E+03   -0.41933E-03   -0.11208E-04  2595   0.170E-02    0.473E-02
DAV:  17    -0.778496966244E+03   -0.10244E-02   -0.91200E-04  3570   0.311E-02    0.275E-01
DAV:  18    -0.778497022260E+03   -0.56015E-04   -0.82639E-05  3060   0.194E-02    0.306E-01
DAV:  19    -0.778497081855E+03   -0.59595E-04   -0.11636E-05  2535   0.105E-02    0.300E-01
DAV:  20    -0.778497435395E+03   -0.35354E-03   -0.14320E-04  2940   0.159E-02    0.155E-01
DAV:  21    -0.778498420195E+03   -0.98480E-03   -0.12891E-03  3615   0.367E-02    0.478E-01
DAV:  22    -0.778498513222E+03   -0.93028E-04   -0.15605E-04  3195   0.230E-02    0.344E-01
DAV:  23    -0.778498587890E+03   -0.74668E-04   -0.72290E-05  3615   0.176E-02    0.922E-02
DAV:  24    -0.778498693852E+03   -0.10596E-03   -0.25368E-05  2595   0.113E-02    0.174E-01
DAV:  25    -0.778498944422E+03   -0.25057E-03   -0.18200E-04  2760   0.161E-02    0.207E-01
DAV:  26    -0.778499109885E+03   -0.16546E-03   -0.12531E-04  3210   0.171E-02    0.186E-01
DAV:  27    -0.778499255752E+03   -0.14587E-03   -0.63578E-05  2625   0.123E-02    0.132E-01
DAV:  28    -0.778499336104E+03   -0.80351E-04   -0.45645E-05  2625   0.127E-02    0.159E-02
DAV:  29    -0.778499372152E+03   -0.36048E-04   -0.11403E-05  2730   0.109E-02    0.297E-02
DAV:  30    -0.778499471907E+03   -0.99755E-04   -0.55974E-05  2865   0.109E-02    0.156E-01
DAV:  31    -0.778499493335E+03   -0.21428E-04   -0.68505E-06  2595   0.905E-03    0.155E-01
DAV:  32    -0.778499542629E+03   -0.49294E-04   -0.20694E-05  2550   0.949E-03    0.752E-02
DAV:  33    -0.778499570378E+03   -0.27749E-04   -0.61435E-06  2625   0.877E-03    0.485E-02
DAV:  34    -0.778499613649E+03   -0.43271E-04   -0.89585E-06  2445   0.675E-03    0.197E-02
DAV:  35    -0.778499629687E+03   -0.16038E-04   -0.33680E-06  2535   0.647E-03    0.247E-02
DAV:  36    -0.778499656419E+03   -0.26732E-04   -0.47629E-06  2340   0.516E-03    0.224E-02
DAV:  37    -0.778499672282E+03   -0.15863E-04   -0.26305E-06  2505   0.504E-03    0.304E-03
DAV:  38    -0.778499684640E+03   -0.12358E-04   -0.23033E-06  2250   0.432E-03
   1 F= -.77849968E+03 E0= -.77843542E+03  d E =-.128522E+00

  FREE ENERGIE OF THE ION-ELECTRON SYSTEM (eV)
  ---------------------------------------------------
  free  energy   TOTEN  =      -778.49968464 eV

  energy  without entropy=     -778.37116299  energy(sigma->0) =     -778.43542382

 POSITION                                       TOTAL-FORCE (eV/Angst)
 -----------------------------------------------------------------------------------
      1.20398      0.02623     11.63702         0.080806      0.076942     -0.096916
      4.80779     14.05636     13.13197         0.060157      0.046020      0.000768
      2.44853     16.15982     15.15892        -0.131543     -0.018181     -0.155883
      3.33185     16.05162     16.00383         0.216190     -0.005012      0.124633
      0.85099     14.09452     16.53722        -0.216190      0.005012     -0.124633
      1.73431     13.98632     17.38214         0.131543      0.018181      0.155883
     -0.62495     16.08978     19.40909        -0.060157     -0.046020     -0.000768
      5.07506     13.50184     20.90404        -0.080806     -0.076942      0.096916
      1.10056      3.04405      8.73956         0.006750     -0.040248      0.052665
      5.03041      2.06558     12.03351         0.002000     -0.157189     -0.110105
      1.02389     12.22980     13.00139         0.023372     -0.017656     -0.035885
      1.15359      1.77423     15.67755         0.004237     -0.020890      0.081510
      5.12544     11.75384     16.86351        -0.004237      0.020890     -0.081510
      5.25514      1.29828     19.53967        -0.023372      0.017656      0.035885
      1.24863     11.46249     20.50755        -0.002000      0.157189      0.110105
      5.17848     10.48402     23.80150        -0.006750      0.040248     -0.052665
      5.29492      3.41583      7.87346        -0.002642      0.017155      0.001607
      1.35775      6.16110      8.15534         0.004478      0.095304     -0.006868
      4.77372      5.42197     11.74523        -0.008865     -0.046212      0.002020
      0.87850      3.45909     12.35592        -0.005229      0.020478     -0.037962
      5.01684     10.86943     13.05306         0.019264      0.033040      0.040949
      1.10158      8.99558     12.16425         0.006323      0.035478      0.010172
      5.13963      2.68629     15.66981         0.006220      0.062843      0.026459
      1.26129      5.10004     16.24622         0.007941      0.099517     -0.046620
      5.01775      8.42803     16.29484        -0.007941     -0.099517      0.046620
      1.13941     10.84179     16.87125        -0.006220     -0.062843     -0.026459
      5.17745      4.53249     20.37681        -0.006323     -0.035478     -0.010172
      1.26219      2.65864     19.48800        -0.019264     -0.033040     -0.040949
      5.40054     10.06898     20.18513         0.005229     -0.020478      0.037962
      1.50532      8.10610     20.79583         0.008865      0.046212     -0.002020
      4.92128      7.36698     24.38572        -0.004478     -0.095304      0.006868
      0.98412     10.11224     24.66760         0.002642     -0.017155     -0.001607
      2.89389      0.97073     10.05896        -0.003574      0.040746      0.017266
      7.12450      0.86084     10.11503        -0.014751      0.025037      0.030284
     -1.01182     14.23249     11.45997         0.006694     -0.073119      0.036667
      3.07076     13.84687     11.49130        -0.104867      0.041010      0.073145
      2.85740      0.38113     13.51859         0.100298      0.007503      0.160162
      6.90505      0.00059     13.61837        -0.036248     -0.135893     -0.053286
     -0.95443     13.51922     14.90685        -0.037690      0.108500      0.082028
      3.11929     13.53520     15.04326        -0.085246      0.117875      0.090283
      1.06354     16.61095     17.49780         0.085246     -0.117875     -0.090283
      7.23347      0.00885     17.63421         0.037690     -0.108500     -0.082028
     -0.62601     13.52748     18.92269         0.036248      0.135893      0.053286
      3.42164     13.14694     19.02247        -0.100298     -0.007503     -0.160162
      1.11208     16.29927     21.04976         0.104867     -0.041010     -0.073145
      5.19466     15.91365     21.08109        -0.006694      0.073119     -0.036667
     -0.84546     12.66724     22.42603         0.014751     -0.025037     -0.030284
      3.38515     12.55734     22.48210         0.003574     -0.040746     -0.017266
 -----------------------------------------------------------------------------------
    total drift:                               -0.000025     -0.000252     -0.000525
```

The slab's point 2, which is its lowest:

```
       N       E                     dE             d eps       ncg     rms          rms(c)
DAV:   1    -0.774088295039E+03   -0.77409E+03   -0.92673E+02  3945   0.627E+01    0.112E+01
DAV:   2    -0.778370068992E+03   -0.42818E+01   -0.34064E+01  4035   0.142E+01    0.437E+00
DAV:   3    -0.778602554675E+03   -0.23249E+00   -0.27015E+00  5910   0.314E+00    0.267E+00
DAV:   4    -0.778601410447E+03    0.11442E-02   -0.13117E-01  5610   0.702E-01    0.215E+00
DAV:   5    -0.778595460919E+03    0.59495E-02   -0.30026E-02  5295   0.295E-01    0.192E+00
DAV:   6    -0.778590831186E+03    0.46297E-02   -0.21812E-02  4815   0.205E-01    0.141E+00
DAV:   7    -0.778586432019E+03    0.43992E-02   -0.19294E-02  4035   0.255E-01    0.674E-01
DAV:   8    -0.778587591940E+03   -0.11599E-02   -0.18279E-02  4425   0.241E-01    0.467E-01
DAV:   9    -0.778588233997E+03   -0.64206E-03   -0.32222E-03  5730   0.114E-01    0.711E-01
DAV:  10    -0.778588250076E+03   -0.16079E-04   -0.26697E-04  5295   0.333E-02    0.876E-01
DAV:  11    -0.778588617605E+03   -0.36753E-03   -0.36814E-04  4425   0.427E-02    0.696E-01
DAV:  12    -0.778589049806E+03   -0.43220E-03   -0.68684E-04  4620   0.521E-02    0.417E-01
DAV:  13    -0.778589185590E+03   -0.13578E-03   -0.18721E-04  4770   0.311E-02    0.254E-01
DAV:  14    -0.778589189410E+03   -0.38195E-05   -0.20998E-05  2850   0.121E-02
   1 F= -.77858919E+03 E0= -.77852484E+03  d E =-.128701E+00

  FREE ENERGIE OF THE ION-ELECTRON SYSTEM (eV)
  ---------------------------------------------------
  free  energy   TOTEN  =      -778.58918941 eV

  energy  without entropy=     -778.46048869  energy(sigma->0) =     -778.52483905

 POSITION                                       TOTAL-FORCE (eV/Angst)
 -----------------------------------------------------------------------------------
      1.26609      0.01231     11.58254         0.015517     -0.018098     -0.041547
      4.81088     14.08791     13.12953        -0.019978      0.001339      0.021294
      2.44853     16.15982     15.15892        -0.243995      0.003138     -0.288219
      3.33185     16.05162     16.00383         0.334587     -0.004162      0.228440
      0.85099     14.09452     16.53722        -0.334587      0.004162     -0.228440
      1.73431     13.98632     17.38214         0.243995     -0.003138      0.288219
     -0.62805     16.05823     19.41153         0.019978     -0.001339     -0.021294
      5.01295     13.51576     20.95852        -0.015517      0.018098      0.041547
      1.15086      3.11679      8.78079         0.003658      0.016492      0.029981
      5.06272      1.94330     11.96449         0.019036     -0.031439     -0.020688
      1.02415     12.23347     12.98945         0.016737      0.005169     -0.009014
      1.15359      1.77423     15.67755         0.005577     -0.001589      0.057284
      5.12544     11.75384     16.86351        -0.005577      0.001589     -0.057284
      5.25489      1.29460     19.55161        -0.016737     -0.005169      0.009014
      1.21632     11.58478     20.57657        -0.019036      0.031439      0.020688
      5.12818     10.41128     23.76027        -0.003658     -0.016492     -0.029981
      5.30948      3.47471      7.91157         0.003140      0.026680      0.006194
      1.35070      6.26937      8.16863         0.001083      0.022291      0.009744
      4.71237      5.31638     11.74610        -0.023311     -0.029980     -0.006469
      0.85271      3.47164     12.33003        -0.008871      0.005557     -0.023279
      4.98182     10.90376     13.03501        -0.013562      0.025121      0.006228
      1.08204      9.00103     12.19331         0.001433      0.011657      0.011254
      5.13963      2.68629     15.66981         0.011448      0.038033      0.030596
      1.26129      5.10004     16.24622         0.005980      0.108542     -0.033061
      5.01775      8.42803     16.29484        -0.005980     -0.108542      0.033061
      1.13941     10.84179     16.87125        -0.011448     -0.038033     -0.030596
      5.19700      4.52705     20.34775        -0.001433     -0.011657     -0.011254
      1.29722      2.62431     19.50605         0.013562     -0.025121     -0.006228
      5.42632     10.05643     20.21103         0.008871     -0.005557      0.023279
      1.56667      8.21169     20.79495         0.023311      0.029980      0.006469
      4.92834      7.25870     24.37243        -0.001083     -0.022291     -0.009744
      0.96956     10.05336     24.62949        -0.003140     -0.026680     -0.006194
      2.92507      0.96141     10.00776        -0.014027      0.011970      0.005806
      7.18914      0.85289     10.06395         0.002125      0.003600      0.011075
     -1.02730     14.21014     11.44825        -0.006782      0.002200      0.010787
      2.99754     13.99685     11.55062         0.016205      0.034502      0.037125
      2.85740      0.38113     13.51859         0.067083     -0.004162      0.088753
      6.90505      0.00059     13.61837         0.033445     -0.133630      0.016639
     -0.95443     13.51922     14.90685         0.005884      0.141252      0.090802
      3.11929     13.53520     15.04326        -0.105600      0.148512      0.176442
      1.06354     16.61095     17.49780         0.105600     -0.148512     -0.176442
      7.23347      0.00885     17.63421        -0.005884     -0.141252     -0.090802
     -0.62601     13.52748     18.92269        -0.033445      0.133630     -0.016639
      3.42164     13.14694     19.02247        -0.067083      0.004162     -0.088753
      1.18530     16.14929     20.99044        -0.016205     -0.034502     -0.037125
      5.21014     15.93600     21.09280         0.006782     -0.002200     -0.010787
     -0.91011     12.67518     22.47711        -0.002125     -0.003600     -0.011075
      3.35397     12.56667     22.53329         0.014027     -0.011970     -0.005806
 -----------------------------------------------------------------------------------
    total drift:                               -0.001253      0.007702      0.000549
```

For each point the relaxation's driver returned the following. Its force is the largest on a free atom, after the crystal's are taken off.

| Point | Energy (eV) | Work added back (eV) | Largest force (eV/Å) | Surface energy (J/m²) | Expected further fall (J/m²) | Electronic cycles |
| --- | --- | --- | --- | --- | --- | --- |
| 1 | −778.4354 | 0.0123 | 0.156 | 0.4230 | 0.0040 | 38 |
| 2 | −778.5248 | 0.0280 | 0.045 | 0.4183 | 0.0012 | 14 |

At the lowest point, γ = (E_slab + W − N e_crystal)/2A = (−778.5248 + (0.0280) − 48 × (−16.35712))/(2 × 127.24) = 0.02611 eV/Å², or 0.418 J/m². PET-MAD gave 0.398. The largest force on a held atom is 0.41 eV/Å. The relaxation ends here, since a further step is expected to gain under 0.004 J/m².

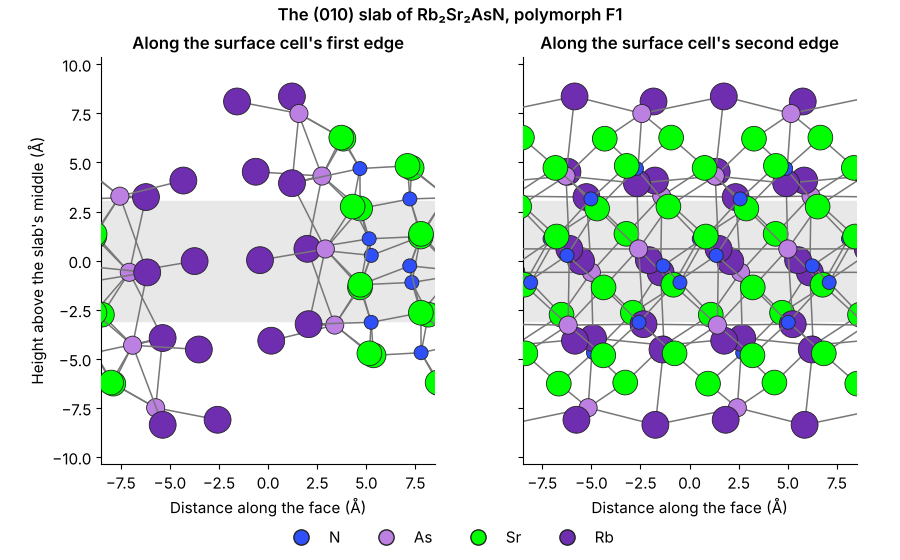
The (010) slab at its lowest point in DFT, seen edge on from two directions, with vacuum above and below. The grey band spans the atoms that were held where the crystal has them.

To test the thickness, the same cut is relaxed in PET-MAD with more repeats and a deeper skin of free atoms, in the cut's own symmetry. It returned:

| Atoms | Thickness (Å) | Energy (eV) | Crystal's energy per atom (eV) | γ (J/m²) |
| --- | --- | --- | --- | --- |
| 48 | 16.64 | −187.1871 | −4.031470 | 0.3981 |
| 96 | 31.89 | −380.7664 | −4.031470 | 0.3938 |
| 144 | 47.15 | −574.2800 | −4.031470 | 0.3936 |

Once relaxed it has Rb outermost. The atom that moved most is As 9, by 1.04 Å. The atoms are numbered in the order of VASP's output. In the table x and y lie in the face and z is the height above the slab's middle, all in Å. The move is from the atom's place in the crystal, and a positive outward move is away from the middle. Neighbours are counted out to the bonds' cutoffs.

| Atom | x | y | z | Move | Outward | Neighbours in the crystal, as cut and relaxed |
| --- | --- | --- | --- | --- | --- | --- |
| N 1 | 1.266 | 0.012 | −4.688 | 0.170 | +0.038 | 6, 6, 6 |
| N 2 | 4.811 | 14.088 | −3.141 | 0.129 | +0.115 | 6, 6, 6 |
| N 3 | 2.449 | 16.160 | −1.112 | held |  | 6, 6, 6 |
| N 4 | 3.332 | 16.052 | −0.267 | held |  | 6, 6, 6 |
| N 5 | 0.851 | 14.095 | 0.267 | held |  | 6, 6, 6 |
| N 6 | 1.734 | 13.986 | 1.112 | held |  | 6, 6, 6 |
| N 7 | −0.628 | 16.058 | 3.141 | 0.129 | +0.115 | 6, 6, 6 |
| N 8 | 5.013 | 13.516 | 4.688 | 0.170 | +0.038 | 6, 6, 6 |
| As 9 | 1.151 | 3.117 | −7.490 | 1.040 | −0.765 | 9, 6, 6 |
| As 10 | 5.063 | 1.943 | −4.306 | 0.142 | +0.003 | 9, 9, 9 |
| As 11 | 1.024 | 12.233 | −3.281 | 0.074 | −0.050 | 9, 8, 8 |
| As 12 | 1.154 | 1.774 | −0.593 | held |  | 9, 9, 9 |
| As 13 | 5.125 | 11.754 | 0.593 | held |  | 9, 9, 9 |
| As 14 | 5.255 | 1.295 | 3.281 | 0.074 | −0.050 | 9, 8, 8 |
| As 15 | 1.216 | 11.585 | 4.306 | 0.142 | +0.003 | 9, 9, 9 |
| As 16 | 5.128 | 10.411 | 7.490 | 1.040 | −0.765 | 9, 6, 6 |
| Rb 17 | 5.309 | 3.475 | −8.359 | 0.312 | +0.038 | 4, 3, 3 |
| Rb 18 | 1.351 | 6.269 | −8.102 | 0.671 | +0.426 | 1, 1, 1 |
| Rb 19 | 4.712 | 5.316 | −4.524 | 0.432 | +0.407 | 1, 1, 1 |
| Rb 20 | 0.853 | 3.472 | −3.940 | 0.203 | +0.059 | 5, 5, 5 |
| Rb 21 | 4.982 | 10.904 | −3.236 | 0.311 | −0.284 | 5, 4, 4 |
| Rb 22 | 1.082 | 9.001 | −4.077 | 0.687 | +0.651 | 1, 1, 1 |
| Rb 23 | 5.140 | 2.686 | −0.601 | held |  | 6, 6, 6 |
| Rb 24 | 1.261 | 5.100 | −0.024 | held |  | 1, 1, 1 |
| Rb 25 | 5.018 | 8.428 | 0.024 | held |  | 1, 1, 1 |
| Rb 26 | 1.139 | 10.842 | 0.601 | held |  | 6, 6, 6 |
| Rb 27 | 5.197 | 4.527 | 4.077 | 0.687 | +0.651 | 1, 1, 1 |
| Rb 28 | 1.297 | 2.624 | 3.236 | 0.311 | −0.284 | 5, 4, 4 |
| Rb 29 | 5.426 | 10.056 | 3.941 | 0.203 | +0.059 | 5, 5, 5 |
| Rb 30 | 1.567 | 8.212 | 4.524 | 0.432 | +0.407 | 1, 1, 1 |
| Rb 31 | 4.928 | 7.259 | 8.102 | 0.671 | +0.426 | 1, 1, 1 |
| Rb 32 | 0.970 | 10.053 | 8.359 | 0.312 | +0.038 | 4, 3, 3 |
| Sr 33 | 2.925 | 0.961 | −6.263 | 0.097 | −0.010 | 3, 3, 3 |
| Sr 34 | 7.189 | 0.853 | −6.207 | 0.212 | −0.007 | 3, 3, 3 |
| Sr 35 | −1.027 | 14.210 | −4.822 | 0.046 | +0.031 | 4, 3, 3 |
| Sr 36 | 2.998 | 13.997 | −4.720 | 0.194 | −0.058 | 3, 2, 2 |
| Sr 37 | 2.857 | 0.381 | −2.752 | held |  | 4, 4, 4 |
| Sr 38 | 6.905 | 0.001 | −2.652 | held |  | 6, 6, 6 |
| Sr 39 | −0.954 | 13.519 | −1.364 | held |  | 4, 4, 4 |
| Sr 40 | 3.119 | 13.535 | −1.227 | held |  | 7, 7, 7 |
| Sr 41 | 1.064 | 16.611 | 1.227 | held |  | 7, 7, 7 |
| Sr 42 | 7.233 | 0.009 | 1.364 | held |  | 4, 4, 4 |
| Sr 43 | −0.626 | 13.527 | 2.652 | held |  | 6, 6, 6 |
| Sr 44 | 3.422 | 13.147 | 2.752 | held |  | 4, 4, 4 |
| Sr 45 | 1.185 | 16.149 | 4.720 | 0.194 | −0.058 | 3, 2, 2 |
| Sr 46 | 5.210 | 15.936 | 4.822 | 0.046 | +0.031 | 4, 3, 3 |
| Sr 47 | −0.910 | 12.675 | 6.207 | 0.212 | −0.007 | 3, 3, 3 |
| Sr 48 | 3.354 | 12.567 | 6.263 | 0.097 | −0.010 | 3, 3, 3 |

These are the cut slab's bonds that have an atom within 2 Å of the outermost ones, with the same pairs of atoms after relaxing.

| Bond | Count | Mean and range as cut (Å) | Relaxed (Å) |
| --- | --- | --- | --- |
| Rb–As | 10 | 4.056 (3.41 to 4.46) | 3.805 (3.22 to 4.34) |
| Sr–As | 4 | 3.125 (3.11 to 3.15) | 3.057 (3.05 to 3.06) |

The surface stress f is the face's pull on the crystal along it. VASP printed these stresses for the slab's lowest point and then for the crystal, where a negative one is tension. x and y are those of the coordinates above, in which the surface cell's edges are (7.657, 0.000) and (−2.096, 16.618) Å.

```
  Direction    XX          YY          ZZ          XY          YZ          ZX
  in kB      -0.98824    -0.83680    -0.54617     0.13770    -0.31339    -0.06852

  Direction    XX          YY          ZZ          XY          YZ          ZX
  in kB      -0.46697    -0.40311    -0.86261     0.24409    -0.04121    -0.65491
```

With the slab's cell of 4140.6 Å³, and the 1940.8 Å³ that its atoms fill in the crystal, f = −0.01 (σ_slab V_slab − σ_crystal V_crystal)/2A in N/m. So f_xx = −0.01 × (−0.988 × 4140.6 − (−0.467) × 1940.8)/(2 × 127.24) = 0.13 N/m, and likewise f_yy = 0.11 and f_xy = 0.00. Its principal values are 0.10 and 0.13 N/m. A positive value means that the face would shrink, and each is the mean of the slab's two sides.

At point 1, one step from the lowest, the slab's stress was:

```
  Direction    XX          YY          ZZ          XY          YZ          ZX
  in kB      -1.62777    -0.80234    -0.73068     0.15451    -0.54013    -0.09007
```

That step changes a principal value by at most 0.10 N/m.

The error bar of this face's principal stresses, in N/m, is 0.104 for the last step and 0.017 for the mesh, as tested on (001), which combine as √(0.104² + 0.017²) = 0.105. It leaves out the thickness and the held atoms.

By Tersoff and Hamann's rule, an STM's current follows the density of the states between the Fermi level and the bias, at the tip. The tip is set to follow the density that those states have on average 2.5 Å above the outermost atom, or 8 times their largest near 5 Å if that is more. From VASP's partial densities the program returned:

| States | Window on the slab's zero (eV) | Levels in it | Density followed (e/Å³) | Lowest and highest tip (Å) | Corrugation (Å) |
| --- | --- | --- | --- | --- | --- |
| filled | −0.66 to −0.16 | 27 | 1.41e−04 | 1.08 and 3.20 | 2.12 |
| empty | −0.16 to 0.34 | 24 | 5.36e−04 | −0.97 and 3.32 | at least 4.29 |

The tip is kept between −2.0 and 5 Å. An image that rests on few levels depends on the k-mesh.

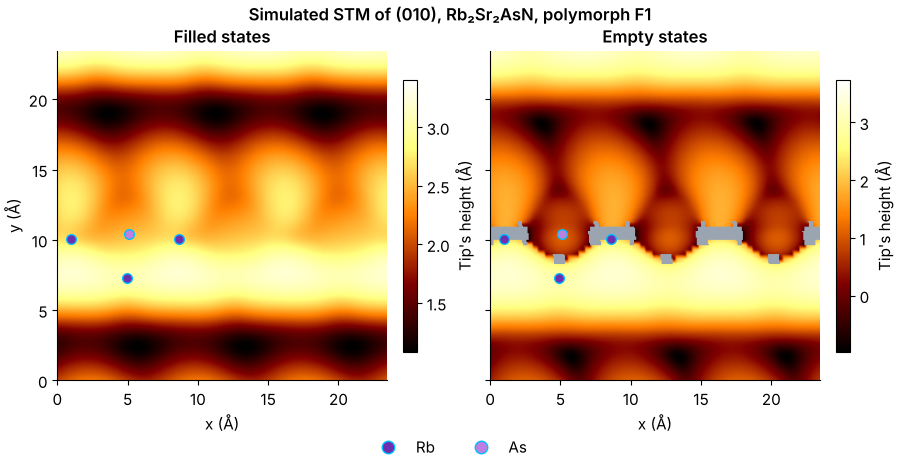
The (010) slab's upper side in a simulated constant-current STM, from its filled and empty states within 0.5 eV of the Fermi level. Heights are from the outermost atom, and the atoms within 1.2 Å of that are marked in the left half. In the grey areas the tip came within 1.5 Å of an atom, or within 0.15 Å of its lowest allowed height, before it reached that current, and gaps of under about 1 Å between such areas are grey too.

### What the slabs give

| Face | DFT (J/m²) | PET-MAD (J/m²) | Ratio | 2γ in DFT (meV/Å²) |
| --- | --- | --- | --- | --- |
| (001) | 0.154 | 0.120 | 1.28 | 19.2 |
| (0 1 −1) | 0.364 | 0.337 | 1.08 | 45.5 |
| (010) | 0.418 | 0.398 | 1.05 | 52.2 |

The errors of (001) in J/m² are 0.000 for further relaxation, 0.003 for the thickness and 0.005 for the mesh, which combine as √(0.000² + 0.003² + 0.005²) = 0.006. The errors of (0 1 −1) in J/m² are 0.000 for further relaxation, 0.018 for the thickness and 0.005 for the mesh, which combine as √(0.000² + 0.018² + 0.005²) = 0.019. The errors of (010) in J/m² are 0.001 for further relaxation, 0.005 for the thickness and 0.005 for the mesh, which combine as √(0.001² + 0.005² + 0.005²) = 0.007. The mesh's was found on (001), and is taken for every face. The error bars cover further relaxation, the thickness and the mesh. They don't cover the functional's own error.

The least work that parts the crystal along (001) is that of making two faces, 2γ = 0.307 J/m². A real crack takes more. Since that cut breaks no bond of the first shells, it is also the energy of peeling thick flakes apart there.

### Result

Of the 3 faces calculated in r²SCAN+rVV10, the lowest is (001) at 0.15 ± 0.01 J/m², with Rb outermost. Its cut breaks no bond of the crystal's first shells. Making two such faces takes 2γ = 0.31 J/m², or 19 meV/Å². Next come (0 1 −1) at 0.36 ± 0.02 and (010) at 0.42 ± 0.01 J/m². PET-MAD gives 0.12, 0.34 and 0.40 for these. The error bars cover further relaxation, the thickness and the mesh. They don't cover the functional's own error. In PET-MAD the 12 faces run from 0.12 to 0.44 J/m².

By PET-MAD's energies the equilibrium crystal has the most area on (001) (61% of its area), (1 −2 0) (12%) and (241) (12%), with a mean of 0.22 J/m².

### Limits

The faces are clean, in vacuum and at 0 K, and have the crystal's own composition. A rearrangement that one shake missed, a reconstruction in a larger cell, another termination or adsorbed molecules could lower them. In PET-MAD an atom moves over 2 Å on (100) and (021), which may be a reaction. DFT didn't check that, and the ranking depends on it.

Further known sources of error: the electrons' incomplete convergence.

## Adsorption of small molecules on Rb₂Sr₂AsN, polymorph F1

### Set-up

The slabs are cut from polymorph F1, in its state F1-1, as DFT relaxed it. Its indices are those of the surface energies.

The adsorption energy is E = E_both − E_slab − E_molecule, which is negative where the molecule binds. It bears on how the crystal takes to air, and on its use as a sensor or a catalyst.

The face is (001), on its best cut. It is in a slab of 48 atoms whose surface cell is 7.66 by 15.34 Å at 88.7°, with one molecule in it. The sites are searched in PET-MAD, an open machine-learned potential trained on r²SCAN, with the D3 dispersion correction added. In each try the molecule is turned at random, lowered at a random place until it touches, and relaxed together with 12 of the slab's atoms. Those over 4 Å under the top are held. Water is also started split, as OH and H. A molecule counts as split if its own bonds have changed. After each try the molecule is taken away and the face relaxed again. If that lies over 0.05 eV under the clean face, the molecule has also set off a change of the face, and E_slab is the changed face's energy. A try doesn't count if it gains over 6 eV, if it only swaps an H with the slab, or if the molecule or a piece of it ends over 4.5 Å from the slab.

### The search

PET-MAD returned −191.7121 eV for the clean slab, and the following for the molecules alone.

| Molecule | Energy (eV) | Bonds (Å) |
| --- | --- | --- |
| H₂O | −15.3019 | O–H 0.96, O–H 0.96 |
| CO₂ | −24.7570 | C–O 1.16, C–O 1.16 |
| CO | −16.0395 | O–C 1.13 |
| NH₃ | −20.7768 | N–H 1.01, N–H 1.01, N–H 1.01 |

#### H₂O

The contacts are the shortest distance from each of the molecule's elements to the slab, and name the molecule's atom first. The height is its mean above the face's outermost atom.

| Started | Ended | Energy (eV) | E_slab (eV) | Adsorption energy (eV) | Its bonds (Å) | Closest contacts (Å) | Height (Å) | Face's largest move (Å) | Counts |
| --- | --- | --- | --- | --- | --- | --- | --- | --- | --- |
| split | split | −208.7857 | −191.7121 | −1.772 | O–H 0.96 | O–Rb 2.65, H–Rb 2.66 | 0.53 | 0.97 | yes |
| split | split | −208.7730 | −191.7121 | −1.759 | O–H 0.96 | O–Rb 2.66, H–Rb 2.71 | 0.46 | 1.18 | yes |
| split | split | −208.7264 | −191.7121 | −1.712 | O–H 0.96 | H–Rb 2.64, O–Rb 2.79 | 0.30 | 0.67 | yes |
| split | split | −208.6933 | −191.7121 | −1.679 | O–H 0.96 | O–Rb 2.67, H–Rb 2.74 | 0.52 | 0.96 | yes, though still falling |
| split | split | −208.6728 | −191.7121 | −1.659 | O–H 0.96 | H–Rb 2.66, O–Rb 2.75 | 0.36 | 0.50 | yes |
| split | split | −208.6598 | −191.7121 | −1.646 | O–H 0.96 | O–Rb 2.63, H–Rb 2.69 | 0.56 | 0.92 | yes |
| split | split | −208.6571 | −191.7121 | −1.643 | O–H 0.96 | H–Rb 2.68, O–Rb 2.69 | 0.51 | 1.36 | yes |
| split | split | −208.6496 | −191.7121 | −1.636 | O–H 0.96 | O–Rb 2.68, H–Rb 2.75 | 0.52 | 0.89 | yes |
| split | split | −208.6126 | −191.7121 | −1.599 | O–H 0.96 | O–Rb 2.69, H–Rb 2.77 | 0.52 | 1.33 | yes |
| split | split | −208.6081 | −191.7121 | −1.594 | O–H 0.96 | O–Rb 2.69, H–Rb 2.75 | 0.53 | 1.21 | yes |
| split | split | −208.6062 | −191.7121 | −1.592 | O–H 0.96 | O–Rb 2.69, H–Rb 2.75 | 0.53 | 1.21 | yes |
| split | split | −208.5936 | −191.7121 | −1.580 | O–H 0.96 | O–Rb 2.69, H–Rb 2.80 | 0.57 | 1.15 | yes |
| split | split | −208.5377 | −191.7121 | −1.524 | O–H 0.96 | O–Rb 2.62, H–Rb 2.77 | 0.60 | 0.88 | yes |
| split | split | −208.4888 | −191.7121 | −1.475 | O–H 0.96 | H–Rb 2.63, O–Rb 2.74 | 0.23 | 0.95 | yes |
| whole | whole | −207.6501 | −191.7121 | −0.636 | O–H 0.97, O–H 0.98 | O–Rb 3.09, H–Rb 3.23 | 0.86 | 0.32 | yes |
| whole | whole | −207.6266 | −191.7121 | −0.613 | O–H 0.97, O–H 0.98 | O–Rb 3.08, H–Rb 3.20 | 0.89 | 0.36 | yes |
| whole | whole | −207.5928 | −191.7121 | −0.579 | O–H 0.97, O–H 0.98 | O–Rb 3.04, H–Rb 3.36 | 1.24 | 0.15 | yes |
| whole | whole | −207.5590 | −191.7121 | −0.545 | O–H 0.97, O–H 0.98 | O–Rb 3.02, H–Rb 3.36 | 1.42 | 0.19 | yes |
| whole | whole | −207.5511 | −191.7121 | −0.537 | O–H 0.97, O–H 0.98 | O–Rb 2.99, H–Rb 3.31 | 1.53 | 0.19 | yes |
| whole | whole | −207.5463 | −191.7121 | −0.532 | O–H 0.97, O–H 0.98 | O–Rb 2.98, H–Rb 3.32 | 1.57 | 0.30 | yes |
| whole | whole | −207.5456 | −191.7121 | −0.532 | O–H 0.97, O–H 0.98 | O–Rb 3.00, H–Rb 3.44 | 1.56 | 0.16 | yes |
| whole | whole | −207.5387 | −191.7121 | −0.525 | O–H 0.97, O–H 0.97 | O–Rb 3.01, H–Rb 3.34 | 1.66 | 0.25 | yes |
| whole | whole | −207.5353 | −191.7121 | −0.521 | O–H 0.97, O–H 0.98 | O–Rb 2.98, H–Rb 3.37 | 1.50 | 0.15 | yes |
| whole | whole | −207.5322 | −191.7121 | −0.518 | O–H 0.97, O–H 0.98 | O–Rb 3.01, H–Rb 3.26 | 1.21 | 0.13 | yes |
| whole | whole | −207.4283 | −191.7121 | −0.414 | O–H 0.96, O–H 0.96 | O–Rb 2.84, H–Rb 3.50 | 2.63 | 0.14 | yes |
| whole | whole | −207.4037 | −191.7121 | −0.390 | O–H 0.96, O–H 0.97 | O–Rb 2.84, H–Rb 3.46 | 2.34 | 0.25 | yes |
| whole | whole | −207.4032 | −191.7121 | −0.389 | O–H 0.96, O–H 0.96 | O–Rb 2.88, H–Rb 3.47 | 2.81 | 0.15 | yes |
| whole | whole | −207.3546 | −191.7121 | −0.341 | O–H 0.96, O–H 0.96 | O–Rb 2.85, H–Rb 3.47 | 2.95 | 0.17 | yes |

#### CO₂

| Started | Ended | Energy (eV) | E_slab (eV) | Adsorption energy (eV) | Its bonds (Å) | Closest contacts (Å) | Height (Å) | Face's largest move (Å) | Counts |
| --- | --- | --- | --- | --- | --- | --- | --- | --- | --- |
| whole | whole | −218.4781 | −191.7121 | −2.009 | C–O 1.28, C–O 1.30 | O–Rb 2.67, C–Rb 2.97 | 0.22 | 0.93 | yes |
| whole | whole | −218.4138 | −191.7121 | −1.945 | C–O 1.29, C–O 1.30 | O–Rb 2.67, C–Rb 2.95 | 0.32 | 0.84 | yes |
| whole | whole | −216.9514 | −191.7121 | −0.482 | C–O 1.16, C–O 1.17 | O–Rb 3.91, C–Rb 4.90 | 4.81 | 0.13 | yes |
| whole | whole | −216.9402 | −191.7121 | −0.471 | C–O 1.16, C–O 1.17 | O–Rb 4.17, C–Rb 5.15 | 5.02 | 0.22 | yes |
| whole | whole | −216.8944 | −191.7121 | −0.425 | C–O 1.16, C–O 1.17 | O–Rb 5.65, C–Rb 6.61 | 6.14 | 0.20 | no: it left the face |
| whole | whole | −216.8207 | −191.7121 | −0.352 | C–O 1.17, C–O 1.18 | O–Rb 4.61, C–Rb 5.66 | 5.02 | 0.11 | no: it left the face |
| whole | whole | −216.8113 | −191.7121 | −0.342 | C–O 1.17, C–O 1.17 | O–Rb 4.50, C–Rb 5.38 | 5.01 | 0.31 | no: it left the face |
| whole | whole | −216.7697 | −191.7121 | −0.301 | C–O 1.16, C–O 1.17 | O–Rb 4.77, C–Rb 5.24 | 4.96 | 0.14 | no: it left the face |
| whole | whole | −216.7337 | −191.7121 | −0.265 | C–O 1.16, C–O 1.17 | O–Rb 4.97, C–Rb 5.09 | 4.92 | 0.18 | no: it left the face |
| whole | whole | −216.6416 | −191.7121 | −0.173 | C–O 1.16, C–O 1.17 | O–Rb 3.08, C–Rb 4.16 | 3.36 | 0.23 | yes |
| whole | whole | −216.6291 | −191.7121 | −0.160 | C–O 1.17, C–O 1.17 | O–Rb 4.07, C–Rb 4.27 | 3.44 | 0.07 | yes |
| whole | whole | −216.6112 | −191.7121 | −0.142 | C–O 1.17, C–O 1.17 | O–Rb 3.51, C–Rb 4.51 | 3.32 | 0.12 | yes |
| whole | whole | −216.5972 | −191.7121 | −0.128 | C–O 1.17, C–O 1.17 | O–Rb 3.49, C–Rb 4.08 | 3.02 | 0.08 | yes |
| whole | whole | −216.5885 | −191.7121 | −0.119 | C–O 1.16, C–O 1.16 | C–Rb 3.93, O–Rb 4.05 | 3.64 | 0.13 | yes |

#### CO

| Started | Ended | Energy (eV) | E_slab (eV) | Adsorption energy (eV) | Its bonds (Å) | Closest contacts (Å) | Height (Å) | Face's largest move (Å) | Counts |
| --- | --- | --- | --- | --- | --- | --- | --- | --- | --- |
| whole | whole | −208.0992 | −191.7121 | −0.348 | O–C 1.17 | C–Rb 2.93, O–Rb 3.82 | 1.12 | 0.32 | yes |
| whole | whole | −208.0977 | −191.7121 | −0.346 | O–C 1.16 | C–Rb 2.99, O–Rb 3.78 | 1.08 | 0.30 | yes |
| whole | whole | −208.0911 | −191.7121 | −0.340 | O–C 1.16 | C–Rb 2.96, O–Rb 3.92 | 1.04 | 0.27 | yes |
| whole | whole | −208.0731 | −191.7121 | −0.322 | O–C 1.16 | C–Rb 3.03, O–Rb 3.77 | 1.35 | 0.21 | yes |
| whole | whole | −208.0720 | −191.7121 | −0.320 | O–C 1.16 | C–Rb 3.03, O–Rb 3.87 | 1.35 | 0.20 | yes |
| whole | whole | −208.0704 | −191.7121 | −0.319 | O–C 1.16 | C–Rb 3.03, O–Rb 3.77 | 1.32 | 0.16 | yes |
| whole | whole | −208.0650 | −191.7121 | −0.313 | O–C 1.16 | C–Rb 3.01, O–Rb 3.90 | 1.31 | 0.24 | yes |
| whole | whole | −208.0607 | −191.7121 | −0.309 | O–C 1.16 | C–Rb 2.97, O–Rb 3.78 | 1.21 | 0.33 | yes |
| whole | whole | −208.0474 | −191.7121 | −0.296 | O–C 1.16 | C–Rb 3.02, O–Rb 3.61 | 1.27 | 0.19 | yes |
| whole | whole | −207.8918 | −191.7121 | −0.140 | O–C 1.13 | C–Rb 6.81, O–Rb 7.41 | 7.00 | 0.07 | no: it left the face |
| whole | whole | −207.7937 | −191.7121 | −0.042 | O–C 1.13 | C–Rb 3.90, O–Rb 4.69 | 4.22 | 0.21 | yes |
| whole | whole | −207.7298 | −191.7121 | 0.022 | O–C 1.14 | C–Rb 3.04, O–Rb 4.17 | 3.07 | 0.09 | yes, though still falling |
| whole | whole | −207.6133 | −191.7121 | 0.138 | O–C 1.14 | C–Rb 3.85, O–Rb 4.05 | 3.76 | 0.09 | yes, though still falling |
| whole | whole | −207.5639 | −191.7121 | 0.188 | O–C 1.13 | O–Rb 4.15, C–Rb 4.67 | 3.60 | 0.08 | yes |

#### NH₃

| Started | Ended | Energy (eV) | E_slab (eV) | Adsorption energy (eV) | Its bonds (Å) | Closest contacts (Å) | Height (Å) | Face's largest move (Å) | Counts |
| --- | --- | --- | --- | --- | --- | --- | --- | --- | --- |
| whole | whole | −212.9615 | −191.7121 | −0.473 | N–H 1.01, N–H 1.01, N–H 1.01 | N–Rb 3.03, H–Rb 3.52 | 2.33 | 0.25 | yes |
| whole | whole | −212.9524 | −191.7121 | −0.464 | N–H 1.01, N–H 1.01, N–H 1.01 | N–Rb 3.07, H–Rb 3.57 | 2.31 | 0.15 | yes |
| whole | whole | −212.9426 | −191.7121 | −0.454 | N–H 1.01, N–H 1.01, N–H 1.01 | N–Rb 3.06, H–Rb 3.52 | 2.92 | 0.11 | yes |
| whole | whole | −212.9399 | −191.7121 | −0.451 | N–H 1.01, N–H 1.01, N–H 1.01 | N–Rb 3.05, H–Rb 3.46 | 2.56 | 0.26 | yes |
| whole | whole | −212.9389 | −191.7121 | −0.450 | N–H 1.01, N–H 1.01, N–H 1.01 | N–Rb 3.06, H–Rb 3.47 | 2.71 | 0.19 | yes |
| whole | whole | −212.9351 | −191.7121 | −0.446 | N–H 1.01, N–H 1.01, N–H 1.01 | N–Rb 3.03, H–Rb 3.52 | 2.36 | 0.24 | yes |
| whole | whole | −212.9340 | −191.7121 | −0.445 | N–H 1.01, N–H 1.01, N–H 1.01 | N–Rb 3.01, H–Rb 3.48 | 2.50 | 0.23 | yes |
| whole | whole | −212.9272 | −191.7121 | −0.438 | N–H 1.01, N–H 1.01, N–H 1.01 | N–Rb 3.03, H–Rb 3.46 | 2.65 | 0.35 | yes |
| whole | whole | −212.9194 | −191.7121 | −0.431 | N–H 1.01, N–H 1.01, N–H 1.01 | N–Rb 3.09, H–Rb 3.53 | 3.25 | 0.25 | yes |
| whole | whole | −212.9160 | −191.7121 | −0.427 | N–H 1.01, N–H 1.01, N–H 1.01 | N–Rb 3.07, H–Rb 3.51 | 3.15 | 0.16 | yes |
| whole | whole | −212.9147 | −191.7121 | −0.426 | N–H 1.01, N–H 1.01, N–H 1.01 | N–Rb 3.04, H–Rb 3.49 | 2.51 | 0.27 | yes |
| whole | whole | −212.9099 | −191.7121 | −0.421 | N–H 1.01, N–H 1.01, N–H 1.01 | N–Rb 3.12, H–Rb 3.57 | 3.37 | 0.29 | yes |
| whole | whole | −212.8630 | −191.7121 | −0.374 | N–H 1.01, N–H 1.01, N–H 1.02 | N–Rb 3.12, H–Rb 3.50 | 1.88 | 0.28 | yes |
| whole | whole | −212.6443 | −191.7121 | −0.155 | N–H 1.01, N–H 1.01, N–H 1.01 | H–Rb 3.28, N–Rb 3.57 | 2.59 | 0.19 | yes |

For the most strongly bound try, CO₂, E = −218.4781 − (−191.7121) − (−24.7570) = −2.009 eV.

### The check in DFT

These lowest tries are run as they are in r²SCAN+rVV10, with a dipole correction, a 600 eV cutoff and a 5×3×1 mesh. Forces remain, since DFT relaxes nothing here and the held atoms never moved. For the clean slab VASP printed:

```
       N       E                     dE             d eps       ncg     rms          rms(c)
DAV:   1    -0.783493400819E+03   -0.78349E+03   -0.17722E+01  5370   0.103E+01    0.688E+01
DAV:   2    -0.785793244126E+03   -0.22998E+01   -0.32496E+01  6735   0.533E+00    0.325E+01
DAV:   3    -0.796180278736E+03   -0.10387E+02   -0.15570E+02  6795   0.101E+01    0.311E+01
DAV:   4    -0.788798018109E+03    0.73823E+01   -0.72050E+01  6645   0.971E+00    0.211E+01
DAV:   5    -0.787997013680E+03    0.80100E+00   -0.99619E+01  6405   0.748E+00    0.200E+01
DAV:   6    -0.783881853140E+03    0.41152E+01   -0.56228E+00  6360   0.473E+00    0.126E+01
DAV:   7    -0.783212678644E+03    0.66917E+00   -0.13952E+01  6270   0.246E+00    0.105E+01
DAV:   8    -0.783146703167E+03    0.65975E-01   -0.65587E+00  5490   0.181E+00    0.602E+00
DAV:   9    -0.783216252034E+03   -0.69549E-01   -0.41534E+00  5655   0.139E+00    0.713E+00
DAV:  10    -0.783330438530E+03   -0.11419E+00   -0.52134E+00  6045   0.140E+00    0.658E+00
DAV:  11    -0.783124030280E+03    0.20641E+00   -0.50031E+00  5595   0.139E+00    0.667E+00
DAV:  12    -0.783032604282E+03    0.91426E-01   -0.22728E-01  5835   0.742E-01    0.570E+00
DAV:  13    -0.783012297732E+03    0.20307E-01   -0.22855E-02  6945   0.221E-01    0.534E+00
DAV:  14    -0.783001557729E+03    0.10740E-01   -0.38511E-03  6480   0.797E-02    0.503E+00
DAV:  15    -0.782987879118E+03    0.13679E-01   -0.44596E-03  5475   0.725E-02    0.448E+00
DAV:  16    -0.782955957749E+03    0.31921E-01   -0.46560E-02  6270   0.183E-01    0.298E+00
DAV:  17    -0.782948377936E+03    0.75798E-02   -0.14677E-01  6060   0.304E-01    0.163E+00
DAV:  18    -0.782939362916E+03    0.90150E-02   -0.92389E-02  5835   0.252E-01    0.172E+00
DAV:  19    -0.782936473207E+03    0.28897E-02   -0.85691E-03  5535   0.145E-01    0.160E+00
DAV:  20    -0.782935603850E+03    0.86936E-03   -0.10200E-03  5025   0.535E-02    0.153E+00
DAV:  21    -0.782935064599E+03    0.53925E-03   -0.36910E-03  4635   0.504E-02    0.143E+00
DAV:  22    -0.782934063395E+03    0.10012E-02   -0.26577E-03  4995   0.609E-02    0.102E+00
DAV:  23    -0.782933208586E+03    0.85481E-03   -0.10413E-02  6165   0.113E-01    0.515E-01
DAV:  24    -0.782933229549E+03   -0.20964E-04   -0.30438E-03  4710   0.712E-02    0.444E-01
DAV:  25    -0.782933373225E+03   -0.14368E-03   -0.57407E-04  4605   0.372E-02    0.293E-01
DAV:  26    -0.782933452427E+03   -0.79201E-04   -0.80174E-04  4635   0.414E-02    0.218E-01
DAV:  27    -0.782933538248E+03   -0.85822E-04   -0.35909E-04  3780   0.268E-02    0.849E-02
DAV:  28    -0.782933712018E+03   -0.17377E-03   -0.56372E-05  3255   0.181E-02    0.476E-02
DAV:  29    -0.782933977786E+03   -0.26577E-03   -0.29858E-04  3285   0.221E-02    0.869E-02
DAV:  30    -0.782934076397E+03   -0.98611E-04   -0.11026E-04  3600   0.218E-02    0.514E-02
DAV:  31    -0.782934109529E+03   -0.33133E-04   -0.28605E-05  3375   0.146E-02
   1 F= -.78293411E+03 E0= -.78288808E+03  d E =-.920675E-01

  FREE ENERGIE OF THE ION-ELECTRON SYSTEM (eV)
  ---------------------------------------------------
  free  energy   TOTEN  =      -782.93410953 eV

  energy  without entropy=     -782.84204199  energy(sigma->0) =     -782.88807576

 dipolmoment           0.000000      0.000000      0.000641 electrons x Angstroem
```

With CO₂:

```
       N       E                     dE             d eps       ncg     rms          rms(c)
DAV:   1    -0.812065473828E+03   -0.81207E+03   -0.21672E+01  6570   0.114E+01    0.702E+01
DAV:   2    -0.812053257720E+03    0.12216E-01   -0.15497E+01  7275   0.782E+00    0.320E+01
DAV:   3    -0.815011539310E+03   -0.29583E+01   -0.27879E+01  7230   0.644E+00    0.234E+01
DAV:   4    -0.810598950630E+03    0.44126E+01   -0.10353E+01  7575   0.738E+00    0.171E+01
DAV:   5    -0.817346644737E+03   -0.67477E+01   -0.24401E+01  7050   0.593E+00    0.197E+01
DAV:   6    -0.811356321913E+03    0.59903E+01   -0.15389E+01  6645   0.446E+00    0.920E+00
DAV:   7    -0.810976353564E+03    0.37997E+00   -0.35801E+00  6735   0.368E+00    0.788E+00
DAV:   8    -0.810135801553E+03    0.84055E+00   -0.10891E+00  6315   0.186E+00    0.404E+00
DAV:   9    -0.809976988060E+03    0.15881E+00   -0.81665E-01  7110   0.988E-01    0.307E+00
DAV:  10    -0.810010394846E+03   -0.33407E-01   -0.49315E-01  6810   0.834E-01    0.271E+00
DAV:  11    -0.809981299497E+03    0.29095E-01   -0.23208E-01  6450   0.750E-01    0.123E+00
DAV:  12    -0.809996786027E+03   -0.15487E-01   -0.17840E-01  6765   0.501E-01    0.199E+00
DAV:  13    -0.809959891247E+03    0.36895E-01   -0.96008E-02  6255   0.391E-01    0.310E-01
DAV:  14    -0.809962019701E+03   -0.21285E-02   -0.98429E-03  5970   0.160E-01    0.316E-01
DAV:  15    -0.809962111349E+03   -0.91649E-04   -0.17717E-03  5625   0.680E-02    0.336E-01
DAV:  16    -0.809962258410E+03   -0.14706E-03   -0.17690E-04  4800   0.313E-02    0.331E-01
DAV:  17    -0.809962557076E+03   -0.29867E-03   -0.33361E-04  3780   0.318E-02    0.241E-01
DAV:  18    -0.809963988985E+03   -0.14319E-02   -0.13914E-03  6090   0.623E-02    0.406E-01
DAV:  19    -0.809963892064E+03    0.96921E-04   -0.31292E-04  4755   0.362E-02    0.308E-01
DAV:  20    -0.809963812286E+03    0.79777E-04   -0.74002E-05  3915   0.208E-02    0.262E-01
DAV:  21    -0.809963780164E+03    0.32122E-04   -0.31850E-04  5040   0.311E-02
   1 F= -.80996378E+03 E0= -.80992154E+03  d E =-.844727E-01

  FREE ENERGIE OF THE ION-ELECTRON SYSTEM (eV)
  ---------------------------------------------------
  free  energy   TOTEN  =      -809.96378016 eV

  energy  without entropy=     -809.87930743  energy(sigma->0) =     -809.92154380

 dipolmoment           0.000000      0.000000     -0.081285 electrons x Angstroem

 POSITION                                       TOTAL-FORCE (eV/Angst)
 -----------------------------------------------------------------------------------
      6.02163     10.55343     21.83427         0.213122      0.216835      0.077806
      3.17242      4.59055     13.53478         0.029737     -0.039919     -0.034140
      3.24080     12.21113     13.58015         0.025193     -0.048316     -0.066897
      6.28173      0.45925     13.80405        -0.097261     -0.059805      0.011984
      7.16506      1.31077     13.82655         0.074500      0.083193     -0.019062
      4.68419      2.03867     15.71993         0.029869      0.019878     -0.004749
      5.56752      2.89019     15.74243         0.003496     -0.030263     -0.029322
      1.31079      6.46917     15.96633        -0.048022     -0.016885     -0.049334
      1.37917     14.08975     16.01169        -0.034107      0.076479     -0.010905
      4.73088     10.42594     21.70687        -0.177620     -0.027029     -0.051820
      6.76006      9.51196     21.71087         0.013537     -0.184119     -0.001537
      2.88636      0.74511     11.54057         0.029870      0.008952     -0.005425
      6.97424      4.70133     11.57362        -0.029389      0.010554     -0.013694
      7.08408     12.36257     11.62406        -0.006102     -0.019245     -0.002527
      3.06475      8.38961     11.66563         0.021499      0.013577     -0.009904
      1.47767     10.27907     17.84175         0.025479      0.038907     -0.003776
      5.13396      6.32495     17.96185        -0.025124      0.017025     -0.009597
      5.23449     13.96029     17.99055         0.021587      0.098207      0.033293
      1.30796      2.60602     18.04882        -0.056080     -0.018540     -0.037879
      3.00987      0.97193      8.23518         0.005955     -0.003769     -0.117654
      6.80608      4.46661      8.25073         0.001567     -0.009900     -0.095007
      6.83642     12.22022      8.29277         0.002604      0.004476     -0.073467
      3.29111      8.58881      8.33150         0.003435      0.011746     -0.083665
      2.93139     12.64042     10.39413        -0.005863     -0.003350      0.034118
      2.94852      4.75819     10.39845        -0.013020     -0.006013      0.030890
      7.20276      8.21831     10.45518         0.005350      0.002318      0.014737
      6.87748      0.65614     10.65960         0.009264      0.018877      0.036656
      4.98400      2.63968     18.93962        -0.008614      0.043541      0.029978
      5.25418     10.38806     18.97279        -0.003303      0.008792     -0.019982
      1.56974     13.87259     19.12810         0.004261     -0.001934     -0.020044
      1.52065      6.04061     19.21813         0.022228     -0.016765     -0.078760
      1.68584     10.28676     21.34488        -0.071210      0.049073      0.003669
      5.17846      7.38681     21.34029        -0.005795     -0.049009     -0.001384
      5.32146     13.43115     21.53420        -0.018201     -0.109903     -0.030766
      1.21107      2.11561     21.36557        -0.014401      0.057298      0.000395
      4.95623     10.51917     12.98321        -0.025370      0.030107      0.018177
      1.31362      2.87486     13.08987        -0.014839     -0.017227      0.019290
      4.87097      6.30885     13.11038         0.006360     -0.017778      0.057120
      1.44405     10.59223     13.11708         0.013652      0.026683      0.108439
      4.89675      2.74076     13.11951         0.010544      0.010078      0.031105
      4.95360     14.07354     13.13424         0.000027      0.011988      0.045623
      1.37643      6.35781     13.46407         0.001664     -0.007949      0.089050
      1.34439     14.21116     13.50279         0.000093     -0.015914      0.026599
      3.20720      4.46914     16.04369         0.016468      0.060886      0.155341
      3.17516     12.32249     16.08241         0.012577     -0.024899      0.031616
      7.25484      4.60676     16.41223        -0.017107     -0.002743      0.067209
      6.95250      0.60868     16.42697        -0.023655     -0.041000      0.000891
      3.10754      8.08807     16.42940         0.011251     -0.075066      0.047627
      7.33747     12.37146     16.43609         0.000943      0.043486     -0.108511
      2.87877      0.47458     16.45661         0.021980     -0.010117      0.079261
      7.25222      8.16113     16.56327         0.056977     -0.105498     -0.071069
 -----------------------------------------------------------------------------------
    total drift:                               -0.012530     -0.029103     -0.007655
```

For CO₂ alone:

```
  FREE ENERGIE OF THE ION-ELECTRON SYSTEM (eV)
  ---------------------------------------------------
  free  energy   TOTEN  =       -25.19075556 eV

  energy  without entropy=      -25.19075556  energy(sigma->0) =      -25.19075556
```

So E = −809.9215 − (−782.8881) − (−25.1908) = −1.843 eV, against PET-MAD's −2.009. The largest force on the molecule's atoms is 0.31 eV/Å.

With H₂O, split:

```
       N       E                     dE             d eps       ncg     rms          rms(c)
DAV:   1    -0.814223798486E+03   -0.81422E+03   -0.10569E+02  6450   0.144E+01    0.680E+01
DAV:   2    -0.813334152616E+03    0.88965E+00   -0.11199E+02  7515   0.175E+01    0.524E+01
DAV:   3    -0.808539192614E+03    0.47950E+01   -0.76055E+01  6675   0.120E+01    0.322E+01
DAV:   4    -0.803801270855E+03    0.47379E+01   -0.77242E+01  6525   0.787E+00    0.225E+01
DAV:   5    -0.799870224044E+03    0.39310E+01   -0.96594E+00  6960   0.702E+00    0.194E+01
DAV:   6    -0.800267988942E+03   -0.39776E+00   -0.77639E+00  6585   0.282E+00    0.222E+01
DAV:   7    -0.800112134982E+03    0.15585E+00   -0.42003E+00  6480   0.176E+00    0.221E+01
DAV:   8    -0.800237921748E+03   -0.12579E+00   -0.72703E+00  6480   0.184E+00    0.147E+01
DAV:   9    -0.800483798316E+03   -0.24588E+00   -0.77365E+00  6600   0.268E+00    0.335E+01
DAV:  10    -0.800122961261E+03    0.36084E+00   -0.83128E+00  6210   0.217E+00    0.154E+01
DAV:  11    -0.799745199721E+03    0.37776E+00   -0.38124E+00  5670   0.120E+00    0.516E+00
DAV:  12    -0.799769192301E+03   -0.23993E-01   -0.52754E-01  5715   0.818E-01    0.222E+00
DAV:  13    -0.799759544963E+03    0.96473E-02   -0.34651E-01  5940   0.508E-01    0.592E+00
DAV:  14    -0.799755540600E+03    0.40044E-02   -0.45891E-02  5595   0.316E-01    0.570E+00
DAV:  15    -0.799748625297E+03    0.69153E-02   -0.84978E-02  6135   0.250E-01    0.344E+00
DAV:  16    -0.799749003967E+03   -0.37867E-03   -0.86605E-03  5355   0.152E-01    0.119E+00
DAV:  17    -0.799747789217E+03    0.12147E-02   -0.67505E-03  5595   0.101E-01    0.451E-01
DAV:  18    -0.799747279283E+03    0.50993E-03   -0.22326E-03  4395   0.696E-02    0.328E-01
DAV:  19    -0.799748511536E+03   -0.12323E-02   -0.96188E-04  4830   0.477E-02    0.737E-01
DAV:  20    -0.799748051819E+03    0.45972E-03   -0.78164E-04  3720   0.326E-02    0.675E-01
DAV:  21    -0.799747887308E+03    0.16451E-03   -0.18242E-03  4530   0.409E-02    0.256E-01
DAV:  22    -0.799748468355E+03   -0.58105E-03   -0.12983E-03  4155   0.346E-02    0.519E-02
DAV:  23    -0.799748738143E+03   -0.26979E-03   -0.25806E-04  4290   0.268E-02    0.249E-01
DAV:  24    -0.799748861508E+03   -0.12336E-03   -0.33877E-05  3465   0.168E-02    0.197E-01
DAV:  25    -0.799749028475E+03   -0.16697E-03   -0.25268E-04  3360   0.198E-02    0.102E-01
DAV:  26    -0.799749224080E+03   -0.19561E-03   -0.80777E-05  3360   0.187E-02    0.165E-01
DAV:  27    -0.799749376478E+03   -0.15240E-03   -0.55245E-05  3330   0.179E-02    0.197E-01
DAV:  28    -0.799749497973E+03   -0.12150E-03   -0.87225E-05  3300   0.164E-02    0.115E-01
DAV:  29    -0.799749582969E+03   -0.84996E-04   -0.46661E-05  3435   0.139E-02    0.450E-02
DAV:  30    -0.799749651415E+03   -0.68446E-04   -0.40577E-05  3225   0.141E-02    0.410E-02
DAV:  31    -0.799749694721E+03   -0.43306E-04   -0.38817E-05  3345   0.127E-02
   1 F= -.79974969E+03 E0= -.79970643E+03  d E =-.865366E-01

  FREE ENERGIE OF THE ION-ELECTRON SYSTEM (eV)
  ---------------------------------------------------
  free  energy   TOTEN  =      -799.74969472 eV

  energy  without entropy=     -799.66315812  energy(sigma->0) =     -799.70642642

 dipolmoment           0.000000      0.000000     -0.209147 electrons x Angstroem

 POSITION                                       TOTAL-FORCE (eV/Angst)
 -----------------------------------------------------------------------------------
      5.36435      2.80702     22.37340         0.006375     -0.019584      0.003700
      0.68541     15.05341     21.60312         0.082227     -0.102345      0.085270
      3.17242      4.59055     13.53478         0.044429     -0.037946     -0.070757
      3.24080     12.21113     13.58015         0.035084     -0.078464     -0.049964
      6.28173      0.45925     13.80405        -0.075047     -0.029757     -0.006087
      7.16506      1.31077     13.82655         0.019747      0.044668     -0.022873
      4.68419      2.03867     15.71993         0.198104      0.159177     -0.070251
      5.56752      2.89019     15.74243        -0.154092     -0.184665     -0.080656
      1.31079      6.46917     15.96633         0.013767      0.067028     -0.061652
      1.37917     14.08975     16.01169        -0.040696      0.005515     -0.183680
      5.59065      2.82842     21.43767        -0.030437      0.018069      0.097308
      2.88636      0.74511     11.54057         0.038591      0.009071     -0.002994
      6.97424      4.70133     11.57362        -0.033945      0.011910     -0.013422
      7.08408     12.36257     11.62406        -0.007210     -0.028537     -0.000344
      3.06475      8.38961     11.66563         0.024681      0.018822     -0.000389
      1.46607     10.26269     17.91043         0.039696      0.015903      0.035296
      5.13529      6.32908     17.91249        -0.052131      0.038805      0.001704
      5.23285     13.95326     17.99633         0.018376      0.029246     -0.068304
      1.33092      2.62060     17.95427        -0.081747      0.054358     -0.012799
      3.00987      0.97193      8.23518         0.006297     -0.004201     -0.119113
      6.80608      4.46661      8.25073         0.000937     -0.009652     -0.097108
      6.83642     12.22022      8.29277         0.002643      0.003542     -0.076428
      3.29111      8.58881      8.33150         0.002958      0.010479     -0.087025
      2.93139     12.64042     10.39413        -0.007319     -0.002988      0.028207
      2.94852      4.75819     10.39845        -0.012794     -0.007384      0.026070
      7.20276      8.21831     10.45518         0.005767      0.001683      0.010239
      6.87748      0.65614     10.65960         0.010756      0.017137      0.031502
      4.92318      2.70361     18.87311        -0.004437     -0.016607     -0.013559
      5.03340     10.53955     19.20519        -0.000216     -0.020026     -0.029728
      1.64621     13.86590     19.30098        -0.002354      0.039353     -0.044165
      1.68138      5.99180     19.14306        -0.023692      0.008962     -0.059662
      1.29259      9.68298     21.24760        -0.030738      0.033031     -0.022968
      5.38963      5.70356     21.27173         0.024566     -0.067563     -0.022860
      5.71018     15.12978     21.23096        -0.065579      0.060725     -0.009793
      0.70459      2.34437     21.27681         0.000727      0.017040      0.011436
      4.95623     10.51917     12.98321        -0.016740      0.034271      0.009308
      1.31362      2.87486     13.08987        -0.002738     -0.009715      0.063974
      4.87097      6.30885     13.11038        -0.001041     -0.033258      0.078255
      1.44405     10.59223     13.11708         0.005642      0.036331      0.057391
      4.89675      2.74076     13.11951        -0.001265      0.023858      0.013225
      4.95360     14.07354     13.13424        -0.007683      0.017201      0.048456
      1.37643      6.35781     13.46407         0.007013     -0.018775      0.096509
      1.34439     14.21116     13.50279         0.000888     -0.016623      0.052364
      3.20720      4.46914     16.04369         0.007739      0.030000      0.010961
      3.17516     12.32249     16.08241        -0.079549      0.051396      0.115703
      7.25484      4.60676     16.41223         0.028544     -0.004525     -0.009264
      6.95250      0.60868     16.42697         0.077700     -0.090600      0.100428
      3.10754      8.08807     16.42940        -0.003143      0.006727      0.010600
      7.33747     12.37146     16.43609         0.054555      0.095959      0.105956
      2.87877      0.47458     16.45661        -0.025712     -0.137546      0.116462
      7.25222      8.16113     16.56327         0.002494     -0.039503      0.025521
 -----------------------------------------------------------------------------------
    total drift:                               -0.003385     -0.002881      0.008478
```

For H₂O alone:

```
  FREE ENERGIE OF THE ION-ELECTRON SYSTEM (eV)
  ---------------------------------------------------
  free  energy   TOTEN  =       -15.06444121 eV

  energy  without entropy=      -15.06444121  energy(sigma->0) =      -15.06444121
```

So E = −799.7064 − (−782.8881) − (−15.0644) = −1.754 eV, against PET-MAD's −1.772. The largest force on the molecule's atoms is 0.16 eV/Å.

With H₂O:

```
       N       E                     dE             d eps       ncg     rms          rms(c)
DAV:   1    -0.798750625633E+03   -0.79875E+03   -0.97418E-01  6345   0.606E-01    0.297E+00
DAV:   2    -0.800981699413E+03   -0.22311E+01   -0.26197E+01  6990   0.267E+00    0.125E+01
DAV:   3    -0.798622995412E+03    0.23587E+01   -0.13279E+01  6180   0.227E+00    0.304E+00
DAV:   4    -0.798670677277E+03   -0.47682E-01   -0.11263E+00  5625   0.109E+00    0.258E+00
DAV:   5    -0.798647015446E+03    0.23662E-01   -0.30585E-01  5610   0.488E-01    0.179E+00
DAV:   6    -0.798609997729E+03    0.37018E-01   -0.87414E-02  5700   0.290E-01    0.902E-01
DAV:   7    -0.798599472559E+03    0.10525E-01   -0.60464E-02  4935   0.220E-01    0.238E-01
DAV:   8    -0.798600075673E+03   -0.60311E-03   -0.56541E-03  4860   0.130E-01    0.186E-01
DAV:   9    -0.798599819855E+03    0.25582E-03   -0.17643E-03  5400   0.557E-02    0.235E-01
DAV:  10    -0.798599941567E+03   -0.12171E-03   -0.88431E-05  3360   0.249E-02    0.252E-01
DAV:  11    -0.798599800591E+03    0.14098E-03   -0.28624E-04  3480   0.201E-02    0.243E-01
DAV:  12    -0.798599800811E+03   -0.22020E-06   -0.62258E-04  4155   0.326E-02    0.310E-01
DAV:  13    -0.798599785260E+03    0.15551E-04   -0.26152E-04  3180   0.272E-02
   1 F= -.79859979E+03 E0= -.79855247E+03  d E =-.946321E-01

  FREE ENERGIE OF THE ION-ELECTRON SYSTEM (eV)
  ---------------------------------------------------
  free  energy   TOTEN  =      -798.59978526 eV

  energy  without entropy=     -798.50515317  energy(sigma->0) =     -798.55246922

 dipolmoment           0.000000      0.000000      0.027417 electrons x Angstroem

 POSITION                                       TOTAL-FORCE (eV/Angst)
 -----------------------------------------------------------------------------------
      2.97046     12.38139     22.37101        -0.006494      0.018760      0.018658
      4.02417     11.26511     22.59406         0.027844     -0.042833      0.039836
      3.17242      4.59055     13.53478         0.020831     -0.030725     -0.027163
      3.24080     12.21113     13.58015         0.023374     -0.052117     -0.018020
      6.28173      0.45925     13.80405        -0.093323     -0.061269      0.007920
      7.16506      1.31077     13.82655         0.070404      0.069968     -0.024081
      4.68419      2.03867     15.71993        -0.070305     -0.072085      0.007951
      5.56752      2.89019     15.74243         0.103221      0.069505     -0.019023
      1.31079      6.46917     15.96633        -0.008074      0.004777     -0.015049
      1.37917     14.08975     16.01169         0.011507      0.051856     -0.017731
      3.56383     11.76403     21.89369        -0.027501      0.044339     -0.095814
      2.88636      0.74511     11.54057         0.027699      0.002850     -0.009230
      6.97424      4.70133     11.57362        -0.027348      0.010091     -0.016404
      7.08408     12.36257     11.62406        -0.004003     -0.015511      0.007583
      3.06475      8.38961     11.66563         0.016803      0.017189      0.000735
      1.47343     10.27604     17.85063         0.027153      0.049248      0.061086
      5.13112      6.31199     17.93143        -0.030556      0.000495      0.037180
      5.23458     13.96461     17.96839         0.014825      0.065784      0.066620
      1.30435      2.59958     18.02578        -0.033023     -0.005462      0.069732
      3.00987      0.97193      8.23518         0.005719     -0.001836     -0.115877
      6.80608      4.46661      8.25073         0.000985     -0.009623     -0.093949
      6.83642     12.22022      8.29277         0.002278      0.000117     -0.072683
      3.29111      8.58881      8.33150         0.002069      0.012203     -0.083092
      2.93139     12.64042     10.39413        -0.007552     -0.003584      0.031121
      2.94852      4.75819     10.39845        -0.014089     -0.005237      0.034142
      7.20276      8.21831     10.45518         0.006577      0.000357      0.014128
      6.87748      0.65614     10.65960         0.008963      0.020020      0.031686
      4.99316      2.67033     18.89798        -0.016438      0.013273     -0.016237
      4.76948     10.60358     19.29393         0.010256      0.003165     -0.041965
      1.66435     13.93383     19.17274        -0.000313     -0.007311     -0.023921
      1.56403      6.04401     19.15559         0.015935     -0.014824     -0.030257
      1.07616     10.03957     21.21325         0.048735      0.005069      0.015755
      5.21995      6.56029     21.33406         0.023420     -0.043617     -0.005341
      5.53058     14.15115     21.35652        -0.032829     -0.007766      0.010331
      1.23795      2.40095     21.42305        -0.004529     -0.004546      0.007292
      4.95623     10.51917     12.98321        -0.010145      0.012033      0.013940
      1.31362      2.87486     13.08987        -0.010962     -0.017905      0.016718
      4.87097      6.30885     13.11038         0.012073     -0.019959      0.052594
      1.44405     10.59223     13.11708        -0.001365      0.018156      0.069406
      4.89675      2.74076     13.11951         0.011445      0.010249      0.049076
      4.95360     14.07354     13.13424         0.001860      0.025537      0.028595
      1.37643      6.35781     13.46407        -0.003902     -0.006963      0.075861
      1.34439     14.21116     13.50279        -0.000447     -0.009167      0.025273
      3.20720      4.46914     16.04369         0.000330      0.015982      0.052370
      3.17516     12.32249     16.08241        -0.017230      0.002813     -0.077825
      7.25484      4.60676     16.41223         0.002827     -0.042505     -0.013554
      6.95250      0.60868     16.42697        -0.006648     -0.043094     -0.018636
      3.10754      8.08807     16.42940         0.058894     -0.051315     -0.018910
      7.33747     12.37146     16.43609        -0.038928     -0.017668      0.018662
      2.87877      0.47458     16.45661         0.008583      0.020266     -0.002782
      7.25222      8.16113     16.56327        -0.098605      0.022820     -0.006708
 -----------------------------------------------------------------------------------
    total drift:                                0.004947     -0.007742      0.170042
```

So E = −798.5525 − (−782.8881) − (−15.0644) = −0.600 eV, against PET-MAD's −0.636. The largest force on the molecule's atoms is 0.11 eV/Å.

With NH₃:

```
       N       E                     dE             d eps       ncg     rms          rms(c)
DAV:   1    -0.900873458623E+03   -0.90087E+03   -0.53383E+02  6375   0.258E+01    0.750E+01
DAV:   2    -0.811935553436E+03    0.88938E+02   -0.38813E+02  7080   0.361E+01    0.602E+01
DAV:   3    -0.810424474567E+03    0.15111E+01   -0.13200E+02  5955   0.155E+01    0.547E+01
DAV:   4    -0.806889141227E+03    0.35353E+01   -0.40290E+01  6285   0.970E+00    0.363E+01
DAV:   5    -0.807302254667E+03   -0.41311E+00   -0.38654E+01  6510   0.660E+00    0.449E+01
DAV:   6    -0.811590692093E+03   -0.42884E+01   -0.85745E+01  6705   0.800E+00    0.233E+01
DAV:   7    -0.804508718415E+03    0.70820E+01   -0.15368E+01  6405   0.691E+00    0.174E+01
DAV:   8    -0.806969100156E+03   -0.24604E+01   -0.18258E+01  5955   0.390E+00    0.239E+01
DAV:   9    -0.805380173414E+03    0.15889E+01   -0.12996E+00  6045   0.161E+00    0.212E+01
DAV:  10    -0.804845855015E+03    0.53432E+00   -0.73902E-01  6405   0.113E+00    0.223E+01
DAV:  11    -0.804227955700E+03    0.61790E+00   -0.10013E+01  6375   0.243E+00    0.113E+01
DAV:  12    -0.803583982341E+03    0.64397E+00   -0.42051E+00  6135   0.205E+00    0.669E+00
DAV:  13    -0.803657513362E+03   -0.73531E-01   -0.21410E+00  6315   0.118E+00    0.639E+00
DAV:  14    -0.803635451093E+03    0.22062E-01   -0.17394E-01  6135   0.576E-01    0.557E+00
DAV:  15    -0.803591934374E+03    0.43517E-01   -0.20350E-01  6990   0.433E-01    0.478E+00
DAV:  16    -0.803543539945E+03    0.48394E-01   -0.84141E-01  6135   0.636E-01    0.269E+00
DAV:  17    -0.803547805270E+03   -0.42653E-02   -0.47395E-01  6150   0.665E-01    0.401E+00
DAV:  18    -0.803530842582E+03    0.16963E-01   -0.89080E-01  5685   0.714E-01    0.281E+00
DAV:  19    -0.803516212354E+03    0.14630E-01   -0.75105E-02  5580   0.350E-01    0.164E+00
DAV:  20    -0.803511069230E+03    0.51431E-02   -0.96224E-03  6015   0.148E-01    0.145E+00
DAV:  21    -0.803510786266E+03    0.28296E-03   -0.30601E-03  5100   0.910E-02    0.170E+00
DAV:  22    -0.803506213731E+03    0.45725E-02   -0.81349E-03  5820   0.807E-02    0.110E+00
DAV:  23    -0.803504620125E+03    0.15936E-02   -0.60071E-02  6090   0.166E-01    0.443E-01
DAV:  24    -0.803504997474E+03   -0.37735E-03   -0.26329E-03  4755   0.982E-02    0.526E-01
DAV:  25    -0.803505070324E+03   -0.72850E-04   -0.32746E-04  5070   0.375E-02    0.688E-01
DAV:  26    -0.803504964594E+03    0.10573E-03   -0.15840E-04  3285   0.232E-02    0.607E-01
DAV:  27    -0.803504750957E+03    0.21364E-03   -0.18394E-02  5775   0.104E-01    0.336E-01
DAV:  28    -0.803504871071E+03   -0.12011E-03   -0.10712E-03  4470   0.574E-02    0.225E-01
DAV:  29    -0.803504825139E+03    0.45932E-04   -0.36789E-04  4200   0.254E-02
   1 F= -.80350483E+03 E0= -.80345870E+03  d E =-.922533E-01

  FREE ENERGIE OF THE ION-ELECTRON SYSTEM (eV)
  ---------------------------------------------------
  free  energy   TOTEN  =      -803.50482514 eV

  energy  without entropy=     -803.41257185  energy(sigma->0) =     -803.45869849

 dipolmoment           0.000000      0.000000     -0.092701 electrons x Angstroem

 POSITION                                       TOTAL-FORCE (eV/Angst)
 -----------------------------------------------------------------------------------
      2.31743      5.02112     23.34863        -0.018603      0.188714     -0.033525
      1.92292      3.95007     24.49517        -0.117847     -0.000908      0.233342
      3.29062      3.76030     23.65180         0.203778     -0.056590     -0.011691
      3.17242      4.59055     13.53478         0.019935     -0.024108     -0.016737
      3.24080     12.21113     13.58015         0.015005     -0.047847     -0.008239
      6.28173      0.45925     13.80405        -0.099483     -0.065382      0.001342
      7.16506      1.31077     13.82655         0.067043      0.066875     -0.017207
      4.68419      2.03867     15.71993        -0.085582     -0.084735      0.024510
      5.56752      2.89019     15.74243         0.100684      0.078036     -0.012366
      1.31079      6.46917     15.96633         0.003619      0.020735     -0.020396
      1.37917     14.08975     16.01169         0.002764      0.024624     -0.003286
      2.31747      4.03077     23.56762        -0.095258     -0.151467     -0.214846
      2.88636      0.74511     11.54057         0.026415      0.002824     -0.005195
      6.97424      4.70133     11.57362        -0.029214      0.021202     -0.014295
      7.08408     12.36257     11.62406        -0.002169     -0.020328      0.004548
      3.06475      8.38961     11.66563         0.016951      0.014991     -0.000528
      1.46464     10.27181     17.88658         0.049034      0.055482      0.078401
      5.13198      6.33147     17.92988        -0.036819     -0.029218      0.011379
      5.23290     13.94628     17.99623         0.010618      0.070975      0.011256
      1.30286      2.59337     18.02070        -0.034250      0.027458      0.072142
      3.00987      0.97193      8.23518         0.005841     -0.004069     -0.118416
      6.80608      4.46661      8.25073         0.001040     -0.009012     -0.095884
      6.83642     12.22022      8.29277         0.002613      0.003185     -0.075522
      3.29111      8.58881      8.33150         0.002566      0.010288     -0.085552
      2.93139     12.64042     10.39413        -0.006539     -0.003782      0.027415
      2.94852      4.75819     10.39845        -0.013147     -0.006334      0.027709
      7.20276      8.21831     10.45518         0.005639      0.000737      0.012819
      6.87748      0.65614     10.65960         0.008268      0.019912      0.024015
      4.89285      2.66791     18.90293         0.013537      0.001826     -0.013711
      5.01824     10.46903     19.12464        -0.003320     -0.011779     -0.042429
      1.62241     13.90459     19.16600        -0.007056      0.023272     -0.028380
      1.62344      6.04516     19.18101        -0.003758     -0.022986     -0.051091
      1.31311     10.04230     21.31275        -0.009535      0.006540     -0.008330
      5.36033      6.57931     21.29793         0.019066     -0.003876     -0.002046
      5.38807     14.14116     21.38475        -0.008222      0.015114      0.013908
      0.92970      2.37939     21.43671         0.056701      0.017012      0.001063
      4.95623     10.51917     12.98321        -0.010074      0.020177      0.024831
      1.31362      2.87486     13.08987        -0.004843     -0.015014      0.019973
      4.87097      6.30885     13.11038         0.008954     -0.025838      0.060524
      1.44405     10.59223     13.11708         0.000278      0.023231      0.060891
      4.89675      2.74076     13.11951         0.007137      0.011873      0.052700
      4.95360     14.07354     13.13424        -0.002192      0.022371      0.022211
      1.37643      6.35781     13.46407         0.000709     -0.012129      0.074499
      1.34439     14.21116     13.50279         0.003453     -0.013904      0.016451
      3.20720      4.46914     16.04369        -0.000774      0.026329      0.021396
      3.17516     12.32249     16.08241        -0.031668     -0.023099     -0.021443
      7.25484      4.60676     16.41223        -0.001433     -0.044125      0.051988
      6.95250      0.60868     16.42697        -0.023876     -0.016902      0.023899
      3.10754      8.08807     16.42940        -0.011605     -0.025038     -0.027207
      7.33747     12.37146     16.43609        -0.005121      0.008383     -0.026839
      2.87877      0.47458     16.45661         0.015361     -0.027858      0.018363
      7.25222      8.16113     16.56327        -0.004622     -0.035836     -0.036413
 -----------------------------------------------------------------------------------
    total drift:                                0.003248     -0.006106     -0.006059
```

For NH₃ alone:

```
  FREE ENERGIE OF THE ION-ELECTRON SYSTEM (eV)
  ---------------------------------------------------
  free  energy   TOTEN  =       -20.19720939 eV

  energy  without entropy=      -20.19720939  energy(sigma->0) =      -20.19720939
```

So E = −803.4587 − (−782.8881) − (−20.1972) = −0.373 eV, against PET-MAD's −0.473. The largest force on the molecule's atoms is 0.28 eV/Å.

### Result

| Molecule | PET-MAD (eV) | DFT at that geometry, where checked (eV) | Closest contacts (Å) |
| --- | --- | --- | --- |
| CO₂ | −2.01 | −1.84 | O–Rb 2.67, C–Rb 2.97 |
| H₂O, split | −1.77 | −1.75 | O–Rb 2.65, H–Rb 2.66 |
| H₂O | −0.64 | −0.60 | O–Rb 3.09, H–Rb 3.23 |
| NH₃ | −0.47 | −0.37 | N–Rb 3.03, H–Rb 3.52 |
| CO | −0.35 |  | C–Rb 2.93, O–Rb 3.82 |

DFT differs from PET-MAD by +0.17, +0.02, +0.04 and +0.10 eV. The largest in size, 0.17 eV, is taken as PET-MAD's error bar for the molecules that were checked.

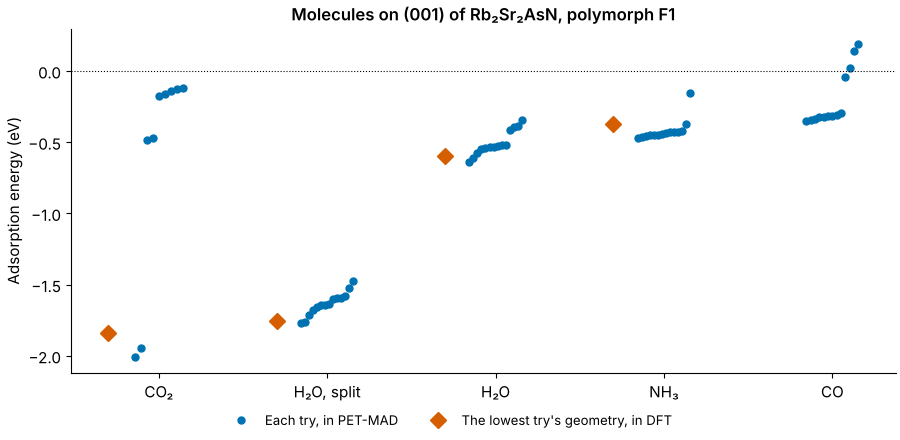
The adsorption energy at the end of each try that counts. Below zero the molecule is bound.

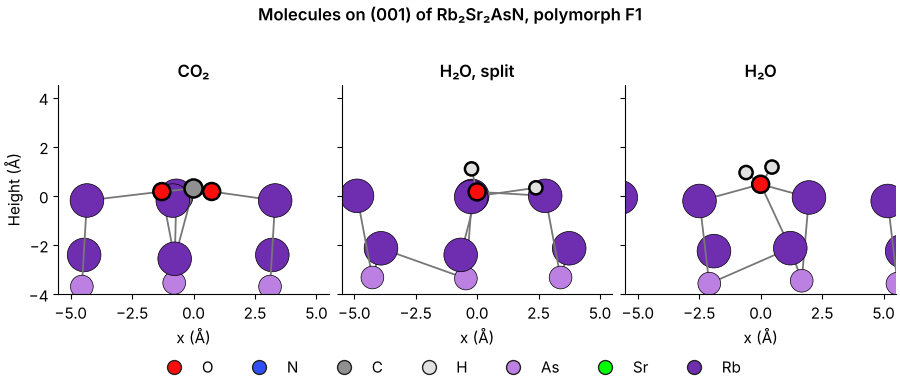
The geometries of the most strongly bound molecules in PET-MAD, seen along y, with a slice of the slab 7.2 Å deep. The molecule's atoms have heavy outlines and are drawn in front, and heights are from the face's outermost atom, which can lie outside the slice.

### Limits

These are static energies at 0 K for one molecule in each cell, with no zero-point energy or entropy. No barrier to splitting was calculated, and a search from random starts can miss the lowest site. Molecules with a spin, such as O₂, were left out, as PET-MAD has none.

## Native point defects in polymorph F1 of Rb₂Sr₂AsN

### The set-up

The host is state F1-1, which belongs to polymorph F1. Its space group is P-1, with 48 atoms in its smallest cell.

Each defect is put in a supercell of 96 atoms, whose edges are 15.31, 15.34 and 16.75 Å and whose angles are 84.1°, 82.8° and 88.7°. A defect lies 15.31 Å from its nearest image. The supercell's vectors are the rows (2, 0, 0), (0, 1, 0) and (0, 0, 1) in the small cell's. The cell is held at the perfect crystal's size and shape, as suits a dilute defect, and all the atoms move, with no symmetry imposed.

The energies are from VASP in r²SCAN+rVV10, with plane waves to 420 eV and lighter PAW datasets than the crystal's own relaxation had, as is usual for supercells. The supercell's k-mesh is 2×2×2, with a Gaussian smearing of 0.1 eV. The atoms are relaxed on it. A mesh with one more point along each axis then gives the energies that are used, and the difference measures their error. VASP's output for the small cell, with these settings, ended as follows.

```
       N       E                     dE             d eps       ncg     rms          rms(c)
...
DAV:   4    -0.675938214254E+03    0.10510E+00   -0.22128E+00  6360   0.193E+00    0.341E+00
DAV:   5    -0.675951382896E+03   -0.13169E-01   -0.25334E-01  6890   0.664E-01    0.165E+00
DAV:   6    -0.675946779852E+03    0.46030E-02   -0.37965E-02  6430   0.296E-01    0.578E-01
DAV:   7    -0.675945389179E+03    0.13907E-02   -0.10860E-02  6830   0.161E-01    0.175E-01
DAV:   8    -0.675945373429E+03    0.15750E-04   -0.16190E-03  6800   0.748E-02    0.956E-02
DAV:   9    -0.675945457121E+03   -0.83692E-04   -0.22611E-04  6030   0.282E-02    0.613E-02
DAV:  10    -0.675945488517E+03   -0.31396E-04   -0.12655E-04  4910   0.226E-02    0.233E-02
DAV:  11    -0.675945508309E+03   -0.19791E-04   -0.23638E-05  3380   0.114E-02
   1 F= -.67594551E+03 E0= -.67591401E+03  d E =-.629944E-01

  free  energy   TOTEN  =      -675.94550831 eV
  energy  without entropy=     -675.88251394  energy(sigma->0) =     -675.91401112
```

VASP's last iterations for it, and its energy in eV, were these.

```
       N       E                     dE             d eps       ncg     rms          rms(c)
...
DAV:   3    -0.135185970050E+04    0.49639E+00   -0.14320E+00  7736   0.765E-01    0.128E+00
DAV:   4    -0.135187199487E+04   -0.12294E-01   -0.11188E-01  7496   0.253E-01    0.432E-01
DAV:   5    -0.135187306035E+04   -0.10655E-02   -0.14803E-02  6824   0.124E-01    0.281E-01
DAV:   6    -0.135187328738E+04   -0.22703E-03   -0.61832E-03  5720   0.642E-02    0.320E-01
DAV:   7    -0.135187264493E+04    0.64245E-03   -0.32539E-03  5072   0.522E-02    0.163E-01
DAV:   8    -0.135187274215E+04   -0.97217E-04   -0.11022E-03  4624   0.345E-02
   1 F= -.13518727E+04 E0= -.13517977E+04  d E =-.150022E+00

  free  energy   TOTEN  =     -1351.87274215 eV
  energy  without entropy=    -1351.72272029  energy(sigma->0) =    -1351.79773122
```

With the second sampling of k, which measures the error of the first, it gave this.

```
   1 F= -.13518186E+04 E0= -.13517286E+04  d E =-.180068E+00
```

With these settings the largest force in the small cell was 0.664 eV/Å, so its atoms were relaxed again, which left 0.035 eV/Å on a 5×2×2 mesh. The perfect supercell's energy is −1351.7977 eV, or −14.0812 eV per atom, against −675.9140/48 = −14.0815 from the small cell on that mesh. On the denser mesh the supercell's is −1351.7286 eV, which is the one that the defects are compared with. The runs have no spin.

A defect's formation energy is

E_f = E_defect − E_perfect − Σ n_i μ_i,

where n_i atoms of element i are added from a reservoir at the chemical potential μ_i. With no gap to speak of in these runs, the electrons screen any charge, so only neutral cells are needed.

### The chemical potentials

The potentials must add up to the crystal's energy, and mustn't be so high that another phase would grow instead. From the competing phases that the structure search had relaxed in its learned potential, those that bound this region were picked, with the pure elements, and calculated with the supercells' settings. Each takes the form that that potential puts lowest at 0 K, or a nearly equal one, so molecular elements are solids or lone molecules with no thermal energy. A phase whose cell had already been relaxed in DFT, for the crystal's stability, keeps that cell, and only its atoms move.

VASP's last line for each phase is this, with the cell that it's for.

```
Sr1N2           1 F= -.34790282E+02 E0= -.34786233E+02  d E =-.809916E-02
Sr1             1 F= -.14837438E+02 E0= -.14833116E+02  d E =-.864406E-02
As2             1 F= -.29191926E+02 E0= -.29191581E+02  d E =-.689278E-03
Rb2N4           1 F= -.64353750E+02 E0= -.64345170E+02  d E =-.171607E-01
N4As4Sr12       1 F= -.29489603E+03 E0= -.29489603E+03  d E =-.287215E-42
As4Rb4Sr4       1 F= -.18414777E+03 E0= -.18414777E+03  d E =-.599564E-44
Rb1             1 F= -.13639841E+02 E0= -.13637836E+02  d E =-.401038E-02
N8              1 F= -.71353963E+02 E0= -.71353963E+02  d E =-.110970E-37
```

A phase's energy is its E0 over its atoms, and its formation energy is that less the pure elements' in the same proportions. For the crystal that is −14.0815 − (0.3333 × (−13.6378) + 0.3333 × (−14.8331) + 0.1667 × (−14.5958) + 0.1667 × (−8.9192)) = −0.672 eV per atom.

| Phase | Space group | Energy (eV/atom) | Formation energy (eV/atom) | In the learned potential | Source |
|---|---|---|---|---|---|
| SrN₂ | I4/mmm | −11.5954 | −0.705 | −0.427 | DFT |
| Sr | Fm-3m | −14.8331 | 0.000 | 0.000 | DFT |
| As | R-3m | −14.5958 | 0.000 | 0.000 | DFT |
| RbN₂ | Cmcm | −10.7242 | −0.232 | −0.008 | DFT |
| Sr₃AsN | Pnma | −14.7448 | −1.142 | −1.044 | DFT |
| RbSrAs | Pnma | −15.3456 | −0.990 | −0.931 | DFT |
| Rb | I4/mmm | −13.6378 | 0.000 | 0.000 | DFT |
| N | P2_13 | −8.9192 | 0.000 | 0.000 | DFT |
| Rb₂Sr₂AsN | P-1 | −14.0815 | −0.672 |  | DFT |

With these settings the crystal lies 93 meV per atom above a mixture of SrN₂, Sr₃AsN, RbSrAs and Rb, so no chemical potentials make it stable. A choice has to be made, and the one made here is to raise every other phase by those 93 meV per atom. The crystal then just touches that mixture, and the potentials can move only as far as the mixture's own can. This describes a metastable crystal that is kept from splitting, and a potential can exceed its pure element's by that much.

Writing Δμ for a potential less the pure element's, the crystal requires 0.3333 Δμ(Rb) + 0.3333 Δμ(Sr) + 0.1667 Δμ(As) + 0.1667 Δμ(N) = −0.672 eV. The region's corners are these, in eV.

| Δμ(Rb) | Δμ(Sr) | Δμ(As) | Δμ(N) | Phases that it touches |
|---|---|---|---|---|
| 0.09 | −1.03 | −1.76 | −0.40 | SrN₂, Sr₃AsN, RbSrAs, Rb |

So the neighbouring phases leave the potentials no room, and there is only one condition, fixed by those rival phases.

### Choosing each defect's site

The small cell has 24 distinct sites, and the widest corners of the atoms' Voronoi cells give 8 distinct voids. Its vectors are (7.657, 0.026, 0.007), (0.307, 15.332, −0.063) and (2.075, 1.750, 16.528) Å.

| Site | Fractional coordinates | In the small cell | Nearest atom (Å) |
|---|---|---|---|
| Rb1 | 0.278 0.775 0.399 | 2 |  |
| Rb2 | 0.175 0.231 0.734 | 2 |  |
| Rb3 | 0.766 0.503 0.395 | 2 |  |
| Rb4 | 0.718 0.454 0.735 | 2 |  |
| Rb5 | 0.301 0.270 0.396 | 2 |  |
| Rb6 | 0.147 0.746 0.733 | 2 |  |
| Rb7 | 0.773 0.002 0.400 | 2 |  |
| Rb8 | 0.695 0.961 0.749 | 2 |  |
| Sr1 | 0.375 0.313 0.899 | 2 |  |
| Sr2 | 0.079 0.911 0.102 | 2 |  |
| Sr3 | 0.389 0.080 0.900 | 2 |  |
| Sr4 | 0.087 0.686 0.079 | 2 |  |
| Sr5 | 0.362 0.820 0.901 | 2 |  |
| Sr6 | 0.086 0.407 0.100 | 2 |  |
| Sr7 | 0.376 0.589 0.892 | 2 |  |
| Sr8 | 0.116 0.174 0.077 | 2 |  |
| As1 | 0.679 0.218 0.806 | 2 |  |
| As2 | 0.157 0.459 0.811 | 2 |  |
| As3 | 0.670 0.718 0.809 | 2 |  |
| As4 | 0.159 0.961 0.804 | 2 |  |
| N1 | 0.152 0.198 0.925 | 2 |  |
| N2 | 0.322 0.017 0.057 | 2 |  |
| N3 | 0.137 0.695 0.928 | 2 |  |
| N4 | 0.566 0.927 0.941 | 2 |  |
| void 1 | 0.999 0.627 0.490 | 2 | 3.29 |
| void 2 | 0.013 0.129 0.482 | 2 | 3.23 |
| void 3 | 0.113 0.586 0.441 | 2 | 3.18 |
| void 4 | 0.139 0.079 0.427 | 2 | 3.18 |
| void 5 | 0.495 0.627 0.491 | 2 | 3.17 |
| void 6 | 0.906 0.683 0.438 | 2 | 3.17 |
| void 7 | 0.064 0.824 0.561 | 2 | 3.14 |
| void 8 | 0.497 0.876 0.506 | 2 | 3.14 |

Every vacancy, interstitial and antisite was first relaxed, shaken and neutral, in the potential PET-MAD, with the far atoms held, and the lowest site of each kind went on to DFT. Cations and anions were put on one another's sites only where their electronegativities are close. The table gives the energy that it returned for each, in eV, with a star where the relaxation hadn't ended. The perfect supercell's was −378.195.

| Defect | Sites | Chosen |
|---|---|---|
| Rb vacancy | Rb1 −376.739; Rb2 −376.487; Rb3 −376.778; Rb4 −376.532; Rb5 −376.740; Rb6 −376.505; Rb7 −376.702; Rb8 −376.430 | Rb3 |
| Rb interstitial | void 1 −378.269; void 2 −378.266; void 3 −378.263; void 4 −378.394; void 5 −378.485; void 6 −378.267; void 7 −378.394*; void 8 −378.529* | void 8 |
| Rb-on-Sr antisite | Sr1 −376.029; Sr2 −375.619; Sr3 −375.381; Sr4 −375.414; Sr5 −375.626; Sr6 −376.035; Sr7 −375.846; Sr8 −375.449 | Sr6 |
| Sr vacancy | Sr1 −374.339; Sr2 −373.859; Sr3 −373.439; Sr4 −373.461; Sr5 −373.862; Sr6 −374.321; Sr7 −374.153; Sr8 −373.462 | Sr1 |
| Sr interstitial | void 1 −378.203; void 2 −378.154; void 3 −378.204; void 4 −378.244*; void 5 −378.061*; void 6 −378.210; void 7 −378.103; void 8 −378.040* | void 4 |
| Sr-on-Rb antisite | Rb1 −378.821; Rb2 −379.315; Rb3 −378.780; Rb4 −378.892; Rb5 −378.797; Rb6 −379.339; Rb7 −378.837; Rb8 −379.068 | Rb6 |
| As vacancy | As1 −370.207; As2 −370.127; As3 −370.101; As4 −370.169 | As1 |
| As interstitial | void 1 −384.296; void 2 −384.144; void 3 −384.301; void 4 −384.137; void 5 −384.144; void 6 −384.298; void 7 −384.132; void 8 −384.007 | void 3 |
| As-on-N antisite | N1 −374.065; N2 −373.899; N3 −374.530; N4 −373.720 | N3 |
| N vacancy | N1 −367.121; N2 −368.027; N3 −367.292; N4 −368.029 | N4 |
| N interstitial | void 1 −384.994; void 2 −384.894; void 3 −384.998; void 4 −384.900; void 5 −384.951; void 6 −384.990; void 7 −384.892; void 8 −384.777 | void 3 |
| N-on-As antisite | As1 −379.654; As2 −380.058; As3 −380.076; As4 −379.604 | As3 |

Together these 80 relaxations took 2 min of wall time on 60 CPU cores.

### The defects, one by one

Each energy's error bar adds these in quadrature, in this order: its change with the second sampling of k, and the energy that the optimiser still expected to gain, or that of the last three steps where a large force was left. The sum goes up to the next 0.01 eV, unless it's within 0.003 eV of the one below, and is never under 0.01 eV. In VASP's lines F is the free energy and E0 the energy without smearing, which is the one used, and the count of steps starts again whenever the program did.

#### The Rb vacancy, on site Rb3

##### Charge 0

VASP printed this energy after each step of the relaxation, in eV, and then these last iterations.

```
   1 F= -.13376721E+04 E0= -.13376050E+04  d E =-.134244E+00
   1 F= -.13376882E+04 E0= -.13376219E+04  d E =-.133769E+04
   2 F= -.13377076E+04 E0= -.13376414E+04  d E =-.133771E+04
   3 F= -.13377152E+04 E0= -.13376487E+04  d E =-.133772E+04
   4 F= -.13377226E+04 E0= -.13376560E+04  d E =-.133772E+04
   5 F= -.13377282E+04 E0= -.13376616E+04  d E =-.133773E+04
   6 F= -.13377304E+04 E0= -.13376637E+04  d E =-.133773E+04
   7 F= -.13377314E+04 E0= -.13376645E+04  d E =-.133773E+04
   8 F= -.13377326E+04 E0= -.13376655E+04  d E =-.133773E+04
   1 F= -.13377332E+04 E0= -.13376657E+04  d E =-.134890E+00

       N       E                     dE             d eps       ncg     rms          rms(c)
...
DAV:   6    -0.133773819879E+04    0.51576E-01   -0.45206E-01  8032   0.433E-01    0.120E+00
DAV:   7    -0.133774092540E+04   -0.27266E-02   -0.16241E-01  7712   0.286E-01    0.116E+00
DAV:   8    -0.133773671789E+04    0.42075E-02   -0.12472E-01  7296   0.195E-01    0.814E-01
DAV:   9    -0.133773302162E+04    0.36963E-02   -0.32145E-02  6920   0.155E-01    0.273E-01
DAV:  10    -0.133773318339E+04   -0.16177E-03   -0.74523E-03  6968   0.871E-02    0.166E-01
DAV:  11    -0.133773315375E+04    0.29641E-04   -0.14979E-03  5720   0.431E-02
   1 F= -.13377332E+04 E0= -.13376657E+04  d E =-.134890E+00

  free  energy   TOTEN  =     -1337.73315375 eV
  energy  without entropy=    -1337.59826383  energy(sigma->0) =    -1337.66570879
```

It started from PET-MAD's structure, slightly shaken. In 10 steps F fell by 0.06 eV, E0 ended at −1337.6657 eV, and the largest force ended at 0.035 eV/Å.

Its atoms are N 1 to 16, As 17 to 32, Rb 33 to 63 and Sr 64 to 95. These are the relaxed atoms nearest to the defect, and any others that moved far.

| Atom | From the defect (Å) | Offset x, y, z (Å) | Moved (Å) |
|---|---|---|---|
| As20 | 3.72 | 0.06 0.23 −3.72 | 0.32 |
| Rb52 | 3.74 | 3.17 0.38 −1.95 | 0.58 |
| Rb38 | 4.17 | 0.10 3.59 −2.12 | 0.30 |
| Rb36 | 4.18 | −3.57 0.38 −2.15 | 0.37 |
| Rb46 | 4.38 | 0.24 −3.82 −2.14 | 0.22 |
| Rb37 | 4.90 | −3.53 0.25 3.40 | 0.11 |
| Rb40 | 5.02 | −3.57 −3.53 0.00 | 0.08 |
| Rb39 | 5.05 | 0.06 −3.79 3.33 | 0.11 |
| Rb47 | 5.13 | 0.00 3.80 3.45 | 0.05 |
| Rb53 | 5.31 | 4.03 0.26 3.45 | 0.02 |
| Rb56 | 5.40 | 4.05 −3.58 −0.01 | 0.04 |
| Sr79 | 5.57 | −1.75 −1.94 −4.91 | 0.17 |
| Rb33 | 5.59 | −3.70 4.19 0.05 | 0.06 |
| Rb35 | 5.66 | 0.34 −0.13 5.65 | 0.05 |

E_defect − E_perfect = −1337.6657 − (−1351.7977) = 14.132 eV.

With the second sampling of k the same atoms gave this.

```
   1 F= -.13376488E+04 E0= -.13375628E+04  d E =-.171930E+00
```

There the difference is −1337.5628 − (−1351.7286) = 14.166 eV, which is the one used, as that mesh is denser. The error bar is √(0.034² + 0.001²), which is rounded to 0.04 eV.

Against the pure elements, E_f = 14.166 + (−13.638) = 0.53 ± 0.04 eV. It becomes 0.53 + (0.09) = 0.62 eV when fixed by the rival phases.

#### The Rb interstitial, from void 8

##### Charge 0

VASP printed this energy after each step of the relaxation, in eV, and then these last iterations.

```
   1 F= -.13648838E+04 E0= -.13648043E+04  d E =-.158936E+00
   1 F= -.13649883E+04 E0= -.13649079E+04  d E =-.136499E+04
   2 F= -.13650235E+04 E0= -.13649418E+04  d E =-.136502E+04
   3 F= -.13650462E+04 E0= -.13649635E+04  d E =-.136505E+04
   4 F= -.13650558E+04 E0= -.13649720E+04  d E =-.136506E+04
   5 F= -.13650623E+04 E0= -.13649778E+04  d E =-.136506E+04
   6 F= -.13650667E+04 E0= -.13649810E+04  d E =-.136507E+04
   7 F= -.13650699E+04 E0= -.13649834E+04  d E =-.136507E+04
   8 F= -.13650716E+04 E0= -.13649844E+04  d E =-.136507E+04
   9 F= -.13650731E+04 E0= -.13649856E+04  d E =-.136507E+04
  10 F= -.13650746E+04 E0= -.13649862E+04  d E =-.136507E+04
  11 F= -.13650753E+04 E0= -.13649867E+04  d E =-.136508E+04
   1 F= -.13650759E+04 E0= -.13649872E+04  d E =-.177332E+00

       N       E                     dE             d eps       ncg     rms          rms(c)
...
DAV:   5    -0.136508179504E+04    0.56504E-01   -0.34379E-01  7272   0.390E-01    0.115E+00
DAV:   6    -0.136507685317E+04    0.49419E-02   -0.89684E-02  7440   0.204E-01    0.471E-01
DAV:   7    -0.136507816429E+04   -0.13111E-02   -0.24796E-02  8344   0.130E-01    0.575E-01
DAV:   8    -0.136507719264E+04    0.97165E-03   -0.12501E-02  5992   0.745E-02    0.441E-01
DAV:   9    -0.136507587757E+04    0.13151E-02   -0.14115E-02  5840   0.730E-02    0.146E-01
DAV:  10    -0.136507588980E+04   -0.12238E-04   -0.16726E-03  5232   0.473E-02
   1 F= -.13650759E+04 E0= -.13649872E+04  d E =-.177332E+00

  free  energy   TOTEN  =     -1365.07588980 eV
  energy  without entropy=    -1364.89855753  energy(sigma->0) =    -1364.98722367
```

It started from PET-MAD's structure, slightly shaken. In 13 steps F fell by 0.19 eV, E0 ended at −1364.9872 eV, and the largest force ended at 0.094 eV/Å.

Its atoms are N 1 to 16, As 17 to 32, Rb 33 to 65 and Sr 66 to 97. These are the relaxed atoms nearest to the defect, and any others that moved far.

| Atom | From the defect (Å) | Offset x, y, z (Å) | Moved (Å) |
|---|---|---|---|
| Rb65 (the defect's) | 0.00 | 0.00 0.00 0.00 |  |
| Rb44 | 3.51 | 2.23 2.05 1.78 | 0.49 |
| As21 | 3.56 | 1.75 −1.87 2.47 | 0.25 |
| As23 | 3.57 | −2.03 1.73 2.37 | 0.19 |
| Rb42 | 3.60 | −2.67 −1.92 1.48 | 0.39 |
| Rb48 | 3.79 | 2.27 −2.92 −0.81 | 1.09 |
| Rb46 | 3.84 | −2.75 2.53 −0.90 | 0.95 |
| Sr74 | 4.14 | −0.36 −0.21 4.12 | 0.08 |
| Rb43 | 4.73 | 1.75 1.68 −4.06 | 0.04 |
| Rb33 | 4.87 | −2.07 −1.80 −4.03 | 0.04 |
| N7 | 5.21 | 1.31 1.48 4.82 | 0.05 |
| Sr78 | 5.47 | −0.33 −3.75 3.97 | 0.11 |
| N5 | 5.48 | −2.06 −2.10 4.62 | 0.05 |
| Sr70 | 5.60 | −0.06 3.74 4.17 | 0.04 |

These pairs are much closer than any of their kind in the perfect crystal: Rb–Rb at 3.51 Å and Rb–Rb at 3.60 Å.

E_defect − E_perfect = −1364.9872 − (−1351.7977) = −13.189 eV.

The error bar lacks the part for the sampling of k, which wasn't measured. The error bar is √(0.000² + 0.003²), which is rounded to 0.01 eV.

Against the pure elements, E_f = −13.189 − (−13.638) = 0.45 ± 0.01 eV. It becomes 0.45 − (0.09) = 0.36 eV when fixed by the rival phases.

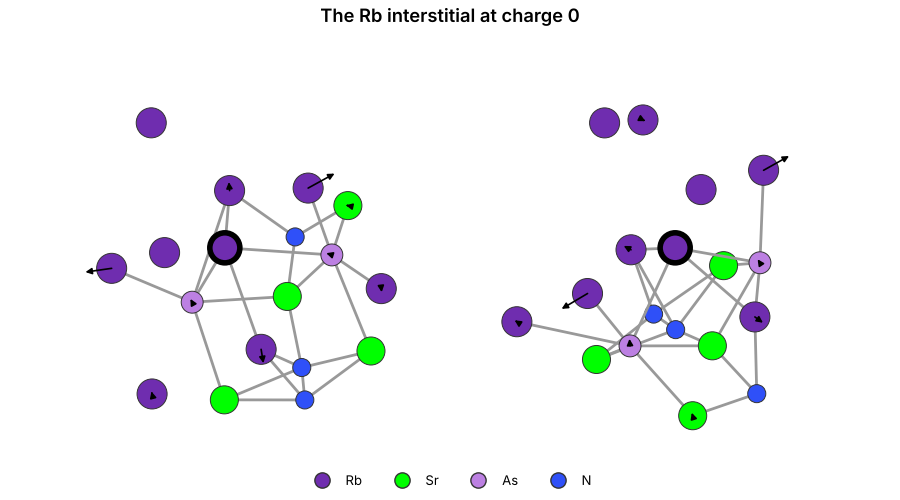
The relaxed atoms within 5.9 Å of the Rb interstitial at charge 0, in two views. The defect's own atom has a thick black ring. An arrow starts at an atom's new place and shows the move that brought it there, at true scale, where that is over 0.1 Å.

#### The Rb-on-Sr antisite, on site Sr6

##### Charge 0

VASP printed this energy after each step of the relaxation, in eV, and then these last iterations.

```
   1 F= -.13490950E+04 E0= -.13490153E+04  d E =-.159477E+00
   1 F= -.13491332E+04 E0= -.13490565E+04  d E =-.134913E+04
   2 F= -.13491562E+04 E0= -.13490805E+04  d E =-.134916E+04
   3 F= -.13491626E+04 E0= -.13490873E+04  d E =-.134916E+04
   4 F= -.13491686E+04 E0= -.13490943E+04  d E =-.134917E+04
   5 F= -.13491714E+04 E0= -.13490986E+04  d E =-.134917E+04
   6 F= -.13491740E+04 E0= -.13491018E+04  d E =-.134917E+04
   7 F= -.13491754E+04 E0= -.13491039E+04  d E =-.134918E+04
   8 F= -.13491766E+04 E0= -.13491055E+04  d E =-.134918E+04
   9 F= -.13491773E+04 E0= -.13491069E+04  d E =-.134918E+04
  10 F= -.13491781E+04 E0= -.13491082E+04  d E =-.134918E+04
  11 F= -.13491784E+04 E0= -.13491088E+04  d E =-.134918E+04
  12 F= -.13491785E+04 E0= -.13491089E+04  d E =-.134918E+04
   1 F= -.13491783E+04 E0= -.13491084E+04  d E =-.139842E+00

       N       E                     dE             d eps       ncg     rms          rms(c)
...
DAV:   5    -0.134917738496E+04    0.17431E-01   -0.12737E-01  7328   0.277E-01    0.410E-01
DAV:   6    -0.134918197771E+04   -0.45928E-02   -0.29648E-02  7944   0.141E-01    0.716E-01
DAV:   7    -0.134917820039E+04    0.37773E-02   -0.18423E-02  6120   0.852E-02    0.252E-01
DAV:   8    -0.134917856115E+04   -0.36076E-03   -0.44477E-03  5792   0.588E-02    0.176E-01
DAV:   9    -0.134917848798E+04    0.73163E-04   -0.23924E-03  5232   0.439E-02    0.146E-01
DAV:  10    -0.134917834740E+04    0.14058E-03   -0.88806E-04  4512   0.295E-02
   1 F= -.13491783E+04 E0= -.13491084E+04  d E =-.139842E+00

  free  energy   TOTEN  =     -1349.17834740 eV
  energy  without entropy=    -1349.03850576  energy(sigma->0) =    -1349.10842658
```

It started from PET-MAD's structure, slightly shaken. In 14 steps F fell by 0.08 eV, E0 ended at −1349.1084 eV, and the largest force ended at 0.047 eV/Å.

Its atoms are N 1 to 16, As 17 to 32, Rb 33 to 65 and Sr 66 to 96. These are the relaxed atoms nearest to the defect, and any others that moved far.

| Atom | From the defect (Å) | Offset x, y, z (Å) | Moved (Å) |
|---|---|---|---|
| Rb49 (the defect's) | 0.00 | 0.00 0.00 0.00 | 0.51 |
| N14 | 3.01 | −2.14 −2.10 −0.18 | 0.26 |
| As22 | 3.42 | 1.93 −2.05 1.94 | 0.12 |
| As28 | 3.44 | −1.98 1.99 1.99 | 0.22 |
| Sr96 | 3.64 | −3.60 −0.27 0.50 | 0.12 |
| Sr78 | 3.78 | −0.13 −3.78 0.03 | 0.15 |
| Sr87 | 3.85 | −1.92 −2.07 −2.62 | 0.04 |
| Rb64 | 3.92 | −1.50 −2.04 3.00 | 0.39 |
| Sr71 | 3.95 | −0.20 3.94 0.07 | 0.08 |
| Sr66 | 3.96 | 1.62 −2.08 −2.95 | 0.05 |
| Rb37 | 3.98 | 1.58 1.96 3.09 | 0.21 |
| Sr80 | 4.04 | 4.00 −0.23 0.51 | 0.06 |
| Sr77 | 4.15 | 1.69 2.15 −3.12 | 0.06 |
| Sr91 | 4.15 | −1.85 2.20 −3.00 | 0.07 |

E_defect − E_perfect = −1349.1084 − (−1351.7977) = 2.689 eV.

The error bar lacks the part for the sampling of k, which wasn't measured. The error bar is √(0.000² + 0.000²), which is rounded to 0.01 eV.

Against the pure elements, E_f = 2.689 − (−13.638) + (−14.833) = 1.49 ± 0.01 eV. It becomes 1.49 − (0.09) + (−1.03) = 0.37 eV when fixed by the rival phases.

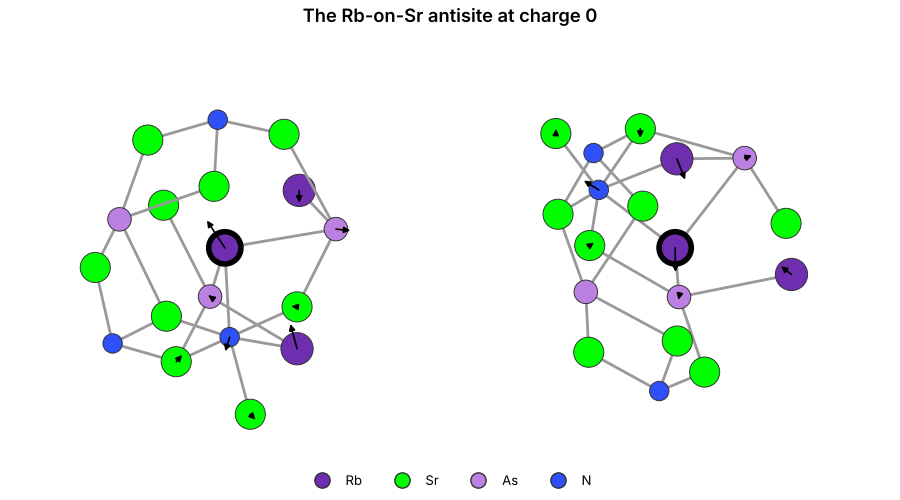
The relaxed atoms within 5.4 Å of the Rb-on-Sr antisite at charge 0, in two views. The defect's own atom has a thick black ring. An arrow starts at an atom's new place and shows the move that brought it there, 2 times enlarged, where that is over 0.1 Å.

#### The Sr vacancy, on site Sr1

##### Charge 0

VASP printed this energy after each step of the relaxation, in eV, and then these last iterations.

```
   1 F= -.13345615E+04 E0= -.13344799E+04  d E =-.163233E+00
   1 F= -.13346773E+04 E0= -.13345982E+04  d E =-.133468E+04
   2 F= -.13347276E+04 E0= -.13346495E+04  d E =-.133473E+04
   3 F= -.13347555E+04 E0= -.13346782E+04  d E =-.133476E+04
   4 F= -.13347759E+04 E0= -.13346994E+04  d E =-.133478E+04
   5 F= -.13347864E+04 E0= -.13347109E+04  d E =-.133479E+04
   6 F= -.13347929E+04 E0= -.13347182E+04  d E =-.133479E+04
   7 F= -.13347974E+04 E0= -.13347231E+04  d E =-.133480E+04
   8 F= -.13347997E+04 E0= -.13347257E+04  d E =-.133480E+04
   9 F= -.13348013E+04 E0= -.13347274E+04  d E =-.133480E+04
  10 F= -.13348020E+04 E0= -.13347282E+04  d E =-.133480E+04
  11 F= -.13348028E+04 E0= -.13347292E+04  d E =-.133480E+04
  12 F= -.13348034E+04 E0= -.13347299E+04  d E =-.133480E+04
  13 F= -.13348038E+04 E0= -.13347305E+04  d E =-.133480E+04
  14 F= -.13348042E+04 E0= -.13347308E+04  d E =-.133480E+04
   1 F= -.13348004E+04 E0= -.13347261E+04  d E =-.148487E+00

       N       E                     dE             d eps       ncg     rms          rms(c)
...
DAV:   7    -0.133481528733E+04    0.16951E-01   -0.45336E-01  8344   0.417E-01    0.173E+00
DAV:   8    -0.133481172058E+04    0.35667E-02   -0.24394E-01  7896   0.325E-01    0.131E+00
DAV:   9    -0.133480115382E+04    0.10567E-01   -0.14013E-01  7544   0.253E-01    0.507E-01
DAV:  10    -0.133480045195E+04    0.70187E-03   -0.12781E-02  7904   0.146E-01    0.233E-01
DAV:  11    -0.133480040063E+04    0.51321E-04   -0.56355E-03  5616   0.715E-02    0.130E-01
DAV:  12    -0.133480035011E+04    0.50517E-04   -0.90341E-04  5480   0.377E-02
   1 F= -.13348004E+04 E0= -.13347261E+04  d E =-.148487E+00

  free  energy   TOTEN  =     -1334.80035011 eV
  energy  without entropy=    -1334.65186361  energy(sigma->0) =    -1334.72610686
```

It started from PET-MAD's structure, slightly shaken. In 16 steps F fell by 0.24 eV, E0 ended at −1334.7261 eV, and the largest force ended at 0.066 eV/Å.

Its atoms are N 1 to 16, As 17 to 32, Rb 33 to 64 and Sr 65 to 95. These are the relaxed atoms nearest to the defect, and any others that moved far.

| Atom | From the defect (Å) | Offset x, y, z (Å) | Moved (Å) |
|---|---|---|---|
| N1 | 2.86 | −1.93 −2.04 0.54 | 0.40 |
| Rb34 | 3.04 | −1.31 −1.20 −2.47 | 0.75 |
| Sr86 | 3.21 | −3.20 0.02 0.26 | 0.32 |
| Rb36 | 3.31 | 1.69 1.59 −2.35 | 0.78 |
| As17 | 3.33 | 2.19 −1.80 −1.74 | 0.29 |
| As19 | 3.39 | −1.87 2.27 −1.67 | 0.28 |
| Sr68 | 3.41 | 0.02 −3.41 0.01 | 0.16 |
| Sr77 | 3.81 | −1.65 −1.82 2.92 | 0.05 |
| Sr73 | 4.06 | −1.68 1.81 3.22 | 0.14 |
| Sr70 | 4.09 | 4.08 −0.03 0.27 | 0.12 |
| Sr76 | 4.22 | 0.00 4.22 −0.13 | 0.07 |
| N8 | 4.36 | 0.73 −3.40 2.63 | 0.05 |
| Sr75 | 4.36 | 2.36 −1.62 3.28 | 0.06 |
| N14 | 4.45 | −3.48 0.24 2.76 | 0.15 |
| Rb54 | 7.77 | 5.72 2.29 −4.74 | 0.33 |

E_defect − E_perfect = −1334.7261 − (−1351.7977) = 17.072 eV.

The error bar lacks the part for the sampling of k, which wasn't measured. The error bar is √(0.000² + 0.007²), which is rounded to 0.01 eV.

Against the pure elements, E_f = 17.072 + (−14.833) = 2.24 ± 0.01 eV. It becomes 2.24 + (−1.03) = 1.21 eV when fixed by the rival phases.

#### The Sr interstitial, from void 4

##### Charge 0

VASP printed this energy after each step of the relaxation, in eV, and then these last iterations.

```
   1 F= -.13650250E+04 E0= -.13649312E+04  d E =-.187658E+00
   1 F= -.13654510E+04 E0= -.13653568E+04  d E =-.136545E+04
   2 F= -.13656981E+04 E0= -.13656028E+04  d E =-.136570E+04
   3 F= -.13658639E+04 E0= -.13657683E+04  d E =-.136586E+04
   4 F= -.13659659E+04 E0= -.13658690E+04  d E =-.136597E+04
   5 F= -.13660307E+04 E0= -.13659308E+04  d E =-.136603E+04
   6 F= -.13661018E+04 E0= -.13660016E+04  d E =-.136610E+04
   7 F= -.13661301E+04 E0= -.13660293E+04  d E =-.136613E+04
   8 F= -.13661490E+04 E0= -.13660474E+04  d E =-.136615E+04
   9 F= -.13661619E+04 E0= -.13660596E+04  d E =-.136616E+04
  10 F= -.13661693E+04 E0= -.13660667E+04  d E =-.136617E+04
  11 F= -.13661759E+04 E0= -.13660732E+04  d E =-.136618E+04
  12 F= -.13661813E+04 E0= -.13660781E+04  d E =-.136618E+04
   1 F= -.13661855E+04 E0= -.13660819E+04  d E =-.207242E+00

       N       E                     dE             d eps       ncg     rms          rms(c)
...
DAV:   8    -0.136621183763E+04   -0.28774E-01   -0.25654E-01  7952   0.265E-01    0.178E+00
DAV:   9    -0.136618487562E+04    0.26962E-01   -0.15227E-01  7896   0.234E-01    0.635E-01
DAV:  10    -0.136618563810E+04   -0.76248E-03   -0.31723E-02  7384   0.130E-01    0.311E-01
DAV:  11    -0.136618571247E+04   -0.74369E-04   -0.85777E-03  6200   0.724E-02    0.225E-01
DAV:  12    -0.136618541537E+04    0.29710E-03   -0.23411E-03  5168   0.448E-02    0.670E-02
DAV:  13    -0.136618549419E+04   -0.78815E-04   -0.35238E-04  4216   0.247E-02
   1 F= -.13661855E+04 E0= -.13660819E+04  d E =-.207242E+00

  free  energy   TOTEN  =     -1366.18549419 eV
  energy  without entropy=    -1365.97825264  energy(sigma->0) =    -1366.08187342
```

It started from PET-MAD's structure, slightly shaken. In 14 steps F fell by 1.16 eV, E0 ended at −1366.0819 eV, and the largest force ended at 0.047 eV/Å.

Its atoms are N 1 to 16, As 17 to 32, Rb 33 to 64 and Sr 65 to 97. These are the relaxed atoms nearest to the defect, and any others that moved far.

| Atom | From the defect (Å) | Offset x, y, z (Å) | Moved (Å) |
|---|---|---|---|
| Sr97 (the defect's) | 0.00 | 0.00 0.00 0.00 |  |
| As32 | 3.01 | −1.65 −1.98 −1.56 | 0.28 |
| As22 | 3.05 | 2.01 1.56 −1.68 | 0.33 |
| Rb45 | 3.60 | 2.46 −2.46 −0.92 | 0.74 |
| Rb63 | 3.72 | −2.61 2.63 −0.33 | 1.71 |
| Sr78 | 3.86 | 0.19 −0.24 −3.84 | 0.09 |
| Rb41 | 3.94 | 2.65 2.39 1.66 | 0.66 |
| Rb59 | 3.95 | −2.36 −2.62 1.78 | 0.68 |
| Sr74 | 4.66 | −0.03 3.37 −3.22 | 0.28 |
| Sr92 | 4.67 | −3.39 0.03 −3.21 | 0.25 |
| N14 | 4.70 | −1.83 1.88 −3.90 | 0.09 |
| N8 | 5.07 | 2.52 −1.71 −4.05 | 0.07 |
| N3 | 5.07 | 1.61 −2.59 −4.06 | 0.08 |
| Rb56 | 5.19 | −1.70 1.55 4.65 | 0.16 |
| Rb51 | 6.25 | −1.54 5.85 1.59 | 0.48 |
| Rb57 | 6.29 | −5.82 1.74 1.61 | 0.50 |

E_defect − E_perfect = −1366.0819 − (−1351.7977) = −14.284 eV.

The error bar lacks the part for the sampling of k, which wasn't measured. The error bar is √(0.000² + 0.003²), which is rounded to 0.01 eV.

Against the pure elements, E_f = −14.284 − (−14.833) = 0.55 ± 0.01 eV. It becomes 0.55 − (−1.03) = 1.58 eV when fixed by the rival phases.

#### The Sr-on-Rb antisite, on site Rb6

##### Charge 0

VASP printed this energy after each step of the relaxation, in eV, and then these last iterations.

```
   1 F= -.13535900E+04 E0= -.13535086E+04  d E =-.162722E+00
   1 F= -.13536415E+04 E0= -.13535593E+04  d E =-.135364E+04
   2 F= -.13536770E+04 E0= -.13535945E+04  d E =-.135368E+04
   3 F= -.13536856E+04 E0= -.13536025E+04  d E =-.135369E+04
   4 F= -.13536968E+04 E0= -.13536132E+04  d E =-.135370E+04
   5 F= -.13537034E+04 E0= -.13536190E+04  d E =-.135370E+04
   6 F= -.13537080E+04 E0= -.13536230E+04  d E =-.135371E+04
   7 F= -.13537104E+04 E0= -.13536252E+04  d E =-.135371E+04
   8 F= -.13537120E+04 E0= -.13536266E+04  d E =-.135371E+04
   9 F= -.13537131E+04 E0= -.13536276E+04  d E =-.135371E+04
  10 F= -.13537142E+04 E0= -.13536282E+04  d E =-.135371E+04
  11 F= -.13537152E+04 E0= -.13536287E+04  d E =-.135372E+04
  12 F= -.13537155E+04 E0= -.13536291E+04  d E =-.135372E+04
  13 F= -.13537150E+04 E0= -.13536288E+04  d E =-.135371E+04
  14 F= -.13537156E+04 E0= -.13536292E+04  d E =-.135372E+04
   1 F= -.13537158E+04 E0= -.13536290E+04  d E =-.173484E+00

       N       E                     dE             d eps       ncg     rms          rms(c)
...
DAV:   6    -0.135371915790E+04    0.79753E-02   -0.10111E-01  7360   0.330E-01    0.832E-01
DAV:   7    -0.135371990214E+04   -0.74425E-03   -0.59045E-02  8448   0.182E-01    0.833E-01
DAV:   8    -0.135371728237E+04    0.26198E-02   -0.23635E-02  6968   0.118E-01    0.593E-01
DAV:   9    -0.135371571176E+04    0.15706E-02   -0.14333E-02  6424   0.824E-02    0.225E-01
DAV:  10    -0.135371583179E+04   -0.12003E-03   -0.24940E-03  5720   0.657E-02    0.123E-01
DAV:  11    -0.135371576667E+04    0.65127E-04   -0.58794E-04  4848   0.313E-02
   1 F= -.13537158E+04 E0= -.13536290E+04  d E =-.173484E+00

  free  energy   TOTEN  =     -1353.71576667 eV
  energy  without entropy=    -1353.54228296  energy(sigma->0) =    -1353.62902481
```

It started from PET-MAD's structure, slightly shaken. In 16 steps F fell by 0.13 eV, E0 ended at −1353.6290 eV, and the largest force ended at 0.052 eV/Å.

Its atoms are N 1 to 16, As 17 to 32, Rb 33 to 63 and Sr 64 to 96. These are the relaxed atoms nearest to the defect, and any others that moved far.

| Atom | From the defect (Å) | Offset x, y, z (Å) | Moved (Å) |
|---|---|---|---|
| Sr64 (the defect's) | 0.00 | 0.00 0.00 0.00 | 0.69 |
| N5 | 2.49 | 0.39 −0.52 2.40 | 0.18 |
| As23 | 3.23 | 0.43 3.15 0.52 | 0.21 |
| As29 | 3.29 | −3.21 −0.41 0.60 | 0.16 |
| Sr95 | 3.43 | −1.59 1.58 2.59 | 0.20 |
| Sr73 | 3.51 | 2.21 1.40 2.34 | 0.25 |
| Sr91 | 3.53 | −1.42 −2.24 2.32 | 0.25 |
| Sr77 | 3.71 | 2.17 −2.24 2.01 | 0.05 |
| As21 | 4.29 | 4.22 −0.34 0.69 | 0.10 |
| As19 | 4.37 | 0.24 −4.31 0.71 | 0.09 |
| Rb63 | 4.49 | −3.46 −0.53 −2.81 | 0.12 |
| Rb45 | 4.51 | 0.50 3.43 −2.88 | 0.15 |
| Rb59 | 4.69 | −3.30 3.31 −0.43 | 0.07 |
| Rb47 | 4.75 | 3.87 −0.50 −2.71 | 0.22 |

E_defect − E_perfect = −1353.6290 − (−1351.7977) = −1.831 eV.

The error bar lacks the part for the sampling of k, which wasn't measured. The error bar is √(0.000² + 0.000²), which is rounded to 0.01 eV.

Against the pure elements, E_f = −1.831 + (−13.638) − (−14.833) = −0.64 ± 0.01 eV. It becomes −0.64 + (0.09) − (−1.03) = 0.49 eV when fixed by the rival phases.

#### The As vacancy, on site As1

##### Charge 0

VASP printed this energy after each step of the relaxation, in eV, and then these last iterations.

```
   1 F= -.13343752E+04 E0= -.13342909E+04  d E =-.168588E+00
   1 F= -.13344406E+04 E0= -.13343540E+04  d E =-.133444E+04
   2 F= -.13344816E+04 E0= -.13343935E+04  d E =-.133448E+04
   3 F= -.13344952E+04 E0= -.13344063E+04  d E =-.133450E+04
   4 F= -.13345043E+04 E0= -.13344145E+04  d E =-.133450E+04
   5 F= -.13345104E+04 E0= -.13344193E+04  d E =-.133451E+04
   6 F= -.13345134E+04 E0= -.13344217E+04  d E =-.133451E+04
   7 F= -.13345153E+04 E0= -.13344232E+04  d E =-.133452E+04
   8 F= -.13345165E+04 E0= -.13344239E+04  d E =-.133452E+04
   9 F= -.13345172E+04 E0= -.13344245E+04  d E =-.133452E+04
  10 F= -.13345178E+04 E0= -.13344245E+04  d E =-.133452E+04
  11 F= -.13345181E+04 E0= -.13344242E+04  d E =-.133452E+04
  12 F= -.13345188E+04 E0= -.13344250E+04  d E =-.133452E+04
  13 F= -.13345188E+04 E0= -.13344254E+04  d E =-.133452E+04
   1 F= -.13345193E+04 E0= -.13344255E+04  d E =-.187559E+00

       N       E                     dE             d eps       ncg     rms          rms(c)
...
DAV:   6    -0.133452407245E+04   -0.74538E-02   -0.87886E-02  7904   0.210E-01    0.845E-01
DAV:   7    -0.133452002623E+04    0.40462E-02   -0.39154E-02  6952   0.136E-01    0.432E-01
DAV:   8    -0.133452045229E+04   -0.42607E-03   -0.21235E-02  6336   0.929E-02    0.426E-01
DAV:   9    -0.133451988606E+04    0.56624E-03   -0.13355E-02  5904   0.784E-02    0.271E-01
DAV:  10    -0.133451934009E+04    0.54597E-03   -0.54943E-03  5312   0.529E-02    0.108E-01
DAV:  11    -0.133451931563E+04    0.24462E-04   -0.86260E-04  4504   0.289E-02
   1 F= -.13345193E+04 E0= -.13344255E+04  d E =-.187559E+00

  free  energy   TOTEN  =     -1334.51931563 eV
  energy  without entropy=    -1334.33175646  energy(sigma->0) =    -1334.42553604
```

It started from PET-MAD's structure, slightly shaken. In 15 steps F fell by 0.14 eV, E0 ended at −1334.4255 eV, and the largest force ended at 0.035 eV/Å.

Its atoms are N 1 to 16, As 17 to 31, Rb 32 to 63 and Sr 64 to 95. These are the relaxed atoms nearest to the defect, and any others that moved far.

| Atom | From the defect (Å) | Offset x, y, z (Å) | Moved (Å) |
|---|---|---|---|
| Sr64 | 2.95 | −2.10 1.51 1.42 | 0.17 |
| Sr66 | 3.12 | 2.04 −1.84 1.48 | 0.04 |
| Rb39 | 3.21 | −0.03 −0.14 −3.20 | 0.22 |
| Sr70 | 3.35 | 2.10 1.71 1.97 | 0.10 |
| Sr68 | 3.44 | −2.14 −2.12 1.65 | 0.19 |
| N4 | 4.01 | 0.22 −3.40 2.11 | 0.17 |
| Rb35 | 4.21 | 0.33 4.00 −1.25 | 0.52 |
| N1 | 4.24 | −3.79 −0.13 1.90 | 0.07 |
| Rb49 | 4.25 | 4.07 0.06 −1.22 | 0.36 |
| N9 | 4.30 | 3.82 −0.10 1.97 | 0.05 |
| Rb43 | 4.35 | −0.12 −4.24 −0.95 | 0.22 |
| Rb33 | 4.47 | −4.28 0.03 −1.29 | 0.33 |
| N8 | 4.79 | −1.40 −1.73 4.24 | 0.07 |
| N7 | 4.85 | −0.66 −4.29 2.15 | 0.13 |

E_defect − E_perfect = −1334.4255 − (−1351.7977) = 17.372 eV.

With the second sampling of k the same atoms gave this.

```
   1 F= -.13344889E+04 E0= -.13343833E+04  d E =-.211198E+00
```

There the difference is −1334.3833 − (−1351.7286) = 17.345 eV, which is the one used, as that mesh is denser. The error bar is √(0.027² + 0.000²), which is rounded to 0.03 eV.

Against the pure elements, E_f = 17.345 + (−14.596) = 2.75 ± 0.03 eV. It becomes 2.75 + (−1.76) = 0.99 eV when fixed by the rival phases.

#### The As interstitial, from void 3

##### Charge 0

VASP printed this energy after each step of the relaxation, in eV, and then these last iterations.

```
   1 F= -.13672066E+04 E0= -.13671229E+04  d E =-.167318E+00
   1 F= -.13672443E+04 E0= -.13671624E+04  d E =-.136724E+04
   2 F= -.13672771E+04 E0= -.13671958E+04  d E =-.136728E+04
   3 F= -.13672870E+04 E0= -.13672061E+04  d E =-.136729E+04
   4 F= -.13672977E+04 E0= -.13672173E+04  d E =-.136730E+04
   5 F= -.13673063E+04 E0= -.13672269E+04  d E =-.136731E+04
   6 F= -.13673137E+04 E0= -.13672352E+04  d E =-.136731E+04
   7 F= -.13673188E+04 E0= -.13672413E+04  d E =-.136732E+04
   8 F= -.13673219E+04 E0= -.13672447E+04  d E =-.136732E+04
   9 F= -.13673234E+04 E0= -.13672464E+04  d E =-.136732E+04
  10 F= -.13673248E+04 E0= -.13672482E+04  d E =-.136732E+04
  11 F= -.13673266E+04 E0= -.13672509E+04  d E =-.136733E+04
  12 F= -.13673274E+04 E0= -.13672518E+04  d E =-.136733E+04
   1 F= -.13673272E+04 E0= -.13672514E+04  d E =-.151687E+00

       N       E                     dE             d eps       ncg     rms          rms(c)
...
DAV:   6    -0.136734337158E+04   -0.18828E-01   -0.17986E-01  7744   0.335E-01    0.138E+00
DAV:   7    -0.136732873640E+04    0.14635E-01   -0.10262E-01  8376   0.220E-01    0.690E-01
DAV:   8    -0.136732900261E+04   -0.26621E-03   -0.39915E-02  7496   0.142E-01    0.542E-01
DAV:   9    -0.136732709751E+04    0.19051E-02   -0.16061E-02  6880   0.107E-01    0.182E-01
DAV:  10    -0.136732723299E+04   -0.13548E-03   -0.24228E-03  5920   0.606E-02    0.985E-02
DAV:  11    -0.136732721631E+04    0.16682E-04   -0.59456E-04  4576   0.308E-02
   1 F= -.13673272E+04 E0= -.13672514E+04  d E =-.151687E+00

  free  energy   TOTEN  =     -1367.32721631 eV
  energy  without entropy=    -1367.17552915  energy(sigma->0) =    -1367.25137273
```

It started from PET-MAD's structure, slightly shaken. In 14 steps F fell by 0.12 eV, E0 ended at −1367.2514 eV, and the largest force ended at 0.027 eV/Å.

Its atoms are N 1 to 16, As 17 to 33, Rb 34 to 65 and Sr 66 to 97. These are the relaxed atoms nearest to the defect, and any others that moved far.

| Atom | From the defect (Å) | Offset x, y, z (Å) | Moved (Å) |
|---|---|---|---|
| As33 (the defect's) | 0.00 | 0.00 0.00 0.00 |  |
| Rb52 | 3.34 | −2.12 −2.13 −1.46 | 0.22 |
| Rb65 | 3.34 | −2.03 1.95 1.80 | 0.14 |
| Rb39 | 3.34 | 2.26 −1.68 1.80 | 0.22 |
| Rb34 | 3.37 | 2.11 2.26 −1.34 | 0.20 |
| Rb38 | 3.74 | 1.43 −1.27 −3.21 | 0.67 |
| Rb56 | 3.96 | −1.46 1.58 −3.33 | 0.54 |
| Rb53 | 4.24 | −1.30 −1.77 3.63 | 0.66 |
| Rb43 | 4.67 | 1.61 2.14 3.82 | 0.26 |
| As28 | 5.57 | −1.83 −1.79 −4.95 | 0.04 |
| As18 | 5.57 | 2.00 1.98 −4.81 | 0.10 |
| As29 | 5.92 | −1.75 1.99 5.29 | 0.03 |
| As19 | 5.97 | 1.95 −1.92 5.31 | 0.05 |
| Rb60 | 6.04 | −1.72 5.59 −1.50 | 0.07 |

E_defect − E_perfect = −1367.2514 − (−1351.7977) = −15.454 eV.

With the second sampling of k the same atoms gave this.

```
   1 F= -.13672716E+04 E0= -.13671913E+04  d E =-.160421E+00
```

There the difference is −1367.1914 − (−1351.7286) = −15.463 eV, which is the one used, as that mesh is denser. The error bar is √(0.009² + 0.001²), which is rounded to 0.01 eV.

Against the pure elements, E_f = −15.463 − (−14.596) = −0.87 ± 0.01 eV. It becomes −0.87 − (−1.76) = 0.89 eV when fixed by the rival phases.

#### The As-on-N antisite, on site N3

##### Charge 0

VASP printed this energy after each step of the relaxation, in eV, and then these last iterations.

```
   1 F= -.13576417E+04 E0= -.13575683E+04  d E =-.146798E+00
   1 F= -.13578648E+04 E0= -.13577889E+04  d E =-.135786E+04
   2 F= -.13579369E+04 E0= -.13578593E+04  d E =-.135794E+04
   3 F= -.13579889E+04 E0= -.13579098E+04  d E =-.135799E+04
   4 F= -.13580281E+04 E0= -.13579474E+04  d E =-.135803E+04
   5 F= -.13580607E+04 E0= -.13579781E+04  d E =-.135806E+04
   6 F= -.13580849E+04 E0= -.13580002E+04  d E =-.135808E+04
   7 F= -.13581016E+04 E0= -.13580143E+04  d E =-.135810E+04
   8 F= -.13581110E+04 E0= -.13580216E+04  d E =-.135811E+04
   1 F= -.13581110E+04 E0= -.13580216E+04  d E =-.178821E+00

       N       E                     dE             d eps       ncg     rms          rms(c)
DAV:   1    -0.135811384384E+04   -0.13581E+04   -0.90357E-03  6288   0.732E-02    0.605E-01
DAV:   2    -0.135819605559E+04   -0.82212E-01   -0.33416E-01  7792   0.325E-01    0.335E+00
DAV:   3    -0.135810465657E+04    0.91399E-01   -0.18812E-01  7232   0.294E-01    0.438E-01
DAV:   4    -0.135811066992E+04   -0.60134E-02   -0.19154E-02  6520   0.119E-01    0.919E-02
DAV:   5    -0.135811104583E+04   -0.37591E-03   -0.14501E-03  5216   0.415E-02    0.658E-02
DAV:   6    -0.135811102470E+04    0.21135E-04   -0.21299E-04  4080   0.161E-02
   1 F= -.13581110E+04 E0= -.13580216E+04  d E =-.178821E+00

  free  energy   TOTEN  =     -1358.11102470 eV
  energy  without entropy=    -1357.93220390  energy(sigma->0) =    -1358.02161430
```

It started from PET-MAD's structure, slightly shaken. In 10 steps F fell by 0.47 eV, E0 ended at −1358.0216 eV, and the largest force ended at 0.144 eV/Å.

Its atoms are N 1 to 15, As 16 to 32, Rb 33 to 64 and Sr 65 to 96. These are the relaxed atoms nearest to the defect, and any others that moved far.

| Atom | From the defect (Å) | Offset x, y, z (Å) | Moved (Å) |
|---|---|---|---|
| As16 (the defect's) | 0.00 | 0.00 0.00 0.00 | 0.76 |
| Sr70 | 2.90 | −0.48 0.72 2.77 | 0.86 |
| Sr77 | 2.93 | 1.78 −1.64 −1.64 | 0.69 |
| Sr91 | 2.95 | −2.23 −1.53 −1.19 | 0.42 |
| Sr73 | 3.04 | 1.62 2.35 −1.05 | 0.17 |
| Sr95 | 3.34 | −2.20 2.48 −0.44 | 0.24 |
| N9 | 3.87 | −2.19 2.41 2.10 | 0.27 |
| Rb42 | 3.93 | −0.64 0.85 −3.78 | 0.10 |
| Sr74 | 4.00 | −0.48 −3.40 2.07 | 0.35 |
| Sr68 | 4.25 | 3.63 0.74 2.08 | 0.29 |
| As19 | 4.47 | −0.46 −3.53 −2.69 | 0.26 |
| Sr84 | 4.48 | −3.85 0.59 2.22 | 0.04 |
| As21 | 4.55 | 3.69 0.63 −2.59 | 0.11 |
| As29 | 4.71 | −4.01 0.60 −2.40 | 0.15 |
| As28 | 4.83 | −2.25 −1.54 3.99 | 0.33 |
| Rb37 | 5.59 | 1.86 −1.52 5.05 | 0.42 |
| Rb55 | 6.34 | −2.48 2.48 5.28 | 0.64 |
| Rb52 | 6.83 | −4.04 −3.83 −3.95 | 0.33 |
| Rb36 | 6.91 | 4.03 −3.90 −4.03 | 0.55 |
| Rb63 | 7.54 | −1.84 −5.37 4.96 | 0.34 |
| Rb39 | 7.66 | 5.40 2.10 5.01 | 0.31 |
| Rb49 | 9.86 | −6.23 2.49 7.23 | 0.38 |

E_defect − E_perfect = −1358.0216 − (−1351.7977) = −6.224 eV.

The error bar lacks the part for the sampling of k, which wasn't measured. The error bar is √(0.000² + 0.026²), which is rounded to 0.03 eV.

Against the pure elements, E_f = −6.224 − (−14.596) + (−8.919) = −0.55 ± 0.03 eV. It becomes −0.55 − (−1.76) + (−0.40) = 0.80 eV when fixed by the rival phases.

#### The N vacancy, on site N4

##### Charge 0

VASP printed this energy after each step of the relaxation, in eV, and then these last iterations.

```
   1 F= -.13413779E+04 E0= -.13412772E+04  d E =-.201402E+00
   1 F= -.13414999E+04 E0= -.13414010E+04  d E =-.134150E+04
   2 F= -.13415554E+04 E0= -.13414565E+04  d E =-.134156E+04
   3 F= -.13415808E+04 E0= -.13414813E+04  d E =-.134158E+04
   4 F= -.13415926E+04 E0= -.13414930E+04  d E =-.134159E+04
   5 F= -.13416007E+04 E0= -.13415010E+04  d E =-.134160E+04
   6 F= -.13416046E+04 E0= -.13415052E+04  d E =-.134160E+04
   7 F= -.13416074E+04 E0= -.13415080E+04  d E =-.134161E+04
   1 F= -.13416093E+04 E0= -.13415096E+04  d E =-.199335E+00

       N       E                     dE             d eps       ncg     rms          rms(c)
...
DAV:   6    -0.134162856869E+04    0.65233E-02   -0.52109E-01  7472   0.384E-01    0.191E+00
DAV:   7    -0.134160884477E+04    0.19724E-01   -0.10386E-01  7248   0.274E-01    0.647E-01
DAV:   8    -0.134161361772E+04   -0.47730E-02   -0.63286E-02  8264   0.153E-01    0.880E-01
DAV:   9    -0.134160912951E+04    0.44882E-02   -0.27308E-02  7096   0.114E-01    0.252E-01
DAV:  10    -0.134160945440E+04   -0.32488E-03   -0.51911E-03  5640   0.701E-02    0.194E-01
DAV:  11    -0.134160926711E+04    0.18729E-03   -0.85640E-04  4368   0.300E-02
   1 F= -.13416093E+04 E0= -.13415096E+04  d E =-.199335E+00

  free  energy   TOTEN  =     -1341.60926711 eV
  energy  without entropy=    -1341.40993230  energy(sigma->0) =    -1341.50959971
```

It started from PET-MAD's structure, slightly shaken. In 9 steps F fell by 0.23 eV, E0 ended at −1341.5096 eV, and the largest force ended at 0.171 eV/Å.

Its atoms are N 1 to 15, As 16 to 31, Rb 32 to 63 and Sr 64 to 95. These are the relaxed atoms nearest to the defect, and any others that moved far.

| Atom | From the defect (Å) | Offset x, y, z (Å) | Moved (Å) |
|---|---|---|---|
| N4 | 0.70 | −0.34 −0.55 −0.27 | 0.71 |
| Sr66 | 2.12 | 1.55 1.25 −0.74 | 0.41 |
| Sr71 | 2.35 | −0.26 −0.64 2.24 | 0.37 |
| Sr68 | 2.58 | −2.17 1.29 −0.57 | 0.21 |
| Sr78 | 2.85 | 1.47 −2.41 −0.42 | 0.12 |
| N7 | 3.26 | −1.76 1.73 2.12 | 0.28 |
| Sr72 | 3.32 | −2.23 −2.36 −0.70 | 0.40 |
| Rb43 | 3.43 | −0.28 −0.65 −3.36 | 0.15 |
| N3 | 3.52 | −2.65 0.89 2.13 | 0.31 |
| N2 | 3.67 | 1.55 −2.56 2.12 | 0.11 |
| As16 | 4.03 | −0.26 3.33 −2.24 | 0.08 |
| As30 | 4.25 | 3.48 −0.59 −2.37 | 0.10 |
| Sr75 | 4.33 | 0.02 3.41 2.67 | 0.13 |
| Sr81 | 4.36 | 3.35 −0.84 2.66 | 0.05 |

A neighbouring N has moved into the emptied site, so the vacancy is now at that atom's old place, which needn't be an equivalent site. The distances here are measured from there.

E_defect − E_perfect = −1341.5096 − (−1351.7977) = 10.288 eV.

The error bar lacks the part for the sampling of k, which wasn't measured. The error bar is √(0.000² + 0.009²), which is rounded to 0.01 eV.

Against the pure elements, E_f = 10.288 + (−8.919) = 1.37 ± 0.01 eV. It becomes 1.37 + (−0.40) = 0.96 eV when fixed by the rival phases.

#### The N interstitial, from void 3

##### Charge 0

VASP printed this energy after each step of the relaxation, in eV, and then these last iterations.

```
   1 F= -.13583396E+04 E0= -.13582539E+04  d E =-.171544E+00
   1 F= -.13584197E+04 E0= -.13583356E+04  d E =-.135842E+04
   2 F= -.13584408E+04 E0= -.13583583E+04  d E =-.135844E+04
   3 F= -.13584575E+04 E0= -.13583758E+04  d E =-.135846E+04
   4 F= -.13584678E+04 E0= -.13583867E+04  d E =-.135847E+04
   1 F= -.13584678E+04 E0= -.13583866E+04  d E =-.162505E+00
   1 F= -.13584678E+04 E0= -.13583867E+04  d E =-.162287E+00
   1 F= -.13584704E+04 E0= -.13583898E+04  d E =-.135847E+04
   2 F= -.13584767E+04 E0= -.13583969E+04  d E =-.135848E+04
   3 F= -.13584815E+04 E0= -.13584026E+04  d E =-.135848E+04
   4 F= -.13584886E+04 E0= -.13584111E+04  d E =-.135849E+04
   5 F= -.13584948E+04 E0= -.13584191E+04  d E =-.135849E+04
   6 F= -.13584539E+04 E0= -.13583829E+04  d E =-.135845E+04
   7 F= -.13584967E+04 E0= -.13584223E+04  d E =-.135850E+04
   8 F= -.13584707E+04 E0= -.13583994E+04  d E =-.135847E+04
   9 F= -.13584973E+04 E0= -.13584235E+04  d E =-.135850E+04
  10 F= -.13584958E+04 E0= -.13584227E+04  d E =-.135850E+04
  11 F= -.13584992E+04 E0= -.13584254E+04  d E =-.135850E+04
  12 F= -.13585000E+04 E0= -.13584259E+04  d E =-.135850E+04
   1 F= -.13585007E+04 E0= -.13584264E+04  d E =-.148442E+00

       N       E                     dE             d eps       ncg     rms          rms(c)
...
DAV:   6    -0.135850327578E+04   -0.28492E-02   -0.56255E-02  7560   0.199E-01    0.622E-01
DAV:   7    -0.135850185026E+04    0.14255E-02   -0.40756E-02  8535   0.111E-01    0.449E-01
DAV:   8    -0.135850150419E+04    0.34607E-03   -0.14682E-02  6675   0.768E-02    0.298E-01
DAV:   9    -0.135850137405E+04    0.13014E-03   -0.14191E-02  5985   0.593E-02    0.284E-01
DAV:  10    -0.135850080949E+04    0.56457E-03   -0.54329E-03  5850   0.503E-02    0.129E-01
DAV:  11    -0.135850066481E+04    0.14468E-03   -0.15606E-03  5040   0.306E-02
   1 F= -.13585007E+04 E0= -.13584264E+04  d E =-.148442E+00

  free  energy   TOTEN  =     -1358.50066481 eV
  energy  without entropy=    -1358.35222245  energy(sigma->0) =    -1358.42644363
```

It started from PET-MAD's structure, slightly shaken. In 20 steps F fell by 0.16 eV, E0 ended at −1358.4264 eV, and the largest force ended at 0.059 eV/Å.

Its atoms are N 1 to 17, As 18 to 33, Rb 34 to 65 and Sr 66 to 97. These are the relaxed atoms nearest to the defect, and any others that moved far.

| Atom | From the defect (Å) | Offset x, y, z (Å) | Moved (Å) |
|---|---|---|---|
| N17 (the defect's) | 0.00 | 0.00 0.00 0.00 |  |
| Rb34 | 2.82 | 1.88 1.99 −0.68 | 0.22 |
| Rb52 | 2.82 | −1.91 −1.96 −0.69 | 0.31 |
| Rb39 | 2.93 | 1.57 −1.45 2.00 | 0.82 |
| Rb65 | 2.93 | −1.57 1.40 2.03 | 0.69 |
| Rb38 | 3.12 | 1.35 −1.31 −2.48 | 0.83 |
| Rb56 | 3.30 | −1.41 1.41 −2.62 | 0.63 |
| As19 | 5.02 | 1.98 1.82 −4.24 | 0.06 |
| As29 | 5.04 | −1.85 −1.95 −4.27 | 0.08 |
| Rb43 | 5.37 | 1.76 2.11 4.61 | 0.04 |
| Rb53 | 5.43 | −1.66 −2.25 4.66 | 0.05 |
| Rb60 | 5.81 | −1.78 5.46 −0.87 | 0.05 |
| Rb50 | 6.02 | −5.60 2.01 −0.87 | 0.05 |
| Rb42 | 6.08 | 2.03 −5.65 −0.94 | 0.08 |

E_defect − E_perfect = −1358.4264 − (−1351.7977) = −6.629 eV.

With the second sampling of k the same atoms gave this.

```
   1 F= -.13584393E+04 E0= -.13583597E+04  d E =-.159109E+00
```

There the difference is −1358.3597 − (−1351.7286) = −6.631 eV, which is the one used, as that mesh is denser. The error bar is √(0.002² + 0.000²), which is rounded to 0.01 eV.

Against the pure elements, E_f = −6.631 − (−8.919) = 2.29 ± 0.01 eV. It becomes 2.29 − (−0.40) = 2.69 eV when fixed by the rival phases.

#### The N-on-As antisite, on site As3

##### Charge 0

VASP printed this energy after each step of the relaxation, in eV, and then these last iterations.

```
   1 F= -.13440780E+04 E0= -.13439891E+04  d E =-.177833E+00
   1 F= -.13441366E+04 E0= -.13440493E+04  d E =-.134414E+04
   2 F= -.13441796E+04 E0= -.13440920E+04  d E =-.134418E+04
   3 F= -.13441869E+04 E0= -.13440992E+04  d E =-.134419E+04
   4 F= -.13441971E+04 E0= -.13441093E+04  d E =-.134420E+04
   5 F= -.13442000E+04 E0= -.13441122E+04  d E =-.134420E+04
   6 F= -.13442030E+04 E0= -.13441150E+04  d E =-.134420E+04
   7 F= -.13442043E+04 E0= -.13441160E+04  d E =-.134420E+04
   8 F= -.13442059E+04 E0= -.13441173E+04  d E =-.134421E+04
   9 F= -.13442061E+04 E0= -.13441175E+04  d E =-.134421E+04
  10 F= -.13442070E+04 E0= -.13441184E+04  d E =-.134421E+04
   1 F= -.13442079E+04 E0= -.13441186E+04  d E =-.178541E+00

       N       E                     dE             d eps       ncg     rms          rms(c)
...
DAV:   6    -0.134422934486E+04   -0.13953E-01   -0.17276E-01  8520   0.401E-01    0.174E+00
DAV:   7    -0.134420655762E+04    0.22787E-01   -0.75845E-02  7288   0.235E-01    0.639E-01
DAV:   8    -0.134421391961E+04   -0.73620E-02   -0.47260E-02  7608   0.180E-01    0.815E-01
DAV:   9    -0.134420780282E+04    0.61168E-02   -0.36751E-02  6752   0.139E-01    0.318E-01
DAV:  10    -0.134420792560E+04   -0.12278E-03   -0.49948E-03  6480   0.875E-02    0.153E-01
DAV:  11    -0.134420787987E+04    0.45730E-04   -0.14235E-03  5256   0.415E-02
   1 F= -.13442079E+04 E0= -.13441186E+04  d E =-.178541E+00

  free  energy   TOTEN  =     -1344.20787987 eV
  energy  without entropy=    -1344.02933875  energy(sigma->0) =    -1344.11860931
```

It started from PET-MAD's structure, slightly shaken. In 12 steps F fell by 0.13 eV, E0 ended at −1344.1186 eV, and the largest force ended at 0.041 eV/Å.

Its atoms are N 1 to 17, As 18 to 32, Rb 33 to 64 and Sr 65 to 96. These are the relaxed atoms nearest to the defect, and any others that moved far.

| Atom | From the defect (Å) | Offset x, y, z (Å) | Moved (Å) |
|---|---|---|---|
| N9 (the defect's) | 0.00 | 0.00 0.00 0.00 | 2.03 |
| Sr75 | 2.51 | 1.93 −1.53 −0.45 | 0.23 |
| Sr68 | 2.53 | 0.25 0.16 2.51 | 0.26 |
| Sr77 | 2.55 | −1.87 −1.66 −0.45 | 0.27 |
| Sr73 | 2.57 | −1.90 1.70 −0.30 | 0.31 |
| Sr79 | 2.68 | 1.89 1.90 −0.05 | 0.17 |
| N7 | 3.62 | −0.35 3.60 0.21 | 0.10 |
| N2 | 3.74 | 2.05 1.96 2.43 | 0.12 |
| N5 | 3.77 | −3.77 −0.07 0.01 | 0.07 |
| N14 | 3.86 | 3.86 −0.01 −0.01 | 0.06 |
| N4 | 4.50 | 0.52 4.46 0.24 | 0.11 |
| Sr86 | 4.53 | 3.77 0.13 2.51 | 0.08 |
| Sr70 | 4.62 | −3.87 0.09 2.51 | 0.07 |
| Sr72 | 4.72 | 0.30 3.74 2.86 | 0.11 |
| Rb58 | 5.22 | 4.03 0.38 −3.30 | 0.44 |

E_defect − E_perfect = −1344.1186 − (−1351.7977) = 7.679 eV.

The error bar lacks the part for the sampling of k, which wasn't measured. The error bar is √(0.000² + 0.001²), which is rounded to 0.01 eV.

Against the pure elements, E_f = 7.679 + (−14.596) − (−8.919) = 2.00 ± 0.01 eV. It becomes 2.00 + (−1.76) − (−0.40) = 0.65 eV when fixed by the rival phases.

### All the formation energies

| Defect | fixed by the rival phases (eV) | Error bar (eV) |
|---|---|---|
| Rb vacancy | 0.62 | 0.04 |
| Rb interstitial | 0.36 | 0.01 |
| Rb-on-Sr antisite | 0.37 | 0.01 |
| Sr vacancy | 1.21 | 0.01 |
| Sr interstitial | 1.58 | 0.01 |
| Sr-on-Rb antisite | 0.49 | 0.01 |
| As vacancy | 0.99 | 0.03 |
| As interstitial | 0.89 | 0.01 |
| As-on-N antisite | 0.80 | 0.03 |
| N vacancy | 0.96 | 0.01 |
| N interstitial | 2.69 | 0.01 |
| N-on-As antisite | 0.65 | 0.01 |

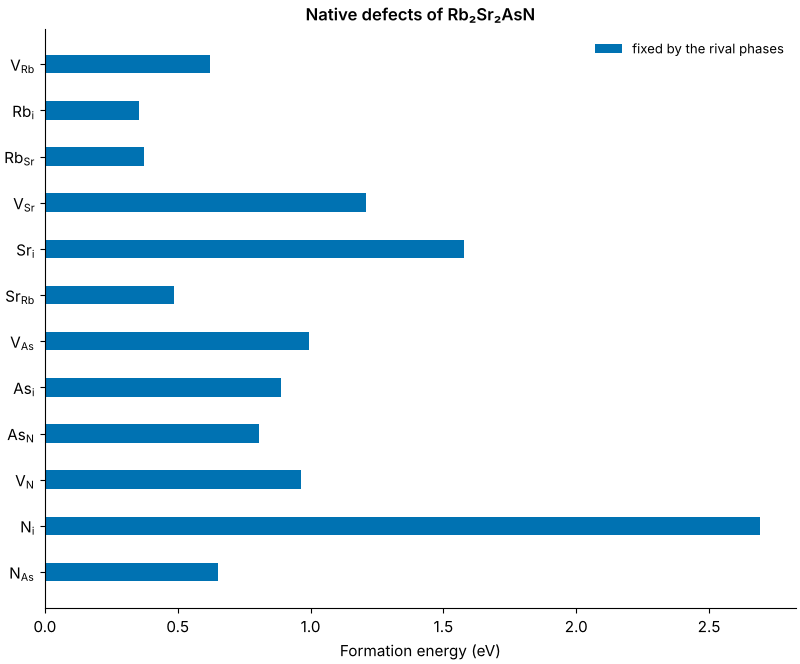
Each defect's formation energy at the chemical potentials that the neighbouring phases fix. V is a vacancy. A subscript i marks an interstitial. A pair of elements is an atom of the first on a site of the second.

### Disorder that keeps the composition

A set of defects that keeps the composition has an energy that depends on no chemical potential. Its members are far apart. In its error bar their changes with k add with their signs.

| Set | Defects | Their E_f against the pure elements (eV) | Sum (eV) | For each defect (eV) |
|---|---|---|---|---|
| Rb–Sr exchange | Rb-on-Sr antisite, Sr-on-Rb antisite | (1.49) + (−0.64) | 0.86 ± 0.01 | 0.43 |
| Rb Frenkel pair | Rb vacancy, Rb interstitial | (0.53) + (0.45) | 0.98 ± 0.04 | 0.49 |
| As–N exchange | As-on-N antisite, N-on-As antisite | (−0.55) + (2.00) | 1.46 ± 0.03 | 0.73 |
| Schottky set | As vacancy, N vacancy, 2 × Rb vacancy, 2 × Sr vacancy | (2.75) + (1.37) + 2 × (0.53) + 2 × (2.24), with 6 atoms returned to the crystal at −0.672 each | 5.62 ± 0.05 | 0.94 |
| As Frenkel pair | As vacancy, As interstitial | (2.75) + (−0.87) | 1.88 ± 0.04 | 0.94 |
| Sr Frenkel pair | Sr vacancy, Sr interstitial | (2.24) + (0.55) | 2.79 ± 0.01 | 1.39 |
| N Frenkel pair | N vacancy, N interstitial | (1.37) + (2.29) | 3.66 ± 0.01 | 1.83 |

### Limits

The supercell has 96 atoms, and no larger one was tried. Each kind was calculated on one site, from one start. Clusters and impurities are left out, so the cheapest defect is only that among defects of single atoms. The crystal has covalent N–N bonds, so a defect of a whole bonded group, which wasn't tried, could be cheaper. In 2 of the states that count the energy had nearly stopped falling, but a force of over 0.1 eV/Å was left. The error bars cover the k-points, and the unfinished relaxation, and leave out the cell's size, the functional and any lower minimum that no start found.
